# Simulated properties of K8MnZn2Co2Cu2PtF24, polymorph S1179 (part 1 of 3)

The nominal charges in K8MnZn2Co2Cu2PtF24 are K +1, Mn +2, Zn +2, Co +2, Cu +2, Pt +2 and F -1. A structure search gave the polymorphs and their orderings their names. “The learned potential” is the interatomic potential of that search. PET-MAD and PET-OMat are open learned potentials, and are named wherever they're used. Our DFT code, like VASP, is a plane-wave DFT code. These logs supplement a report on the compound, whose other calculations supply the inputs that aren't derived here.

S1200, an ordered state of polymorph S1179, as partly relaxed in r²SCAN+rVV10 with no U, in fractional coordinates:
P1; a 8.114, b 9.118, c 9.142, α 113.6, β 90.0, γ 116.4
K 0.630 0.252 0.500
K 0.758 0.494 0.997
K 0.383 0.748 0.502
K 0.509 0.004 0.998
K 0.131 0.251 0.501
K 0.249 0.494 0.998
K 0.879 0.749 0.500
K 0.006 0.005 0.997
Mn 0.692 0.871 0.239
Zn 0.946 0.380 0.254
Zn 0.063 0.614 0.748
Co 0.446 0.379 0.262
Co 0.191 0.870 0.239
Cu 0.818 0.125 0.748
Cu 0.573 0.634 0.752
Pt 0.316 0.122 0.749
F 0.564 0.620 0.246
F 0.440 0.871 0.236
F 0.631 0.751 0.992
F 0.700 0.889 0.751
F 0.581 0.123 0.746
F 0.753 0.991 0.481
F 0.321 0.126 0.253
F 0.197 0.380 0.260
F 0.382 0.252 0.019
F 0.447 0.381 0.753
F 0.315 0.622 0.750
F 0.513 0.512 0.510
F 0.071 0.628 0.252
F 0.941 0.866 0.233
F 0.129 0.741 0.994
F 0.186 0.859 0.747
F 0.054 0.126 0.749
F 0.248 0.993 0.480
F 0.820 0.127 0.246
F 0.696 0.382 0.263
F 0.885 0.263 0.014
F 0.938 0.366 0.746
F 0.821 0.624 0.751
F 0.004 0.496 0.500
K has 12 F at 2.79–3.01 Å; Mn has 6 F at 1.98–2.08 Å; Zn has 6 F at 1.97–2.04 Å; Co has 6 F at 1.97–2.04 Å; Cu has 6 F at 1.92–2.19 Å; Pt has 6 F at 2.11–2.21 Å.
By those neighbours, the K polyhedra share corners and faces with one another and form a three-dimensional network; no two Mn share an anion; the Zn polyhedra share corners with one another and form isolated groups; the Co polyhedra share corners with one another and form isolated groups; the Cu polyhedra share corners with one another and form isolated groups; no two Pt share an anion. All the bonds between cations and anions together form a three-dimensional network.

A calculation below may use another cell or other axes, or relax the structure again.

## Magnetism of K8MnZn2Co2Cu2PtF24, polymorph S1179

The report has this polymorph's magnetic study, which fixed its Hubbard U as follows.

Our DFT code, linear response in r²SCAN+U, polymorph S1179, in a first state, with U in = Co 4.0 eV, Cu 4.0 eV, Mn 4.0 eV, Pt 4.0 eV, cell repeated 1×1×1
Crystal: 40 atoms, lattice volume = 546.110 Å³
Mn (atom 32 and its equivalents): n₀ = 5.1824, χ₀ = -0.0352 eV⁻¹, χ = -0.0320 eV⁻¹, U = 2.828 eV
Co (atom 33 and its equivalents): n₀ = 7.1842, χ₀ = -0.0395 eV⁻¹, χ = -0.0341 eV⁻¹, U = 4.051 eV
Co (atom 34 and its equivalents): n₀ = 7.1816, χ₀ = -0.0382 eV⁻¹, χ = -0.0333 eV⁻¹, U = 3.883 eV
Cu (atom 35 and its equivalents): n₀ = 9.1800, χ₀ = -0.0667 eV⁻¹, χ = -0.0573 eV⁻¹, U = 2.362 eV
Cu (atom 36 and its equivalents): n₀ = 9.1377, χ₀ = -0.0636 eV⁻¹, χ = -0.0552 eV⁻¹, U = 2.289 eV
Pt (atom 39 and its equivalents): n₀ = 8.4521, χ₀ = -0.1132 eV⁻¹, χ = -0.0827 eV⁻¹, U = 3.171 eV

Our DFT code, linear response in r²SCAN+U, polymorph S1179, in the lowest state of an earlier search, with U in = Co 3.97 eV, Cu 2.33 eV, Mn 2.83 eV, Pt 3.17 eV, cell repeated 1×1×1
Crystal: 40 atoms, lattice volume = 546.110 Å³
The response gave no U.

Our DFT code, linear response in r²SCAN+U, polymorph S1179, in the lowest state of an earlier search, with U in = Co 1.43 eV, Cu 2.28 eV, Mn 0.8 eV, Pt 3.17 eV, cell repeated 1×1×1
Crystal: 40 atoms, lattice volume = 546.110 Å³
Mn (atom 32 and its equivalents): n₀ = 5.2062, χ₀ = -0.2751 eV⁻¹, χ = -0.0704 eV⁻¹, U = 6.898 eV
Co (atom 33 and its equivalents): n₀ = 7.2092, χ₀ = -0.0561 eV⁻¹, χ = -0.0447 eV⁻¹, U = 4.537 eV
Co (atom 34 and its equivalents): n₀ = 7.2187, χ₀ = -0.0566 eV⁻¹, χ = -0.0438 eV⁻¹, U = 4.709 eV
Cu (atom 35 and its equivalents): n₀ = 9.2034, χ₀ = -0.0912 eV⁻¹, χ = -0.0694 eV⁻¹, U = 3.120 eV
Cu (atom 36 and its equivalents): n₀ = 9.2143, χ₀ = -0.4935 eV⁻¹, χ = -0.1120 eV⁻¹, U = 4.856 eV
Pt (atom 39 and its equivalents): n₀ = 8.4267, χ₀ = -0.1732 eV⁻¹, χ = -0.1022 eV⁻¹, U = 3.584 eV

Our DFT code, linear response in r²SCAN+U, polymorph S1179, in the lowest state of that study, with U in = Co 4.62 eV, Cu 3.99 eV, Mn 6.9 eV, Pt 3.58 eV, cell repeated 1×1×1
Crystal: 40 atoms, lattice volume = 546.110 Å³
Mn (atom 32 and its equivalents): n₀ = 5.1540, χ₀ = -0.0254 eV⁻¹, χ = -0.0241 eV⁻¹, U = 2.201 eV
Co (atom 33 and its equivalents): n₀ = 7.1653, χ₀ = -0.0351 eV⁻¹, χ = -0.0309 eV⁻¹, U = 3.890 eV
Co (atom 34 and its equivalents): n₀ = 7.1603, χ₀ = -0.0330 eV⁻¹, χ = -0.0295 eV⁻¹, U = 3.624 eV
Cu (atom 35 and its equivalents): n₀ = 9.1758, χ₀ = -0.0652 eV⁻¹, χ = -0.0564 eV⁻¹, U = 2.283 eV
Cu (atom 36 and its equivalents): n₀ = 9.1541, χ₀ = -0.0803 eV⁻¹, χ = -0.0637 eV⁻¹, U = 2.914 eV
Pt (atom 39 and its equivalents): n₀ = 8.4262, χ₀ = -0.1195 eV⁻¹, χ = -0.0862 eV⁻¹, U = 2.991 eV

U by element, polymorph S1179. The U used comes from the state before the last search, as the mean over that element's sites, and the last column is how far it moves when recalculated in that search's lowest state.
This polymorph's U lies far from those of the other polymorphs and may be wrong, which would also change the cells relaxed with it and their couplings
element  U used (eV)  from             change (eV)
Co       4.62         linear response  -0.86
Cu       3.99         linear response  -1.39
Mn       6.9          linear response  -6.05
Pt       3.58         linear response  -0.59
Mn's change is to a value matched to HSE06, as the linear response in that state was unusable, so it mixes two definitions of U

## Charges and bonding of K8MnZn2Co2Cu2PtF24 in polymorph S1179

It is one ordered structure, in space group P1.

Bader's analysis divides space at the surfaces across which the electron density has no gradient, so that each nucleus has a basin. The basins were found in the density of all electrons, rebuilt from the projector-augmented waves, with the weights of Yu and Trinkle in critic2. The smooth valence density was then added up in them, since a grid can't resolve the cusps at the nuclei.

The cell has 40 atoms, and these vectors in Å, which fix the axes x, y and z and all fractional coordinates: a₁ = (8.1138, 0.0000, 0.0000); a₂ = (-4.0539, 8.1674, 0.0000); a₃ = (-0.0027, -4.0883, 8.1772). The density is that of r²SCAN+rVV10 in VASP at 600 eV, on a 3×3×2 mesh of k-points, and is tabulated on a grid of 144×160×160 points. A Hubbard U − J of 2.1 eV on the d shell of Mn, 2.8 eV on the d shell of Co and 3.3 eV on the d shell of Cu is added, as calculated in VASP for this composition, chosen within the range tried to match HSE06's moment, and the structure is kept as it was relaxed, without a U and with the relaxation's own spins. The spins are collinear, with opposed sublattices, as in the relaxation, which need not be the lowest order.

```
       N       E                     dE             d eps       ncg     rms          rms(c)
DAV:   1     0.113212523949E+05    0.11321E+05   -0.16474E+05 11670   0.329E+03
DAV:   2     0.319018450199E+04   -0.81311E+04   -0.76141E+04 12360   0.138E+03
DAV:   3     0.277491379753E+03   -0.29127E+04   -0.27368E+04 17700   0.864E+02
DAV:   4    -0.404984357703E+03   -0.68248E+03   -0.64586E+03 17880   0.427E+02
DAV:   5    -0.508210347645E+03   -0.10323E+03   -0.98606E+02 18000   0.177E+02
DAV:   6    -0.526426097327E+03   -0.18216E+02   -0.17556E+02 18000   0.780E+01    0.708E+01
DAV:   7    -0.380799628404E+03    0.14563E+03   -0.10665E+02 16200   0.796E+01    0.582E+01
DAV:   8    -0.370138799219E+03    0.10661E+02   -0.66237E+01 18000   0.644E+01    0.446E+01
DAV:   9    -0.367932583194E+03    0.22062E+01   -0.13989E+01 17685   0.194E+01    0.409E+01
DAV:  10    -0.366772300088E+03    0.11603E+01   -0.44832E+00 17535   0.157E+01    0.333E+01
DAV:  11    -0.364437536104E+03    0.23348E+01   -0.54191E+00 17115   0.281E+01    0.329E+01
DAV:  12    -0.362806932428E+03    0.16306E+01   -0.87810E+00 17670   0.340E+01    0.322E+01
DAV:  13    -0.362783298950E+03    0.23633E-01   -0.35258E+00 18000   0.205E+01    0.297E+01
DAV:  14    -0.362908175444E+03   -0.12488E+00   -0.87903E-01 17550   0.159E+01    0.255E+01
DAV:  15    -0.363570560398E+03   -0.66238E+00   -0.68833E-01 17160   0.158E+01    0.215E+01
DAV:  16    -0.363735195013E+03   -0.16463E+00   -0.32806E+00 15975   0.484E+01    0.113E+01
DAV:  17    -0.364089081089E+03   -0.35389E+00   -0.10841E+00 17985   0.118E+01    0.910E+00
DAV:  18    -0.364358851963E+03   -0.26977E+00   -0.91189E-01 16830   0.276E+01    0.543E+00
DAV:  19    -0.364319308044E+03    0.39544E-01   -0.41941E-01 17865   0.146E+01    0.435E+00
DAV:  20    -0.364261928403E+03    0.57380E-01   -0.97046E-02 17760   0.887E+00    0.375E+00
DAV:  21    -0.364184258358E+03    0.77670E-01   -0.14325E-01 16665   0.141E+01    0.303E+00
DAV:  22    -0.364142333337E+03    0.41925E-01   -0.28886E-01 17595   0.155E+01    0.259E+00
DAV:  23    -0.364126475843E+03    0.15857E-01   -0.17775E-01 17055   0.719E+00    0.173E+00
DAV:  24    -0.364130870184E+03   -0.43943E-02   -0.55499E-02 17790   0.338E+00    0.165E+00
DAV:  25    -0.364135104233E+03   -0.42340E-02   -0.36973E-02 16845   0.393E+00    0.128E+00
DAV:  26    -0.364139275803E+03   -0.41716E-02   -0.31981E-02 17565   0.299E+00    0.121E+00
DAV:  27    -0.364142532333E+03   -0.32565E-02   -0.75525E-03 16410   0.315E+00    0.898E-01
DAV:  28    -0.364144024828E+03   -0.14925E-02   -0.21258E-02 17280   0.500E+00    0.654E-01
DAV:  29    -0.364142558823E+03    0.14660E-02   -0.12812E-02 17550   0.229E+00    0.479E-01
DAV:  30    -0.364143311383E+03   -0.75256E-03   -0.86044E-03 17310   0.180E+00    0.422E-01
DAV:  31    -0.364143540341E+03   -0.22896E-03   -0.35195E-03 16560   0.180E+00    0.331E-01
DAV:  32    -0.364143981764E+03   -0.44142E-03   -0.29615E-03 17085   0.116E+00    0.234E-01
DAV:  33    -0.364144744321E+03   -0.76256E-03   -0.18570E-03 17550   0.127E+00    0.228E-01
DAV:  34    -0.364145944542E+03   -0.12002E-02   -0.17049E-03 16965   0.746E-01    0.201E-01
DAV:  35    -0.364146368016E+03   -0.42347E-03   -0.67486E-04 15375   0.660E-01    0.174E-01
DAV:  36    -0.364146835550E+03   -0.46753E-03   -0.17758E-04 11850   0.305E-01    0.159E-01
DAV:  37    -0.364147946744E+03   -0.11112E-02   -0.88279E-04 15105   0.916E-01    0.136E-01
DAV:  38    -0.364148102077E+03   -0.15533E-03   -0.25804E-04 15480   0.124E-01    0.135E-01
DAV:  39    -0.364148206830E+03   -0.10475E-03   -0.13336E-05  7575   0.891E-02    0.137E-01
DAV:  40    -0.364148189121E+03    0.17710E-04   -0.47879E-06  6615   0.334E-02    0.137E-01
DAV:  41    -0.364148186153E+03    0.29681E-05   -0.67444E-06  6660   0.331E-02
   1 F= -.36414819E+03 E0= -.36414819E+03  d E =-.570208E-40  mag=     9.0035
```

This is critic2's table, with the atoms in order of atomic number. Volumes are in bohr³, each of 0.14818 Å³. The last column has the valence electrons in each basin, and the columns cp, ncp and mult, which label the sites, aren't used. Nor are Pop and Lap, the sums of the whole density and its Laplacian, which the cusps spoil.

```
* Integrated atomic properties
# Integrable properties 1 to 4
# Id   cp   ncp   Name  Z   mult     Volume            Pop             Lap          electrons
  1    1    1      F    9   --   9.34049705E+01  9.83069288E+00 -2.31110891E-01  7.82737346E+00
  2    2    2      F    9   --   9.28492197E+01  9.81197487E+00  1.16017015E-01  7.82428186E+00
  3    3    3      F    9   --   9.07531189E+01  9.78226950E+00  1.51943978E+00  7.78637493E+00
  4    4    4      F    9   --   9.05091092E+01  9.79985205E+00  8.22622065E-01  7.78637703E+00
  5    5    5      F    9   --   8.61413257E+01  9.71660103E+00  4.62606633E+00  7.73748771E+00
  6    6    6      F    9   --   9.43778562E+01  9.81183284E+00 -1.55564937E+00  7.82311605E+00
  7    7    7      F    9   --   9.20254486E+01  9.80162228E+00  1.41636390E+00  7.81444708E+00
  8    8    8      F    9   --   9.15338443E+01  9.78579176E+00 -2.66912685E+00  7.80637632E+00
  9    9    9      F    9   --   8.85339582E+01  9.78248893E+00  6.48477779E-01  7.76163843E+00
  10   10   10     F    9   --   8.91029270E+01  9.72084894E+00  1.65183632E+00  7.74721997E+00
  11   11   11     F    9   --   9.23136418E+01  9.78792684E+00  1.92827517E+00  7.79519826E+00
  12   12   12     F    9   --   8.97048891E+01  9.78389925E+00 -1.20305118E+00  7.79091589E+00
  13   13   13     F    9   --   9.21262805E+01  9.79923259E+00  2.53585095E-01  7.80672687E+00
  14   14   14     F    9   --   9.28997518E+01  9.80659797E+00  4.70181161E-01  7.82435081E+00
  15   15   15     F    9   --   9.12904827E+01  9.79082799E+00 -4.66951584E-01  7.80148841E+00
  16   16   16     F    9   --   8.85039870E+01  9.73840669E+00 -1.54670536E+00  7.75283631E+00
  17   17   17     F    9   --   8.57988830E+01  9.76785095E+00  8.33951826E+00  7.73764885E+00
  18   18   18     F    9   --   8.91914263E+01  9.80988670E+00 -3.04287689E+00  7.75939740E+00
  19   19   19     F    9   --   9.28234220E+01  9.84203936E+00 -6.68005216E-01  7.82002089E+00
  20   20   20     F    9   --   9.14526739E+01  9.88233623E+00  2.23246487E+00  7.80622592E+00
  21   21   21     F    9   --   9.16997777E+01  9.78920299E+00 -2.45755208E+00  7.80577462E+00
  22   22   22     F    9   --   8.96785022E+01  9.77782018E+00 -7.63658197E-01  7.78700313E+00
  23   23   23     F    9   --   9.24368046E+01  9.79478167E+00  7.59386975E-01  7.79520968E+00
  24   24   24     F    9   --   9.08980640E+01  9.78591643E+00 -1.40724206E+00  7.79593502E+00
  25   25   25     K    19  --   1.20503418E+02  1.79609872E+01  1.33543799E+00  8.10344896E+00
  26   26   26     K    19  --   1.20480505E+02  1.79620595E+01 -4.33903141E-01  8.10401693E+00
  27   27   27     K    19  --   1.20947689E+02  1.78543099E+01 -9.62345751E-01  8.10321535E+00
  28   28   28     K    19  --   1.20507348E+02  1.79244000E+01  2.13368019E+00  8.10381932E+00
  29   29   29     K    19  --   1.20503728E+02  1.87184884E+01  6.45237623E+00  8.10353691E+00
  30   30   30     K    19  --   1.20352504E+02  1.83656248E+01  1.29221934E+00  8.10394022E+00
  31   31   31     K    19  --   1.20692205E+02  1.79963241E+01 -1.43846737E-01  8.10341212E+00
  32   32   32     K    19  --   1.20624305E+02  1.79968369E+01 -4.23065768E-01  8.10379192E+00
  33   33   33     Mn   25  --   5.90533504E+01  2.27746787E+01 -1.31522844E+00  1.33186796E+01
  34   34   34     Co   27  --   5.87502494E+01  2.53063434E+01  2.17039562E+00  1.54620497E+01
  35   35   35     Co   27  --   5.85187717E+01  2.48305704E+01  1.08442062E+00  1.54610697E+01
  36   36   36     Cu   29  --   5.75752805E+01  2.79027649E+01  2.98390480E+00  1.75995225E+01
  37   37   37     Cu   29  --   5.87761126E+01  2.67878804E+01 -2.30218029E+00  1.75971734E+01
  38   38   38     Zn   30  --   5.64591271E+01  2.81988314E+01 -3.81063891E+00  1.05018424E+01
  39   39   39     Zn   30  --   5.60312482E+01  2.79343667E+01 -1.19157003E+00  1.04946105E+01
  40   40   40     Pt   78  --   1.07050558E+02  7.47757999E+01 -1.56419607E+01  1.67424463E+01
------------------------------------------------------------------------------------------------
  Sum                            3.65687676E+03  6.38290968E+02 -1.21609389E-11  3.69000001E+02
```

critic2 took 9.1 s, reading the grids included, with 16 threads (Intel(R) Xeon(R) Processor).

The basins hold 369.000 of the cell's 369 valence electrons, and fill 541.89 of its 541.89 Å³. An atom's charge is the valence count that the calculation gives it, less the electrons N in its basin. Its radius is that of a sphere of the basin's volume.

The moments are sums of VASP's spin density in soft-edged spheres round the atoms, as large as can be without overlapping (radii Mn 0.90 Å, Co 0.89 Å, Cu 0.87 Å, Pt 0.96 Å). They miss the spin between the spheres, so they can lie below VASP's projected moments.

| Site | Atoms | Fractional position | Valence | N | Charge (e) | Volume (Å³) | Radius (Å) | Moment in a sphere (μB) |
| --- | --- | --- | --- | --- | --- | --- | --- | --- |
| K1 | 1 | 0.630 0.252 0.500 | 9 | 8.103 | +0.897 | 17.86 | 1.62 | 0.00 |
| K2 | 1 | 0.758 0.494 0.997 | 9 | 8.104 | +0.896 | 17.85 | 1.62 | 0.00 |
| K3 | 1 | 0.383 0.748 0.502 | 9 | 8.103 | +0.897 | 17.92 | 1.62 | 0.00 |
| K4 | 1 | 0.509 0.004 0.998 | 9 | 8.104 | +0.896 | 17.86 | 1.62 | 0.00 |
| K5 | 1 | 0.131 0.251 0.501 | 9 | 8.104 | +0.896 | 17.86 | 1.62 | 0.00 |
| K6 | 1 | 0.249 0.494 0.998 | 9 | 8.104 | +0.896 | 17.83 | 1.62 | 0.00 |
| K7 | 1 | 0.879 0.749 0.500 | 9 | 8.103 | +0.897 | 17.88 | 1.62 | 0.00 |
| K8 | 1 | 0.006 0.005 0.997 | 9 | 8.104 | +0.896 | 17.87 | 1.62 | 0.00 |
| Mn | 1 | 0.692 0.871 0.239 | 15 | 13.319 | +1.681 | 8.75 | 1.28 | +4.07 |
| Zn1 | 1 | 0.946 0.380 0.254 | 12 | 10.502 | +1.498 | 8.37 | 1.26 | +0.01 |
| Zn2 | 1 | 0.063 0.614 0.748 | 12 | 10.495 | +1.505 | 8.30 | 1.26 | 0.00 |
| Co1 | 1 | 0.446 0.379 0.262 | 17 | 15.462 | +1.538 | 8.71 | 1.28 | +2.62 |
| Co2 | 1 | 0.191 0.870 0.239 | 17 | 15.461 | +1.539 | 8.67 | 1.27 | +2.62 |
| Cu1 | 1 | 0.818 0.125 0.748 | 19 | 17.599 | +1.401 | 8.53 | 1.27 | +0.76 |
| Cu2 | 1 | 0.573 0.634 0.752 | 19 | 17.597 | +1.403 | 8.71 | 1.28 | -0.75 |
| Pt | 1 | 0.316 0.122 0.749 | 18 | 16.742 | +1.258 | 15.86 | 1.56 | -1.19 |
| F1 | 1 | 0.564 0.620 0.246 | 7 | 7.827 | -0.827 | 13.84 | 1.49 | +0.05 |
| F2 | 1 | 0.440 0.871 0.236 | 7 | 7.824 | -0.824 | 13.76 | 1.49 | +0.05 |
| F3 | 1 | 0.631 0.751 0.992 | 7 | 7.786 | -0.786 | 13.45 | 1.48 | -0.03 |
| F4 | 1 | 0.700 0.889 0.751 | 7 | 7.786 | -0.786 | 13.41 | 1.47 | +0.03 |
| F5 | 1 | 0.581 0.123 0.746 | 7 | 7.737 | -0.737 | 12.76 | 1.45 | -0.02 |
| F6 | 1 | 0.753 0.991 0.481 | 7 | 7.823 | -0.823 | 13.99 | 1.49 | +0.03 |
| F7 | 1 | 0.321 0.126 0.253 | 7 | 7.814 | -0.814 | 13.64 | 1.48 | +0.05 |
| F8 | 1 | 0.197 0.380 0.260 | 7 | 7.806 | -0.806 | 13.56 | 1.48 | +0.03 |
| F9 | 1 | 0.382 0.252 0.019 | 7 | 7.762 | -0.762 | 13.12 | 1.46 | -0.04 |
| F10 | 1 | 0.447 0.381 0.753 | 7 | 7.747 | -0.747 | 13.20 | 1.47 | -0.06 |
| F11 | 1 | 0.315 0.622 0.750 | 7 | 7.795 | -0.795 | 13.68 | 1.48 | -0.02 |
| F12 | 1 | 0.513 0.512 0.510 | 7 | 7.791 | -0.791 | 13.29 | 1.47 | 0.00 |
| F13 | 1 | 0.071 0.628 0.252 | 7 | 7.807 | -0.807 | 13.65 | 1.48 | +0.03 |
| F14 | 1 | 0.941 0.866 0.233 | 7 | 7.824 | -0.824 | 13.77 | 1.49 | +0.05 |
| F15 | 1 | 0.129 0.741 0.994 | 7 | 7.801 | -0.801 | 13.53 | 1.48 | +0.03 |
| F16 | 1 | 0.186 0.859 0.747 | 7 | 7.753 | -0.753 | 13.11 | 1.46 | -0.05 |
| F17 | 1 | 0.054 0.126 0.749 | 7 | 7.738 | -0.738 | 12.71 | 1.45 | -0.02 |
| F18 | 1 | 0.248 0.993 0.480 | 7 | 7.759 | -0.759 | 13.22 | 1.47 | -0.04 |
| F19 | 1 | 0.820 0.127 0.246 | 7 | 7.820 | -0.820 | 13.75 | 1.49 | +0.03 |
| F20 | 1 | 0.696 0.382 0.263 | 7 | 7.806 | -0.806 | 13.55 | 1.48 | +0.03 |
| F21 | 1 | 0.885 0.263 0.014 | 7 | 7.806 | -0.806 | 13.59 | 1.48 | 0.00 |
| F22 | 1 | 0.938 0.366 0.746 | 7 | 7.787 | -0.787 | 13.29 | 1.47 | +0.03 |
| F23 | 1 | 0.821 0.624 0.751 | 7 | 7.795 | -0.795 | 13.70 | 1.48 | -0.02 |
| F24 | 1 | 0.004 0.496 0.500 | 7 | 7.796 | -0.796 | 13.47 | 1.48 | 0.00 |

For an error bar the charges were found again in r²SCAN+U with lighter settings: 500 eV, a 2×2×1 mesh, a grid of 120×128×128 points and no rVV10.

```
* Integrated atomic properties
# Integrable properties 1 to 4
# Id   cp   ncp   Name  Z   mult     Volume            Pop             Lap          electrons
  1    1    1      F    9   --   9.34216136E+01  9.77595011E+00  4.69397419E-01  7.82638960E+00
  2    2    2      F    9   --   9.32676472E+01  9.79262004E+00  7.18805389E-01  7.82478576E+00
  3    3    3      F    9   --   9.07830722E+01  9.81292234E+00  4.29694470E-01  7.78927015E+00
  4    4    4      F    9   --   9.03844777E+01  9.84041109E+00 -1.47784152E+00  7.78735292E+00
  5    5    5      F    9   --   8.62361757E+01  9.70162700E+00 -1.52137307E+01  7.74008265E+00
  6    6    6      F    9   --   9.42673055E+01  9.76888872E+00  2.08009303E+00  7.82481770E+00
  7    7    7      F    9   --   9.18595788E+01  9.76526343E+00 -1.75004778E+00  7.81564828E+00
  8    8    8      F    9   --   9.17700358E+01  9.76698685E+00  1.00154047E+00  7.80847603E+00
  9    9    9      F    9   --   8.83025384E+01  9.71998477E+00  2.41804859E+00  7.76386425E+00
  10   10   10     F    9   --   8.89953072E+01  9.70727308E+00 -1.73167610E+00  7.74994722E+00
  11   11   11     F    9   --   9.24524879E+01  9.81711509E+00  9.06771486E-01  7.79760268E+00
  12   12   12     F    9   --   8.92793640E+01  9.75756673E+00  3.12827074E+00  7.79062295E+00
  13   13   13     F    9   --   9.18475660E+01  9.77752431E+00 -1.97249421E-01  7.80973186E+00
  14   14   14     F    9   --   9.34192601E+01  9.99972678E+00  2.48876177E+00  7.82526995E+00
  15   15   15     F    9   --   9.10342583E+01  9.75465175E+00  8.73988135E-01  7.80261120E+00
  16   16   16     F    9   --   8.84275850E+01  9.71733013E+00  3.48930911E+00  7.75510938E+00
  17   17   17     F    9   --   8.58490390E+01  9.72500768E+00 -2.71062509E+00  7.74011303E+00
  18   18   18     F    9   --   8.92850821E+01  9.72635241E+00  2.81774270E+00  7.76340185E+00
  19   19   19     F    9   --   9.27050285E+01  9.77295639E+00  2.17637037E-01  7.82057793E+00
  20   20   20     F    9   --   9.16539340E+01  9.76336857E+00 -2.51048865E-01  7.80819612E+00
  21   21   21     F    9   --   9.14972327E+01  9.77978510E+00  7.43699381E-01  7.80609754E+00
  22   22   22     F    9   --   8.95371645E+01  9.73205945E+00 -4.37531964E+00  7.78714517E+00
  23   23   23     F    9   --   9.26405623E+01  9.77406032E+00  2.91971137E-01  7.79776828E+00
  24   24   24     F    9   --   9.07627578E+01  9.77710955E+00  4.01236008E+00  7.79624816E+00
  25   25   25     K    19  --   1.20394297E+02  1.78388449E+01 -4.49342570E+00  8.10284420E+00
  26   26   26     K    19  --   1.20366983E+02  1.76503131E+01  6.29848712E-01  8.10302585E+00
  27   27   27     K    19  --   1.20887875E+02  1.81797708E+01 -3.97706051E+00  8.10253173E+00
  28   28   28     K    19  --   1.20427411E+02  1.79196265E+01 -2.40838642E+00  8.10320434E+00
  29   29   29     K    19  --   1.20427405E+02  1.83701635E+01 -5.04011359E+00  8.10311871E+00
  30   30   30     K    19  --   1.20320018E+02  1.79503066E+01 -4.66377565E+00  8.10324651E+00
  31   31   31     K    19  --   1.20624897E+02  1.79308473E+01 -3.69010535E+00  8.10265401E+00
  32   32   32     K    19  --   1.20574671E+02  1.80078535E+01 -3.77544426E+00  8.10305665E+00
  33   33   33     Mn   25  --   5.93018779E+01  2.24571405E+01  4.62921395E-01  1.33283615E+01
  34   34   34     Co   27  --   5.86931286E+01  2.44212760E+01  5.78324193E-01  1.54542742E+01
  35   35   35     Co   27  --   5.86324490E+01  2.44140470E+01 -1.45329453E+00  1.54606519E+01
  36   36   36     Cu   29  --   5.76699280E+01  2.98187332E+01 -1.11434709E+01  1.75939458E+01
  37   37   37     Cu   29  --   5.87186866E+01  2.74872660E+01  3.72734989E+00  1.75762160E+01
  38   38   38     Zn   30  --   5.65770661E+01  2.73401082E+01  2.08716429E+00  1.05003932E+01
  39   39   39     Zn   30  --   5.61380121E+01  2.76983333E+01  1.58819115E+00  1.04920431E+01
  40   40   40     Pt   78  --   1.07021068E+02  7.66659871E+01  3.40048983E+01  1.67383684E+01
  41    --   --    ??   --  --   1.34246735E-01  3.01113238E-04  7.37222842E-01  3.00998212E-04
  42    --   --    ??   --  --   8.72639289E-02  1.90961481E-04  2.97328530E-02  1.91044050E-04
  43    --   --    ??   --  --   1.13329241E-01  2.50669182E-04 -8.44743446E-01  2.50604800E-04
  44    --   --    ??   --  --   8.70760599E-02  1.90333260E-04 -7.36385227E-01  1.90231050E-04
------------------------------------------------------------------------------------------------
  Sum                            3.65687676E+03  6.38678092E+02 -1.50901514E-12  3.69000000E+02
```

critic2 took 5.2 s, reading the grids included, with 16 threads (AMD EPYC).

Then they were found with those settings in the hybrid HSE06, with no U.

```
       N       E                     dE             d eps       ncg     rms          rms(c)
DAV:   1    -0.254381688474E+03   -0.25438E+03   -0.32296E+00  6060   0.419E+01    0.345E+00
DAV:   2    -0.254440819722E+03   -0.59131E-01   -0.56954E-01  6720   0.914E+00    0.326E+00
DAV:   3    -0.254433468049E+03    0.73517E-02   -0.78009E-02  6090   0.595E+00    0.250E+00
DAV:   4    -0.254432372216E+03    0.10958E-02   -0.25468E-02  5955   0.246E+00    0.190E+00
DAV:   5    -0.254431552107E+03    0.82011E-03   -0.36602E-03  3195   0.685E-01    0.142E+00
DAV:   6    -0.254431057879E+03    0.49423E-03   -0.19758E-03  2850   0.705E-01    0.106E+00
DAV:   7    -0.254430864866E+03    0.19301E-03   -0.10030E-03  2400   0.566E-01    0.793E-01
DAV:   8    -0.254430838763E+03    0.26103E-04   -0.10400E-03  2430   0.495E-01    0.596E-01
DAV:   9    -0.254430882332E+03   -0.43569E-04   -0.81159E-04  2250   0.467E-01    0.449E-01
DAV:  10    -0.254430975022E+03   -0.92690E-04   -0.86214E-04  2145   0.437E-01    0.340E-01
DAV:  11    -0.254431093022E+03   -0.11800E-03   -0.78611E-04  2085   0.428E-01    0.260E-01
DAV:  12    -0.254431272297E+03   -0.17927E-03   -0.11364E-03  2340   0.401E-01    0.202E-01
DAV:  13    -0.254431457442E+03   -0.18514E-03   -0.74773E-04  2175   0.375E-01    0.164E-01
DAV:  14    -0.254431650616E+03   -0.19317E-03   -0.54603E-04  2160   0.341E-01
   1 F= -.25443165E+03 E0= -.25443165E+03  d E =-.541079E-36  mag=     9.0000
```

```
* Integrated atomic properties
# Integrable properties 1 to 4
# Id   cp   ncp   Name  Z   mult     Volume            Pop             Lap          electrons
  1    1    1      F    9   --   9.33779172E+01  9.78175129E+00  4.46511080E-01  7.83201490E+00
  2    2    2      F    9   --   9.32306973E+01  9.79905608E+00  6.95042632E-01  7.83048728E+00
  3    3    3      F    9   --   9.07677604E+01  9.81953652E+00  3.99542701E-01  7.79606870E+00
  4    4    4      F    9   --   9.03665790E+01  9.84882413E+00 -1.07029755E+00  7.79622007E+00
  5    5    5      F    9   --   8.63335624E+01  9.71321557E+00 -1.57328615E+01  7.75162722E+00
  6    6    6      F    9   --   9.42782300E+01  9.77793581E+00  2.10704362E+00  7.83363007E+00
  7    7    7      F    9   --   9.17654508E+01  9.77042127E+00 -1.66239099E+00  7.82019540E+00
  8    8    8      F    9   --   9.18293228E+01  9.77362277E+00  1.02298441E+00  7.81498623E+00
  9    9    9      F    9   --   8.83615945E+01  9.72923112E+00  2.38499305E+00  7.77295273E+00
  10   10   10     F    9   --   8.91228994E+01  9.72099078E+00 -1.85735249E+00  7.76350665E+00
  11   11   11     F    9   --   9.25561728E+01  9.82518716E+00  3.07438243E-01  7.80620849E+00
  12   12   12     F    9   --   8.91852630E+01  9.76182305E+00  3.12743413E+00  7.79513676E+00
  13   13   13     F    9   --   9.18663248E+01  9.78350672E+00 -2.24850620E-01  7.81499556E+00
  14   14   14     F    9   --   9.33774043E+01  1.00060884E+01  2.48108237E+00  7.83097870E+00
  15   15   15     F    9   --   9.10864471E+01  9.76123649E+00  8.02321332E-01  7.80872899E+00
  16   16   16     F    9   --   8.86215153E+01  9.72863152E+00  3.49459655E+00  7.76635318E+00
  17   17   17     F    9   --   8.59480863E+01  9.73660452E+00 -2.33064839E+00  7.75167372E+00
  18   18   18     F    9   --   8.93625272E+01  9.73627980E+00  2.71959081E+00  7.77274150E+00
  19   19   19     F    9   --   9.27779800E+01  9.77979877E+00  1.93004447E-01  7.82714156E+00
  20   20   20     F    9   --   9.17133140E+01  9.76997628E+00 -2.73670423E-01  7.81468365E+00
  21   21   21     F    9   --   9.15877690E+01  9.78904419E+00  8.12920956E-01  7.81522510E+00
  22   22   22     F    9   --   8.96212162E+01  9.73939259E+00 -4.74800467E+00  7.79495016E+00
  23   23   23     F    9   --   9.27435616E+01  9.78213662E+00  1.00173423E+00  7.80636790E+00
  24   24   24     F    9   --   9.09461782E+01  9.78470595E+00  3.91483366E+00  7.80392060E+00
  25   25   25     K    19  --   1.20592804E+02  1.78335010E+01 -4.42955515E+00  8.09791225E+00
  26   26   26     K    19  --   1.20567353E+02  1.76449134E+01  6.60108488E-01  8.09803356E+00
  27   27   27     K    19  --   1.21093639E+02  1.81743986E+01 -3.88470765E+00  8.09754307E+00
  28   28   28     K    19  --   1.20628392E+02  1.79142428E+01 -2.37668607E+00  8.09820529E+00
  29   29   29     K    19  --   1.20628689E+02  1.83648623E+01 -4.95128490E+00  8.09816890E+00
  30   30   30     K    19  --   1.20517802E+02  1.79449220E+01 -4.58703634E+00  8.09823293E+00
  31   31   31     K    19  --   1.20827660E+02  1.79254543E+01 -3.60165466E+00  8.09766850E+00
  32   32   32     K    19  --   1.20774381E+02  1.80024475E+01 -3.66131446E+00  8.09803372E+00
  33   33   33     Mn   25  --   5.94366566E+01  2.24653583E+01  4.35528150E-01  1.33367029E+01
  34   34   34     Co   27  --   5.87691058E+01  2.44130946E+01  5.52364553E-01  1.54496606E+01
  35   35   35     Co   27  --   5.86559956E+01  2.44084830E+01 -1.44805284E+00  1.54510165E+01
  36   36   36     Cu   29  --   5.73010142E+01  2.97787320E+01 -1.12436443E+01  1.75542497E+01
  37   37   37     Cu   29  --   5.83435613E+01  2.74490585E+01  3.69748983E+00  1.75380419E+01
  38   38   38     Zn   30  --   5.58965004E+01  2.73234226E+01  2.12387844E+00  1.04837382E+01
  39   39   39     Zn   30  --   5.54773633E+01  2.76824558E+01  1.56314769E+00  1.04766062E+01
  40   40   40     Pt   78  --   1.06125415E+02  7.66329753E+01  3.39649011E+01  1.67045568E+01
  41    --   --    ??   --  --   8.39239271E-02  1.66746650E-04  1.47073482E-02  1.67201604E-04
  42    --   --    ??   --  --   1.32433276E-01  2.69948843E-04  7.30923636E-01  2.71694825E-04
  43    --   --    ??   --  --   1.12132426E-01  2.25027929E-04 -8.35360199E-01  2.26485258E-04
  44    --   --    ??   --  --   8.41683122E-02  1.66788464E-04 -7.34750338E-01  1.67922852E-04
------------------------------------------------------------------------------------------------
  Sum                            3.65687676E+03  6.38678148E+02 -5.30209210E-12  3.69000000E+02
```

The error bar is the root of the sum of the squares of the two changes in each element's mean. It covers the settings and the choice between these two functionals, and not the choice of how to divide space.

| Element | First run (e) | Lighter settings (e) | HSE06 (e) | ± |
| --- | --- | --- | --- | --- |
| K | +0.896 | +0.897 | +0.902 | 0.005 |
| Mn | +1.681 | +1.672 | +1.663 | 0.013 |
| Zn | +1.502 | +1.504 | +1.520 | 0.016 |
| Co | +1.538 | +1.543 | +1.550 | 0.008 |
| Cu | +1.402 | +1.415 | +1.454 | 0.041 |
| Pt | +1.258 | +1.262 | +1.295 | 0.034 |
| F | -0.791 | -0.793 | -0.801 | 0.008 |

Hirshfeld's rule divides space otherwise. It shares the density at each point among the atoms in proportion to their free, neutral densities, and usually gives smaller charges. Here it was applied to the smooth valence density of the first run.

```
* Integrated atomic properties
# Integrable properties 1 to 4
# Id   cp   ncp   Name  Z   mult     Volume            Pop             Lap          electrons
  1    1    1      F    9   --   5.96452526E+01  9.22732013E+00 -2.39896130E+00  7.22578221E+00
  2    2    2      F    9   --   5.91841277E+01  9.20462336E+00 -2.41086416E+00  7.21887954E+00
  3    3    3      F    9   --   5.97604474E+01  9.21414929E+00 -2.25725250E+00  7.22186740E+00
  4    4    4      F    9   --   6.15368178E+01  9.28606355E+00 -2.01002973E+00  7.27712137E+00
  5    5    5      F    9   --   5.93919485E+01  9.20889152E+00 -2.06531159E+00  7.23200056E+00
  6    6    6      F    9   --   6.15571406E+01  9.24829960E+00 -2.23437403E+00  7.26184992E+00
  7    7    7      F    9   --   5.95802076E+01  9.20874981E+00 -2.35670687E+00  7.22341992E+00
  8    8    8      F    9   --   6.00326374E+01  9.20769349E+00 -2.29512431E+00  7.22860279E+00
  9    9    9      F    9   --   5.95903637E+01  9.24223512E+00 -2.22173333E+00  7.22182815E+00
  10   10   10     F    9   --   6.10932155E+01  9.22302949E+00 -2.04076978E+00  7.24998040E+00
  11   11   11     F    9   --   6.18189179E+01  9.25410571E+00 -2.09795882E+00  7.26262904E+00
  12   12   12     F    9   --   5.99038536E+01  9.22352126E+00 -2.22498570E+00  7.23385697E+00
  13   13   13     F    9   --   6.03137979E+01  9.22258422E+00 -2.28983550E+00  7.23033815E+00
  14   14   14     F    9   --   5.92068281E+01  9.19939219E+00 -2.40943581E+00  7.21908456E+00
  15   15   15     F    9   --   5.98430724E+01  9.21164909E+00 -2.30186104E+00  7.22267207E+00
  16   16   16     F    9   --   6.01073957E+01  9.21519010E+00 -2.14670369E+00  7.22791055E+00
  17   17   17     F    9   --   5.92654738E+01  9.26021822E+00 -2.06658373E+00  7.23223546E+00
  18   18   18     F    9   --   5.97626575E+01  9.26896206E+00 -2.22279451E+00  7.21897799E+00
  19   19   19     F    9   --   6.01287457E+01  9.25530956E+00 -2.33232065E+00  7.23349313E+00
  20   20   20     F    9   --   5.99654784E+01  9.30402438E+00 -2.29960528E+00  7.22823059E+00
  21   21   21     F    9   --   6.17802090E+01  9.25905119E+00 -2.09186949E+00  7.27598305E+00
  22   22   22     F    9   --   6.04952372E+01  9.23905805E+00 -2.12248155E+00  7.25003623E+00
  23   23   23     F    9   --   6.18638155E+01  9.26085150E+00 -2.09862367E+00  7.26252041E+00
  24   24   24     F    9   --   6.05910811E+01  9.23058287E+00 -2.20162669E+00  7.23922479E+00
  25   25   25     K    19  --   1.60506023E+02  1.85870873E+01  2.85676391E+00  8.72932710E+00
  26   26   26     K    19  --   1.60387052E+02  1.85876368E+01  2.85399055E+00  8.72939914E+00
  27   27   27     K    19  --   1.61067958E+02  1.84798253E+01  2.85062433E+00  8.72865952E+00
  28   28   28     K    19  --   1.60366520E+02  1.85495109E+01  2.84993703E+00  8.72888186E+00
  29   29   29     K    19  --   1.60488447E+02  1.93446599E+01  2.85395997E+00  8.72946050E+00
  30   30   30     K    19  --   1.60189239E+02  1.89912903E+01  2.85348985E+00  8.72938385E+00
  31   31   31     K    19  --   1.60740168E+02  1.86222996E+01  2.85344864E+00  8.72928513E+00
  32   32   32     K    19  --   1.60492858E+02  1.86218224E+01  2.84855505E+00  8.72874540E+00
  33   33   33     Mn   25  --   1.31098341E+02  2.41294370E+01  5.12564772E+00  1.46660864E+01
  34   34   34     Co   27  --   1.18447672E+02  2.65180191E+01  4.49879241E+00  1.66656915E+01
  35   35   35     Co   27  --   1.18861160E+02  2.60456356E+01  4.51315967E+00  1.66679662E+01
  36   36   36     Cu   29  --   1.00299780E+02  2.87697544E+01  2.94359523E+00  1.84462248E+01
  37   37   37     Cu   29  --   1.02201836E+02  2.76398936E+01  2.93025268E+00  1.84311209E+01
  38   38   38     Zn   30  --   1.06515637E+02  2.92267983E+01  3.63519673E+00  1.15392125E+01
  39   39   39     Zn   30  --   1.06480319E+02  2.89678109E+01  3.68082243E+00  1.15374722E+01
  40   40   40     Pt   78  --   1.42315032E+02  7.55339303E+01  3.04957751E+00  1.75145585E+01
------------------------------------------------------------------------------------------------
  Sum                            3.65687676E+03  6.38290968E+02  8.79945006E-11  3.69000001E+02
```

critic2 took 34.9 s, reading the grids included, with 16 threads (Intel(R) Xeon(R) Processor).

| Element | Valence | Mean N | Hirshfeld charge (e) | Bader charge (e) |
| --- | --- | --- | --- | --- |
| K | 9 | 8.729 | +0.271 | +0.896 |
| Mn | 15 | 14.666 | +0.334 | +1.681 |
| Zn | 12 | 11.538 | +0.462 | +1.502 |
| Co | 17 | 16.667 | +0.333 | +1.538 |
| Cu | 19 | 18.439 | +0.561 | +1.402 |
| Pt | 18 | 17.515 | +0.485 | +1.258 |
| F | 7 | 7.237 | -0.237 | -0.791 |

The nominal charges are oxidation states that were assumed with the composition, and not calculated, so they need not be this structure's. Against them the mean Bader charges are K +0.90 for +1 (90%), Mn +1.68 for +2 (84%), Zn +1.50 for +2 (75%), Co +1.54 for +2 (77%), Cu +1.40 for +2 (70%), Pt +1.26 for +2 (63%) and F -0.79 for -1 (79%).

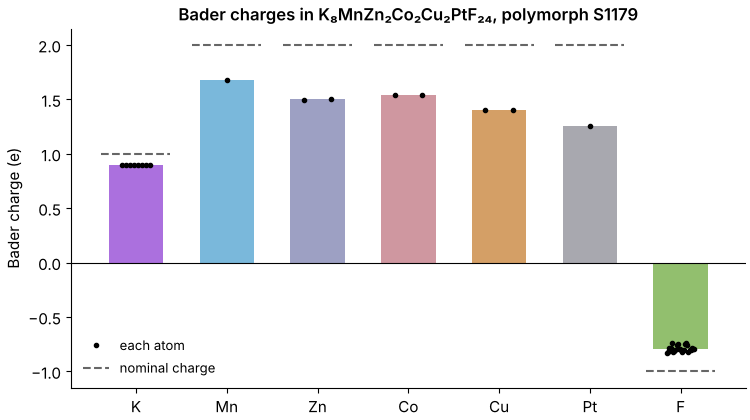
The Bader charge of each atom (dots) and each element's mean (bars), with the assumed nominal charges (dashed).

Neighbours are pairs with no third atom in the sphere that they span, and within 1.2 times either atom's nearest distance, with each distance scaled by the two covalent radii. A contact with under a fifth of the density of the densest one between the same elements is left out, as is one whose line dips twice. Along each pair's straight line the density of all electrons was interpolated, and its least value found. That lies close to the bond critical point of an unbent bond. It is low where closed shells touch, and higher where electrons are shared. Its place divides the distance into two radii.

| Pair | Distance (Å) | In the cell | Least density (e/Å³) | First radius (Å) | Second radius (Å) |
| --- | --- | --- | --- | --- | --- |
| Pt–F10 | 2.105 | 1 | 0.585 | 1.12 | 0.99 |
| Pt–F16 | 2.135 | 1 | 0.540 | 1.13 | 1.00 |
| Pt–F17 | 2.140 | 1 | 0.533 | 1.16 | 0.98 |
| Pt–F5 | 2.140 | 1 | 0.534 | 1.16 | 0.98 |
| Pt–F18 | 2.200 | 1 | 0.471 | 1.19 | 1.01 |
| Pt–F9 | 2.207 | 1 | 0.464 | 1.19 | 1.02 |
| Zn1–F21 | 1.965 | 1 | 0.530 | 0.96 | 1.00 |
| Zn2–F11 | 2.009 | 1 | 0.472 | 0.98 | 1.02 |
| Zn2–F23 | 2.009 | 1 | 0.472 | 0.98 | 1.02 |
| Zn2–F16 | 2.010 | 1 | 0.463 | 1.00 | 1.00 |
| Zn1–F24 | 2.012 | 1 | 0.467 | 0.99 | 1.03 |
| Zn2–F22 | 2.016 | 1 | 0.461 | 0.99 | 1.03 |
| Zn2–F15 | 2.018 | 1 | 0.460 | 0.99 | 1.03 |
| Zn2–F24 | 2.023 | 1 | 0.456 | 0.99 | 1.03 |
| Zn1–F13 | 2.033 | 1 | 0.444 | 1.00 | 1.04 |
| Zn1–F19 | 2.034 | 1 | 0.446 | 1.00 | 1.04 |
| Zn1–F20 | 2.039 | 1 | 0.436 | 1.00 | 1.04 |
| Zn1–F8 | 2.042 | 1 | 0.433 | 1.02 | 1.02 |
| Mn–F6 | 1.976 | 1 | 0.538 | 0.99 | 0.99 |
| Mn–F3 | 2.020 | 1 | 0.480 | 1.01 | 1.01 |
| Mn–F2 | 2.040 | 1 | 0.455 | 1.02 | 1.02 |
| Mn–F14 | 2.042 | 1 | 0.453 | 1.02 | 1.02 |
| Mn–F19 | 2.065 | 1 | 0.428 | 1.03 | 1.03 |
| Mn–F1 | 2.078 | 1 | 0.414 | 1.04 | 1.04 |
| Cu1–F17 | 1.917 | 1 | 0.558 | 0.94 | 0.98 |
| Cu1–F5 | 1.917 | 1 | 0.559 | 0.94 | 0.98 |
| Cu1–F4 | 1.939 | 1 | 0.539 | 0.95 | 0.99 |
| Cu2–F3 | 1.965 | 1 | 0.501 | 0.94 | 1.02 |
| Cu1–F22 | 1.978 | 1 | 0.483 | 0.97 | 1.01 |
| Cu2–F12 | 1.982 | 1 | 0.464 | 0.95 | 1.03 |
| Cu2–F11 | 2.050 | 1 | 0.415 | 1.00 | 1.05 |
| Cu2–F23 | 2.051 | 1 | 0.413 | 1.00 | 1.05 |
| Cu2–F10 | 2.069 | 1 | 0.398 | 1.03 | 1.03 |
| Cu2–F4 | 2.084 | 1 | 0.388 | 1.04 | 1.04 |
| Cu1–F21 | 2.174 | 1 | 0.320 | 1.09 | 1.09 |
| Cu1–F6 | 2.188 | 1 | 0.311 | 1.09 | 1.09 |
| Co2–F18 | 1.972 | 1 | 0.498 | 0.97 | 1.01 |
| Co1–F9 | 1.985 | 1 | 0.481 | 0.97 | 1.01 |
| Co2–F15 | 2.002 | 1 | 0.458 | 0.98 | 1.02 |
| Co1–F8 | 2.017 | 1 | 0.443 | 0.99 | 1.03 |
| Co2–F14 | 2.017 | 1 | 0.429 | 0.99 | 1.03 |
| Co2–F2 | 2.017 | 1 | 0.429 | 0.99 | 1.03 |
| Co1–F20 | 2.018 | 1 | 0.443 | 0.99 | 1.03 |
| Co1–F12 | 2.028 | 1 | 0.427 | 0.99 | 1.03 |
| Co1–F1 | 2.031 | 1 | 0.417 | 1.00 | 1.04 |
| Co1–F7 | 2.032 | 1 | 0.412 | 1.00 | 1.04 |
| Co2–F13 | 2.033 | 1 | 0.424 | 1.00 | 1.04 |
| Co2–F7 | 2.043 | 1 | 0.413 | 1.00 | 1.04 |
| K2–F21 | 2.785 | 1 | 0.087 | 1.45 | 1.34 |
| K7–F20 | 2.807 | 1 | 0.082 | 1.46 | 1.35 |
| K1–F20 | 2.810 | 1 | 0.081 | 1.46 | 1.35 |
| K6–F21 | 2.810 | 1 | 0.082 | 1.43 | 1.38 |
| K3–F12 | 2.811 | 1 | 0.080 | 1.46 | 1.35 |
| K4–F9 | 2.813 | 1 | 0.080 | 1.46 | 1.35 |
| K8–F9 | 2.815 | 1 | 0.080 | 1.46 | 1.35 |
| K7–F12 | 2.817 | 1 | 0.079 | 1.46 | 1.35 |
| K3–F8 | 2.828 | 1 | 0.078 | 1.47 | 1.36 |
| K2–F14 | 2.831 | 1 | 0.078 | 1.44 | 1.39 |
| K5–F8 | 2.835 | 1 | 0.077 | 1.47 | 1.36 |
| K6–F15 | 2.838 | 1 | 0.076 | 1.48 | 1.36 |
| K4–F2 | 2.839 | 1 | 0.076 | 1.45 | 1.39 |
| K1–F7 | 2.840 | 1 | 0.076 | 1.45 | 1.39 |
| K8–F4 | 2.844 | 1 | 0.075 | 1.48 | 1.37 |
| K5–F24 | 2.845 | 1 | 0.075 | 1.45 | 1.39 |
| K5–F18 | 2.848 | 1 | 0.074 | 1.48 | 1.37 |
| K8–F17 | 2.848 | 1 | 0.074 | 1.48 | 1.37 |
| K5–F22 | 2.852 | 1 | 0.073 | 1.48 | 1.37 |
| K6–F17 | 2.852 | 1 | 0.073 | 1.48 | 1.37 |
| K2–F15 | 2.853 | 1 | 0.074 | 1.46 | 1.40 |
| K8–F19 | 2.853 | 1 | 0.074 | 1.46 | 1.40 |
| K2–F22 | 2.855 | 1 | 0.073 | 1.48 | 1.37 |
| K1–F24 | 2.857 | 1 | 0.073 | 1.46 | 1.40 |
| K8–F14 | 2.858 | 1 | 0.073 | 1.46 | 1.40 |
| K3–F4 | 2.859 | 1 | 0.072 | 1.49 | 1.37 |
| K1–F22 | 2.860 | 1 | 0.072 | 1.49 | 1.37 |
| K4–F4 | 2.861 | 1 | 0.072 | 1.46 | 1.40 |
| K6–F2 | 2.864 | 1 | 0.072 | 1.46 | 1.40 |
| K5–F11 | 2.865 | 1 | 0.072 | 1.46 | 1.40 |
| K2–F5 | 2.869 | 1 | 0.070 | 1.49 | 1.38 |
| K4–F19 | 2.869 | 1 | 0.071 | 1.46 | 1.41 |
| K7–F6 | 2.869 | 1 | 0.071 | 1.46 | 1.41 |
| K3–F16 | 2.870 | 1 | 0.070 | 1.49 | 1.38 |
| K5–F6 | 2.870 | 1 | 0.071 | 1.46 | 1.41 |
| K2–F10 | 2.871 | 1 | 0.070 | 1.49 | 1.38 |
| K4–F21 | 2.871 | 1 | 0.071 | 1.46 | 1.41 |
| K3–F5 | 2.872 | 1 | 0.069 | 1.49 | 1.38 |
| K4–F3 | 2.873 | 1 | 0.070 | 1.47 | 1.41 |
| K8–F21 | 2.873 | 1 | 0.071 | 1.47 | 1.41 |
| K5–F17 | 2.875 | 1 | 0.069 | 1.50 | 1.38 |
| K8–F3 | 2.875 | 1 | 0.070 | 1.50 | 1.38 |
| K4–F5 | 2.876 | 1 | 0.069 | 1.50 | 1.38 |
| K7–F16 | 2.876 | 1 | 0.069 | 1.50 | 1.38 |
| K7–F4 | 2.876 | 1 | 0.070 | 1.47 | 1.41 |
| K1–F23 | 2.877 | 1 | 0.070 | 1.47 | 1.41 |
| K6–F13 | 2.877 | 1 | 0.070 | 1.47 | 1.41 |
| K1–F5 | 2.878 | 1 | 0.068 | 1.50 | 1.38 |
| K6–F1 | 2.878 | 1 | 0.070 | 1.47 | 1.41 |
| K2–F23 | 2.879 | 1 | 0.069 | 1.47 | 1.41 |
| K6–F10 | 2.879 | 1 | 0.069 | 1.50 | 1.38 |
| K5–F7 | 2.881 | 1 | 0.069 | 1.47 | 1.41 |
| K6–F22 | 2.881 | 1 | 0.069 | 1.47 | 1.41 |
| K1–F10 | 2.883 | 1 | 0.069 | 1.50 | 1.38 |
| K3–F11 | 2.884 | 1 | 0.069 | 1.47 | 1.41 |
| K7–F13 | 2.886 | 1 | 0.068 | 1.47 | 1.41 |
| K3–F13 | 2.887 | 1 | 0.068 | 1.47 | 1.41 |
| K1–F18 | 2.891 | 1 | 0.067 | 1.47 | 1.42 |
| K3–F1 | 2.891 | 1 | 0.068 | 1.47 | 1.42 |
| K4–F16 | 2.891 | 1 | 0.067 | 1.50 | 1.39 |
| K2–F13 | 2.892 | 1 | 0.067 | 1.47 | 1.42 |
| K3–F6 | 2.892 | 1 | 0.068 | 1.47 | 1.42 |
| K6–F11 | 2.892 | 1 | 0.067 | 1.47 | 1.42 |
| K7–F18 | 2.893 | 1 | 0.067 | 1.50 | 1.39 |
| K1–F12 | 2.894 | 1 | 0.066 | 1.48 | 1.42 |
| K7–F17 | 2.894 | 1 | 0.066 | 1.50 | 1.39 |
| K5–F10 | 2.896 | 1 | 0.067 | 1.48 | 1.42 |
| K7–F23 | 2.899 | 1 | 0.066 | 1.48 | 1.42 |
| K4–F7 | 2.900 | 1 | 0.066 | 1.48 | 1.42 |
| K8–F16 | 2.900 | 1 | 0.066 | 1.51 | 1.39 |
| K5–F19 | 2.902 | 1 | 0.066 | 1.48 | 1.42 |
| K7–F1 | 2.903 | 1 | 0.066 | 1.48 | 1.42 |
| K3–F24 | 2.904 | 1 | 0.065 | 1.48 | 1.42 |
| K2–F1 | 2.910 | 1 | 0.065 | 1.48 | 1.43 |
| K1–F6 | 2.911 | 1 | 0.065 | 1.48 | 1.43 |
| K8–F23 | 2.912 | 1 | 0.064 | 1.49 | 1.43 |
| K7–F24 | 2.913 | 1 | 0.064 | 1.49 | 1.43 |
| K6–F9 | 2.917 | 1 | 0.063 | 1.49 | 1.43 |
| K1–F19 | 2.922 | 1 | 0.063 | 1.49 | 1.43 |
| K4–F11 | 2.927 | 1 | 0.062 | 1.49 | 1.43 |
| K5–F12 | 2.927 | 1 | 0.062 | 1.49 | 1.43 |
| K8–F8 | 2.928 | 1 | 0.062 | 1.49 | 1.43 |
| K6–F8 | 2.934 | 1 | 0.061 | 1.50 | 1.44 |
| K2–F9 | 2.935 | 1 | 0.061 | 1.50 | 1.44 |
| K4–F15 | 2.935 | 1 | 0.061 | 1.50 | 1.44 |
| K8–F7 | 2.941 | 1 | 0.060 | 1.50 | 1.44 |
| K4–F20 | 2.948 | 1 | 0.059 | 1.50 | 1.44 |
| K3–F18 | 2.951 | 1 | 0.059 | 1.51 | 1.45 |
| K6–F3 | 2.957 | 1 | 0.057 | 1.51 | 1.45 |
| K2–F20 | 2.959 | 1 | 0.058 | 1.51 | 1.45 |
| K2–F3 | 2.963 | 1 | 0.057 | 1.51 | 1.45 |
| K1–F2 | 2.965 | 1 | 0.057 | 1.51 | 1.45 |
| K8–F15 | 2.978 | 1 | 0.055 | 1.52 | 1.46 |
| K7–F14 | 2.991 | 1 | 0.054 | 1.53 | 1.47 |
| K5–F14 | 2.998 | 1 | 0.053 | 1.53 | 1.47 |
| K3–F2 | 3.009 | 1 | 0.052 | 1.53 | 1.47 |
| K8–Pt | 3.486 | 1 | 0.048 | 1.60 | 1.88 |
| K4–Pt | 3.492 | 1 | 0.047 | 1.61 | 1.89 |
| K7–Pt | 3.524 | 1 | 0.044 | 1.62 | 1.90 |
| K6–Pt | 3.530 | 1 | 0.044 | 1.62 | 1.91 |
| K3–Pt | 3.533 | 1 | 0.044 | 1.63 | 1.91 |
| K5–Pt | 3.535 | 1 | 0.044 | 1.63 | 1.91 |
| K2–Pt | 3.536 | 1 | 0.044 | 1.63 | 1.91 |
| K1–Pt | 3.543 | 1 | 0.043 | 1.63 | 1.91 |
| K1–Co1 | 3.450 | 1 | 0.041 | 1.66 | 1.79 |
| K3–Co1 | 3.464 | 1 | 0.040 | 1.66 | 1.80 |
| K5–Co1 | 3.477 | 1 | 0.038 | 1.67 | 1.81 |
| K8–Mn | 3.509 | 1 | 0.038 | 1.68 | 1.82 |
| K5–Zn2 | 3.463 | 1 | 0.038 | 1.66 | 1.80 |
| K1–Zn2 | 3.473 | 1 | 0.038 | 1.67 | 1.81 |
| K2–Zn2 | 3.478 | 1 | 0.038 | 1.67 | 1.81 |
| K6–K8 | 3.989 | 1 | 0.014 | 1.99 | 1.99 |
| K4–K8 | 4.034 | 1 | 0.014 | 2.02 | 2.02 |
| K1–K5 | 4.045 | 1 | 0.013 | 2.02 | 2.02 |

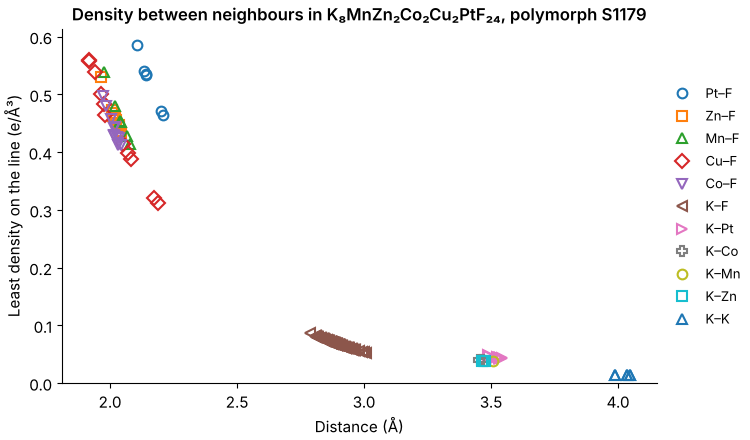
The least electron density on the straight line between each pair of neighbours, against their distance.

This is the density in e/Å³ along the densest contact of each pair of elements, against the share of the way from the first atom to the second.

| Share | Pt–F, 2.11 Å | Zn–F, 1.97 Å | Mn–F, 1.98 Å | Cu–F, 1.92 Å | Co–F, 1.97 Å | K–F, 2.79 Å | K–Pt, 3.49 Å | K–Co, 3.45 Å | K–Mn, 3.51 Å | K–Zn, 3.46 Å | K–K, 4.03 Å |
| --- | --- | --- | --- | --- | --- | --- | --- | --- | --- | --- | --- |
| 0.15 | 66.8 | 43.2 | 22.1 | 36 | 27.7 | 4.65 | 3.61 | 3.66 | 3.57 | 3.64 | 2.78 |
| 0.20 | 20.1 | 20.4 | 14.5 | 18.7 | 15.9 | 3.27 | 1.92 | 1.98 | 1.88 | 1.96 | 1.15 |
| 0.25 | 9.8 | 8.54 | 7.87 | 8.29 | 7.6 | 1.92 | 0.833 | 0.868 | 0.805 | 0.855 | 0.405 |
| 0.30 | 5.09 | 3.62 | 3.9 | 3.61 | 3.44 | 0.991 | 0.337 | 0.353 | 0.321 | 0.346 | 0.138 |
| 0.35 | 2.63 | 1.66 | 1.93 | 1.68 | 1.61 | 0.484 | 0.138 | 0.145 | 0.13 | 0.141 | 0.0508 |
| 0.40 | 1.42 | 0.887 | 1.02 | 0.902 | 0.848 | 0.236 | 0.0669 | 0.0672 | 0.0609 | 0.0653 | 0.0238 |
| 0.45 | 0.849 | 0.595 | 0.64 | 0.614 | 0.557 | 0.126 | 0.0482 | 0.0431 | 0.04 | 0.0413 | 0.016 |
| 0.50 | 0.623 | 0.531 | 0.538 | 0.562 | 0.499 | 0.0885 | 0.0556 | 0.0416 | 0.0391 | 0.0391 | 0.0144 |
| 0.55 | 0.593 | 0.618 | 0.613 | 0.669 | 0.591 | 0.0966 | 0.0862 | 0.0525 | 0.0481 | 0.0484 | 0.016 |
| 0.60 | 0.73 | 0.867 | 0.86 | 0.946 | 0.841 | 0.152 | 0.155 | 0.0777 | 0.0676 | 0.0691 | 0.0238 |
| 0.65 | 1.08 | 1.35 | 1.35 | 1.46 | 1.32 | 0.28 | 0.306 | 0.13 | 0.108 | 0.11 | 0.0508 |
| 0.70 | 1.76 | 2.21 | 2.21 | 2.35 | 2.16 | 0.557 | 0.67 | 0.258 | 0.21 | 0.21 | 0.138 |
| 0.75 | 3 | 3.68 | 3.68 | 3.85 | 3.61 | 1.19 | 1.61 | 0.645 | 0.547 | 0.497 | 0.405 |
| 0.80 | 5.14 | 6.07 | 6.09 | 6.22 | 5.97 | 2.58 | 4.25 | 2.03 | 1.78 | 1.57 | 1.15 |
| 0.85 | 8.41 | 9.44 | 9.52 | 9.49 | 9.3 | 5.52 | 11.2 | 7.45 | 6.29 | 6.59 | 2.78 |

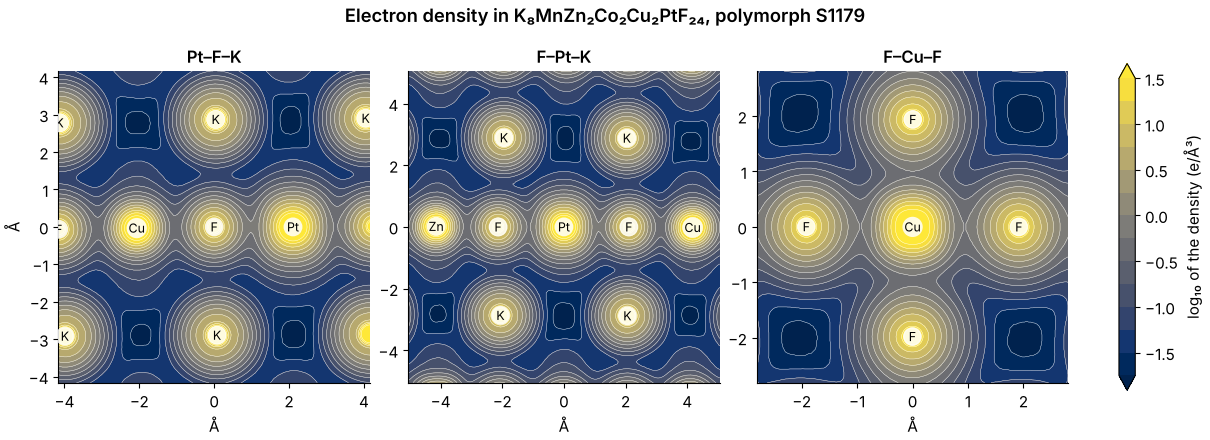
The density of all electrons in planes through Pt–F–K, F–Pt–K and F–Cu–F, with contours a quarter of a decade apart. Atoms within 0.35 Å of a plane are labelled.

The electron localisation function, ELF, is near 1 where electrons pair, 0.5 in a uniform gas, and near 0 between closed shells. It was found from the smooth valence orbitals, as the mean of the two spins', on a grid of 50×56×56 points, so it is only qualitative near a nucleus, and means nothing inside the cores. These are its values along the same lines.

| Share | Pt–F | Zn–F | Mn–F | Cu–F | Co–F | K–F | K–Pt | K–Co | K–Mn | K–Zn | K–K |
| --- | --- | --- | --- | --- | --- | --- | --- | --- | --- | --- | --- |
| 0.25 | 0.66 | 0.03 | 0.71 | 0.44 | 0.52 | 0.87 | 0.83 | 0.84 | 0.83 | 0.84 | 0.70 |
| 0.30 | 0.52 | 0.08 | 0.63 | 0.29 | 0.36 | 0.85 | 0.66 | 0.68 | 0.66 | 0.67 | 0.45 |
| 0.35 | 0.37 | 0.13 | 0.44 | 0.18 | 0.21 | 0.73 | 0.24 | 0.28 | 0.24 | 0.28 | 0.06 |
| 0.40 | 0.26 | 0.14 | 0.21 | 0.10 | 0.12 | 0.39 | 0.03 | 0.04 | 0.03 | 0.04 | 0.01 |
| 0.45 | 0.17 | 0.12 | 0.09 | 0.07 | 0.07 | 0.08 | 0.01 | 0.01 | 0.01 | 0.01 | 0.00 |
| 0.50 | 0.12 | 0.14 | 0.12 | 0.13 | 0.12 | 0.02 | 0.03 | 0.01 | 0.01 | 0.01 | 0.01 |
| 0.55 | 0.19 | 0.28 | 0.29 | 0.34 | 0.32 | 0.05 | 0.10 | 0.03 | 0.02 | 0.02 | 0.01 |
| 0.60 | 0.40 | 0.56 | 0.54 | 0.58 | 0.56 | 0.23 | 0.21 | 0.05 | 0.03 | 0.04 | 0.01 |
| 0.65 | 0.63 | 0.75 | 0.74 | 0.74 | 0.74 | 0.51 | 0.35 | 0.08 | 0.05 | 0.06 | 0.07 |
| 0.70 | 0.77 | 0.81 | 0.81 | 0.81 | 0.81 | 0.72 | 0.49 | 0.15 | 0.09 | 0.09 | 0.36 |
| 0.75 | 0.80 | 0.81 | 0.82 | 0.80 | 0.81 | 0.81 | 0.59 | 0.29 | 0.19 | 0.14 | 0.74 |

| Pair | Mean ELF where the density is least |
| --- | --- |
| Pt–F | 0.15 |
| Zn–F | 0.11 |
| Mn–F | 0.11 |
| Cu–F | 0.08 |
| Co–F | 0.09 |
| K–F | 0.02 |
| K–Pt | 0.01 |
| K–Co | 0.01 |
| K–Mn | 0.01 |
| K–Zn | 0.01 |
| K–K | 0.00 |

Its maxima above 0.6 that lie over 0.45 Å from every nucleus mark bonding pairs, lone pairs, or the closed outer shell of an anion or a cation. One this close to a heavy atom can lie inside its core. In a void with almost no density the function is unreliable. Those over 0.5 Å beyond the nearest atom's covalent radius aren't listed. This is the highest beside each site.

| Nearest site | ELF | Fractional position | Distance (Å) | Next nearest | Its distance (Å) |
| --- | --- | --- | --- | --- | --- |
| K6 | 0.88 | 0.160 0.482 0.982 | 0.69 | F22 | 2.35 |
| K8 | 0.88 | 0.920 0.982 0.018 | 0.69 | F3 | 2.28 |
| K5 | 0.88 | 0.220 0.286 0.482 | 0.70 | F12 | 2.28 |
| K2 | 0.88 | 0.840 0.500 0.982 | 0.66 | F22 | 2.36 |
| K4 | 0.88 | 0.420 0.964 0.018 | 0.71 | F15 | 2.27 |
| K7 | 0.88 | 0.800 0.750 0.482 | 0.66 | F1 | 2.38 |
| K1 | 0.88 | 0.700 0.232 0.482 | 0.67 | F19 | 2.39 |
| K3 | 0.88 | 0.480 0.804 0.518 | 0.69 | F6 | 2.24 |
| F17 | 0.85 | 0.020 0.054 0.732 | 0.54 | Cu1 | 2.00 |
| F5 | 0.85 | 0.560 0.071 0.768 | 0.54 | Cu1 | 1.95 |
| F10 | 0.85 | 0.520 0.411 0.786 | 0.55 | Cu2 | 2.04 |
| F18 | 0.85 | 0.220 0.036 0.482 | 0.53 | Co2 | 2.07 |
| F9 | 0.85 | 0.420 0.214 0.018 | 0.55 | Co1 | 2.08 |
| F16 | 0.85 | 0.140 0.875 0.786 | 0.54 | Zn2 | 2.05 |
| F12 | 0.85 | 0.540 0.464 0.500 | 0.55 | Co1 | 2.01 |
| F3 | 0.85 | 0.560 0.714 0.000 | 0.55 | Mn | 2.03 |
| F8 | 0.85 | 0.220 0.429 0.232 | 0.56 | Zn1 | 2.09 |
| F23 | 0.85 | 0.780 0.554 0.750 | 0.57 | Cu2 | 2.11 |
| F20 | 0.85 | 0.720 0.429 0.232 | 0.56 | Zn1 | 2.10 |
| F22 | 0.85 | 0.880 0.339 0.696 | 0.54 | Cu1 | 2.04 |
| F11 | 0.85 | 0.340 0.679 0.732 | 0.56 | Zn2 | 2.07 |
| F15 | 0.85 | 0.160 0.696 0.982 | 0.55 | Zn2 | 1.99 |
| F4 | 0.85 | 0.640 0.857 0.696 | 0.57 | Cu1 | 2.05 |
| F21 | 0.85 | 0.920 0.321 0.000 | 0.55 | Cu1 | 2.14 |
| F13 | 0.85 | 0.020 0.643 0.286 | 0.55 | Zn1 | 2.09 |
| F24 | 0.85 | 0.980 0.429 0.500 | 0.55 | Zn2 | 2.09 |
| F19 | 0.84 | 0.860 0.143 0.304 | 0.55 | Mn | 2.05 |
| F7 | 0.84 | 0.380 0.125 0.232 | 0.52 | Co1 | 2.03 |
| F2 | 0.84 | 0.480 0.946 0.250 | 0.57 | Mn | 2.11 |
| F14 | 0.84 | 0.920 0.821 0.268 | 0.58 | Co2 | 2.08 |
| F6 | 0.84 | 0.780 0.946 0.482 | 0.54 | Mn | 2.06 |
| F1 | 0.84 | 0.540 0.589 0.179 | 0.56 | Mn | 2.11 |
| Mn | 0.72 | 0.660 0.821 0.250 | 0.46 | F1 | 1.63 |

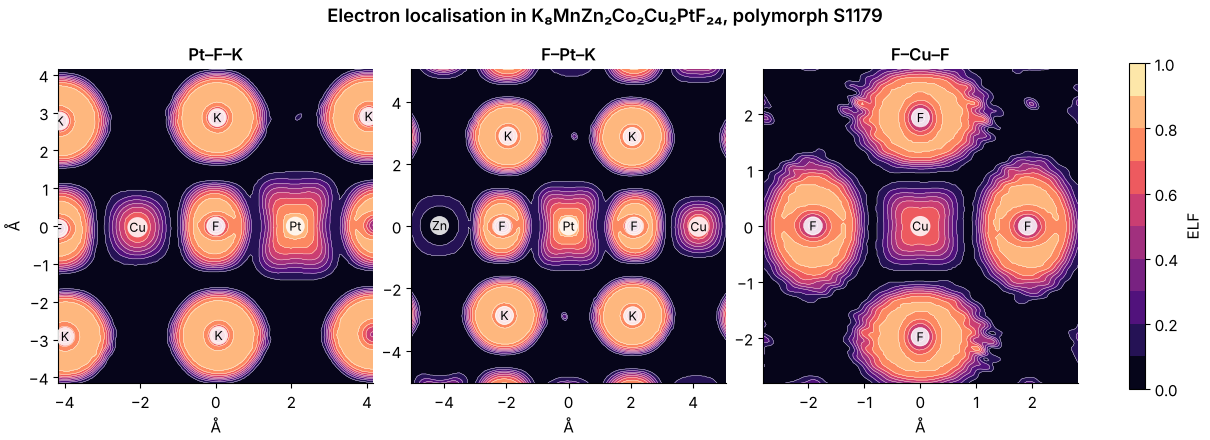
The electron localisation function of the valence electrons in planes through Pt–F–K, F–Pt–K and F–Cu–F. Atoms within 0.35 Å of a plane are labelled, and values inside their cores mean nothing. Any specks or ragged edges where the density is low are numerical noise.

VASP averages an electron's electrostatic energy in the smooth density over a small sphere round each nucleus. Between atoms of one element, a lower energy tends to bind the core electrons more tightly. It isn't a core level, which also feels exchange and correlation, and the true shape of the atom's own shells inside its sphere. So calculated core levels can split by more or less. These are VASP's values in eV, with the atoms in order of atomic number.

```
 average (electrostatic) potential at core
       1-118.4148       2-118.4644       3-119.1679       4-118.8328       5-119.4547
       6-118.2992       7-118.5192       8-118.7207       9-119.0170      10-118.9669
      11-118.7063      12-119.1420      13-118.6633      14-118.4642      15-118.8265
      16-119.1271      17-119.4550      18-118.9722      19-118.5323      20-118.7318
      21-118.4163      22-119.0293      23-118.7121      24-118.7879      25 -82.0610
      26 -82.0768      27 -82.0878      28 -82.0849      29 -82.0602      30 -82.0717
      31 -82.0749      32 -82.0936      33 -93.8875      34 -92.1926      35 -92.0277
      36 -99.4348      37 -99.4957      38 -68.9916      39 -69.2139      40 -97.6291
```

| Site | Energy at the core (eV) | Below the element's mean (eV) | Madelung potential of the Bader charges (V) | Of the nominal charges (V) |
| --- | --- | --- | --- | --- |
| K1 | -82.061 | -0.02 | -8.32 | -9.55 |
| K2 | -82.077 | 0.00 | -8.27 | -9.51 |
| K3 | -82.088 | +0.01 | -8.27 | -9.46 |
| K4 | -82.085 | +0.01 | -8.26 | -9.48 |
| K5 | -82.060 | -0.02 | -8.32 | -9.55 |
| K6 | -82.072 | 0.00 | -8.28 | -9.53 |
| K7 | -82.075 | 0.00 | -8.29 | -9.49 |
| K8 | -82.094 | +0.02 | -8.25 | -9.47 |
| Mn | -93.888 | 0.00 | -18.11 | -22.20 |
| Zn1 | -68.992 | -0.11 | -17.11 | -22.28 |
| Zn2 | -69.214 | +0.11 | -17.02 | -22.22 |
| Co1 | -92.193 | +0.08 | -17.27 | -22.26 |
| Co2 | -92.028 | -0.08 | -17.45 | -22.52 |
| Cu1 | -99.435 | -0.03 | -16.16 | -22.01 |
| Cu2 | -99.496 | +0.03 | -16.08 | -21.85 |
| Pt | -97.629 | 0.00 | -13.40 | -19.83 |
| F1 | -118.415 | -0.39 | +9.33 | +10.99 |
| F2 | -118.464 | -0.34 | +9.38 | +11.06 |
| F3 | -119.168 | +0.36 | +9.23 | +11.61 |
| F4 | -118.833 | +0.02 | +8.82 | +11.90 |
| F5 | -119.455 | +0.65 | +8.45 | +12.16 |
| F6 | -118.299 | -0.51 | +9.07 | +10.97 |
| F7 | -118.519 | -0.29 | +9.03 | +11.07 |
| F8 | -118.721 | -0.09 | +8.96 | +11.22 |
| F9 | -119.017 | +0.21 | +8.42 | +11.36 |
| F10 | -118.967 | +0.16 | +8.03 | +11.43 |
| F11 | -118.706 | -0.10 | +8.73 | +11.37 |
| F12 | -119.142 | +0.33 | +9.04 | +11.78 |
| F13 | -118.663 | -0.15 | +8.90 | +11.12 |
| F14 | -118.464 | -0.35 | +9.38 | +11.05 |
| F15 | -118.826 | +0.02 | +9.04 | +11.34 |
| F16 | -119.127 | +0.32 | +8.36 | +11.55 |
| F17 | -119.455 | +0.65 | +8.44 | +12.15 |
| F18 | -118.972 | +0.16 | +8.34 | +11.27 |
| F19 | -118.532 | -0.28 | +9.17 | +10.99 |
| F20 | -118.732 | -0.08 | +8.97 | +11.24 |
| F21 | -118.416 | -0.39 | +8.78 | +11.32 |
| F22 | -119.029 | +0.22 | +8.99 | +11.83 |
| F23 | -118.712 | -0.10 | +8.73 | +11.37 |
| F24 | -118.788 | -0.02 | +8.91 | +11.37 |

The Madelung potentials are Ewald sums over point charges at the other nuclei. A higher one binds electrons more tightly, but it leaves out the atom's own charge and the shapes of its neighbours, so it need not follow small shifts. Their energy, E = ½ Σ qV, is -5.31 eV per atom with the Bader charges and -8.75 with the nominal ones.

## Elastic constants of K8MnZn2Co2Cu2PtF24, polymorph S1179

The elastic tensor says how hard the crystal is to deform in each way, and so whether it is mechanically stable, how stiff a polycrystal or a film of it would be, and how fast sound travels in it. It is found here by straining the cell a little, relaxing the atoms and reading the stress.

The values are for this polymorph's structure S1200.

### The set-up

The calculations are in VASP, with the projector augmented-wave method, plane waves up to 600 eV and r²SCAN+rVV10 with a Hubbard U of 2.8 eV on Co's d shell (fitted to HSE06's moment), 3.3 eV on Cu's d shell (fitted to HSE06's moment) and 2.1 eV on Mn's d shell (fitted to HSE06's moment). The cell has 40 atoms, and its k-mesh is 3×3×3, centred on Γ. To keep one filling of the open shells, each distorted cell's run starts in the cell that it came from, where it must give that cell's energy to 0.1 meV per atom, if need be by restarting from that cell's on-site density matrices. It then carries those orbitals over. There is no spin–orbit coupling. Every distorted cell keeps that mesh and the same Fourier grids, of which the finer is 180×192×192, so that the errors of the grids cancel between cells. VASP calculates one fixed geometry at a time, which is called a point, and a quasi-Newton optimiser outside it moves the atoms between points, with a first guess at the curvatures that it corrects as it goes. The U comes from a separate calculation on this compound, and is held fixed as the cell is strained. No error bar here covers its uncertainty. The spins were started parallel, and some ended opposed. The cell's moment is 11.00 μB, and the moments within the atoms' spheres are 4.22 μB on Mn, 2.63, 2.63 μB on Co, 0.79, 0.81 μB on Cu and -1.22 μB on Pt.

The U and these settings move the minimum a little, so the cell was relaxed again, from where an earlier relaxation had ended, and then the atoms alone. The points' volumes were 541.89, 543.51, 544.29, 544.29, 547.70, 547.32, 547.50, 547.50, 547.50, 544.87, 544.67, 544.88, 544.25, 544.39, 544.30, 544.81, 544.71, 544.69, 544.69, 544.69, 544.69, 544.69, 544.69, 544.69, 544.69, 544.69, 544.69, 544.69, 544.69, 544.69, 544.69, 544.69, 544.69, 544.69, 544.69, 544.69, 544.69 and 544.69 Å³. A soft crystal's stress depends strongly on where its atoms sit, so the limit on forces is 3 meV/Å, or 6 after eight points. A relaxation that never meets its limits ends by calculating its best geometry again. VASP's input for the last of these points was:

```
ENCUT = 600
PREC = Normal
LASPH = True
GGA_COMPAT = False
LMAXMIX = 6
LREAL = False
ISIF = 2
ALGO = Normal
EDIFF = 2e-06
NELM = 100
NELMIN = 14
NBANDS = 227
ISMEAR = 0
SIGMA = 0.03
NGXF = 180
NGYF = 192
NGZF = 192
NGX = 54
NGY = 60
NGZ = 60
AMIX = 0.2
AMIX_MAG = 0.6
BMIX_MAG = 0.3
AMIN = 0.03
ISPIN = 2
MAGMOM = 0.0 0.0 0.0 0.0 0.0 0.0 0.0 0.0 0.0 0.0 0.0 0.0 0.0 0.0 0.0 0.0 0.0 0.0 0.0 0.0 0.0 0.0 0.0 0.0 0.0 0.0 0.0 0.0 0.0 0.0 0.0 0.0 4.285 2.673 2.683 0.578 0.555 0.0 0.0 1.419
LDAU = True
LDAUTYPE = 2
LDAUL = -1 -1 2 2 2 -1 -1
LDAUU = 0.0 0.0 2.1 2.8 3.3 0.0 0.0
LDAUJ = 0 0 0 0 0 0 0
METAGGA = R2SCAN
LUSE_VDW = True
IVDW_NL = 2
BPARAM = 11.95
CPARAM = 0.0093
```

The run was last resumed at point 31, which starts the electrons afresh. There they settled in these cycles, whose columns are the step, the energy in eV, its change, the change of the band energy, the number of evaluations, and the residuals of the orbitals and of the density:

```
DAV:   1     0.109490599297E+05    0.10949E+05   -0.16385E+05 18075   0.308E+03
DAV:   2     0.293481034197E+04   -0.80142E+04   -0.73366E+04 18525   0.129E+03
DAV:   3     0.173833491047E+03   -0.27610E+04   -0.25544E+04 26160   0.789E+02
DAV:   4    -0.438027253463E+03   -0.61186E+03   -0.56843E+03 26700   0.389E+02
DAV:   5    -0.517757716944E+03   -0.79730E+02   -0.76042E+02 26880   0.154E+02
DAV:   6    -0.529887136806E+03   -0.12129E+02   -0.11615E+02 26835   0.631E+01    0.719E+01
DAV:   7    -0.372146561494E+03    0.15774E+03   -0.20623E+02 24330   0.131E+02    0.673E+01
DAV:   8    -0.368650271192E+03    0.34963E+01   -0.71895E+01 23940   0.156E+02    0.484E+01
DAV:   9    -0.360301352695E+03    0.83489E+01   -0.31511E+01 26790   0.468E+01    0.232E+01
DAV:  10    -0.359661405183E+03    0.63995E+00   -0.12152E+01 25305   0.444E+01    0.332E+01
DAV:  11    -0.359145803598E+03    0.51560E+00   -0.75849E+00 26040   0.267E+01    0.246E+01
DAV:  12    -0.359980513970E+03   -0.83471E+00   -0.68415E+00 25755   0.230E+01    0.198E+01
DAV:  13    -0.361230818359E+03   -0.12503E+01   -0.18391E+00 26625   0.157E+01    0.167E+01
DAV:  14    -0.362564805070E+03   -0.13340E+01   -0.27858E+00 25410   0.223E+01    0.163E+01
DAV:  15    -0.363981768594E+03   -0.14170E+01   -0.51271E+00 25740   0.303E+01    0.121E+01
DAV:  16    -0.363761795460E+03    0.21997E+00   -0.18623E+00 26700   0.315E+01    0.101E+01
DAV:  17    -0.364083733367E+03   -0.32194E+00   -0.61201E-01 26295   0.143E+01    0.634E+00
DAV:  18    -0.364319848349E+03   -0.23611E+00   -0.21281E-01 26550   0.929E+00    0.406E+00
DAV:  19    -0.364393091988E+03   -0.73244E-01   -0.10017E-01 26325   0.544E+00    0.296E+00
DAV:  20    -0.364390907368E+03    0.21846E-02   -0.57454E-02 24315   0.462E+00    0.236E+00
DAV:  21    -0.364380040441E+03    0.10867E-01   -0.32518E-02 26445   0.313E+00    0.174E+00
DAV:  22    -0.364374548109E+03    0.54923E-02   -0.12488E-02 26670   0.226E+00    0.144E+00
DAV:  23    -0.364372385731E+03    0.21624E-02   -0.37829E-03 26880   0.930E-01    0.132E+00
DAV:  24    -0.364370371480E+03    0.20143E-02   -0.17979E-03 26700   0.102E+00    0.120E+00
DAV:  25    -0.364367700300E+03    0.26712E-02   -0.58694E-03 26805   0.225E+00    0.993E-01
DAV:  26    -0.364368123912E+03   -0.42361E-03   -0.27964E-03 26865   0.564E-01    0.955E-01
DAV:  27    -0.364368144473E+03   -0.20561E-04   -0.19462E-04 25290   0.999E-02    0.947E-01
DAV:  28    -0.364368508204E+03   -0.36373E-03   -0.82676E-05 22665   0.235E-01    0.939E-01
DAV:  29    -0.364365163867E+03    0.33443E-02   -0.16464E-03 25785   0.126E+00    0.102E+00
DAV:  30    -0.364364866785E+03    0.29708E-03   -0.59182E-04 25170   0.203E-01    0.103E+00
DAV:  31    -0.364366236133E+03   -0.13693E-02   -0.97797E-05 23475   0.215E-01    0.102E+00
DAV:  32    -0.364354738579E+03    0.11498E-01   -0.41254E-03 25695   0.149E+00    0.105E+00
DAV:  33    -0.364345668106E+03    0.90705E-02   -0.75676E-03 26085   0.186E+00    0.111E+00
DAV:  34    -0.364336710655E+03    0.89575E-02   -0.10021E-02 26115   0.193E+00    0.109E+00
DAV:  35    -0.364337154003E+03   -0.44335E-03   -0.29437E-03 26445   0.537E-01    0.108E+00
DAV:  36    -0.364338047758E+03   -0.89376E-03   -0.25348E-04 24765   0.182E-01    0.109E+00
DAV:  37    -0.364336232754E+03    0.18150E-02   -0.29762E-04 22950   0.410E-01    0.106E+00
DAV:  38    -0.364325773055E+03    0.10460E-01   -0.11248E-02 25935   0.264E+00    0.829E-01
DAV:  39    -0.364317319088E+03    0.84540E-02   -0.18544E-02 26070   0.373E+00    0.488E-01
DAV:  40    -0.364318383500E+03   -0.10644E-02   -0.77425E-03 26640   0.822E-01    0.423E-01
DAV:  41    -0.364318358810E+03    0.24690E-04   -0.12091E-03 26265   0.820E-01    0.355E-01
DAV:  42    -0.364317368455E+03    0.99035E-03   -0.17698E-03 26205   0.127E+00    0.244E-01
DAV:  43    -0.364316894039E+03    0.47442E-03   -0.15963E-03 25965   0.108E+00    0.164E-01
DAV:  44    -0.364317125201E+03   -0.23116E-03   -0.45744E-04 26070   0.287E-01    0.145E-01
DAV:  45    -0.364316989032E+03    0.13617E-03   -0.37858E-04 25695   0.568E-01    0.106E-01
DAV:  46    -0.364316989747E+03   -0.71522E-06   -0.23402E-04 26115   0.202E-01    0.955E-02
DAV:  47    -0.364316983682E+03    0.60653E-05   -0.49241E-05 23460   0.183E-01    0.738E-02
DAV:  48    -0.364316979747E+03    0.39349E-05   -0.36815E-05 20160   0.134E-01    0.640E-02
DAV:  49    -0.364316960833E+03    0.18914E-04   -0.11883E-05 16170   0.115E-01    0.710E-02
DAV:  50    -0.364316927098E+03    0.33735E-04   -0.79886E-06 15150   0.550E-02    0.715E-02
DAV:  51    -0.364316804579E+03    0.12252E-03   -0.52664E-05 18930   0.163E-01    0.748E-02
DAV:  52    -0.364316574227E+03    0.23035E-03   -0.38292E-04 25365   0.660E-01    0.481E-02
DAV:  53    -0.364316594776E+03   -0.20549E-04   -0.24400E-04 25515   0.217E-01    0.525E-02
DAV:  54    -0.364316557018E+03    0.37759E-04   -0.45913E-05 21090   0.145E-01    0.431E-02
DAV:  55    -0.364316502852E+03    0.54165E-04   -0.75881E-05 22155   0.165E-01    0.337E-02
DAV:  56    -0.364316522531E+03   -0.19678E-04   -0.22544E-05 17295   0.773E-02    0.287E-02
DAV:  57    -0.364316550218E+03   -0.27687E-04   -0.28677E-05 21225   0.974E-02    0.244E-02
DAV:  58    -0.364316540932E+03    0.92860E-05   -0.51892E-06 14640   0.413E-02    0.200E-02
DAV:  59    -0.364316538114E+03    0.28185E-05   -0.27031E-06 10110   0.236E-02    0.155E-02
DAV:  60    -0.364316539879E+03   -0.17659E-05   -0.12438E-06  9330   0.210E-02
```

For each point the next listing has VASP's last cycle, its energy in eV and its stress, and then the largest force. The stress is in kbar, in the order xx, yy, zz, xy, yz, zx, and is positive in compression. Below, stresses are multiplied by −0.1, to be in GPa and positive in tension, and are put in the order xx, yy, zz, yz, xz, xy.

```
point 1
DAV:  45    -0.364020226153E+03   -0.17477E-05   -0.45652E-06 10968   0.260E-02
   1 F= -.36402023E+03 E0= -.36402023E+03  d E =-.182806E-15  mag=    11.0001
  in kB       1.19860    -3.03736    -5.69113    -0.18962    -0.12084     0.01035
  largest force 1618.5 meV/Å
point 2
DAV:  30    -0.364212419635E+03    0.32975E-07   -0.35281E-06  9936   0.288E-02
   1 F= -.36421242E+03 E0= -.36421242E+03  d E =-.330826E-70  mag=    11.0000
  in kB      -9.36199    -6.45709     0.84274    -0.14772    -0.20703     0.00949
  largest force 820.9 meV/Å
point 3
DAV:  26    -0.364279624407E+03    0.74469E-06   -0.35307E-06  9936   0.388E-02
   1 F= -.36427962E+03 E0= -.36427962E+03  d E =-.347604E-17  mag=    11.0000
  in kB      -7.21572    -6.39063    -9.82629     0.06941    -0.18322    -0.01625
  largest force 147.2 meV/Å
point 4
DAV:  70    -0.364036707957E+03    0.13088E-05   -0.30500E-06 10008   0.264E-02
   1 F= -.36403671E+03 E0= -.36403671E+03  d E =-.620457E-15  mag=    15.0000
  in kB      -6.38671     0.39630    -5.36191     0.43001    -0.09790    -0.08647
  largest force 385.0 meV/Å
point 5
DAV:  49    -0.364003443905E+03   -0.53427E-07   -0.18547E-05 15584   0.279E-02
   1 F= -.36400344E+03 E0= -.36400344E+03  d E =-.249634E-27  mag=    15.0000
  in kB      -6.15688    -8.54773    -7.28764    -0.19017     0.25590    -0.09589
  largest force 1117.1 meV/Å
point 6
DAV:  24    -0.364069074562E+03   -0.16891E-05   -0.31243E-06 10320   0.314E-02
   1 F= -.36406907E+03 E0= -.36406907E+03  d E =-.113020E-25  mag=    15.0000
  in kB      -7.25853    -9.50302    -7.20381    -0.18179     0.20223     0.00801
  largest force 181.1 meV/Å
point 7
DAV:  67    -0.364077339594E+03    0.11721E-05   -0.12326E-05  9504   0.437E-02
   1 F= -.36407734E+03 E0= -.36407734E+03  d E =-.349656E-34  mag=    15.0000
  in kB      -9.05519    -7.84683    -7.89698    -0.16100    -0.07203     0.03273
  largest force 229.8 meV/Å
point 8
DAV:  55    -0.364140714409E+03    0.52049E-05   -0.66288E-05 12224   0.105E-01
   1 F= -.36414071E+03 E0= -.36414071E+03  d E =-.499147E-33  mag=    12.9995
  in kB     -14.63134    -7.18025   -12.46116    -0.24933     0.12717     0.00983
  largest force 300.2 meV/Å
point 9
DAV:  80    -0.364370998477E+03   -0.15352E-05   -0.57656E-07  9330   0.127E-02
   1 F= -.36437100E+03 E0= -.36437100E+03  d E =-.112972E-60  mag=    11.0002
  in kB      -5.98721   -14.40542    -8.74106    -0.18435    -0.17833     0.08509
  largest force 329.9 meV/Å
point 10
DAV:  26    -0.364421258842E+03   -0.13726E-05   -0.14115E-05 15225   0.247E-02
   1 F= -.36442126E+03 E0= -.36442126E+03  d E =-.108591E-50  mag=    11.0000
  in kB      -7.42086    -8.90808    -7.40985    -0.11375    -0.23070     0.33111
  largest force 306.4 meV/Å
point 11
DAV:  43    -0.364433515538E+03   -0.16603E-05   -0.52800E-06 13065   0.217E-02
   1 F= -.36443352E+03 E0= -.36443352E+03  d E =-.132842E-62  mag=    11.0000
  in kB      -9.34139    -4.68619    -5.34648     0.05400     0.00400    -0.07602
  largest force 245.8 meV/Å
point 12
DAV:  29    -0.364451974204E+03   -0.15774E-05   -0.11379E-06  9900   0.152E-02
   1 F= -.36445197E+03 E0= -.36445197E+03  d E =-.112803E-64  mag=    11.0000
  in kB      -6.98863    -9.09578    -6.00278    -0.05984     0.12884    -0.23936
  largest force 205.8 meV/Å
point 13
DAV:  22    -0.364454747147E+03    0.11655E-05   -0.87244E-06 13110   0.582E-02
   1 F= -.36445475E+03 E0= -.36445475E+03  d E =-.481593E-68  mag=    11.0000
  in kB      -6.76013    -4.74193    -5.09372    -0.03043     0.17330    -0.05470
  largest force 532.8 meV/Å
point 14
DAV:  31    -0.364478780317E+03    0.11030E-05   -0.10438E-06  9945   0.264E-02
   1 F= -.36447878E+03 E0= -.36447878E+03  d E =-.176584E-50  mag=    11.0000
  in kB      -6.17603    -8.79389    -6.57137    -0.05952     0.03723     0.14174
  largest force 144.7 meV/Å
point 15
DAV:  35    -0.364466901863E+03   -0.22959E-06   -0.19642E-06 10380   0.125E-02
   1 F= -.36446690E+03 E0= -.36446690E+03  d E =-.409480E-38  mag=    11.0000
  in kB      -6.13097    -3.80769    -6.50137     0.16264    -0.04932     0.10752
  largest force 411.7 meV/Å
point 16
DAV:  34    -0.364488763028E+03   -0.60767E-06   -0.92968E-06 14610   0.301E-02
   1 F= -.36448876E+03 E0= -.36448876E+03  d E =-.184637E-43  mag=    11.0000
  in kB      -7.69700    -7.40506    -7.29890    -0.01728     0.04192     0.00149
  largest force 43.9 meV/Å
point 17
DAV:  12    -0.364489158152E+03   -0.18882E-05   -0.16101E-05 16260   0.601E-02
   1 F= -.36448916E+03 E0= -.36448916E+03  d E =-.291699E-41  mag=    11.0000
  in kB      -7.29098    -7.26492    -7.16037     0.03441     0.01855    -0.01629
  largest force 30.6 meV/Å
point 18
DAV:   8    -0.364489352239E+03   -0.11827E-05   -0.51360E-06 13395   0.389E-02
   1 F= -.36448935E+03 E0= -.36448935E+03  d E =-.637753E-41  mag=    11.0000
  in kB      -7.19329    -7.23070    -7.48786    -0.01310    -0.00156    -0.00458
  largest force 11.0 meV/Å
point 19
DAV:   5    -0.364489365645E+03   -0.84405E-06   -0.41731E-06 11820   0.145E-02
   1 F= -.36448937E+03 E0= -.36448937E+03  d E =-.767806E-41  mag=    11.0000
  in kB      -7.23833    -7.26074    -7.41486    -0.00671    -0.00096    -0.01418
  largest force 10.1 meV/Å
point 20
DAV:  11    -0.364489335752E+03   -0.95827E-06   -0.28382E-06 12465   0.158E-02
   1 F= -.36448934E+03 E0= -.36448934E+03  d E =-.104488E-40  mag=    11.0000
  in kB      -7.16379    -7.20678    -7.25863     0.01018    -0.00461     0.00236
  largest force 13.4 meV/Å
point 21
DAV:  17    -0.364489377017E+03   -0.14033E-05   -0.18886E-06 10545   0.364E-02
   1 F= -.36448938E+03 E0= -.36448938E+03  d E =-.108457E-40  mag=    11.0000
  in kB      -7.25416    -7.29574    -7.37418    -0.00908    -0.00248     0.00308
  largest force 6.0 meV/Å
point 22
DAV:   7    -0.364489360905E+03   -0.19135E-05   -0.73522E-06 16680   0.304E-02
   1 F= -.36448936E+03 E0= -.36448936E+03  d E =-.131552E-40  mag=    11.0000
  in kB      -7.24552    -7.31388    -7.38389     0.00817    -0.00757     0.01315
  largest force 6.4 meV/Å
point 23
DAV:  15    -0.364488980355E+03   -0.26272E-06   -0.26520E-06 11085   0.938E-03
   1 F= -.36448898E+03 E0= -.36448898E+03  d E =-.166307E-40  mag=    11.0000
  in kB      -7.27462    -7.32324    -7.33220     0.16231    -0.04193     0.07065
  largest force 20.6 meV/Å
point 24
DAV:  14    -0.364489407582E+03    0.12354E-05   -0.36394E-06 13290   0.503E-02
   1 F= -.36448941E+03 E0= -.36448941E+03  d E =-.181811E-40  mag=    11.0000
  in kB      -6.70159    -6.73273    -6.73441     0.03865    -0.01484     0.03260
  largest force 7.3 meV/Å
point 25
DAV:  16    -0.364489371212E+03    0.33798E-06   -0.22983E-06 11700   0.333E-02
   1 F= -.36448937E+03 E0= -.36448937E+03  d E =-.120581E-40  mag=    11.0000
  in kB      -7.29031    -7.33235    -7.34806     0.03098    -0.00662     0.02294
  largest force 8.7 meV/Å
point 26
DAV:  14    -0.364489380219E+03   -0.13883E-06   -0.65412E-07  9585   0.131E-02
   1 F= -.36448938E+03 E0= -.36448938E+03  d E =-.109071E-40  mag=    11.0000
  in kB      -7.28779    -7.33627    -7.37620     0.03414     0.00186    -0.00989
  largest force 6.1 meV/Å
point 27
DAV:  14    -0.364489377597E+03   -0.18917E-06   -0.90831E-07 10365   0.105E-02
   1 F= -.36448938E+03 E0= -.36448938E+03  d E =-.167039E-40  mag=    11.0000
  in kB      -7.24364    -7.31370    -7.33423     0.00648    -0.00892     0.02190
  largest force 6.9 meV/Å
point 28
DAV:  15    -0.364489393072E+03   -0.16275E-05   -0.15061E-06  9720   0.145E-02
   1 F= -.36448939E+03 E0= -.36448939E+03  d E =-.113442E-40  mag=    11.0000
  in kB      -7.45470    -7.44898    -7.52534    -0.00429     0.00396     0.02856
  largest force 18.5 meV/Å
point 29
DAV:  17    -0.364489382415E+03    0.14067E-05   -0.67262E-06 13950   0.496E-02
   1 F= -.36448938E+03 E0= -.36448938E+03  d E =-.917263E-41  mag=    11.0000
  in kB      -7.17224    -7.19246    -7.27385     0.02853     0.00615    -0.01359
  largest force 5.7 meV/Å
point 30
DAV:  14    -0.364489304595E+03   -0.11380E-06   -0.45062E-07  9240   0.937E-03
   1 F= -.36448930E+03 E0= -.36448930E+03  d E =-.232309E-40  mag=    11.0000
  in kB      -7.20935    -7.32629    -7.32448    -0.02002    -0.02902     0.01924
  largest force 23.9 meV/Å
point 31
DAV:  60    -0.364316539879E+03   -0.17659E-05   -0.12438E-06  9330   0.210E-02
   1 F= -.36431654E+03 E0= -.36431654E+03  d E =-.159060E-55  mag=    11.0000
  in kB      -9.39029    -9.63223    -4.34079     0.16208    -0.01033     0.05343
  largest force 305.9 meV/Å
point 32
DAV:  23    -0.364337986711E+03    0.31070E-06   -0.16800E-06 10170   0.288E-02
   1 F= -.36433799E+03 E0= -.36433799E+03  d E =-.855505E-68  mag=    11.0000
  in kB      -7.11803    -9.51153    -4.99856     0.01373    -0.14178     0.04396
  largest force 142.4 meV/Å
point 33
DAV:  15    -0.364338745485E+03   -0.15655E-05   -0.75563E-06 14610   0.157E-02
   1 F= -.36433875E+03 E0= -.36433875E+03  d E =-.730540E-65  mag=    11.0000
  in kB      -7.82451   -10.15920    -5.17812     0.05088     0.07216     0.02143
  largest force 92.5 meV/Å
point 34
DAV:  19    -0.364340068908E+03    0.75671E-06   -0.72627E-06 12510   0.521E-02
   1 F= -.36434007E+03 E0= -.36434007E+03  d E =-.103974E-61  mag=    11.0000
  in kB      -7.57072   -10.09148    -5.11811     0.07470     0.05644     0.03113
  largest force 41.7 meV/Å
point 35
DAV:  19    -0.364340423842E+03    0.16426E-05   -0.14846E-06  9915   0.282E-02
   1 F= -.36434042E+03 E0= -.36434042E+03  d E =-.316939E-63  mag=    11.0000
  in kB      -7.65647   -10.07283    -5.05476     0.05201    -0.09467     0.03726
  largest force 15.6 meV/Å
point 36
DAV:  15    -0.364339872406E+03   -0.51956E-06   -0.16318E-06  9975   0.119E-02
   1 F= -.36433987E+03 E0= -.36433987E+03  d E =-.297221E-62  mag=    11.0000
  in kB      -7.52442   -10.01032    -4.94895     0.03307    -0.20777     0.00285
  largest force 20.4 meV/Å
point 37
DAV:  18    -0.364340481728E+03    0.15058E-05   -0.66436E-06 13050   0.621E-02
   1 F= -.36434048E+03 E0= -.36434048E+03  d E =-.169756E-62  mag=    11.0000
  in kB      -7.66794   -10.16961    -5.09425     0.04770    -0.11894     0.03473
  largest force 4.9 meV/Å
point 38
DAV:  14    -0.364340484455E+03   -0.15119E-07   -0.23018E-07  7920   0.116E-02
   1 F= -.36434048E+03 E0= -.36434048E+03  d E =-.166156E-62  mag=    11.0000
  in kB      -7.64018   -10.14065    -5.07556     0.04857    -0.10328     0.02796
  largest force 8.8 meV/Å
```

The energy jumps by +173 meV at point 31, though the forces just before were at most 23.9 meV/Å, so the electrons probably settled in another filling there. The cell's shape was relaxed before that, and so may keep some stress.

The last point's cell, and its atoms' positions in Å and forces in eV/Å, follow. The atoms are in the order 24 F, 8 K, 1 Mn, 2 Co, 2 Cu, 2 Zn and 1 Pt.

```
  volume of cell :      544.69
      direct lattice vectors                 reciprocal lattice vectors
     8.180106100 -0.002469600  0.000155600     0.122265709  0.061241937  0.030671798
    -4.089508200  8.163002000  0.002887500     0.000035817  0.122500207  0.061310889
    -0.001363900 -4.082531200  8.156968100    -0.000002345 -0.000044532  0.122572282

 POSITION                                       TOTAL-FORCE (eV/Angst)
 -----------------------------------------------------------------------------------
      2.09261      4.00691      2.06912         0.000608      0.001906      0.000153
      0.04052      6.12142      2.01899        -0.001011      0.000614     -0.000437
      2.09099      2.03568      8.11674        -0.000059      0.000680      0.001102
      2.09413      3.97925      6.13612         0.000415     -0.000040     -0.000611
      4.29007     -2.05881      6.12446         0.002714      0.001331     -0.000173
      2.09916      6.08526      4.14365        -0.001312      0.002617     -0.002250
      2.09504      0.00081      2.02236        -0.000188     -0.004112      0.001598
      0.06433      2.03549      2.04243        -0.001035      0.001392      0.001037
      2.09893      2.04878      0.05880        -0.000137     -0.000325      0.003169
      2.09343      0.17572      6.12006         0.000930     -0.004958     -0.001258
     -0.01333      2.03741      6.10554        -0.002332      0.001249     -0.001389
      2.09261      2.02572      4.12709         0.000072     -0.001341     -0.000811
     -1.99416      4.09016      1.99343        -0.002203      0.001900     -0.003545
      4.14811      6.11983      2.01055         0.000515     -0.000287      0.000083
     -1.99477      2.05053      8.14743        -0.000694      0.000304      0.000097
     -1.99676      3.99540      6.09027        -0.000427      0.003955     -0.000891
     -0.10414     -2.05345      6.13512        -0.001375      0.000532     -0.000713
     -2.00185      6.14057      3.94550         0.001311     -0.001659      0.001266
      6.18245      0.05800      2.04034         0.001058     -0.000136      0.001840
      4.12426      2.03853      2.04781         0.002585     -0.002158      0.001031
      6.17891     -2.04725      8.15569        -0.000417     -0.003177      0.003634
      6.18113      0.01905      6.10722        -0.000505     -0.000261      0.001342
      4.19971      2.03724      6.10633         0.001557      0.000260     -0.000852
     -1.99509      2.06482      4.02971         0.000748     -0.000724      0.001829
      4.15999      0.04464      4.08062         0.000170      0.000402     -0.000018
      4.15328      0.01836      8.14052         0.000291      0.000198      0.000568
      0.06058      4.03189      4.08710         0.000536     -0.000598      0.000230
      0.05390      4.05781      8.13919         0.000313     -0.000436      0.000903
      0.02659      0.04614      4.08090         0.000069      0.000348     -0.000051
      0.03270      0.02008      8.14075        -0.000202      0.000072      0.000370
      4.12719      4.03117      4.08765        -0.000052     -0.000177      0.000086
     -4.04720      4.05903      8.13958        -0.000155     -0.000279      0.000558
      2.09443      6.11697      2.05067         0.000297      0.001657      0.001430
      2.09469      2.01424      2.08230         0.001155     -0.000421      0.001437
     -1.99558      6.12450      1.97042        -0.000225     -0.001843     -0.004806
      6.18297     -2.05818      6.13756        -0.005045      0.005329     -0.004845
      2.09348      2.08230      6.12031         0.001875      0.000387     -0.002975
      6.18435      2.06113      2.01837        -0.000263     -0.001122     -0.000176
     -1.99700      1.99373      6.09008        -0.000193     -0.001414      0.000047
      2.09297     -2.01069      6.09011         0.000608      0.000335      0.001990
 -----------------------------------------------------------------------------------
    total drift:                                0.001020      0.000553     -0.002698
```

This is the unstrained structure of polymorph S1179. Reduced by its symmetry, with the conventional cell in Å and degrees and one atom of each site, it is:

```
P1; a 8.180, b 9.122, c 9.128, α 113.6, β 116.6, γ 90.0
K 0.619 0.500 0.256
K 0.743 0.998 0.502
K 0.365 0.501 0.744
K 0.491 0.997 0.996
K 0.125 0.500 0.256
K 0.247 0.998 0.502
K 0.868 0.501 0.745
K 0.993 0.998 0.996
Mn 0.182 0.251 0.875
Zn 0.432 0.247 0.376
Zn 0.553 0.746 0.618
Co 0.931 0.255 0.374
Co 0.679 0.241 0.871
Cu 0.306 0.752 0.124
Cu 0.059 0.750 0.630
Pt 0.808 0.747 0.127
F 0.053 0.253 0.618
F 0.432 0.247 0.874
F 0.118 0.995 0.747
F 0.176 0.752 0.864
F 0.537 0.751 0.123
F 0.243 0.508 0.000
F 0.806 0.248 0.124
F 0.179 0.250 0.375
F 0.871 0.007 0.255
F 0.942 0.750 0.397
F 0.314 0.748 0.624
F 0.995 0.506 0.501
F 0.555 0.244 0.623
F 0.929 0.246 0.873
F 0.619 0.999 0.751
F 0.675 0.746 0.863
F 0.075 0.752 0.125
F 0.742 0.483 0.994
F 0.310 0.250 0.132
F 0.684 0.251 0.375
F 0.369 0.000 0.249
F 0.433 0.749 0.377
F 0.799 0.748 0.624
F 0.494 0.494 0.500
K has 12 F at 2.84–2.95 Å; Mn has 6 F at 2.05–2.11 Å; Zn has 6 F at 1.97–2.06 Å; Co has 6 F at 1.98–2.04 Å; Cu has 6 F at 1.89–2.13 Å; Pt has 6 F at 2.13–2.20 Å.
```

Tensors and directions refer to the frame that has x along a. In it the conventional cell's vectors, in Å, are:

```
a = -8.1801 0.0025 -0.0002
b = -0.0014 -4.0825 8.1570
c = 4.0906 8.1605 0.0030
```

### The strained cells

Hooke's law in Voigt's notation is σ = C ε, where the indices 1 to 6 stand for xx, yy, zz, yz, xz and xy, and a shear is the engineering strain, twice the tensor's entry. The symmetry of this cell leaves 21 independent constants. Each strain gives six stresses, and 6 strains fix them all. Each is taken with both signs, and half the difference of the two stresses is used, which cancels the stress at rest and the term of second order. In each run the first point has the atoms carried along by the strain, and the later ones relax them at a fixed cell. The last geometry is calculated again, from its own orbitals, since the stress settles later than the energy. The forces' change between such repeats is their noise, and can take them a little over the limit.

Strain 1 is ε₁ = 1%.

```
the start, in the cell that it came from
   1 F= -.36434049E+03 E0= -.36434049E+03  d E =-.506649E-54  mag=    11.0000
point 1
DAV:  20    -0.364312160293E+03    0.10142E-05   -0.30550E-06 10400   0.306E-02
   1 F= -.36431216E+03 E0= -.36431216E+03  d E =-.260940E-54  mag=    11.0000
  in kB     -22.15543   -14.36869   -10.06068     0.05307    -0.11620     0.02573
  largest force 65.4 meV/Å
point 2
DAV:  16    -0.364312115850E+03   -0.15205E-05   -0.77803E-06 13896   0.271E-02
   1 F= -.36431212E+03 E0= -.36431212E+03  d E =-.989242E-50  mag=    11.0000
  in kB     -20.58551   -13.81474   -10.26320     0.06883    -0.00830     0.04941
  largest force 136.6 meV/Å
point 3
DAV:  22    -0.364314108496E+03   -0.15734E-06   -0.97581E-06 12624   0.222E-02
   1 F= -.36431411E+03 E0= -.36431411E+03  d E =-.189416E-41  mag=    11.0000
  in kB     -20.90181   -14.06163   -10.51038     0.07363     0.00675     0.04370
  largest force 29.4 meV/Å
point 4
DAV:  14    -0.364314251959E+03   -0.15872E-05   -0.46064E-06 11464   0.209E-02
   1 F= -.36431425E+03 E0= -.36431425E+03  d E =-.729664E-37  mag=    11.0000
  in kB     -21.29546   -14.38008   -10.51574     0.06523    -0.07807     0.02671
  largest force 16.1 meV/Å
point 5
DAV:  14    -0.364314400019E+03    0.18338E-05   -0.32882E-06  8688   0.184E-02
   1 F= -.36431440E+03 E0= -.36431440E+03  d E =-.744807E-34  mag=    11.0000
  in kB     -21.05996   -14.22748   -10.30965     0.06702    -0.03276     0.02199
  largest force 6.4 meV/Å
point 6
DAV:  18    -0.364314405443E+03   -0.58135E-07   -0.17480E-05 14224   0.703E-02
   1 F= -.36431441E+03 E0= -.36431441E+03  d E =-.580975E-56  mag=    11.0000
  in kB     -21.16161   -14.40625   -10.48286     0.06497    -0.02014     0.03330
  largest force 8.1 meV/Å
point 7
DAV:  23    -0.364314206377E+03   -0.12751E-05   -0.26590E-06  9720   0.177E-02
   1 F= -.36431421E+03 E0= -.36431421E+03  d E =-.177457E-45  mag=    11.0000
  in kB     -21.19889   -14.22380   -10.37416     0.05706    -0.13480     0.02323
  largest force 11.1 meV/Å
point 8
DAV:  14    -0.364314395853E+03   -0.62328E-06   -0.20498E-06  9384   0.180E-02
   1 F= -.36431440E+03 E0= -.36431440E+03  d E =-.913984E-41  mag=    11.0000
  in kB     -21.14839   -14.25390   -10.34329     0.06160    -0.06425     0.01806
  largest force 3.3 meV/Å
point 9
DAV:  15    -0.364314374042E+03    0.13954E-06   -0.62413E-06  9888   0.353E-02
   1 F= -.36431437E+03 E0= -.36431437E+03  d E =-.221617E-36  mag=    11.0000
  in kB     -21.17315   -14.27533   -10.37477     0.06667    -0.05477     0.03811
  largest force 16.2 meV/Å
point 10
DAV:  14    -0.364314377967E+03   -0.26936E-06   -0.18830E-06  8464   0.179E-02
   1 F= -.36431438E+03 E0= -.36431438E+03  d E =-.170970E-33  mag=    11.0000
  in kB     -21.15832   -14.27582   -10.41188     0.06949    -0.04853     0.03976
  largest force 9.1 meV/Å
point 11
DAV:  17    -0.364314397590E+03   -0.10383E-05   -0.15822E-05 14608   0.622E-02
   1 F= -.36431440E+03 E0= -.36431440E+03  d E =-.267467E-56  mag=    11.0000
  in kB     -21.59380   -14.79970   -10.86052     0.06198    -0.05577     0.03285
  largest force 1.9 meV/Å
point 12
DAV:  14    -0.364314386228E+03    0.79507E-06   -0.12477E-05  9832   0.339E-02
   1 F= -.36431439E+03 E0= -.36431439E+03  d E =-.124876E-49  mag=    11.0000
  in kB     -21.11621   -14.22310   -10.34064     0.06582    -0.06518     0.03315
  largest force 3.6 meV/Å
point 13
DAV:  14    -0.364314386105E+03   -0.47323E-07   -0.13022E-07  8112   0.597E-03
   1 F= -.36431439E+03 E0= -.36431439E+03  d E =-.416292E-44  mag=    11.0000
  in kB     -21.15062   -14.26112   -10.38689     0.06436    -0.06050     0.03253
  largest force 3.6 meV/Å
```

The last point's cell, positions and forces are:

```
  volume of cell :      550.14
      direct lattice vectors                 reciprocal lattice vectors
     8.261907200 -0.002469600  0.000155600     0.121055157  0.061241937  0.030671797
    -4.130403300  8.163002000  0.002887500     0.000035462  0.122500207  0.061310889
    -0.001377500 -4.082531200  8.156968100    -0.000002322 -0.000044532  0.122572282

 POSITION                                       TOTAL-FORCE (eV/Angst)
 -----------------------------------------------------------------------------------
      2.11445      4.00752      2.07059         0.000397     -0.000453      0.001727
      0.04169      6.12080      2.01266         0.000145     -0.000986     -0.001063
      2.11246      2.03835      8.10461        -0.000577      0.000245     -0.002114
      2.11490      3.98177      6.13576        -0.001076     -0.000196      0.000315
      4.33933     -2.05754      6.12643        -0.000988      0.000029      0.000176
      2.11798      6.08852      4.13886        -0.000199      0.001134     -0.000852
      2.11505      0.00131      2.02966         0.000920      0.000181      0.001224
      0.07055      2.03648      2.04791         0.001323     -0.000208      0.001556
      2.11799      2.04907      0.05955        -0.000585     -0.000786      0.001985
      2.11360      0.17321      6.12154        -0.000092      0.000662      0.000193
     -0.02662      2.03639      6.10467        -0.000465      0.000557     -0.000588
      2.11416      2.02866      4.14050        -0.000195      0.001232      0.002777
     -2.01526      4.08911      1.98930         0.000212     -0.000147     -0.001476
      4.18822      6.11916      2.00824        -0.001325      0.000391     -0.000487
     -2.01622      2.05543      8.14935         0.000870     -0.000466      0.001589
     -2.01698      3.99794      6.08682         0.000281     -0.000014     -0.001042
     -0.11059     -2.05383      6.13193         0.000499      0.000916     -0.000418
     -2.01872      6.13537      3.94708         0.000735     -0.000540     -0.001171
      6.24545      0.05740      2.03768         0.000278     -0.001095      0.000086
      4.16031      2.03640      2.05048        -0.001448     -0.000318      0.000991
      6.24432      2.03270      0.00248         0.000417     -0.001028      0.000973
      6.24412      0.01700      6.11055        -0.000152     -0.000900      0.000659
      4.25437      2.03487      6.10519         0.002310     -0.001100      0.000180
     -2.01583      2.06413      4.02552         0.000016     -0.001332     -0.000856
      4.20506      0.04464      4.08284         0.000261      0.000351     -0.000379
      4.19958      0.01786      8.13842         0.000710     -0.000226     -0.000025
      0.06039      4.03159      4.08896         0.000276     -0.000197     -0.000346
      0.05213      4.05850      8.13734        -0.000331     -0.000067      0.000208
      0.02348      0.04613      4.08292        -0.000467      0.000154     -0.000275
      0.02795      0.01954      8.13847        -0.000658      0.000046      0.000173
      4.16913      4.03056      4.08912        -0.000187     -0.000494     -0.000262
     -4.08564      4.05956      8.13750         0.000139     -0.000170      0.000386
      2.11496      6.11695      2.04659        -0.000944      0.000970     -0.000077
      2.11590      2.01475      2.08622        -0.000838      0.000560      0.000915
     -2.01597      6.12448      1.97098         0.002322     -0.001861     -0.000394
      6.24547     -2.05802      6.13631        -0.001758      0.002039     -0.002397
      2.11388      2.08249      6.12120        -0.001403      0.001506     -0.002963
      6.24673      2.06030      2.01834         0.000161     -0.000054      0.000058
     -2.01717      1.99395      6.08992        -0.000368      0.000247      0.000176
      2.11425     -2.01080      6.09142         0.001786      0.001418      0.000840
 -----------------------------------------------------------------------------------
    total drift:                                0.009400      0.005195      0.018145
```

Strain 1 reversed is ε₁ = −1%.

```
the start, in the cell that it came from
   1 F= -.36434048E+03 E0= -.36434048E+03  d E =-.269496E-54  mag=    11.0000
point 1
DAV:  17    -0.364316251211E+03    0.47158E-06   -0.14862E-05 13896   0.877E-02
   1 F= -.36431625E+03 E0= -.36431625E+03  d E =-.359033E-20  mag=    11.0000
  in kB       9.43026    -4.65590     1.08860     0.04212    -0.09948     0.02367
  largest force 71.7 meV/Å
point 2
DAV:  16    -0.364317037257E+03   -0.60580E-07   -0.12055E-06  9600   0.181E-02
   1 F= -.36431704E+03 E0= -.36431704E+03  d E =-.248879E-14  mag=    11.0000
  in kB       7.39913    -5.81211     0.77835     0.04899    -0.02457     0.00051
  largest force 90.5 meV/Å
point 3
DAV:  13    -0.364317972988E+03    0.62926E-06   -0.29298E-06 11008   0.233E-02
   1 F= -.36431797E+03 E0= -.36431797E+03  d E =-.572397E-34  mag=    11.0000
  in kB       7.49918    -5.62294     0.87049     0.03507    -0.06582     0.00262
  largest force 19.3 meV/Å
point 4
DAV:  17    -0.364318069968E+03   -0.17581E-05   -0.50687E-06 11568   0.430E-02
   1 F= -.36431807E+03 E0= -.36431807E+03  d E =-.217458E-30  mag=    11.0000
  in kB       7.55241    -5.53665     0.89612     0.03161    -0.06394     0.00843
  largest force 12.0 meV/Å
point 5
DAV:  23    -0.364315280315E+03    0.12024E-06   -0.11070E-05 13544   0.415E-02
   1 F= -.36431528E+03 E0= -.36431528E+03  d E =-.993536E-30  mag=    11.0000
  in kB       7.84632    -5.30974     0.51527    -0.08598    -0.33889     0.01478
  largest force 60.2 meV/Å
point 6
DAV:  19    -0.364318109065E+03   -0.10356E-05   -0.30056E-06 11184   0.224E-02
   1 F= -.36431811E+03 E0= -.36431811E+03  d E =-.994824E-18  mag=    11.0000
  in kB       7.64271    -5.44723     0.88830     0.02334    -0.10312     0.01644
  largest force 11.7 meV/Å
point 7
DAV:  17    -0.364318002504E+03    0.14288E-06   -0.32960E-06 10392   0.258E-02
   1 F= -.36431800E+03 E0= -.36431800E+03  d E =-.102720E-13  mag=    11.0000
  in kB       7.38331    -5.75436     0.77788     0.04626    -0.00074     0.00265
  largest force 13.3 meV/Å
point 8
DAV:  17    -0.364316650358E+03   -0.61309E-06   -0.41769E-06 10768   0.198E-02
   1 F= -.36431665E+03 E0= -.36431665E+03  d E =-.173006E-32  mag=    11.0000
  in kB       7.41071    -5.79814     0.69229     0.13330     0.26257    -0.00885
  largest force 27.4 meV/Å
point 9
DAV:  14    -0.364317990841E+03   -0.15728E-05   -0.16660E-06  9656   0.216E-02
   1 F= -.36431799E+03 E0= -.36431799E+03  d E =-.278411E-30  mag=    11.0000
  in kB       7.60725    -5.52045     0.81461     0.08512     0.10579     0.01357
  largest force 6.3 meV/Å
point 10
DAV:  17    -0.364318032141E+03   -0.17491E-05   -0.63012E-06 10464   0.282E-02
   1 F= -.36431803E+03 E0= -.36431803E+03  d E =-.714497E-29  mag=    11.0000
  in kB       7.66364    -5.43930     0.89146     0.08219     0.06368    -0.00486
  largest force 5.2 meV/Å
point 11
DAV:  14    -0.364318080665E+03   -0.11372E-05   -0.42512E-06  9920   0.233E-02
   1 F= -.36431808E+03 E0= -.36431808E+03  d E =-.857822E-28  mag=    11.0000
  in kB       7.49588    -5.53224     0.68710     0.04544    -0.06659     0.01241
  largest force 19.5 meV/Å
point 12
DAV:  19    -0.364318097833E+03   -0.73537E-06   -0.18248E-06 10208   0.212E-02
   1 F= -.36431810E+03 E0= -.36431810E+03  d E =-.628991E-18  mag=    11.0000
  in kB       7.62535    -5.46006     0.87627     0.08219     0.05181     0.01072
  largest force 5.1 meV/Å
point 13
DAV:  21    -0.364318039258E+03   -0.50580E-06   -0.62484E-06  9544   0.403E-02
   1 F= -.36431804E+03 E0= -.36431804E+03  d E =-.697323E-36  mag=    11.0000
  in kB       7.43345    -5.63789     0.73607    -0.00011    -0.10264     0.01428
  largest force 13.0 meV/Å
point 14
DAV:  14    -0.364318129875E+03   -0.94952E-06   -0.17927E-06  9504   0.233E-02
   1 F= -.36431813E+03 E0= -.36431813E+03  d E =-.922319E-32  mag=    11.0000
  in kB       7.47112    -5.62309     0.78714     0.05212     0.00800    -0.00237
  largest force 6.5 meV/Å
point 15
DAV:  14    -0.364318167368E+03    0.99492E-06   -0.12247E-06  8736   0.200E-02
   1 F= -.36431817E+03 E0= -.36431817E+03  d E =-.321299E-30  mag=    11.0000
  in kB       7.73269    -5.33731     1.01231     0.01260    -0.01301     0.00068
  largest force 6.5 meV/Å
point 16
DAV:  14    -0.364318158749E+03   -0.73581E-06   -0.84813E-07  8600   0.170E-02
   1 F= -.36431816E+03 E0= -.36431816E+03  d E =-.331898E-29  mag=    11.0000
  in kB       7.07561    -5.95910     0.40647     0.05209    -0.03103    -0.00569
  largest force 11.8 meV/Å
point 17
DAV:  18    -0.364318139219E+03   -0.22855E-06   -0.15098E-06  8120   0.212E-02
   1 F= -.36431814E+03 E0= -.36431814E+03  d E =-.579935E-28  mag=    11.0000
  in kB       7.43744    -5.61303     0.79045     0.02474    -0.01717    -0.01282
  largest force 7.0 meV/Å
point 18
DAV:  19    -0.364318097923E+03   -0.65787E-06   -0.17495E-06 10200   0.212E-02
   1 F= -.36431810E+03 E0= -.36431810E+03  d E =-.624351E-18  mag=    11.0000
  in kB       7.62493    -5.46068     0.87583     0.08221     0.05174     0.01079
  largest force 5.1 meV/Å
point 19
DAV:  21    -0.364318034190E+03   -0.83885E-07   -0.45291E-06  8928   0.380E-02
   1 F= -.36431803E+03 E0= -.36431803E+03  d E =-.108795E-35  mag=    11.0000
  in kB       7.41536    -5.65837     0.71399    -0.00173    -0.10322     0.01515
  largest force 12.1 meV/Å
point 20
DAV:  14    -0.364318133643E+03   -0.10543E-05   -0.17109E-06  9440   0.234E-02
   1 F= -.36431813E+03 E0= -.36431813E+03  d E =-.150338E-31  mag=    11.0000
  in kB       7.46350    -5.62976     0.78532     0.04578     0.00069    -0.00067
  largest force 5.3 meV/Å
point 21
DAV:  14    -0.364318164498E+03   -0.22698E-06   -0.64698E-07  8624   0.131E-02
   1 F= -.36431816E+03 E0= -.36431816E+03  d E =-.309807E-30  mag=    11.0000
  in kB       7.50873    -5.56590     0.78622     0.01194    -0.01637    -0.00073
  largest force 6.4 meV/Å
point 22
DAV:  14    -0.364318066431E+03    0.13163E-05   -0.86654E-07  9352   0.148E-02
   1 F= -.36431807E+03 E0= -.36431807E+03  d E =-.394626E-29  mag=    11.0000
  in kB       7.79103    -5.29256     1.10928     0.06695     0.06067     0.00423
  largest force 8.2 meV/Å
point 23
DAV:  19    -0.364318097781E+03   -0.63433E-06   -0.17346E-06 10208   0.210E-02
   1 F= -.36431810E+03 E0= -.36431810E+03  d E =-.625163E-18  mag=    11.0000
  in kB       7.62357    -5.46118     0.87676     0.08222     0.05181     0.01068
  largest force 5.0 meV/Å
point 24
DAV:  14    -0.364318035512E+03   -0.72963E-06   -0.11485E-06  8688   0.244E-02
   1 F= -.36431804E+03 E0= -.36431804E+03  d E =-.361224E-14  mag=    11.0000
  in kB       7.50819    -5.59368     0.74301     0.07852     0.06272    -0.01144
  largest force 5.2 meV/Å
point 25
DAV:  14    -0.364318036396E+03    0.75815E-08   -0.13943E-07  8064   0.499E-03
   1 F= -.36431804E+03 E0= -.36431804E+03  d E =-.134884E-33  mag=    11.0000
  in kB       7.51900    -5.57065     0.78649     0.07973     0.05982    -0.00654
  largest force 4.7 meV/Å
```

The last point's cell, positions and forces are:

```
  volume of cell :      539.24
      direct lattice vectors                 reciprocal lattice vectors
     8.098305000 -0.002469600  0.000155600     0.123500717  0.061241937  0.030671798
    -4.048613100  8.163002000  0.002887500     0.000036179  0.122500207  0.061310889
    -0.001350300 -4.082531200  8.156968100    -0.000002369 -0.000044532  0.122572282

 POSITION                                       TOTAL-FORCE (eV/Angst)
 -----------------------------------------------------------------------------------
      2.07246      4.00746      2.07356        -0.000620     -0.001008      0.000328
      0.03935      6.12230      2.03301         0.000095     -0.000483      0.002161
      2.06238      2.04189      8.12950         0.000210     -0.001991      0.000008
      2.07273      3.97717      6.12495        -0.000077      0.001757      0.003069
      4.24215     -2.05493      6.11352        -0.003113     -0.003065     -0.000084
      6.13814     -2.06988      4.14589         0.000615     -0.001870      0.000227
      2.07100     -0.00131      2.02025         0.001609      0.001034     -0.003741
      0.05811      2.03986      2.03723        -0.000035     -0.001156     -0.000901
      2.08353      2.05387      0.06010        -0.000021      0.000848     -0.002695
      2.07186      0.17619      6.12616         0.000488      0.000503     -0.000607
     -0.00040      2.04027      6.09983        -0.000543     -0.000460      0.000858
      2.07349      2.01389      4.11390         0.000120     -0.000208      0.000957
     -1.97428      4.08957      1.98157         0.000302      0.000195      0.003914
      4.10789      6.11678      2.00173        -0.000032      0.000380     -0.000841
     -1.96578      2.05714      8.14360        -0.001059     -0.003274      0.000025
     -1.97738      3.99465      6.08901        -0.000642      0.000299      0.000342
     -0.09824     -2.05564      6.14709         0.003439      0.000785      0.000154
     -1.99344      6.12930      3.94231         0.000921      0.004536     -0.000567
      6.12425      0.05870      2.05012        -0.001222     -0.000019     -0.000751
      4.08736      2.03666      2.04683        -0.001282      0.001252     -0.000806
      6.10929     -2.05988      8.15163         0.000232      0.004246     -0.000441
      6.12204      0.02254      6.11597        -0.001550     -0.001179     -0.003956
      4.14553      2.03722      6.11127        -0.000396      0.001638      0.000285
     -1.97715      2.06775      4.03397         0.000423      0.000703      0.000273
      4.11537      0.04361      4.07944         0.000107     -0.000065     -0.000425
      4.10714      0.01929      8.14251        -0.000411      0.000538     -0.000013
      0.06133      4.03290      4.08415        -0.000616     -0.000195     -0.000738
      0.05617      4.05868      8.14041        -0.000294     -0.000252     -0.000207
      0.02977      0.04569      4.07931         0.000191      0.000144      0.000063
      0.03744      0.02100      8.14369         0.000000      0.000551     -0.000467
      4.08483      4.03129      4.08547         0.000416     -0.000235     -0.000156
     -4.00990      4.05876      8.14133         0.000762     -0.000323     -0.000338
      2.07424      6.11837      2.05607        -0.000306     -0.002682      0.000002
      2.07316      2.01325      2.08003         0.001928     -0.000310     -0.002345
     -1.97548      6.12343      1.96752         0.000148     -0.001270      0.000546
      6.12106     -2.05746      6.13869        -0.001196     -0.001352      0.002193
      2.07220      2.08168      6.11956        -0.000726      0.003126      0.002013
      6.12131      2.06121      2.01789        -0.000222      0.000134     -0.000311
     -1.97642      1.99475      6.08980         0.000384      0.000329     -0.000246
      2.07127     -2.01084      6.08910         0.001973     -0.001598      0.003220
 -----------------------------------------------------------------------------------
    total drift:                               -0.005812     -0.014172      0.023305
```

Strain 2 is ε₂ = 1%.

```
the start, in the cell that it came from
   1 F= -.36434048E+03 E0= -.36434048E+03  d E =-.574317E-54  mag=    11.0000
point 1
DAV:  17    -0.364303513648E+03   -0.97450E-06   -0.68060E-06 13160   0.449E-02
   1 F= -.36430351E+03 E0= -.36430351E+03  d E =-.116368E-39  mag=    11.0000
  in kB     -13.01028   -25.69497   -11.23255     0.04968    -0.11260     0.02775
  largest force 128.2 meV/Å
point 2
DAV:  22    -0.364305842259E+03    0.14377E-06   -0.29335E-06 10144   0.287E-02
   1 F= -.36430584E+03 E0= -.36430584E+03  d E =-.266832E-36  mag=    11.0000
  in kB     -11.39648   -22.84929   -10.48712     0.06384    -0.04935     0.03752
  largest force 55.1 meV/Å
point 3
DAV:  10    -0.364306105795E+03   -0.14802E-05   -0.10176E-05 14512   0.569E-02
   1 F= -.36430611E+03 E0= -.36430611E+03  d E =-.113223E-33  mag=    11.0000
  in kB     -11.74994   -23.05320   -10.42079     0.06138    -0.04019     0.03851
  largest force 52.0 meV/Å
point 4
DAV:  14    -0.364306160822E+03   -0.78882E-06   -0.52182E-06 11856   0.178E-02
   1 F= -.36430616E+03 E0= -.36430616E+03  d E =-.747385E-30  mag=    11.0000
  in kB     -11.70724   -23.32225   -10.58899     0.05490    -0.08151     0.04034
  largest force 32.6 meV/Å
point 5
DAV:  14    -0.364306356616E+03    0.29848E-06   -0.62410E-07  8552   0.163E-02
   1 F= -.36430636E+03 E0= -.36430636E+03  d E =-.166089E-27  mag=    11.0000
  in kB     -11.66275   -23.10161   -10.50977     0.05887    -0.06354     0.03874
  largest force 11.5 meV/Å
point 6
DAV:  21    -0.364306324166E+03   -0.59248E-06   -0.40449E-06  9600   0.266E-02
   1 F= -.36430632E+03 E0= -.36430632E+03  d E =-.138391E-25  mag=    11.0000
  in kB     -12.40872   -23.82340   -11.23290     0.05258    -0.06665     0.04509
  largest force 13.1 meV/Å
point 7
DAV:  19    -0.364306381266E+03   -0.27064E-06   -0.37017E-06 11736   0.269E-02
   1 F= -.36430638E+03 E0= -.36430638E+03  d E =-.450329E-42  mag=    11.0000
  in kB     -11.87546   -23.22908   -10.65638     0.06070    -0.06975     0.03556
  largest force 10.8 meV/Å
point 8
DAV:  15    -0.364306250217E+03    0.34451E-06   -0.57330E-06 11904   0.230E-02
   1 F= -.36430625E+03 E0= -.36430625E+03  d E =-.344459E-36  mag=    11.0000
  in kB     -11.83788   -23.28603   -10.54483     0.05888    -0.04860     0.03743
  largest force 15.2 meV/Å
point 9
DAV:  14    -0.364306329335E+03    0.10720E-06   -0.61425E-07  8064   0.125E-02
   1 F= -.36430633E+03 E0= -.36430633E+03  d E =-.329504E-32  mag=    11.0000
  in kB     -11.74466   -23.17569   -10.55508     0.06033    -0.04056     0.03416
  largest force 7.2 meV/Å
point 10
DAV:  14    -0.364306048623E+03   -0.23523E-07   -0.92342E-07  8696   0.162E-02
   1 F= -.36430605E+03 E0= -.36430605E+03  d E =-.304058E-29  mag=    11.0000
  in kB     -11.88502   -23.32677   -10.59434     0.05685    -0.05707     0.03524
  largest force 36.2 meV/Å
point 11
DAV:  14    -0.364306271423E+03    0.20011E-06   -0.89811E-07  8688   0.137E-02
   1 F= -.36430627E+03 E0= -.36430627E+03  d E =-.211915E-27  mag=    11.0000
  in kB     -11.83716   -23.25820   -10.63928     0.05922    -0.05102     0.02746
  largest force 11.8 meV/Å
point 12
DAV:  15    -0.364306266058E+03    0.10408E-05   -0.43838E-06  8552   0.266E-02
   1 F= -.36430627E+03 E0= -.36430627E+03  d E =-.498036E-26  mag=    11.0000
  in kB     -11.94385   -23.38808   -10.74091     0.05732    -0.07118     0.04266
  largest force 16.4 meV/Å
point 13
DAV:  14    -0.364306299009E+03    0.17962E-06   -0.12401E-06  9232   0.111E-02
   1 F= -.36430630E+03 E0= -.36430630E+03  d E =-.338428E-25  mag=    11.0000
  in kB     -11.70616   -23.16121   -10.55669     0.06487    -0.04518     0.02023
  largest force 11.8 meV/Å
point 14
DAV:  14    -0.364306315524E+03   -0.88104E-06   -0.26136E-06 10104   0.155E-02
   1 F= -.36430632E+03 E0= -.36430632E+03  d E =-.260239E-24  mag=    11.0000
  in kB     -11.68743   -23.07448   -10.46653     0.05662    -0.02129     0.02277
  largest force 6.5 meV/Å
point 15
DAV:  17    -0.364306329426E+03   -0.14132E-05   -0.18761E-06  8456   0.209E-02
   1 F= -.36430633E+03 E0= -.36430633E+03  d E =-.450401E-23  mag=    11.0000
  in kB     -11.73811   -23.12427   -10.53864     0.06061    -0.04398     0.04036
  largest force 6.0 meV/Å
point 16
DAV:  22    -0.364305810055E+03   -0.60986E-06   -0.17146E-05 13096   0.370E-02
   1 F= -.36430581E+03 E0= -.36430581E+03  d E =-.189180E-21  mag=    11.0000
  in kB     -11.88212   -23.26153   -10.77615     0.06311    -0.10751    -0.06654
  largest force 26.6 meV/Å
point 17
DAV:  17    -0.364306316123E+03   -0.11897E-05   -0.17831E-06  9040   0.143E-02
   1 F= -.36430632E+03 E0= -.36430632E+03  d E =-.114092E-20  mag=    11.0000
  in kB     -11.57848   -22.97197   -10.40203     0.06088    -0.06154     0.01057
  largest force 4.3 meV/Å
point 18
DAV:  15    -0.364306302413E+03   -0.85883E-06   -0.10315E-05  9568   0.222E-02
   1 F= -.36430630E+03 E0= -.36430630E+03  d E =-.992421E-20  mag=    11.0000
  in kB     -11.71333   -23.10182   -10.53821     0.06166    -0.06240     0.00587
  largest force 3.7 meV/Å
point 19
DAV:  14    -0.364306303580E+03    0.17739E-07   -0.14428E-07  7376   0.445E-03
   1 F= -.36430630E+03 E0= -.36430630E+03  d E =-.533057E-19  mag=    11.0000
  in kB     -11.77090   -23.16026   -10.59677     0.06157    -0.06164     0.00801
  largest force 5.1 meV/Å
```

The last point's cell, positions and forces are:

```
  volume of cell :      550.14
      direct lattice vectors                 reciprocal lattice vectors
     8.180106100 -0.002494300  0.000155600     0.122265709  0.060635581  0.030671798
    -4.089508200  8.244632000  0.002887500     0.000035817  0.121287334  0.061310889
    -0.001363900 -4.123356500  8.156968100    -0.000002345 -0.000044091  0.122572282

 POSITION                                       TOTAL-FORCE (eV/Angst)
 -----------------------------------------------------------------------------------
      2.09257      4.04457      2.08035         0.000707      0.000268      0.000125
      0.04210      6.18382      2.02133         0.000157     -0.000593      0.000284
      2.09394      2.04769      8.12270        -0.000723      0.000311      0.001001
      2.09434      3.99612      6.13485        -0.000035     -0.000802     -0.000267
      4.28919     -2.07985      6.12445        -0.002482      0.001103      0.000403
      6.18849     -2.09683      4.15630         0.000235     -0.000065      0.000622
      2.09443      0.00327      2.02014        -0.000777     -0.000030      0.000785
      0.06183      2.05765      2.03461        -0.000275      0.000241      0.000634
      2.10036      2.07766      0.05671         0.000137      0.000037      0.000193
      2.09302      0.17625      6.12193         0.000048      0.001385      0.000352
     -0.01467      2.05994      6.10744        -0.000273     -0.000380     -0.000700
      2.08953      2.03455      4.12538         0.000726     -0.000494     -0.001605
     -1.99470      4.13243      1.98242        -0.000453     -0.000384     -0.001978
      4.14654      6.18148      2.01843         0.000367     -0.000408     -0.000506
     -1.99815      2.08002      8.14908         0.001168      0.000022      0.000124
     -1.99729      4.03871      6.08797        -0.000301     -0.001625      0.000393
     -0.10326     -2.07526      6.13786         0.002378      0.000838     -0.000579
     -1.99934      6.19994      3.94674         0.000151     -0.001868      0.000392
      6.18317      0.05924      2.03895         0.000495     -0.000164      0.000814
      4.12657      2.05895      2.04485         0.000035     -0.000623     -0.000549
      6.17627     -2.07217      8.14231         0.001831     -0.001904     -0.000383
      6.18225      0.03476      6.10750        -0.000171     -0.000310      0.001129
      4.20126      2.05820      6.10220         0.000525     -0.000462      0.000712
     -1.99255      2.09167      4.02412        -0.000917      0.000421     -0.000042
      4.15964      0.05195      4.08294        -0.000056     -0.000167     -0.001441
      4.15394      0.02271      8.13824         0.000037      0.000507      0.000215
      0.06196      4.06577      4.09089        -0.000764     -0.000254     -0.000131
      0.05479      4.09462      8.13555        -0.000493     -0.000405      0.000979
      0.02712      0.05343      4.08309        -0.000368     -0.000256     -0.000883
      0.03195      0.02468      8.13853        -0.000292      0.000056     -0.000015
      4.12595      4.06507      4.09098         0.000465     -0.000098     -0.000228
     -4.04884      4.09511      8.13578         0.000892      0.000606      0.000823
      2.09449      6.17761      2.05748        -0.001249      0.000338      0.000475
      2.09444      2.03551      2.08101         0.001235     -0.001980      0.000525
     -1.99576      6.18694      1.97148        -0.002259      0.001654      0.000533
      6.18299     -2.07619      6.13861         0.000474     -0.000101      0.001579
      2.09366      2.09319      6.12256        -0.001469      0.001304     -0.001992
      6.18458      2.08104      2.01316        -0.000179     -0.000082     -0.000065
     -1.99671      2.01986      6.08914         0.000183     -0.000278     -0.000085
      2.09303     -2.03216      6.08991         0.001286      0.004643     -0.001644
 -----------------------------------------------------------------------------------
    total drift:                                0.014213     -0.007526      0.022532
```

Strain 2 reversed is ε₂ = −1%.

```
the start, in the cell that it came from
   1 F= -.36434048E+03 E0= -.36434048E+03  d E =-.269730E-54  mag=    11.0000
point 1
DAV:  16    -0.364324342785E+03   -0.18853E-05   -0.14821E-05 15344   0.627E-02
   1 F= -.36432434E+03 E0= -.36432434E+03  d E =-.603858E-31  mag=    11.0000
  in kB      -2.18053     6.90604     1.20085     0.04663    -0.08345     0.02299
  largest force 145.7 meV/Å
point 2
DAV:  15    -0.364326232010E+03   -0.19878E-05   -0.87382E-06 13160   0.286E-02
   1 F= -.36432623E+03 E0= -.36432623E+03  d E =-.294438E-22  mag=    11.0000
  in kB      -3.28693     4.43027     0.95822     0.05189     0.07107     0.02024
  largest force 47.5 meV/Å
point 3
DAV:  20    -0.364326628932E+03   -0.11129E-06   -0.19057E-05 11264   0.544E-02
   1 F= -.36432663E+03 E0= -.36432663E+03  d E =-.699714E-17  mag=    11.0000
  in kB      -2.82224     4.45428     1.20526     0.05689    -0.06544     0.02020
  largest force 59.5 meV/Å
point 4
DAV:   9    -0.364327010564E+03    0.50154E-06   -0.15941E-05 17144   0.424E-02
   1 F= -.36432701E+03 E0= -.36432701E+03  d E =-.431951E-15  mag=    11.0000
  in kB      -2.96868     4.67239     1.22445     0.05581    -0.09648     0.01769
  largest force 35.3 meV/Å
point 5
DAV:  14    -0.364327027007E+03    0.45856E-06   -0.17140E-06  9536   0.197E-02
   1 F= -.36432703E+03 E0= -.36432703E+03  d E =-.945516E-14  mag=    11.0000
  in kB      -3.10411     4.48055     1.01826     0.05377     0.00930     0.01458
  largest force 13.4 meV/Å
point 6
DAV:  14    -0.364326982905E+03   -0.15619E-06   -0.11732E-06  9848   0.123E-02
   1 F= -.36432698E+03 E0= -.36432698E+03  d E =-.512348E-36  mag=    11.0000
  in kB      -3.00782     4.49600     0.98342     0.05573     0.06615     0.01457
  largest force 9.3 meV/Å
point 7
DAV:  14    -0.364327088440E+03    0.82079E-06   -0.27071E-06  8928   0.199E-02
   1 F= -.36432709E+03 E0= -.36432709E+03  d E =-.132828E-34  mag=    11.0000
  in kB      -3.00898     4.46265     0.97184     0.05646    -0.01046     0.01379
  largest force 18.2 meV/Å
point 8
DAV:  18    -0.364326981118E+03    0.51984E-06   -0.74081E-06 13128   0.365E-02
   1 F= -.36432698E+03 E0= -.36432698E+03  d E =-.863223E-27  mag=    11.0000
  in kB      -2.77852     4.70720     1.17911     0.05609     0.08228     0.02850
  largest force 15.1 meV/Å
point 9
DAV:  22    -0.364326515524E+03   -0.16579E-05   -0.89879E-06 11360   0.469E-02
   1 F= -.36432652E+03 E0= -.36432652E+03  d E =-.379049E-20  mag=    11.0000
  in kB      -3.06278     4.69039     1.01465     0.04688    -0.26465     0.01570
  largest force 18.8 meV/Å
point 10
DAV:  14    -0.364327096103E+03   -0.17454E-05   -0.33760E-06 11040   0.322E-02
   1 F= -.36432710E+03 E0= -.36432710E+03  d E =-.185656E-16  mag=    11.0000
  in kB      -3.17810     4.50764     0.93248     0.05469    -0.02378     0.02247
  largest force 7.2 meV/Å
point 11
DAV:  17    -0.364327119504E+03    0.13972E-05   -0.13918E-05 10320   0.501E-02
   1 F= -.36432712E+03 E0= -.36432712E+03  d E =-.688294E-14  mag=    11.0000
  in kB      -3.06191     4.50492     0.96866     0.05149    -0.05425     0.01122
  largest force 10.8 meV/Å
point 12
DAV:  14    -0.364327115873E+03   -0.13725E-06   -0.58376E-07  8256   0.122E-02
   1 F= -.36432712E+03 E0= -.36432712E+03  d E =-.264726E-36  mag=    11.0000
  in kB      -3.03399     4.53737     1.03658     0.05382    -0.02680     0.02889
  largest force 3.3 meV/Å
point 13
DAV:  18    -0.364327116452E+03   -0.12437E-05   -0.90646E-06 14384   0.378E-02
   1 F= -.36432712E+03 E0= -.36432712E+03  d E =-.147695E-26  mag=    11.0000
  in kB      -2.96008     4.58280     1.08453     0.05212    -0.01844     0.02952
  largest force 8.4 meV/Å
point 14
DAV:  18    -0.364327048482E+03    0.11576E-05   -0.12744E-05 11328   0.516E-02
   1 F= -.36432705E+03 E0= -.36432705E+03  d E =-.175845E-21  mag=    11.0000
  in kB      -3.02424     4.67790     1.01424     0.05227    -0.07939     0.01588
  largest force 14.4 meV/Å
point 15
DAV:  14    -0.364327110267E+03   -0.16024E-06   -0.12171E-06  9400   0.135E-02
   1 F= -.36432711E+03 E0= -.36432711E+03  d E =-.122683E-17  mag=    11.0000
  in kB      -3.05789     4.62858     1.00108     0.05420    -0.03317     0.02803
  largest force 5.4 meV/Å
point 16
DAV:  14    -0.364327107108E+03   -0.82821E-06   -0.58167E-06  9232   0.293E-02
   1 F= -.36432711E+03 E0= -.36432711E+03  d E =-.165507E-14  mag=    11.0000
  in kB      -3.01311     4.67089     1.04636     0.05568    -0.03912     0.02370
  largest force 5.2 meV/Å
```

The last point's cell, positions and forces are:

```
  volume of cell :      539.24
      direct lattice vectors                 reciprocal lattice vectors
     8.180106100 -0.002444900  0.000155600     0.122265709  0.061860542  0.030671798
    -4.089508200  8.081372000  0.002887500     0.000035817  0.123737583  0.061310889
    -0.001363900 -4.041705900  8.156968100    -0.000002345 -0.000044982  0.122572282

 POSITION                                       TOTAL-FORCE (eV/Angst)
 -----------------------------------------------------------------------------------
      2.09401      3.96997      2.06580        -0.000135      0.000745     -0.000238
      0.03929      6.05940      2.01233        -0.000459     -0.000024     -0.001260
      2.09080      2.02484      8.11216        -0.000300      0.001034      0.000836
      2.09372      3.95811      6.13190         0.000273      0.005000      0.001451
      4.29027     -2.03690      6.12600         0.002419     -0.000421     -0.000014
      2.09698      6.02894      4.12984        -0.000057      0.000191     -0.002678
      2.09381     -0.00162      2.02398         0.000486     -0.000577     -0.000211
      0.06613      2.01728      2.05033         0.000021     -0.000710     -0.000499
      2.09578      2.02675      0.06260         0.000365      0.000101     -0.000838
      2.09322      0.17266      6.12257        -0.000412     -0.001695     -0.000749
     -0.01195      2.01570      6.10413         0.000619     -0.000680      0.000402
      2.09460      2.00845      4.12881        -0.000868      0.000522     -0.000376
     -1.99512      4.04791      1.99574         0.000148     -0.000289      0.001391
      4.14980      6.05732      2.00553         0.001114     -0.000256     -0.000100
     -1.99408      2.02785      8.14421        -0.001104     -0.001483     -0.000548
     -1.99660      3.95352      6.08898        -0.000287      0.000052      0.000581
     -0.10507     -2.03317      6.13129        -0.001676      0.000086      0.000613
     -1.99950      6.07556      3.94281         0.000343     -0.000316      0.000271
      6.18432      0.05714      2.04507         0.000483     -0.000029      0.000774
      4.12239      2.01633      2.05078        -0.000461     -0.000552      0.002744
      6.18251      2.01185      0.01130        -0.000705      0.000214      0.002419
      6.18155      0.00548      6.11185         0.000507     -0.002041     -0.000022
      4.19830      2.01528      6.10756        -0.001123     -0.000169     -0.000304
     -1.99711      2.04066      4.03485         0.000457     -0.000938      0.001325
      4.16007      0.03784      4.07807         0.000263      0.000348      0.000238
      4.15265      0.01427      8.14375         0.000508      0.000078     -0.001153
      0.06033      3.99737      4.08332         0.000544     -0.000017      0.001925
      0.05381      4.02110      8.14234         0.000461     -0.000581     -0.000164
      0.02679      0.03949      4.07826        -0.000071      0.000412      0.000707
      0.03334      0.01599      8.14376        -0.000202     -0.000236     -0.000701
      4.12754      3.99650      4.08365        -0.000183      0.000388      0.002106
     -4.04724      4.02255      8.14261        -0.000027     -0.000026     -0.000613
      2.09470      6.05717      2.04604        -0.000195      0.000768     -0.003715
      2.09457      1.99338      2.08453        -0.000414     -0.000840      0.001379
     -1.99543      6.06207      1.96754         0.001598     -0.000550     -0.000415
      6.18252     -2.03924      6.13682         0.000775     -0.001504     -0.002638
      2.09355      2.06772      6.11886        -0.001808      0.003772     -0.002911
      6.18425      2.04107      2.02338         0.000239      0.000164      0.000267
     -1.99712      1.96905      6.09007         0.000072      0.000041      0.000013
      2.09262     -1.99015      6.09047        -0.001210      0.000019      0.000707
 -----------------------------------------------------------------------------------
    total drift:                               -0.003644     -0.005630      0.005197
```

Strain 3 is ε₃ = 1%.

```
the start, in the cell that it came from
   1 F= -.36434048E+03 E0= -.36434048E+03  d E =-.269904E-54  mag=    11.0000
point 1
DAV:  18    -0.364321688425E+03    0.18287E-05   -0.18000E-05 16104   0.539E-02
   1 F= -.36432169E+03 E0= -.36432169E+03  d E =-.287613E-37  mag=    11.0000
  in kB     -12.60507   -15.26805   -19.01973     0.04877    -0.08986     0.02355
  largest force 50.7 meV/Å
point 2
DAV:  13    -0.364322424461E+03   -0.10310E-05   -0.71725E-06 12592   0.280E-02
   1 F= -.36432242E+03 E0= -.36432242E+03  d E =-.107653E-29  mag=    11.0000
  in kB     -12.91408   -15.65148   -18.62953     0.05929    -0.05955     0.01920
  largest force 30.8 meV/Å
point 3
DAV:   8    -0.364322405611E+03   -0.31391E-06   -0.14765E-05 15312   0.462E-02
   1 F= -.36432241E+03 E0= -.36432241E+03  d E =-.123015E-27  mag=    11.0000
  in kB     -13.07087   -15.74903   -18.59239     0.05361    -0.08998     0.01792
  largest force 23.6 meV/Å
point 4
DAV:  16    -0.364322535431E+03    0.68401E-07   -0.65716E-06 10504   0.299E-02
   1 F= -.36432254E+03 E0= -.36432254E+03  d E =-.112018E-25  mag=    11.0000
  in kB     -12.98211   -15.69243   -18.56206     0.06005    -0.05429     0.02168
  largest force 9.8 meV/Å
point 5
DAV:  14    -0.364322499985E+03   -0.84627E-07   -0.80257E-07  8568   0.134E-02
   1 F= -.36432250E+03 E0= -.36432250E+03  d E =-.133014E-24  mag=    11.0000
  in kB     -12.93824   -15.66188   -18.59109     0.06020    -0.08383    -0.00213
  largest force 21.8 meV/Å
point 6
DAV:  14    -0.364322519662E+03   -0.47236E-06   -0.17319E-06  9128   0.146E-02
   1 F= -.36432252E+03 E0= -.36432252E+03  d E =-.221508E-23  mag=    11.0000
  in kB     -13.00576   -15.71799   -18.58392     0.05733    -0.07400     0.01304
  largest force 12.4 meV/Å
point 7
DAV:  16    -0.364322537260E+03    0.10564E-05   -0.21688E-06  7992   0.136E-02
   1 F= -.36432254E+03 E0= -.36432254E+03  d E =-.292747E-22  mag=    11.0000
  in kB     -12.44139   -15.15054   -18.01755     0.05864    -0.06972     0.01551
  largest force 23.6 meV/Å
point 8
DAV:  17    -0.364322516835E+03   -0.13704E-05   -0.11329E-05  9328   0.331E-02
   1 F= -.36432252E+03 E0= -.36432252E+03  d E =-.415073E-21  mag=    11.0000
  in kB     -12.91091   -15.64067   -18.53055     0.05761    -0.07489     0.02981
  largest force 14.2 meV/Å
point 9
DAV:  18    -0.364322542841E+03   -0.76543E-08   -0.60346E-06 12400   0.360E-02
   1 F= -.36432254E+03 E0= -.36432254E+03  d E =-.423211E-34  mag=    11.0000
  in kB     -12.99751   -15.72235   -18.62475     0.05742    -0.06688     0.03066
  largest force 9.1 meV/Å
point 10
DAV:  17    -0.364322509557E+03    0.21005E-06   -0.15713E-05 10328   0.281E-02
   1 F= -.36432251E+03 E0= -.36432251E+03  d E =-.319795E-29  mag=    11.0000
  in kB     -12.91012   -15.63771   -18.51197     0.06301    -0.05930     0.02060
  largest force 10.4 meV/Å
point 11
DAV:  14    -0.364322498639E+03    0.52173E-06   -0.59609E-07  8456   0.124E-02
   1 F= -.36432250E+03 E0= -.36432250E+03  d E =-.325066E-26  mag=    11.0000
  in kB     -12.97258   -15.70283   -18.54793     0.05690    -0.06648     0.03311
  largest force 15.3 meV/Å
point 12
DAV:  16    -0.364322513538E+03    0.13395E-05   -0.27680E-06  9064   0.246E-02
   1 F= -.36432251E+03 E0= -.36432251E+03  d E =-.881018E-25  mag=    11.0000
  in kB     -13.09538   -15.81860   -18.76581     0.06019    -0.05323     0.03040
  largest force 26.8 meV/Å
point 13
DAV:  14    -0.364322525809E+03    0.73000E-06   -0.78586E-07  8760   0.197E-02
   1 F= -.36432253E+03 E0= -.36432253E+03  d E =-.984409E-24  mag=    11.0000
  in kB     -12.92107   -15.63113   -18.55362     0.06244    -0.07787     0.04183
  largest force 17.8 meV/Å
point 14
DAV:  16    -0.364322457711E+03   -0.15048E-05   -0.44559E-06 10232   0.262E-02
   1 F= -.36432246E+03 E0= -.36432246E+03  d E =-.818890E-23  mag=    11.0000
  in kB     -13.03303   -15.75892   -18.59786     0.05793    -0.06189     0.03209
  largest force 30.8 meV/Å
point 15
DAV:  14    -0.364322531246E+03    0.39490E-06   -0.41682E-07  7968   0.148E-02
   1 F= -.36432253E+03 E0= -.36432253E+03  d E =-.106079E-21  mag=    11.0000
  in kB     -12.97506   -15.69661   -18.56190     0.06241    -0.07296     0.03798
  largest force 3.6 meV/Å
point 16
DAV:  18    -0.364322535289E+03    0.38893E-06   -0.46240E-06 11984   0.321E-02
   1 F= -.36432254E+03 E0= -.36432254E+03  d E =-.471676E-34  mag=    11.0000
  in kB     -13.01755   -15.75815   -18.61146     0.06221    -0.07602     0.03839
  largest force 3.1 meV/Å
point 17
DAV:  16    -0.364322582987E+03   -0.11789E-05   -0.42238E-06 10504   0.226E-02
   1 F= -.36432258E+03 E0= -.36432258E+03  d E =-.219512E-29  mag=    11.0000
  in kB     -15.33314   -18.01000   -20.85692     0.06278    -0.06632     0.03093
  largest force 49.9 meV/Å
point 18
DAV:  16    -0.364322536843E+03    0.12169E-05   -0.69267E-06 11192   0.406E-02
   1 F= -.36432254E+03 E0= -.36432254E+03  d E =-.497496E-26  mag=    11.0000
  in kB     -13.73379   -16.44424   -19.36193     0.06562    -0.07136     0.02861
  largest force 3.4 meV/Å
point 19
DAV:  14    -0.364322529192E+03   -0.23754E-06   -0.39952E-06  8088   0.166E-02
   1 F= -.36432253E+03 E0= -.36432253E+03  d E =-.626568E-25  mag=    11.0000
  in kB     -12.93837   -15.66668   -18.56149     0.06491    -0.07192     0.03542
  largest force 4.9 meV/Å
```

The last point's cell, positions and forces are:

```
  volume of cell :      550.14
      direct lattice vectors                 reciprocal lattice vectors
     8.180106100 -0.002469600  0.000157200     0.122265709  0.061241937  0.030368117
    -4.089508200  8.163002000  0.002916400     0.000035817  0.122500207  0.060703850
    -0.001363900 -4.082531200  8.238537800    -0.000002346 -0.000044533  0.121358694

 POSITION                                       TOTAL-FORCE (eV/Angst)
 -----------------------------------------------------------------------------------
      2.09410      4.00673      2.08909        -0.001007      0.000416      0.001032
      0.04034      6.12095      2.03551         0.000201      0.000020     -0.001565
      2.09071      2.04047      8.20095         0.000364      0.000542     -0.000428
      2.09375      3.98253      6.19214         0.000413     -0.000591     -0.000815
      4.29108     -2.05717      6.18960        -0.000598      0.000344     -0.000685
      2.09534      6.09018      4.17818        -0.000034     -0.000601      0.000871
      2.09412     -0.00053      2.04115        -0.000160      0.000388     -0.000683
      0.06360      2.03772      2.06878        -0.000045      0.000083     -0.000343
      2.09337      2.04989      0.05705         0.001466     -0.000719     -0.000517
      2.09293      0.17596      6.18005        -0.000305      0.000284      0.000220
     -0.00920      2.03840      6.16487         0.000180      0.000790      0.000053
      2.09565      2.02407      4.16070        -0.000065      0.000385     -0.000108
     -1.99526      4.08877      2.01396        -0.000187      0.000345     -0.000369
      4.14850      6.11908      2.03001        -0.000199      0.000041      0.000733
     -1.99451      2.04793      8.23340         0.000525      0.000369     -0.000857
     -1.99657      3.99571      6.15362         0.000632     -0.001420     -0.000615
     -0.10522     -2.05426      6.19088        -0.000577     -0.000205     -0.000031
     -1.99843      6.13682      3.98572        -0.000216      0.001281     -0.000248
      6.18416      0.05977      2.06570         0.000343     -0.000364     -0.000112
      4.12504      2.03693      2.06626         0.000383      0.000004      0.000558
      6.18462      2.03152      0.00437        -0.000653      0.000221     -0.000830
      6.18233      0.01605      6.17337        -0.000232      0.000571      0.000107
      4.19561      2.03745      6.16946         0.000402     -0.000237     -0.000860
     -1.99816      2.06328      4.07356         0.000803      0.000318      0.000476
      4.16052      0.04497      4.11805        -0.000784      0.000606     -0.000038
      4.15354      0.01754      8.22549        -0.000552      0.000360     -0.000521
      0.06211      4.03161      4.12487        -0.000240      0.000005      0.000174
      0.05611      4.05882      8.22316        -0.000020     -0.000175      0.000147
      0.02641      0.04669      4.11828         0.000665      0.000459     -0.000197
      0.03218      0.01896      8.22526         0.000725      0.000457     -0.000035
      4.12564      4.03061      4.12487         0.000140      0.000175      0.000071
     -4.04970      4.06034      8.22345         0.000208     -0.000170      0.000198
      2.09442      6.11762      2.06951        -0.000277      0.000816     -0.000202
      2.09464      2.01388      2.10085        -0.000844     -0.002718     -0.000537
     -1.99543      6.12373      1.99263         0.001709     -0.002252      0.001664
      6.18302     -2.05724      6.19641         0.000650     -0.002295     -0.000545
      2.09357      2.08341      6.17901        -0.003185      0.000667      0.003693
      6.18438      2.06101      2.04070        -0.000050      0.000100      0.000232
     -1.99708      1.99345      6.15358         0.000038      0.000070     -0.000026
      2.09274     -2.01095      6.15132         0.000385      0.001629      0.000938
 -----------------------------------------------------------------------------------
    total drift:                                0.005152     -0.008993      0.021485
```

Strain 3 reversed is ε₃ = −1%.

```
the start, in the cell that it came from
   1 F= -.36434048E+03 E0= -.36434048E+03  d E =-.269912E-54  mag=    11.0000
point 1
DAV:  19    -0.364307967813E+03    0.79423E-06   -0.54921E-06 12344   0.274E-02
   1 F= -.36430797E+03 E0= -.36430797E+03  d E =-.832847E-32  mag=    11.0000
  in kB      -1.98682    -4.29349    10.66010     0.04714    -0.11681     0.02755
  largest force 59.5 meV/Å
point 2
DAV:  15    -0.364308944653E+03    0.82581E-06   -0.10777E-05 13384   0.318E-02
   1 F= -.36430894E+03 E0= -.36430894E+03  d E =-.225217E-30  mag=    11.0000
  in kB      -1.84987    -4.22633     9.76901     0.05189     0.08500     0.04158
  largest force 31.0 meV/Å
point 3
DAV:  14    -0.364308982015E+03    0.14002E-05   -0.22326E-06  9736   0.187E-02
   1 F= -.36430898E+03 E0= -.36430898E+03  d E =-.714184E-27  mag=    11.0000
  in kB      -1.58112    -3.99470     9.67654     0.05145     0.09325     0.05370
  largest force 25.9 meV/Å
point 4
DAV:  11    -0.364309134102E+03    0.13308E-05   -0.16709E-06  9432   0.226E-02
   1 F= -.36430913E+03 E0= -.36430913E+03  d E =-.229984E-23  mag=    11.0000
  in kB      -1.73252    -4.10682     9.63410     0.04349     0.04927     0.04832
  largest force 19.3 meV/Å
point 5
DAV:  20    -0.364309058849E+03   -0.33470E-06   -0.50940E-06 10736   0.207E-02
   1 F= -.36430906E+03 E0= -.36430906E+03  d E =-.455576E-19  mag=    11.0000
  in kB      -1.86136    -4.25882     9.59824     0.05565     0.13747     0.07128
  largest force 18.1 meV/Å
point 6
DAV:  20    -0.364309093829E+03    0.14195E-05   -0.10161E-05 10296   0.480E-02
   1 F= -.36430909E+03 E0= -.36430909E+03  d E =-.252119E-18  mag=    11.0000
  in kB      -1.79746    -4.16173     9.63197     0.05863     0.10743     0.08287
  largest force 11.7 meV/Å
point 7
DAV:  20    -0.364309220703E+03   -0.13173E-05   -0.18374E-06  9896   0.212E-02
   1 F= -.36430922E+03 E0= -.36430922E+03  d E =-.289599E-35  mag=    11.0000
  in kB      -1.71446    -4.09011     9.76618     0.05288     0.10543     0.13191
  largest force 4.6 meV/Å
point 8
DAV:  21    -0.364309171309E+03   -0.14268E-05   -0.90715E-06  9984   0.394E-02
   1 F= -.36430917E+03 E0= -.36430917E+03  d E =-.166709E-27  mag=    11.0000
  in kB      -1.81222    -4.17568     9.61405     0.04566     0.02378     0.08822
  largest force 7.5 meV/Å
point 9
DAV:  14    -0.364309179007E+03    0.45011E-06   -0.10685E-06  9184   0.221E-02
   1 F= -.36430918E+03 E0= -.36430918E+03  d E =-.101226E-23  mag=    11.0000
  in kB      -1.69007    -4.07665     9.78552     0.05054     0.09098     0.08802
  largest force 9.3 meV/Å
point 10
DAV:  17    -0.364309182111E+03    0.55952E-07   -0.17070E-05 10280   0.467E-02
   1 F= -.36430918E+03 E0= -.36430918E+03  d E =-.380866E-20  mag=    11.0000
  in kB      -1.82031    -4.19113     9.65043     0.04812     0.02255     0.09102
  largest force 5.3 meV/Å
point 11
DAV:  14    -0.364309183609E+03   -0.15192E-07   -0.16731E-07  7608   0.670E-03
   1 F= -.36430918E+03 E0= -.36430918E+03  d E =-.422734E-19  mag=    11.0000
  in kB      -1.76964    -4.13889     9.68970     0.04742     0.03031     0.08341
  largest force 5.3 meV/Å
```

The last point's cell, positions and forces are:

```
  volume of cell :      539.24
      direct lattice vectors                 reciprocal lattice vectors
     8.180106100 -0.002469600  0.000154000     0.122265709  0.061241937  0.030981614
    -4.089508200  8.163002000  0.002858600     0.000035817  0.122500208  0.061930191
    -0.001363900 -4.082531200  8.075398400    -0.000002344 -0.000044532  0.123810386

 POSITION                                       TOTAL-FORCE (eV/Angst)
 -----------------------------------------------------------------------------------
      2.09243      4.00793      2.05823        -0.000523     -0.000438      0.000261
      0.04025      6.12221      2.01157        -0.001141      0.000312     -0.000054
      2.07996      2.03549      8.03217        -0.000099      0.001029     -0.000799
      2.09492      3.97742      6.07432         0.000415     -0.000881     -0.000236
      4.28897     -2.05928      6.05365         0.003468      0.000487     -0.000264
      6.20090     -2.07469      4.10553         0.000520      0.000308     -0.001555
      2.09286      0.00100      2.00766        -0.000836      0.000364     -0.000050
      0.06502      2.03733      2.02211         0.000196      0.000026     -0.001376
      2.10701      2.05488      0.06515        -0.000445      0.000505     -0.003644
      2.09423      0.17355      6.06486        -0.000188     -0.000574      0.000560
     -0.01782      2.03675      6.03536        -0.001016     -0.000141     -0.000426
      2.09596      2.02131      4.09762         0.000436     -0.000624      0.000154
     -1.99419      4.09031      1.96045        -0.000280      0.000018     -0.001007
      4.14730      6.11764      1.97473        -0.000108      0.000268      0.000073
     -1.98321      2.06129      8.05862         0.000212      0.000234     -0.000424
     -1.99727      3.99722      6.02366        -0.000342      0.000046     -0.000496
     -0.10199     -2.05239      6.08354        -0.003739     -0.000294      0.000351
     -2.01924      6.13153      3.90346        -0.000917     -0.000421      0.001430
      6.18526      0.05595      2.01841         0.000246     -0.000743      0.000288
      4.12349      2.03620      2.02997        -0.000568      0.001150     -0.000343
      6.17277     -2.05306      8.06845        -0.000297      0.000051      0.000877
      6.18055      0.02203      6.04663        -0.000402      0.001056      0.000476
      4.20484      2.03655      6.05001         0.000501     -0.000200     -0.000146
     -1.99823      2.06925      3.98507         0.001052      0.000125     -0.000196
      4.15971      0.04302      4.04330         0.000213     -0.000880      0.001275
      4.15367      0.01821      8.05491        -0.000529     -0.000096     -0.000468
      0.05857      4.03300      4.04830        -0.000474     -0.000306     -0.000460
      0.05118      4.05795      8.05449        -0.000478      0.001082     -0.000494
      0.02642      0.04424      4.04289         0.000366     -0.000560      0.000708
      0.03303      0.02110      8.05623        -0.000088      0.000459     -0.000657
      4.12906      4.03245      4.04962         0.000497     -0.000567     -0.000552
     -4.04388      4.05843      8.05527         0.000057      0.001072     -0.000528
      2.09445      6.11690      2.03204        -0.000264      0.001879      0.000480
      2.09503      2.01441      2.07061         0.000462      0.000661      0.002153
     -1.99617      6.12406      1.94509         0.002913     -0.000613     -0.000238
      6.18362     -2.05913      6.07781         0.002808      0.000508      0.003497
      2.09345      2.08127      6.06332        -0.001511     -0.005118      0.000349
      6.18381      2.06048      1.99534        -0.000279     -0.000068     -0.000337
     -1.99640      1.99474      6.02382         0.000282     -0.000476     -0.000113
      2.09283     -2.01034      6.03025        -0.000116      0.001357      0.001932
 -----------------------------------------------------------------------------------
    total drift:                                0.006448     -0.001850      0.049972
```

Strain 4 is ε₄ = 1.5%.

```
the start, in the cell that it came from
   1 F= -.36434048E+03 E0= -.36434048E+03  d E =-.270444E-54  mag=    11.0000
point 1
DAV:  22    -0.364328872983E+03   -0.17101E-05   -0.42549E-06 11880   0.264E-02
   1 F= -.36432887E+03 E0= -.36432887E+03  d E =-.106791E-31  mag=    11.0000
  in kB      -7.53705    -9.99309    -4.89662     0.05052    -4.53436     0.02620
  largest force 39.2 meV/Å
point 2
DAV:  19    -0.364330912707E+03    0.56511E-06   -0.12315E-06 10008   0.183E-02
   1 F= -.36433091E+03 E0= -.36433091E+03  d E =-.165400E-26  mag=    11.0000
  in kB      -7.56954   -10.25452    -5.23878     0.05753    -3.54765     0.02493
  largest force 21.0 meV/Å
point 3
DAV:  20    -0.364331335417E+03   -0.13334E-05   -0.27637E-06  9600   0.402E-02
   1 F= -.36433134E+03 E0= -.36433134E+03  d E =-.341463E-22  mag=    11.0000
  in kB      -7.42960    -9.97915    -5.09461     0.05877    -3.64055     0.02944
  largest force 13.1 meV/Å
point 4
DAV:  11    -0.364331073801E+03   -0.16535E-05   -0.22574E-06 10720   0.235E-02
   1 F= -.36433107E+03 E0= -.36433107E+03  d E =-.571218E-20  mag=    11.0000
  in kB      -7.34885    -9.85538    -4.85772     0.05694    -3.81201     0.03285
  largest force 12.5 meV/Å
point 5
DAV:  16    -0.364331453730E+03   -0.33893E-06   -0.15962E-06 10520   0.180E-02
   1 F= -.36433145E+03 E0= -.36433145E+03  d E =-.132117E-35  mag=    11.0000
  in kB      -7.43340    -9.99521    -4.97622     0.06005    -3.61200     0.03175
  largest force 15.5 meV/Å
point 6
DAV:  21    -0.364331256461E+03   -0.17119E-05   -0.36271E-06 11192   0.242E-02
   1 F= -.36433126E+03 E0= -.36433126E+03  d E =-.367987E-29  mag=    11.0000
  in kB      -7.64571   -10.19758    -5.16972     0.05559    -3.77716     0.02440
  largest force 9.8 meV/Å
point 7
DAV:  14    -0.364331377532E+03   -0.13818E-06   -0.28461E-06 10000   0.163E-02
   1 F= -.36433138E+03 E0= -.36433138E+03  d E =-.750451E-26  mag=    11.0000
  in kB      -7.53733   -10.08992    -5.09918     0.05781    -3.72351     0.02437
  largest force 3.6 meV/Å
point 8
DAV:  16    -0.364331335000E+03    0.55366E-06   -0.33712E-06  8992   0.245E-02
   1 F= -.36433134E+03 E0= -.36433134E+03  d E =-.652812E-23  mag=    11.0000
  in kB      -7.92090   -10.51514    -5.47412     0.05784    -3.71765     0.03338
  largest force 17.5 meV/Å
point 9
DAV:  15    -0.364331333574E+03   -0.20865E-06   -0.74288E-06 10144   0.343E-02
   1 F= -.36433133E+03 E0= -.36433133E+03  d E =-.312875E-20  mag=    11.0000
  in kB      -7.41548    -9.98115    -4.98259     0.05725    -3.73418     0.03086
  largest force 11.5 meV/Å
point 10
DAV:  14    -0.364331380939E+03   -0.31833E-06   -0.66558E-07  8768   0.123E-02
   1 F= -.36433138E+03 E0= -.36433138E+03  d E =-.111507E-18  mag=    11.0000
  in kB      -7.50612   -10.04241    -5.07146     0.05831    -3.68694     0.02396
  largest force 4.1 meV/Å
point 11
DAV:  14    -0.364331378956E+03    0.12360E-06   -0.96100E-07  7440   0.140E-02
   1 F= -.36433138E+03 E0= -.36433138E+03  d E =-.736243E-18  mag=    11.0000
  in kB      -7.52307   -10.05302    -5.08369     0.05878    -3.68158     0.03126
  largest force 3.4 meV/Å
```

The last point's cell, positions and forces are:

```
  volume of cell :      544.66
      direct lattice vectors                 reciprocal lattice vectors
     8.180106100 -0.002468400  0.000137100     0.122265708  0.061015330  0.030214182
    -4.089508200  8.163023700  0.064110000     0.000035816  0.122047240  0.060395534
    -0.001363900 -4.021353900  8.126349100    -0.000002345 -0.000963879  0.122579511

 POSITION                                       TOTAL-FORCE (eV/Angst)
 -----------------------------------------------------------------------------------
      2.09357      4.02337      2.11042         0.000439      0.000799      0.000438
      0.04004      6.13354      2.06234         0.000945     -0.000553     -0.000725
      2.09150      2.11023      8.13564        -0.000894      0.001305     -0.001244
      2.09411      4.02346      6.14318        -0.000131      0.003303      0.000128
      4.29002     -2.01093      6.11027        -0.002036     -0.000293      0.000223
      6.18680     -2.03163      4.12784         0.000693      0.000865      0.000722
      2.09382      0.01475      2.02248        -0.000430      0.000568     -0.000152
      0.06452      2.05244      2.05861         0.000817     -0.000150     -0.000118
      2.09736      2.07621      0.07518        -0.000114     -0.000913      0.001022
      2.09322      0.22075      6.15817         0.000026     -0.001543      0.001729
     -0.01289      2.08431      6.12154         0.000791      0.000288     -0.000411
      2.09283      2.03665      4.14423         0.000830     -0.000254      0.001147
     -1.99529      4.10189      2.00618        -0.000227      0.000156      0.000446
      4.14838      6.13115      2.05670        -0.000364     -0.000433      0.000258
     -1.99565      2.13446      8.15995         0.000665     -0.000360     -0.000265
     -1.99684      4.04420      6.08495        -0.000378      0.000114     -0.000282
     -0.10400     -2.00632      6.11747         0.001389      0.000078      0.000619
     -1.99952      6.13583      3.98952        -0.000466      0.000546     -0.001777
      6.18389      0.07236      2.04933         0.000612      0.000095     -0.001179
      4.12409      2.05205      2.06203        -0.000588      0.000176     -0.000395
      6.18019     -1.99968      8.13806         0.000412     -0.000826     -0.001814
      6.18189      0.06820      6.12569        -0.000476     -0.002067     -0.000172
      4.19951      2.08335      6.12207        -0.000089     -0.000500     -0.000069
     -1.99555      2.08708      4.04319        -0.001161      0.000762     -0.001007
      4.16326      0.07364      4.08743        -0.001076     -0.000092     -0.000938
      4.15207      0.08244      8.14457         0.000073     -0.000915     -0.000155
      0.05937      4.05982      4.11156        -0.000132      0.001105      0.000507
      0.05399      4.12062      8.16648         0.000042     -0.000064      0.000170
      0.02355      0.07516      4.08772         0.000971     -0.000142     -0.001198
      0.03366      0.08387      8.14440         0.000068     -0.000468     -0.000075
      4.12829      4.05881      4.11153         0.000126      0.001196      0.000461
     -4.04774      4.12177      8.16667         0.000269      0.000009      0.000055
      2.09430      6.13365      2.09903         0.000094     -0.001317     -0.000780
      2.09458      2.02928      2.09919         0.000093      0.000267     -0.000442
     -1.99574      6.13814      2.01435        -0.000220     -0.001467     -0.001113
      6.18305     -2.01204      6.12209         0.001262     -0.000452      0.003121
      2.09367      2.12735      6.13859        -0.001767      0.000415      0.001624
      6.18457      2.07332      2.03201        -0.000043      0.000219      0.000373
     -1.99674      2.04246      6.10418         0.000130      0.000984      0.000070
      2.09299     -1.96373      6.07424        -0.000156     -0.000441      0.001201
 -----------------------------------------------------------------------------------
    total drift:                                0.010873     -0.004576      0.017084
```

Strain 4 reversed is ε₄ = −1.5%.

```
the start, in the cell that it came from
   1 F= -.36434048E+03 E0= -.36434048E+03  d E =-.268989E-54  mag=    11.0000
point 1
DAV:  21    -0.364329708225E+03   -0.18190E-05   -0.69506E-06 12288   0.320E-02
   1 F= -.36432971E+03 E0= -.36432971E+03  d E =-.729938E-35  mag=    11.0000
  in kB      -7.52071    -9.95995    -4.93599     0.04711     4.35162     0.02454
  largest force 39.7 meV/Å
point 2
DAV:  18    -0.364331379371E+03   -0.14660E-05   -0.10829E-05 14056   0.225E-02
   1 F= -.36433138E+03 E0= -.36433138E+03  d E =-.681638E-29  mag=    11.0000
  in kB      -7.56000   -10.08055    -5.01920     0.05911     3.48936     0.03352
  largest force 10.0 meV/Å
point 3
DAV:  11    -0.364331522050E+03    0.29200E-06   -0.19351E-06 10128   0.222E-02
   1 F= -.36433152E+03 E0= -.36433152E+03  d E =-.157556E-25  mag=    11.0000
  in kB      -7.49262   -10.03427    -4.84338     0.06030     3.49388     0.03543
  largest force 13.7 meV/Å
point 4
DAV:  17    -0.364331481781E+03   -0.52623E-06   -0.26471E-06  8936   0.242E-02
   1 F= -.36433148E+03 E0= -.36433148E+03  d E =-.242582E-22  mag=    11.0000
  in kB      -7.56817   -10.09934    -5.01704     0.05648     3.50728     0.02945
  largest force 4.4 meV/Å
point 5
DAV:  14    -0.364331543943E+03    0.94144E-07   -0.54299E-07  9112   0.127E-02
   1 F= -.36433154E+03 E0= -.36433154E+03  d E =-.655685E-21  mag=    11.0000
  in kB      -7.52675   -10.06624    -4.95692     0.05582     3.60154     0.02842
  largest force 4.9 meV/Å
point 6
DAV:  14    -0.364331404918E+03   -0.73104E-06   -0.12605E-06  9424   0.175E-02
   1 F= -.36433140E+03 E0= -.36433140E+03  d E =-.138072E-19  mag=    11.0000
  in kB      -7.57198   -10.08286    -4.95649     0.05605     3.77436     0.02090
  largest force 6.0 meV/Å
point 7
DAV:  14    -0.364331562018E+03    0.11784E-05   -0.11564E-06  9360   0.163E-02
   1 F= -.36433156E+03 E0= -.36433156E+03  d E =-.241352E-19  mag=    11.0000
  in kB      -7.51966   -10.05038    -4.97199     0.05554     3.64784     0.02349
  largest force 4.3 meV/Å
point 8
DAV:  17    -0.364331505198E+03    0.38025E-06   -0.33223E-06  9368   0.327E-02
   1 F= -.36433151E+03 E0= -.36433151E+03  d E =-.791210E-19  mag=    11.0000
  in kB      -7.60126   -10.12498    -4.98098     0.05893     3.56376     0.02664
  largest force 13.6 meV/Å
point 9
DAV:  22    -0.364331550738E+03   -0.14130E-05   -0.57588E-06 11720   0.373E-02
   1 F= -.36433155E+03 E0= -.36433155E+03  d E =-.461920E-35  mag=    11.0000
  in kB      -7.53653   -10.07484    -4.96167     0.05692     3.62357     0.02834
  largest force 4.2 meV/Å
point 10
DAV:  14    -0.364331503024E+03   -0.36358E-06   -0.95011E-07  9176   0.153E-02
   1 F= -.36433150E+03 E0= -.36433150E+03  d E =-.878833E-30  mag=    11.0000
  in kB      -7.57777   -10.09914    -4.97503     0.05540     3.68314     0.02766
  largest force 9.5 meV/Å
point 11
DAV:  14    -0.364331558703E+03   -0.67720E-06   -0.10222E-06  8624   0.164E-02
   1 F= -.36433156E+03 E0= -.36433156E+03  d E =-.184097E-25  mag=    11.0000
  in kB      -7.58798   -10.11607    -5.01510     0.05575     3.62692     0.02785
  largest force 3.0 meV/Å
point 12
DAV:  14    -0.364331558378E+03    0.23094E-07   -0.43183E-07  8160   0.690E-03
   1 F= -.36433156E+03 E0= -.36433156E+03  d E =-.229252E-22  mag=    11.0000
  in kB      -7.41473    -9.93611    -4.83028     0.05635     3.62039     0.02712
  largest force 5.1 meV/Å
point 13
DAV:  14    -0.364331557714E+03   -0.16342E-07   -0.17247E-06  8104   0.794E-03
   1 F= -.36433156E+03 E0= -.36433156E+03  d E =-.415889E-21  mag=    11.0000
  in kB      -7.55890   -10.08671    -4.98342     0.05623     3.62076     0.02429
  largest force 3.5 meV/Å
point 14
DAV:  14    -0.364331558176E+03   -0.17215E-07   -0.30880E-08  7416   0.234E-03
   1 F= -.36433156E+03 E0= -.36433156E+03  d E =-.321734E-20  mag=    11.0000
  in kB      -7.54583   -10.07523    -4.96842     0.05624     3.62277     0.02731
  largest force 3.2 meV/Å
```

The last point's cell, positions and forces are:

```
  volume of cell :      544.66
      direct lattice vectors                 reciprocal lattice vectors
     8.180106100 -0.002470800  0.000174100     0.122265709  0.061475434  0.031132864
    -4.089508200  8.162980300 -0.058335000     0.000035818  0.122966957  0.062233142
    -0.001363900 -4.143708500  8.187587100    -0.000002345  0.000874809  0.122578843

 POSITION                                       TOTAL-FORCE (eV/Angst)
 -----------------------------------------------------------------------------------
      2.09417      3.99098      2.03304        -0.000188      0.000102     -0.000468
      0.04103      6.10819      1.97201        -0.000322      0.000073     -0.000377
      2.09105      1.96665      8.09831        -0.000030     -0.000322     -0.000365
      2.09379      3.93365      6.12066         0.000395      0.000538      0.000919
      4.29019     -2.10520      6.14229         0.000674      0.000457     -0.000034
      2.09777      6.04586      4.09600         0.000123     -0.001145     -0.000458
      2.09409     -0.01428      2.02264         0.000125     -0.000306      0.001255
      0.06372      2.02222      2.02914        -0.000201      0.000484      0.000203
      2.09723      2.02782      0.04323        -0.000527      0.000350      0.000224
      2.09306      0.12950      6.08755         0.000079     -0.001556     -0.002818
     -0.01372      1.99169      6.08843        -0.000610     -0.000407     -0.000188
      2.09346      2.00656      4.10936         0.000141     -0.001077      0.000954
     -1.99527      4.07750      1.97129        -0.000111     -0.000176     -0.000270
      4.14798      6.10674      1.96498        -0.000352     -0.000083      0.000329
     -1.99463      1.97329      8.13380         0.000129     -0.000295     -0.000272
     -1.99695      3.94886      6.09325         0.000037      0.000671      0.000310
     -0.10467     -2.10166      6.14982        -0.001742      0.000534     -0.000837
     -2.00027      6.13682      3.90124         0.000381      0.001252      0.000577
      6.18417      0.04356      2.03691         0.000018      0.000100      0.000206
      4.12486      2.02129      2.03223         0.000015      0.000296      0.000154
      6.18004     -2.10522      8.17258         0.000026      0.001130      0.000703
      6.18190     -0.02853      6.09484        -0.000219      0.000280      0.001107
      4.19994      1.99071      6.09039         0.000278     -0.000539     -0.000283
     -1.99617      2.04569      4.01642         0.000246     -0.000087      0.000454
      4.15769      0.01617      4.07456         0.000054     -0.000062      0.000172
      4.15452     -0.04447      8.13739         0.000140      0.000130     -0.000314
      0.06228      4.00285      4.06166        -0.000089      0.000104      0.000280
      0.05426      3.99477      8.11203         0.000027     -0.000318      0.000130
      0.02896      0.01781      4.07460        -0.000493      0.000023      0.000251
      0.03131     -0.04267      8.13764        -0.000471      0.000036     -0.000276
      4.12573      4.00210      4.06222        -0.000278     -0.000068      0.000431
     -4.04765      3.99616      8.11232        -0.000254     -0.000076      0.000040
      2.09471      6.10106      2.00326        -0.000108      0.000059      0.000384
      2.09463      1.99870      2.06592        -0.000103     -0.000109      0.000043
     -1.99554      6.11024      1.92557         0.000617      0.000396      0.000075
      6.18275     -2.10426      6.15281         0.001477      0.000361      0.000045
      2.09341      2.03636      6.10172         0.000810      0.000169     -0.001777
      6.18424      2.04822      2.00438        -0.000005     -0.000280      0.000168
     -1.99712      1.94676      6.07583        -0.000065     -0.000383      0.000402
      2.09268     -2.05743      6.10625         0.000373     -0.000256     -0.001076
 -----------------------------------------------------------------------------------
    total drift:                                0.004334      0.000455      0.005534
```

Strain 5 is ε₅ = 1.5%.

```
the start, in the cell that it came from
   1 F= -.36434049E+03 E0= -.36434049E+03  d E =-.506633E-54  mag=    11.0000
point 1
DAV:  24    -0.364329835063E+03   -0.18234E-05   -0.10324E-05 10520   0.307E-02
   1 F= -.36432984E+03 E0= -.36432984E+03  d E =-.499194E-31  mag=    11.0000
  in kB      -7.50873   -10.03750    -4.94701     0.03982    -0.10347    -4.35150
  largest force 34.6 meV/Å
point 2
DAV:  25    -0.364331858683E+03   -0.45037E-06   -0.66634E-06 10080   0.336E-02
   1 F= -.36433186E+03 E0= -.36433186E+03  d E =-.153867E-23  mag=    11.0000
  in kB      -7.63257   -10.14456    -5.18044     0.03216    -0.00337    -3.47363
  largest force 19.3 meV/Å
point 3
DAV:  14    -0.364331854408E+03   -0.84859E-07   -0.22239E-06 10176   0.204E-02
   1 F= -.36433185E+03 E0= -.36433185E+03  d E =-.252825E-21  mag=    11.0000
  in kB      -7.58102   -10.05376    -5.03277     0.05421    -0.08439    -3.63314
  largest force 16.0 meV/Å
point 4
DAV:  11    -0.364332029809E+03   -0.14389E-05   -0.27196E-06  9936   0.214E-02
   1 F= -.36433203E+03 E0= -.36433203E+03  d E =-.166826E-20  mag=    11.0000
  in kB      -7.49498   -10.00442    -4.96697     0.04725    -0.04148    -3.61911
  largest force 7.7 meV/Å
point 5
DAV:  16    -0.364331960771E+03   -0.13005E-05   -0.28345E-06  9920   0.320E-02
   1 F= -.36433196E+03 E0= -.36433196E+03  d E =-.198844E-19  mag=    11.0000
  in kB      -7.59972   -10.06970    -5.05644     0.05319    -0.04718    -3.57770
  largest force 6.0 meV/Å
point 6
DAV:  26    -0.364331973542E+03   -0.18331E-05   -0.54612E-06 11816   0.225E-02
   1 F= -.36433197E+03 E0= -.36433197E+03  d E =-.108178E-32  mag=    11.0000
  in kB      -7.57713   -10.03432    -5.04169     0.05903    -0.04429    -3.55774
  largest force 5.9 meV/Å
point 7
DAV:  20    -0.364331958320E+03   -0.16948E-05   -0.80916E-06  8928   0.317E-02
   1 F= -.36433196E+03 E0= -.36433196E+03  d E =-.968058E-27  mag=    11.0000
  in kB      -7.42456    -9.90811    -4.93813     0.04547    -0.04063    -3.55294
  largest force 16.3 meV/Å
point 8
DAV:  14    -0.364331980820E+03   -0.28226E-06   -0.82538E-07  8208   0.135E-02
   1 F= -.36433198E+03 E0= -.36433198E+03  d E =-.628569E-23  mag=    11.0000
  in kB      -7.56871   -10.03963    -5.03748     0.05998    -0.03117    -3.54803
  largest force 3.6 meV/Å
point 9
DAV:  14    -0.364331961699E+03   -0.92892E-07   -0.64542E-07  8632   0.118E-02
   1 F= -.36433196E+03 E0= -.36433196E+03  d E =-.255333E-20  mag=    11.0000
  in kB      -7.58645   -10.04921    -5.04043     0.04345    -0.04911    -3.53083
  largest force 8.9 meV/Å
point 10
DAV:  14    -0.364332000171E+03   -0.12776E-06   -0.46975E-07  8080   0.996E-03
   1 F= -.36433200E+03 E0= -.36433200E+03  d E =-.236098E-19  mag=    11.0000
  in kB      -7.59425   -10.07409    -5.07558     0.04630    -0.03541    -3.52691
  largest force 8.3 meV/Å
point 11
DAV:  14    -0.364331998128E+03   -0.15072E-05   -0.14953E-06  8400   0.151E-02
   1 F= -.36433200E+03 E0= -.36433200E+03  d E =-.196726E-18  mag=    11.0000
  in kB      -7.46696    -9.96086    -4.97736     0.05541    -0.04432    -3.53956
  largest force 9.9 meV/Å
point 12
DAV:  27    -0.364331990021E+03   -0.91740E-06   -0.28740E-06 10976   0.176E-02
   1 F= -.36433199E+03 E0= -.36433199E+03  d E =-.100841E-30  mag=    11.0000
  in kB      -7.59095   -10.05664    -5.06508     0.06572    -0.02920    -3.56052
  largest force 2.6 meV/Å
point 13
DAV:  14    -0.364331979836E+03   -0.59215E-06   -0.54105E-06 10096   0.138E-02
   1 F= -.36433198E+03 E0= -.36433198E+03  d E =-.320540E-26  mag=    11.0000
  in kB      -7.56977   -10.03585    -5.04404     0.06769    -0.03006    -3.55577
  largest force 2.9 meV/Å
```

The last point's cell, positions and forces are:

```
  volume of cell :      544.66
      direct lattice vectors                 reciprocal lattice vectors
     8.180107300 -0.002469600  0.061506400     0.122042535  0.061241936  0.029756478
    -4.089486500  8.163002000 -0.027783800    -0.000424039  0.122500207  0.061314069
     0.059813400 -4.082531200  8.156957900    -0.000921689 -0.000044533  0.122579194

 POSITION                                       TOTAL-FORCE (eV/Angst)
 -----------------------------------------------------------------------------------
      2.11337      4.00725      2.08762        -0.000183      0.000120      0.000563
      0.04985      6.11902      2.03098         0.000408     -0.000038      0.000655
      2.13730      2.03924      8.13223         0.000993     -0.000594      0.000244
      2.14041      3.97914      6.14761         0.000833      0.000657     -0.000247
      4.33725     -2.05649      6.19687         0.002669     -0.001044     -0.000553
      6.20046     -2.07395      4.18729        -0.000491      0.000196     -0.000360
      2.10659      0.00017      2.03929         0.000077     -0.000468      0.000103
      0.08406      2.04130      2.04502        -0.000605     -0.000334      0.001129
      2.11768      2.05172      0.07496         0.000738      0.000092      0.001629
      2.14039      0.17514      6.13831         0.000213      0.001086     -0.000086
      0.03279      2.03790      6.09046        -0.000248     -0.000563     -0.000678
      2.13468      2.02247      4.14282        -0.002063     -0.000264      0.000288
     -1.98410      4.08950      1.97205         0.000083      0.000439      0.000382
      4.15768      6.12033      2.02896        -0.000430      0.000532     -0.000350
     -1.92334      2.05412      8.13192        -0.000851     -0.000440      0.000503
     -1.95128      3.99658      6.07450        -0.000446     -0.001313     -0.000515
     -0.05689     -2.05458      6.09467        -0.001915      0.000684     -0.000183
     -2.00615      6.13464      3.93034         0.000274      0.000292     -0.001350
      6.20212      0.05795      2.09034        -0.000061     -0.000408     -0.000055
      4.14420      2.03269      2.07679         0.000381      0.000398      0.000002
      6.26470     -2.05378      8.20181         0.000633      0.001286      0.000128
      6.22914      0.01955      6.15749        -0.000825     -0.000452     -0.000539
      4.24626      2.03655      6.15197         0.000973     -0.000081      0.000066
     -1.97158      2.06673      4.01474         0.001246     -0.000229      0.000141
      4.18970      0.04740      4.11668         0.000432     -0.000161      0.000261
      4.21673      0.01711      8.17558         0.000065     -0.000191      0.000215
      0.09056      4.03043      4.09007         0.000221     -0.000373     -0.000343
      0.11719      4.05753      8.14333        -0.000066     -0.000132      0.000314
      0.05483      0.04330      4.07646         0.000129      0.000228     -0.000454
      0.09531      0.02171      8.13727        -0.000142      0.000185      0.000048
      4.15607      4.03225      4.11511         0.000311      0.000134      0.000455
     -3.98435      4.05954      8.10572         0.000081     -0.000123     -0.000041
      2.10439      6.11735      2.06634         0.000209     -0.000064      0.000599
      2.11452      2.01402      2.09846        -0.001527      0.000894     -0.000736
     -1.98575      6.12406      1.95487        -0.000472     -0.001251      0.000101
      6.23037     -2.05787      6.18399        -0.000732      0.001099     -0.000634
      2.13960      2.08217      6.13582        -0.000765     -0.000504      0.000016
      6.20347      2.06098      2.06452         0.000252     -0.000106      0.000261
     -1.95046      1.99451      6.07497         0.000266      0.000667     -0.000137
      2.14051     -2.01052      6.10581         0.000335      0.000141     -0.000841
 -----------------------------------------------------------------------------------
    total drift:                                0.006755      0.004490      0.007392
```

Strain 5 reversed is ε₅ = −1.5%.

```
the start, in the cell that it came from
   1 F= -.36434057E+03 E0= -.36434057E+03  d E =-.534754E-29  mag=    11.0000
point 1
DAV:  24    -0.364329545802E+03   -0.18782E-05   -0.67068E-06 10208   0.271E-02
   1 F= -.36432955E+03 E0= -.36432955E+03  d E =-.474806E-34  mag=    11.0000
  in kB      -7.51718   -10.04848    -4.94940     0.05801    -0.10350     4.40528
  largest force 34.3 meV/Å
point 2
DAV:  28    -0.364331542926E+03   -0.19766E-05   -0.99709E-07  9660   0.164E-02
   1 F= -.36433154E+03 E0= -.36433154E+03  d E =-.975212E-70  mag=    11.0000
  in kB      -7.60597   -10.08378    -5.05631     0.09091     0.00197     3.52087
  largest force 18.9 meV/Å
point 3
DAV:  13    -0.364331507807E+03    0.14387E-05   -0.89632E-07 10020   0.197E-02
   1 F= -.36433151E+03 E0= -.36433151E+03  d E =-.231396E-66  mag=    11.0000
  in kB      -7.66650   -10.06403    -5.03933     0.06595    -0.07787     3.67863
  largest force 23.3 meV/Å
point 4
DAV:  12    -0.364331263225E+03   -0.43183E-07   -0.17858E-06 11385   0.127E-02
   1 F= -.36433126E+03 E0= -.36433126E+03  d E =-.824913E-64  mag=    11.0000
  in kB      -7.45666    -9.95212    -4.91145     0.04437    -0.17346     3.74091
  largest force 18.3 meV/Å
point 5
DAV:  16    -0.364331620136E+03   -0.90266E-06   -0.19175E-06 11115   0.424E-02
   1 F= -.36433162E+03 E0= -.36433162E+03  d E =-.268193E-63  mag=    11.0000
  in kB      -7.54578   -10.07006    -4.91847     0.05178    -0.09815     3.66136
  largest force 14.2 meV/Å
point 6
DAV:  15    -0.364331662372E+03   -0.11348E-05   -0.15272E-06 10350   0.117E-02
   1 F= -.36433166E+03 E0= -.36433166E+03  d E =-.323475E-63  mag=    11.0000
  in kB      -7.37438    -9.90344    -4.81127     0.06131    -0.06513     3.62965
  largest force 14.2 meV/Å
point 7
DAV:  18    -0.364331590072E+03   -0.10538E-05   -0.26971E-06 10725   0.267E-02
   1 F= -.36433159E+03 E0= -.36433159E+03  d E =-.480879E-63  mag=    11.0000
  in kB      -7.65645   -10.10664    -5.01075     0.06872    -0.07277     3.62730
  largest force 16.0 meV/Å
point 8
DAV:  14    -0.364331639767E+03   -0.22106E-06   -0.19470E-06 10230   0.101E-02
   1 F= -.36433164E+03 E0= -.36433164E+03  d E =-.537617E-63  mag=    11.0000
  in kB      -7.55274   -10.02291    -4.93857     0.07706    -0.06617     3.63674
  largest force 7.1 meV/Å
point 9
DAV:  14    -0.364331618770E+03   -0.67439E-06   -0.27949E-06 10260   0.107E-02
   1 F= -.36433162E+03 E0= -.36433162E+03  d E =-.868584E-63  mag=    11.0000
  in kB      -7.55405   -10.07361    -5.02767     0.07385    -0.08514     3.63687
  largest force 27.2 meV/Å
point 10
DAV:  16    -0.364331641883E+03   -0.23523E-07   -0.16587E-06 11115   0.304E-02
   1 F= -.36433164E+03 E0= -.36433164E+03  d E =-.717728E-63  mag=    11.0000
  in kB      -7.64988   -10.11679    -5.03489     0.07428    -0.07465     3.63810
  largest force 9.0 meV/Å
point 11
DAV:  14    -0.364331601252E+03    0.19827E-07   -0.54308E-07  9240   0.139E-02
   1 F= -.36433160E+03 E0= -.36433160E+03  d E =-.569793E-63  mag=    11.0000
  in kB      -7.60952   -10.05165    -4.98033     0.05624    -0.08872     3.63977
  largest force 15.3 meV/Å
point 12
DAV:  14    -0.364331661052E+03    0.17886E-06   -0.62237E-07  9060   0.889E-03
   1 F= -.36433166E+03 E0= -.36433166E+03  d E =-.521361E-63  mag=    11.0000
  in kB      -7.48939    -9.96609    -4.91217     0.06702    -0.07808     3.64981
  largest force 10.3 meV/Å
point 13
DAV:  15    -0.364331636951E+03    0.84234E-06   -0.38014E-07  9240   0.125E-02
   1 F= -.36433164E+03 E0= -.36433164E+03  d E =-.637672E-63  mag=    11.0000
  in kB      -7.44712    -9.94491    -4.90090     0.04579    -0.07367     3.62929
  largest force 22.4 meV/Å
point 14
DAV:  14    -0.364331631894E+03    0.90402E-06   -0.11055E-06  9165   0.194E-02
   1 F= -.36433163E+03 E0= -.36433163E+03  d E =-.564425E-63  mag=    11.0000
  in kB      -7.57909   -10.04905    -4.96665     0.04791    -0.08987     3.62904
  largest force 17.8 meV/Å
point 15
DAV:  14    -0.364331555756E+03    0.67306E-06   -0.38055E-07  9240   0.122E-02
   1 F= -.36433156E+03 E0= -.36433156E+03  d E =-.282067E-63  mag=    11.0000
  in kB      -7.62193   -10.01202    -4.92625     0.07506    -0.05339     3.63901
  largest force 30.2 meV/Å
point 16
DAV:  14    -0.364331678775E+03    0.11330E-05   -0.10406E-05 14460   0.601E-02
   1 F= -.36433168E+03 E0= -.36433168E+03  d E =-.552878E-63  mag=    11.0000
  in kB      -8.56936   -11.06631    -6.04374     0.05009    -0.05700     3.61554
  largest force 30.4 meV/Å
point 17
DAV:  18    -0.364331569636E+03   -0.91433E-06   -0.24893E-06 12030   0.212E-02
   1 F= -.36433157E+03 E0= -.36433157E+03  d E =-.507379E-63  mag=    11.0000
  in kB      -7.57718   -10.08739    -5.05420     0.07441    -0.08506     3.63120
  largest force 29.5 meV/Å
point 18
DAV:  14    -0.364331524396E+03   -0.18951E-06   -0.90901E-07  9645   0.108E-02
   1 F= -.36433152E+03 E0= -.36433152E+03  d E =-.166445E-63  mag=    11.0000
  in kB      -7.70454   -10.10349    -5.01812     0.07562    -0.06118     3.63536
  largest force 31.8 meV/Å
point 19
DAV:  14    -0.364331628055E+03   -0.98070E-06   -0.57392E-07  9150   0.177E-02
   1 F= -.36433163E+03 E0= -.36433163E+03  d E =-.357167E-63  mag=    11.0000
  in kB      -7.79430   -10.21111    -5.19166     0.08256    -0.08332     3.61621
  largest force 9.5 meV/Å
point 20
DAV:  17    -0.364331638065E+03    0.15318E-05   -0.45097E-06 10545   0.204E-02
   1 F= -.36433164E+03 E0= -.36433164E+03  d E =-.638115E-63  mag=    11.0000
  in kB      -7.53200    -9.99807    -4.94990     0.07506    -0.06929     3.62559
  largest force 3.2 meV/Å
point 21
DAV:  14    -0.364331638464E+03   -0.65413E-06   -0.40877E-07  8595   0.140E-02
   1 F= -.36433164E+03 E0= -.36433164E+03  d E =-.696138E-63  mag=    11.0000
  in kB      -7.63101   -10.09990    -5.02500     0.07650    -0.06311     3.62510
  largest force 3.4 meV/Å
point 22
DAV:  14    -0.364331639141E+03    0.91342E-07   -0.71527E-08  7845   0.412E-03
   1 F= -.36433164E+03 E0= -.36433164E+03  d E =-.691053E-63  mag=    11.0000
  in kB      -7.59580   -10.06602    -4.98434     0.07700    -0.06408     3.63558
  largest force 3.7 meV/Å
```

The last point's cell, positions and forces are:

```
  volume of cell :      544.66
      direct lattice vectors                 reciprocal lattice vectors
     8.180104900 -0.002469600 -0.061195200     0.122502639  0.061241938  0.031590569
    -4.089529900  8.163002000  0.033558800     0.000495677  0.122500208  0.061314607
    -0.062541200 -4.082531200  8.156978300     0.000916999 -0.000044532  0.122579160

 POSITION                                       TOTAL-FORCE (eV/Angst)
 -----------------------------------------------------------------------------------
      2.07464      4.00695      2.05568        -0.000039      0.000152      0.000173
      0.03073      6.12212      2.01021         0.000825      0.000021     -0.000603
      2.03810      2.03972      8.10074         0.001251     -0.000559      0.000327
      2.04684      3.97965      6.11624        -0.000233      0.000862      0.000098
      4.24377     -2.05561      6.05587        -0.002830     -0.000585     -0.000523
      2.08628      6.08839      4.12751         0.000049      0.000210      0.000814
      2.08039      0.00001      2.00504        -0.000209      0.000101      0.001176
      0.04392      2.03448      2.04632        -0.000158      0.000308     -0.001043
      2.07378      2.05082      0.04318        -0.000153      0.000780      0.002054
      2.04527      0.17582      6.10744        -0.000238     -0.000943     -0.000270
     -0.05952      2.03873      6.11290         0.000384     -0.000335      0.000518
      2.05891      2.02208      4.11112        -0.001929      0.000496     -0.000299
     -2.00686      4.08945      2.00640         0.000290      0.000242     -0.001662
      4.13857      6.11649      1.98738        -0.000026     -0.000042     -0.000010
     -2.05991      2.05134      8.16207        -0.000913      0.001329      0.000115
     -2.04162      3.99638      6.10402         0.000123     -0.000121      0.000571
     -0.15132     -2.05556      6.17262         0.002534      0.000417      0.000640
     -1.99881      6.14023      3.96075         0.001532     -0.002005     -0.002115
      6.16726      0.05767      1.99625         0.000285     -0.000547      0.000157
      4.10393      2.03936      2.01268        -0.000087      0.000492      0.000974
      6.09734     -2.05139      8.10969        -0.000733     -0.000342     -0.000251
      6.13788      0.01894      6.06368        -0.000171      0.000005      0.000212
      4.15410      2.03646      6.06718        -0.000297     -0.000226     -0.000592
     -2.02630      2.06497      4.04495         0.001404      0.000349      0.000146
      4.13176      0.04174      4.04479        -0.000207     -0.000118     -0.000049
      4.09082      0.02042      8.10592         0.000135     -0.000138      0.000063
      0.03131      4.03366      4.08331         0.000155      0.000067     -0.000159
     -0.00902      4.05819      8.13515         0.000077     -0.000066     -0.000090
     -0.00261      0.04928      4.08517         0.000094     -0.000161      0.000140
     -0.03057      0.01863      8.14481         0.000063     -0.000309      0.000203
      4.09735      4.02896      4.05895        -0.000231      0.000010      0.000293
     -4.11047      4.05834      8.17398        -0.000118     -0.000192      0.000140
      2.08429      6.11709      2.03489         0.000543     -0.000318      0.000021
      2.07421      2.01371      2.06647        -0.002490      0.001969      0.001956
     -2.00559      6.12371      1.98511        -0.000697      0.000392     -0.000227
      6.13631     -2.05792      6.09096         0.000121     -0.000359     -0.000992
      2.04727      2.08262      6.10422         0.001257     -0.001963     -0.001398
      6.16381      2.06042      1.97213        -0.000275     -0.000143     -0.000104
     -2.04295      1.99395      6.10513         0.000343     -0.000263      0.000061
      2.04516     -2.01011      6.07461         0.000571      0.001532     -0.000466
 -----------------------------------------------------------------------------------
    total drift:                               -0.009598     -0.002749      0.004909
```

Strain 6 is ε₆ = 1.5%.

```
the start, in the cell that it came from
   1 F= -.36434048E+03 E0= -.36434048E+03  d E =-.271372E-54  mag=    11.0000
point 1
DAV:  23    -0.364329321182E+03   -0.59573E-06   -0.42610E-06 10992   0.225E-02
   1 F= -.36432932E+03 E0= -.36432932E+03  d E =-.166860E-31  mag=    11.0000
  in kB      -7.49549   -10.00440    -4.98474    -4.39875    -0.10238     0.01607
  largest force 31.0 meV/Å
point 2
DAV:  19    -0.364331281868E+03   -0.43907E-06   -0.14913E-06 10272   0.162E-02
   1 F= -.36433128E+03 E0= -.36433128E+03  d E =-.341417E-26  mag=    11.0000
  in kB      -7.72790   -10.15229    -5.09378    -3.42738    -0.00874     0.00096
  largest force 12.9 meV/Å
point 3
DAV:  15    -0.364331605998E+03    0.81331E-06   -0.22175E-06 10320   0.146E-02
   1 F= -.36433161E+03 E0= -.36433161E+03  d E =-.134239E-22  mag=    11.0000
  in kB      -7.59517   -10.05087    -4.99824    -3.53558    -0.05335     0.01867
  largest force 16.4 meV/Å
point 4
DAV:  18    -0.364331530566E+03   -0.17335E-05   -0.35806E-06  9544   0.330E-02
   1 F= -.36433153E+03 E0= -.36433153E+03  d E =-.377366E-21  mag=    11.0000
  in kB      -7.64480   -10.08364    -5.02338    -3.50052    -0.01075    -0.00617
  largest force 9.3 meV/Å
point 5
DAV:  23    -0.364331527554E+03   -0.12294E-05   -0.44071E-06 10816   0.387E-02
   1 F= -.36433153E+03 E0= -.36433153E+03  d E =-.121465E-32  mag=    11.0000
  in kB      -7.51275    -9.96633    -4.92202    -3.50378    -0.01053    -0.00538
  largest force 7.5 meV/Å
point 6
DAV:  14    -0.364331424224E+03   -0.10998E-05   -0.57911E-06 11680   0.604E-02
   1 F= -.36433142E+03 E0= -.36433142E+03  d E =-.540772E-28  mag=    11.0000
  in kB      -7.60752   -10.07441    -5.01859    -3.68050    -0.07960     0.01878
  largest force 22.3 meV/Å
point 7
DAV:  14    -0.364331617156E+03   -0.13206E-05   -0.48554E-06 10120   0.269E-02
   1 F= -.36433162E+03 E0= -.36433162E+03  d E =-.277146E-24  mag=    11.0000
  in kB      -7.58600   -10.05965    -5.00133    -3.60039    -0.02694    -0.00789
  largest force 10.8 meV/Å
point 8
DAV:  20    -0.364331594012E+03   -0.54143E-06   -0.40039E-06  8256   0.272E-02
   1 F= -.36433159E+03 E0= -.36433159E+03  d E =-.298599E-21  mag=    11.0000
  in kB      -7.57423   -10.07854    -5.03155    -3.59206    -0.07717     0.02824
  largest force 10.1 meV/Å
point 9
DAV:  14    -0.364331543849E+03   -0.86926E-06   -0.11788E-06  8408   0.179E-02
   1 F= -.36433154E+03 E0= -.36433154E+03  d E =-.435133E-20  mag=    11.0000
  in kB      -7.63115   -10.07088    -4.97651    -3.58777    -0.08830     0.00153
  largest force 18.0 meV/Å
point 10
DAV:  14    -0.364331595473E+03    0.42107E-06   -0.84405E-07  8416   0.156E-02
   1 F= -.36433160E+03 E0= -.36433160E+03  d E =-.562936E-19  mag=    11.0000
  in kB      -7.50268    -9.96801    -4.88696    -3.59366    -0.07478     0.01138
  largest force 7.2 meV/Å
point 11
DAV:  17    -0.364331537014E+03   -0.14767E-05   -0.66923E-06 10120   0.405E-02
   1 F= -.36433154E+03 E0= -.36433154E+03  d E =-.921455E-18  mag=    11.0000
  in kB      -7.51016   -10.05807    -5.02442    -3.58549    -0.06721     0.00705
  largest force 29.7 meV/Å
point 12
DAV:  23    -0.364331590597E+03   -0.89312E-07   -0.17311E-06 10096   0.180E-02
   1 F= -.36433159E+03 E0= -.36433159E+03  d E =-.125625E-33  mag=    11.0000
  in kB      -7.59327   -10.07435    -4.99829    -3.58808    -0.07229     0.00890
  largest force 5.4 meV/Å
point 13
DAV:  14    -0.364331591741E+03    0.35019E-07   -0.26499E-07  8592   0.753E-03
   1 F= -.36433159E+03 E0= -.36433159E+03  d E =-.359182E-29  mag=    11.0000
  in kB      -7.60957   -10.08181    -5.00606    -3.59556    -0.07376     0.00974
  largest force 5.6 meV/Å
```

The last point's cell, positions and forces are:

```
  volume of cell :      544.66
      direct lattice vectors                 reciprocal lattice vectors
     8.180087600  0.058881200  0.000155600     0.121813246  0.060328338  0.030671798
    -4.028285700  8.132330700  0.002887500    -0.000882984  0.122506830  0.061310889
    -0.031982900 -4.082541400  8.156968100    -0.000002011 -0.000044517  0.122572282

 POSITION                                       TOTAL-FORCE (eV/Angst)
 -----------------------------------------------------------------------------------
      2.11673      4.02276      2.07175        -0.000008     -0.000134     -0.000112
      0.08620      6.12140      2.01206        -0.000172     -0.000077     -0.000250
      2.11005      2.05330      8.11660         0.000065      0.000028     -0.000070
      2.09965      3.99487      6.13341        -0.001801     -0.000493     -0.000629
      4.27312     -1.98861      6.12928         0.004696      0.001945      0.000487
      2.13731      6.10354      4.14374        -0.000323      0.000078     -0.000089
      2.09641      0.01590      2.02180         0.000011      0.000216      0.000521
      0.07896      2.03897      2.04510        -0.000410      0.000162     -0.000554
      2.11017      2.06683      0.05954        -0.000850      0.000585     -0.000868
      2.12046      0.19084      6.12154        -0.000596     -0.000436      0.000117
      0.00346      2.03190      6.10642         0.000260      0.000428     -0.000148
      2.10802      2.03870      4.12700         0.000835     -0.000794      0.000370
     -1.96618      4.07482      1.99012        -0.000737     -0.000292     -0.000417
      4.19379      6.14975      2.01577         0.000085     -0.000365      0.000307
     -1.98170      2.03676      8.14692        -0.000506      0.000763     -0.000528
     -1.98171      3.98132      6.09035         0.000405      0.001608     -0.000602
     -0.12059     -2.09132      6.13064        -0.005166     -0.002270     -0.000147
     -1.95022      6.12338      3.94516         0.000172     -0.001892      0.000658
      6.18890      0.10433      2.04234         0.000249      0.000429      0.000056
      4.13920      2.06639      2.04612        -0.000300      0.000271      0.000166
      6.16526     -2.00444      8.15563         0.000216     -0.000726      0.000472
      6.20247      0.06572      6.10876         0.002262      0.000354      0.001530
      4.21672      2.07383      6.10478        -0.000148      0.000028     -0.000385
     -1.97962      2.05124      4.02992        -0.000514      0.000649     -0.000040
      4.16621      0.07809      4.08371        -0.000521      0.000196     -0.000001
      4.15802      0.05288      8.13956        -0.000300      0.000177      0.000237
      0.08541      4.03446      4.08565        -0.000119     -0.000262      0.000218
      0.07987      4.06069      8.13851        -0.000243     -0.000277      0.000175
      0.03202      0.04440      4.07733         0.000357      0.000087      0.000011
      0.03680      0.01752      8.14211         0.000079     -0.000085     -0.000121
      4.15126      4.05950      4.08880         0.000410      0.000083     -0.000019
     -4.02213      4.02569      8.14040         0.000450      0.000269     -0.000101
      2.13977      6.13266      2.05070         0.000544     -0.000193      0.000257
      2.10935      2.02963      2.08263         0.000440      0.000177      0.000378
     -1.94975      6.10914      1.96980        -0.000808     -0.000120      0.000330
      6.16639     -2.01105      6.13761         0.003418     -0.000129      0.000327
      2.11033      2.09757      6.12017        -0.001651      0.000319     -0.001963
      6.19921      2.10751      2.01860        -0.000274      0.000085      0.000003
     -1.97946      1.97939      6.09013        -0.000324      0.000117     -0.000019
      2.07579     -1.99470      6.09039         0.000817     -0.000512      0.000441
 -----------------------------------------------------------------------------------
    total drift:                                0.016752      0.002564      0.011011
```

Strain 6 reversed is ε₆ = −1.5%.

```
the start, in the cell that it came from
   1 F= -.36434048E+03 E0= -.36434048E+03  d E =-.574016E-54  mag=    11.0000
point 1
DAV:  22    -0.364328688939E+03   -0.12314E-05   -0.12222E-05 13464   0.249E-02
   1 F= -.36432869E+03 E0= -.36432869E+03  d E =-.118481E-34  mag=    11.0000
  in kB      -7.54536   -10.04426    -5.02345     4.49420    -0.10634     0.03549
  largest force 30.9 meV/Å
point 2
DAV:  17    -0.364330569083E+03   -0.11790E-05   -0.73964E-06 12904   0.282E-02
   1 F= -.36433057E+03 E0= -.36433057E+03  d E =-.969357E-29  mag=    11.0000
  in kB      -7.83042   -10.24779    -5.17955     3.57075    -0.01034     0.06065
  largest force 11.7 meV/Å
point 3
DAV:  17    -0.364330826871E+03    0.13504E-05   -0.27112E-06  9176   0.157E-02
   1 F= -.36433083E+03 E0= -.36433083E+03  d E =-.950233E-24  mag=    11.0000
  in kB      -7.68660   -10.11406    -5.05641     3.65175    -0.03954     0.05112
  largest force 18.8 meV/Å
point 4
DAV:  13    -0.364330809257E+03    0.13032E-05   -0.12183E-06  9416   0.180E-02
   1 F= -.36433081E+03 E0= -.36433081E+03  d E =-.277258E-21  mag=    11.0000
  in kB      -7.53499    -9.94782    -4.88922     3.63657    -0.02337     0.07282
  largest force 7.6 meV/Å
point 5
DAV:  18    -0.364330837004E+03   -0.11081E-05   -0.51621E-06  8872   0.265E-02
   1 F= -.36433084E+03 E0= -.36433084E+03  d E =-.497665E-20  mag=    11.0000
  in kB      -7.60254   -10.03884    -5.00911     3.62975    -0.02641     0.05583
  largest force 10.5 meV/Å
point 6
DAV:  32    -0.364316741855E+03   -0.18900E-05   -0.13661E-05 13560   0.333E-02
   1 F= -.36431674E+03 E0= -.36431674E+03  d E =-.526847E-19  mag=    11.0000
  in kB      -7.54239   -10.16928    -4.86038     4.23475    -0.72444     0.07515
  largest force 102.2 meV/Å
point 7
DAV:  25    -0.364330771060E+03   -0.11793E-05   -0.16085E-05 12872   0.314E-02
   1 F= -.36433077E+03 E0= -.36433077E+03  d E =-.354090E-32  mag=    11.0000
  in kB      -7.64599   -10.05834    -5.01531     3.58672    -0.00833     0.06112
  largest force 6.8 meV/Å
point 8
DAV:  14    -0.364330693368E+03    0.43240E-06   -0.45827E-06 11976   0.631E-02
   1 F= -.36433069E+03 E0= -.36433069E+03  d E =-.566062E-27  mag=    11.0000
  in kB      -7.59821   -10.04510    -4.98760     3.78363    -0.07740     0.03847
  largest force 19.7 meV/Å
point 9
DAV:  14    -0.364330871985E+03   -0.51982E-06   -0.18377E-06  9576   0.222E-02
   1 F= -.36433087E+03 E0= -.36433087E+03  d E =-.405556E-23  mag=    11.0000
  in kB      -7.66769   -10.12370    -5.06453     3.71443    -0.02992     0.05998
  largest force 11.4 meV/Å
point 10
DAV:  14    -0.364330852666E+03   -0.13004E-06   -0.65477E-07  8648   0.134E-02
   1 F= -.36433085E+03 E0= -.36433085E+03  d E =-.244515E-21  mag=    11.0000
  in kB      -7.50849    -9.98767    -4.93689     3.72233    -0.06766     0.05402
  largest force 8.6 meV/Å
point 11
DAV:  17    -0.364330819074E+03    0.12197E-05   -0.95674E-06  9008   0.267E-02
   1 F= -.36433082E+03 E0= -.36433082E+03  d E =-.289196E-20  mag=    11.0000
  in kB      -7.60530   -10.14689    -4.99970     3.73408    -0.03717     0.03749
  largest force 18.6 meV/Å
point 12
DAV:  14    -0.364330835609E+03   -0.12149E-05   -0.23382E-06  9336   0.200E-02
   1 F= -.36433084E+03 E0= -.36433084E+03  d E =-.164491E-19  mag=    11.0000
  in kB      -7.62346   -10.02860    -4.96111     3.67537    -0.06871     0.06575
  largest force 11.2 meV/Å
point 13
DAV:  16    -0.364330854759E+03    0.39952E-06   -0.27990E-06  8912   0.242E-02
   1 F= -.36433085E+03 E0= -.36433085E+03  d E =-.127733E-18  mag=    11.0000
  in kB      -7.35527    -9.90726    -4.83265     3.67927    -0.06761     0.05461
  largest force 20.0 meV/Å
point 14
DAV:  16    -0.364330849331E+03   -0.13187E-05   -0.11011E-05  9968   0.297E-02
   1 F= -.36433085E+03 E0= -.36433085E+03  d E =-.935376E-18  mag=    11.0000
  in kB      -7.60669   -10.05481    -4.99158     3.67937    -0.07870     0.04132
  largest force 9.6 meV/Å
point 15
DAV:  14    -0.364330636787E+03   -0.70797E-06   -0.30378E-06  9744   0.171E-02
   1 F= -.36433064E+03 E0= -.36433064E+03  d E =-.294241E-17  mag=    11.0000
  in kB      -7.78646   -10.13397    -5.03211     3.66705    -0.05860     0.02269
  largest force 37.6 meV/Å
point 16
DAV:  17    -0.364330857038E+03   -0.41838E-06   -0.46149E-06  8688   0.207E-02
   1 F= -.36433086E+03 E0= -.36433086E+03  d E =-.170030E-16  mag=    11.0000
  in kB      -7.60085   -10.02671    -4.98388     3.67701    -0.06169     0.04349
  largest force 5.8 meV/Å
point 17
DAV:  14    -0.364330828249E+03   -0.56817E-06   -0.11571E-06  8512   0.144E-02
   1 F= -.36433083E+03 E0= -.36433083E+03  d E =-.498659E-16  mag=    11.0000
  in kB      -7.62488   -10.06039    -4.98180     3.67432    -0.04127     0.02372
  largest force 7.6 meV/Å
point 18
DAV:  14    -0.364330857531E+03   -0.11197E-05   -0.63542E-06  7456   0.220E-02
   1 F= -.36433086E+03 E0= -.36433086E+03  d E =-.152625E-15  mag=    11.0000
  in kB      -7.46536    -9.90438    -4.82912     3.67671    -0.04077     0.00969
  largest force 9.3 meV/Å
point 19
DAV:  19    -0.364330818064E+03   -0.16816E-05   -0.68259E-06  8904   0.371E-02
   1 F= -.36433082E+03 E0= -.36433082E+03  d E =-.485648E-15  mag=    11.0000
  in kB      -7.62792   -10.09089    -5.01872     3.67708    -0.05792     0.03872
  largest force 7.6 meV/Å
point 20
DAV:  14    -0.364330862439E+03   -0.49466E-06   -0.24365E-06  9696   0.162E-02
   1 F= -.36433086E+03 E0= -.36433086E+03  d E =-.152950E-14  mag=    11.0000
  in kB      -7.62882   -10.07438    -5.00229     3.68354    -0.06463     0.05729
  largest force 5.6 meV/Å
point 21
DAV:  14    -0.364330858409E+03    0.10943E-06   -0.97283E-06  7640   0.222E-02
   1 F= -.36433086E+03 E0= -.36433086E+03  d E =-.380620E-14  mag=    11.0000
  in kB      -7.62067   -10.06446    -4.99506     3.68037    -0.06004     0.04123
  largest force 4.3 meV/Å
```

The last point's cell, positions and forces are:

```
  volume of cell :      544.66
      direct lattice vectors                 reciprocal lattice vectors
     8.180124600 -0.063820400  0.000155600     0.122731927  0.062162426  0.030671798
    -4.150730700  8.193673300  0.002887500     0.000954622  0.122507367  0.061310890
     0.029255100 -4.082521000  8.156968100    -0.000002679 -0.000044552  0.122572282

 POSITION                                       TOTAL-FORCE (eV/Angst)
 -----------------------------------------------------------------------------------
      2.07083      3.99145      2.07135         0.000392      0.000761      0.000605
     -0.00527      6.12009      2.02470         0.000995     -0.000321      0.000587
      2.07141      2.02217      8.11654        -0.000725      0.001607      0.000676
      2.09089      3.96330      6.13347         0.000393     -0.000342     -0.000590
      4.30636     -2.13145      6.12014         0.003417      0.000359     -0.000905
      2.06088      6.07183      4.14357         0.000231     -0.000599      0.001390
      2.09201     -0.01541      2.02247        -0.000375      0.000218      0.000662
      0.04942      2.03558      2.04067         0.000346      0.000024      0.000372
      2.08821      2.03433      0.05931        -0.002017      0.000705      0.003584
      2.06691      0.15914      6.12183         0.000215      0.001718     -0.000150
     -0.03009      2.04326      6.10336        -0.000112      0.000413     -0.000732
      2.07726      2.00722      4.12726         0.000591      0.000878     -0.000397
     -2.02437      4.10499      1.98983        -0.000942     -0.000984      0.000160
      4.10241      6.08892      2.00302        -0.000700     -0.000007      0.000489
     -2.00703      2.06746      8.14673         0.000877      0.000679      0.000118
     -2.01334      4.01146      6.08955        -0.000175     -0.003750     -0.000450
     -0.08792     -2.01222      6.13997        -0.002242     -0.000416      0.000349
     -2.05329      6.15338      3.94537        -0.001694      0.000251     -0.002240
      6.17872      0.01171      2.04257         0.000423     -0.000342      0.000499
      4.10951      2.00736      2.05070         0.000487     -0.000358      0.000951
      6.19190     -2.09731      8.15587         0.001456     -0.000577     -0.001639
      6.15833     -0.02725      6.10940         0.000035     -0.002363      0.000308
      4.18334      1.99975      6.10757        -0.000362      0.001021     -0.000561
     -2.01060      2.08138      4.02972        -0.000103     -0.001064     -0.000287
      4.15452      0.01129      4.07777        -0.001042      0.000481     -0.000862
      4.14920     -0.01512      8.14216        -0.000215      0.000236      0.000230
      0.03690      4.02861      4.08792         0.000470     -0.000798      0.000747
      0.02832      4.05475      8.14014         0.000400     -0.000823     -0.000159
      0.02076      0.04820      4.08413         0.000230     -0.000141     -0.000026
      0.02726      0.02361      8.13992         0.000895     -0.000213      0.000494
      4.10256      4.00209      4.08576         0.000170      0.000424      0.000169
     -4.07329      4.09210      8.13849         0.001059      0.000279      0.000118
      2.04915      6.10178      2.05089         0.000510     -0.001359     -0.001371
      2.07990      1.99823      2.08278        -0.000950     -0.000233      0.000274
     -2.04177      6.13931      1.96971        -0.000645     -0.000238      0.001622
      6.19898     -2.10467      6.13764         0.003148     -0.001802     -0.000996
      2.07731      2.06615      6.12027        -0.002387      0.003100     -0.001893
      6.16921      2.01460      2.01828         0.000054      0.000310      0.000556
     -2.01394      2.00905      6.08963         0.000110      0.001486     -0.000390
      2.10975     -2.02631      6.09040        -0.002215      0.001776     -0.001311
 -----------------------------------------------------------------------------------
    total drift:                               -0.013525     -0.001720      0.005147
```

### From the stresses to their changes

With a finite basis, VASP's normal stresses carry an offset, which its energies don't, and which falls as one over the volume. It can be read from any strain that changes the volume, provided that both its cells settled and stayed in the same state. Between the two signs, Simpson's rule gives the work per volume as (σ₊ + 4σ₀ + σ₋)·ε/3, and the excess of that over the rise in energy per volume, divided by the change in relative volume, is the offset.

| strain | work (MPa) | rise in energy (MPa) | change in relative volume | offset (GPa) |
| --- | --- | --- | --- | --- |
| 1 | 14.73 | 1.07 | 0.020 | 0.683 |
| 2 | 19.68 | 6.12 | 0.020 | 0.678 |
| 3 | 9.72 | -3.93 | 0.020 | 0.683 |

Their median, 0.683 GPa, times the unstrained volume over the cell's own, is taken off every normal stress from here on. The values span 0.005 GPa. That leaves the unstrained cell with a stress of 0.082 0.332 -0.175 0.010 -0.003 -0.005 GPa.

Strain 1. Less the offset, the relaxed stress is 1.439 0.750 0.363 0.006 -0.003 -0.006 GPa, and the opposite strain's -1.441 -0.132 -0.768 -0.006 0.001 -0.008. Half their difference is 1.440 0.441 0.565 0.006 -0.002 0.001 GPa. From the first points, with the atoms clamped, it is 1.586 0.492 0.564 0.001 0.000 -0.001 GPa. The atoms relaxed away from where the strain put them. Taking half the difference between the two signs, the root mean square and the largest shift of each element are, in mÅ: F 8.0 and 15.2; K 3.9 and 5.8; Mn 4.8 and 4.8; Co 2.6 and 3.2; Cu 1.1 and 1.3; Zn 0.8 and 1.0; Pt 1.3 and 1.3.

Strain 2. Less the offset, the relaxed stress is 0.501 1.640 0.384 0.006 -0.001 -0.006 GPa, and the opposite strain's -0.388 -1.156 -0.794 0.004 -0.002 -0.006. Half their difference is 0.445 1.398 0.589 0.001 0.001 0.000 GPa. From the first points, with the atoms clamped, it is 0.548 1.637 0.628 0.001 0.000 0.000 GPa. The atoms relaxed away from where the strain put them. Taking half the difference between the two signs, the root mean square and the largest shift of each element are, in mÅ: F 8.3 and 20.8; K 6.2 and 7.2; Mn 5.8 and 5.8; Co 2.2 and 2.3; Cu 6.1 and 8.3; Zn 5.3 and 5.5; Pt 1.0 and 1.0.

Strain 3. Less the offset, the relaxed stress is 0.618 0.891 1.180 0.007 -0.004 -0.006 GPa, and the opposite strain's -0.512 -0.276 -1.658 -0.003 -0.008 -0.005. Half their difference is 0.565 0.583 1.419 0.005 0.002 -0.001 GPa. From the first points, with the atoms clamped, it is 0.538 0.556 1.491 -0.001 0.000 0.000 GPa. The atoms relaxed away from where the strain put them. Taking half the difference between the two signs, the root mean square and the largest shift of each element are, in mÅ: F 6.8 and 10.9; K 3.6 and 4.1; Mn 1.8 and 1.8; Co 5.0 and 5.7; Cu 3.0 and 3.5; Zn 3.4 and 4.0; Pt 0.5 and 0.5.

Strain 4. Less the offset, the relaxed stress is 0.070 0.323 -0.174 0.368 -0.003 -0.006 GPa, and the opposite strain's 0.072 0.325 -0.186 -0.362 -0.003 -0.006. Half their difference is -0.001 -0.001 0.006 0.365 0.000 0.000 GPa. From the first points, with the atoms clamped, it is 0.001 0.002 -0.002 0.444 0.000 0.000 GPa. The atoms relaxed away from where the strain put them. Taking half the difference between the two signs, the root mean square and the largest shift of each element are, in mÅ: F 15.5 and 34.2; K 5.4 and 7.0; Mn 2.2 and 2.2; Co 1.7 and 1.8; Cu 2.0 and 2.8; Zn 2.7 and 3.1; Pt 1.5 and 1.5.

Strain 5. Less the offset, the relaxed stress is 0.074 0.321 -0.178 0.003 0.356 -0.007 GPa, and the opposite strain's 0.077 0.324 -0.184 0.006 -0.364 -0.008. Half their difference is -0.001 -0.002 0.003 -0.002 0.360 0.000 GPa. From the first points, with the atoms clamped, it is 0.000 -0.001 0.000 0.000 0.438 0.001 GPa. The atoms relaxed away from where the strain put them. Taking half the difference between the two signs, the root mean square and the largest shift of each element are, in mÅ: F 16.1 and 38.3; K 4.6 and 5.8; Mn 5.3 and 5.3; Co 4.7 and 4.9; Cu 0.8 and 1.0; Zn 3.4 and 4.7; Pt 2.0 and 2.0.

Strain 6. Less the offset, the relaxed stress is 0.078 0.326 -0.182 0.007 -0.001 0.360 GPa, and the opposite strain's 0.080 0.324 -0.183 0.006 -0.004 -0.368. Half their difference is -0.001 0.001 0.001 0.001 0.002 0.364 GPa. From the first points, with the atoms clamped, it is -0.002 -0.002 -0.002 0.000 0.001 0.445 GPa. The atoms relaxed away from where the strain put them. Taking half the difference between the two signs, the root mean square and the largest shift of each element are, in mÅ: F 15.1 and 39.5; K 6.1 and 6.6; Mn 0.6 and 0.6; Co 0.3 and 0.4; Cu 0.9 and 1.0; Zn 1.7 and 2.3; Pt 1.9 and 1.9.

### Checks

The energies give a second estimate of each strain's stiffness, ε·Cε/|ε|², which owes nothing to the stresses. It can be much noisier, since the number of plane waves changes in steps with the cell, and so is only a check against gross errors. The sag is the work done on a cell, by the trapezoid rule, less its rise in energy, as a mean over the two signs. It is near zero if the response is linear, and large if the atoms or electrons fell into another state.

| strain | stiffness from the stresses (GPa) | from the energies (GPa) | mean sag (meV/atom) | largest shift of an atom (mÅ) | largest stress that the fit misses (GPa) |
| --- | --- | --- | --- | --- | --- |
| 1 | 144.0 | 142.8 | 0.005 | 17.8 | 0.005 |
| 2 | 139.8 | 139.9 | 0.000 | 23.0 | 0.003 |
| 3 | 141.9 | 144.9 | -0.013 | 19.8 | 0.003 |
| 4 | 24.3 | 23.6 | 0.007 | 36.8 | 0.003 |
| 5 | 24.0 | 22.7 | 0.012 | 40.3 | 0.001 |
| 6 | 24.3 | 24.2 | 0.000 | 40.7 | 0.001 |

To test the strain's size, strain 6 was repeated at half of it.

For ε₆ = 0.75%, the points were:

```
the start, in the cell that it came from
   1 F= -.36434049E+03 E0= -.36434049E+03  d E =-.508848E-54  mag=    11.0000
point 1
DAV:  14    -0.364337880281E+03   -0.15743E-05   -0.52395E-06 12064   0.198E-02
   1 F= -.36433788E+03 E0= -.36433788E+03  d E =-.290960E-35  mag=    11.0000
  in kB      -7.54317   -10.04287    -5.00026    -2.13769    -0.10621     0.02198
  largest force 14.5 meV/Å
point 2
DAV:  22    -0.364338394321E+03   -0.12750E-05   -0.19229E-05 12888   0.400E-02
   1 F= -.36433839E+03 E0= -.36433839E+03  d E =-.121321E-27  mag=    11.0000
  in kB      -7.62018   -10.15831    -5.08747    -1.77378    -0.00498     0.01201
  largest force 9.9 meV/Å
point 3
DAV:  14    -0.364338393374E+03   -0.47146E-06   -0.22446E-06 10080   0.252E-02
   1 F= -.36433839E+03 E0= -.36433839E+03  d E =-.123429E-23  mag=    11.0000
  in kB      -7.70837   -10.21575    -5.16831    -1.80604    -0.09050     0.02353
  largest force 8.8 meV/Å
point 4
DAV:  15    -0.364338452923E+03   -0.31248E-06   -0.32221E-06 11184   0.194E-02
   1 F= -.36433845E+03 E0= -.36433845E+03  d E =-.236321E-35  mag=    11.0000
  in kB      -7.56546   -10.07916    -4.99684    -1.77621    -0.09702     0.02622
  largest force 5.1 meV/Å
point 5
DAV:  17    -0.364338421706E+03   -0.89711E-06   -0.56292E-06  9864   0.317E-02
   1 F= -.36433842E+03 E0= -.36433842E+03  d E =-.341248E-29  mag=    11.0000
  in kB      -7.57908   -10.13434    -5.03304    -1.85807    -0.02301     0.01397
  largest force 8.5 meV/Å
point 6
DAV:  19    -0.364336027832E+03    0.14492E-05   -0.60403E-06 10320   0.186E-02
   1 F= -.36433603E+03 E0= -.36433603E+03  d E =-.728828E-25  mag=    11.0000
  in kB      -7.43635   -10.02257    -5.08934    -1.71795     0.32127     0.00067
  largest force 27.8 meV/Å
point 7
DAV:  24    -0.364338382428E+03   -0.17970E-05   -0.13850E-05 12464   0.332E-02
   1 F= -.36433838E+03 E0= -.36433838E+03  d E =-.523171E-20  mag=    11.0000
  in kB      -7.57320   -10.08919    -5.08312    -1.78579     0.02611     0.01890
  largest force 6.3 meV/Å
point 8
DAV:  14    -0.364338431064E+03   -0.28432E-06   -0.92203E-07  8768   0.133E-02
   1 F= -.36433843E+03 E0= -.36433843E+03  d E =-.813543E-19  mag=    11.0000
  in kB      -7.55320   -10.05588    -5.02201    -1.75438    -0.00175     0.00415
  largest force 4.3 meV/Å
point 9
DAV:  14    -0.364338462780E+03    0.18775E-05   -0.20335E-06  8696   0.236E-02
   1 F= -.36433846E+03 E0= -.36433846E+03  d E =-.125517E-17  mag=    11.0000
  in kB      -7.50733   -10.00925    -4.97323    -1.73630    -0.03728     0.01185
  largest force 9.5 meV/Å
point 10
DAV:  14    -0.364338460005E+03    0.11511E-05   -0.12555E-06  8216   0.166E-02
   1 F= -.36433846E+03 E0= -.36433846E+03  d E =-.146076E-16  mag=    11.0000
  in kB      -7.52008   -10.02840    -4.97462    -1.73997    -0.02672    -0.00110
  largest force 12.5 meV/Å
point 11
DAV:  20    -0.364338437431E+03   -0.19581E-05   -0.14708E-05 12240   0.353E-02
   1 F= -.36433844E+03 E0= -.36433844E+03  d E =-.615014E-16  mag=    11.0000
  in kB      -7.76586   -10.26135    -5.21246    -1.74042     0.00319     0.00560
  largest force 4.5 meV/Å
point 12
DAV:  15    -0.364338217286E+03    0.21872E-07   -0.13135E-06  9784   0.186E-02
   1 F= -.36433822E+03 E0= -.36433822E+03  d E =-.113870E-15  mag=    11.0000
  in kB      -7.79255   -10.27413    -5.22871    -1.67830     0.06744    -0.02359
  largest force 10.4 meV/Å
point 13
DAV:  22    -0.364338427847E+03   -0.40251E-06   -0.12279E-05  8872   0.352E-02
   1 F= -.36433843E+03 E0= -.36433843E+03  d E =-.635178E-15  mag=    11.0000
  in kB      -7.61820   -10.12175    -5.05446    -1.72025     0.00021    -0.00336
  largest force 12.3 meV/Å
point 14
DAV:  14    -0.364338454238E+03    0.19694E-06   -0.47072E-07  8064   0.110E-02
   1 F= -.36433845E+03 E0= -.36433845E+03  d E =-.157565E-14  mag=    11.0000
  in kB      -7.52306   -10.02970    -4.96952    -1.71578    -0.00919    -0.00115
  largest force 6.7 meV/Å
point 15
DAV:  16    -0.364338440896E+03    0.19392E-05   -0.16966E-05  9464   0.294E-02
   1 F= -.36433844E+03 E0= -.36433844E+03  d E =-.290029E-14  mag=    11.0000
  in kB      -7.50729   -10.01016    -4.94020    -1.71810    -0.00187     0.00251
  largest force 22.2 meV/Å
point 16
DAV:  14    -0.364338422715E+03   -0.91887E-06   -0.16914E-06  9112   0.179E-02
   1 F= -.36433842E+03 E0= -.36433842E+03  d E =-.825844E-14  mag=    11.0000
  in kB      -7.61177   -10.08520    -5.04190    -1.72569    -0.01430     0.01347
  largest force 7.7 meV/Å
point 17
DAV:  14    -0.364338436319E+03    0.45760E-06   -0.89828E-07  8680   0.160E-02
   1 F= -.36433844E+03 E0= -.36433844E+03  d E =-.135085E-13  mag=    11.0000
  in kB      -7.52236   -10.04039    -4.98968    -1.71208    -0.01346    -0.00268
  largest force 10.2 meV/Å
point 18
DAV:  14    -0.364338465947E+03   -0.63934E-07   -0.10554E-06  8248   0.197E-02
   1 F= -.36433847E+03 E0= -.36433847E+03  d E =-.165156E-36  mag=    11.0000
  in kB      -7.62198   -10.11920    -5.05211    -1.72747    -0.01771    -0.01337
  largest force 10.9 meV/Å
point 19
DAV:  19    -0.364338418910E+03   -0.18930E-05   -0.83126E-06  9704   0.444E-02
   1 F= -.36433842E+03 E0= -.36433842E+03  d E =-.658923E-36  mag=    11.0000
  in kB      -7.64113   -10.11737    -5.05800    -1.72306    -0.03468     0.01214
  largest force 5.9 meV/Å
point 20
DAV:  17    -0.364338503963E+03    0.37652E-06   -0.10409E-06  9672   0.144E-02
   1 F= -.36433850E+03 E0= -.36433850E+03  d E =-.743083E-35  mag=    11.0000
  in kB      -7.64273   -10.12497    -5.08033    -1.69102    -0.03897     0.00126
  largest force 7.1 meV/Å
point 21
DAV:  14    -0.364338419478E+03   -0.56341E-06   -0.10687E-05 10888   0.249E-02
   1 F= -.36433842E+03 E0= -.36433842E+03  d E =-.618998E-30  mag=    11.0000
  in kB      -7.59253   -10.06991    -5.03457    -1.72534    -0.03951     0.00198
  largest force 6.6 meV/Å
```

For ε₆ = −0.75%, the points were:

```
the start, in the cell that it came from
   1 F= -.36434049E+03 E0= -.36434049E+03  d E =-.508556E-54  mag=    11.0000
point 1
DAV:  23    -0.364337427903E+03   -0.32953E-06   -0.72222E-06 10264   0.232E-02
   1 F= -.36433743E+03 E0= -.36433743E+03  d E =-.904451E-34  mag=    11.0000
  in kB      -7.56347   -10.05394    -5.00334     2.26370    -0.10753     0.03276
  largest force 16.2 meV/Å
point 2
DAV:  14    -0.364337909685E+03   -0.46613E-06   -0.59195E-06 12152   0.782E-02
   1 F= -.36433791E+03 E0= -.36433791E+03  d E =-.457992E-29  mag=    11.0000
  in kB      -7.74294   -10.25944    -5.18150     1.83475    -0.01091     0.04441
  largest force 10.3 meV/Å
point 3
DAV:  16    -0.364337989967E+03   -0.61819E-06   -0.44479E-06 11112   0.157E-02
   1 F= -.36433799E+03 E0= -.36433799E+03  d E =-.228777E-24  mag=    11.0000
  in kB      -7.62057   -10.12175    -5.06069     1.89784    -0.05318     0.03841
  largest force 6.5 meV/Å
point 4
DAV:  21    -0.364337885665E+03   -0.15302E-05   -0.11788E-05 12280   0.176E-02
   1 F= -.36433789E+03 E0= -.36433789E+03  d E =-.364390E-20  mag=    11.0000
  in kB      -7.49882   -10.04923    -4.95439     1.93166    -0.11163     0.03045
  largest force 10.1 meV/Å
point 5
DAV:  14    -0.364337992620E+03   -0.31045E-06   -0.10683E-06  9032   0.136E-02
   1 F= -.36433799E+03 E0= -.36433799E+03  d E =-.334695E-19  mag=    11.0000
  in kB      -7.56903   -10.09597    -4.97608     1.90994    -0.06795     0.03222
  largest force 2.8 meV/Å
point 6
DAV:  16    -0.364338052870E+03   -0.17940E-05   -0.12957E-06  9552   0.198E-02
   1 F= -.36433805E+03 E0= -.36433805E+03  d E =-.313798E-36  mag=    11.0000
  in kB      -7.61363   -10.13391    -5.04788     1.86216    -0.07354     0.03556
  largest force 10.1 meV/Å
point 7
DAV:  22    -0.364337633524E+03   -0.10427E-05   -0.85960E-06 11096   0.206E-02
   1 F= -.36433763E+03 E0= -.36433763E+03  d E =-.512688E-29  mag=    11.0000
  in kB      -7.62201   -10.14549    -5.07633     2.17655    -0.07772     0.02227
  largest force 12.4 meV/Å
point 8
DAV:  14    -0.364337959303E+03    0.13463E-06   -0.40735E-06 10392   0.293E-02
   1 F= -.36433796E+03 E0= -.36433796E+03  d E =-.792711E-25  mag=    11.0000
  in kB      -7.57469   -10.09398    -5.03327     2.01891    -0.07272     0.03987
  largest force 5.9 meV/Å
point 9
DAV:  14    -0.364337761193E+03   -0.52016E-06   -0.25260E-06 10240   0.182E-02
   1 F= -.36433776E+03 E0= -.36433776E+03  d E =-.197712E-21  mag=    11.0000
  in kB      -7.61239   -10.14198    -5.07751     2.09723    -0.05259     0.01252
  largest force 6.9 meV/Å
point 10
DAV:  20    -0.364337926769E+03   -0.82810E-06   -0.16717E-05 10976   0.266E-02
   1 F= -.36433793E+03 E0= -.36433793E+03  d E =-.221934E-19  mag=    11.0000
  in kB      -7.60594   -10.12835    -5.07340     2.02198    -0.05854     0.01426
  largest force 9.0 meV/Å
point 11
DAV:  14    -0.364338023570E+03   -0.19514E-05   -0.16232E-05 16416   0.274E-02
   1 F= -.36433802E+03 E0= -.36433802E+03  d E =-.739219E-36  mag=    11.0000
  in kB      -7.56934   -10.09071    -5.02004     1.93776    -0.07364     0.03567
  largest force 1.8 meV/Å
point 12
DAV:  14    -0.364337956591E+03   -0.39206E-06   -0.83872E-06 11568   0.176E-02
   1 F= -.36433796E+03 E0= -.36433796E+03  d E =-.235595E-30  mag=    11.0000
  in kB      -7.55567   -10.07416    -5.00082     1.98861    -0.07074     0.03653
  largest force 4.4 meV/Å
```

Less the offset, the relaxed stress is 0.077 0.324 -0.179 0.004 0.000 0.173 GPa, and the opposite strain's 0.073 0.325 -0.182 0.007 -0.004 -0.199. Half their difference is 0.002 0.000 0.002 -0.002 0.002 0.186 GPa. Doubled, that is 0.004 0.000 0.003 -0.003 0.003 0.371 GPa, against the whole strain's -0.001 0.001 0.001 0.001 0.002 0.364. The difference has a part of 0.0019 GPa that is common to the three normal stresses, and at most 0.0076 GPa besides. The first is read as noise in the pressure, which any strain would have, and over a normal strain of 1% it is 0.19 GPa in a constant. The second holds noise as well as any curvature, and over the whole strain's smallest component, 1.5%, it is 0.51 GPa.

### The tensor

A least-squares fit of a tensor with the crystal's symmetry to all these stresses has 15 to spare. It leaves at most 0.47 GPa unexplained in a constant, and a standard deviation of 0.20 GPa. With the atoms relaxed it is, in GPa:

```
   144.0     44.3     56.5      0.1     -0.1      0.0
    44.3    139.8     58.6      0.0      0.0      0.0
    56.5     58.6    141.9      0.4      0.2      0.0
     0.1      0.0      0.4     24.3     -0.1      0.0
    -0.1      0.0      0.2     -0.1     24.0      0.1
     0.0      0.0      0.0      0.0      0.1     24.3
```

With the atoms clamped it is:

```
   158.6     52.0     55.1      0.1      0.0     -0.1
    52.0    163.7     59.2      0.1      0.0     -0.1
    55.1     59.2    149.1     -0.1      0.0     -0.1
     0.1      0.1     -0.1     29.6      0.0      0.0
     0.0      0.0      0.0      0.0     29.2      0.1
    -0.1     -0.1     -0.1      0.0      0.1     29.6
```

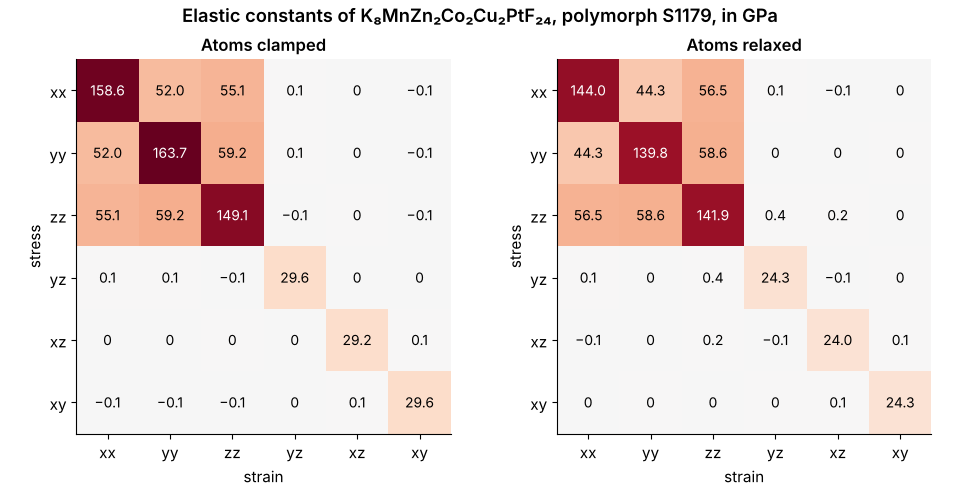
The elastic constants of polymorph S1179 in GPa, with the atoms carried along by the strain (left) and after they relax (right). The atoms' own relaxation lowers the six diagonal constants by 5 to 18%.

The error bar of a constant is taken as the root of the summed squares of the fit's scatter and the change with the size of the strain, which is √(0.20² + 0.51²) = 0.54 GPa. A constant with an index of 1, 2 or 3 also has the noise in the pressure, which makes √(0.54² + 0.19²) = 0.58 GPa. It covers those alone, as far as the runs here test them. It leaves out the k-mesh, which wasn't tested, the cutoff, the Fourier grids, the limit on forces, the stress left in the unstrained cell, the functional's error and the effect of temperature.

A crystal is mechanically stable if every strain costs energy, which needs all six eigenvalues to be positive in Kelvin's form, where each shear's row and column is multiplied by √2. They are 47.9, 48.5, 48.7, 79.4, 98.0 and 248.5 GPa. It is mechanically stable, since the tensor's least eigenvalue is 47.9 GPa, for a strain in the proportions ε₄ = 0.17, ε₅ = 1, ε₆ = −0.23. This tests uniform strains only. The atoms relax within each strained cell's own size and symmetry, so an unstable vibration need not show.

In 1 of the 15 cells the relaxation stopped above the limit on forces, at up to 7 meV/Å.

Fresh starts in a first set of strained cells, which isn't listed, settled in more than one electronic state. The unstrained cell's is what its own start gave, and is not the lowest, since an earlier point of its relaxation lay 148.9 meV per cell lower.

### A polycrystal's moduli

The compliance is the tensor's inverse. In 1/TPa it is:

```
    8.50    -1.54    -2.75     0.00     0.06     0.00
   -1.54     8.93    -3.07     0.07     0.04    -0.01
   -2.75    -3.07     9.41    -0.15    -0.10     0.00
    0.00     0.07    -0.15    41.07     0.11    -0.03
    0.06     0.04    -0.10     0.11    41.72    -0.12
    0.00    -0.01     0.00    -0.03    -0.12    41.23
```

Voigt's bound gives every grain the same strain. With A = C₁₁ + C₂₂ + C₃₃ = 425.8, B = C₁₂ + C₁₃ + C₂₃ = 159.5 and D = C₄₄ + C₅₅ + C₆₆ = 72.6 GPa, the bulk modulus is (A + 2B)/9 = 82.7 GPa and the shear modulus (A − B + 3D)/15 = 32.3 GPa. Reuss's bound gives every grain the same stress. The same sums of the compliance are A′ = 26.83, B′ = -7.36 and D′ = 124.03 per TPa, so the bulk modulus is 1/(A′ + 2B′) = 82.6 GPa and the shear modulus 15/(4A′ − 4B′ + 3D′) = 29.5 GPa.

Hill's means of the two bounds are K = 82.7 GPa and G = 30.9 GPa. Young's modulus is then 9KG/(3K + G) = 82.4 GPa, and Poisson's ratio (3K − 2G)/(6K + 2G) = 0.334. The universal index of anisotropy comes from the ratios of the bounds, as 5 × 32.272/29.478 + 82.745/82.577 − 6 = 0.48, where an isotropic solid has 0.

Pugh's ratio K/G is 2.68. The larger it is, the more easily the crystal shears for its resistance to compression.

### How it depends on direction

Written with four indices, C_ijkl is the entry of Voigt's matrix, and S_ijkl is that of the compliance above, halved for each of its two pairs of indices that is a shear. Along a unit vector n, Young's modulus is 1/(S_ijkl n_i n_j n_k n_l), and the linear compressibility, by which a pressure shortens that direction, is S_ijkk n_i n_j. The shear modulus and Poisson's ratio also depend on a second direction at right angles, so the table has their ranges. The squares of the three sound speeds are the eigenvalues of C_ijkl n_j n_l over the density. The directions are those of the conventional cell.

| direction | Young's modulus (GPa) | linear compressibility (1/TPa) | shear modulus (GPa) | Poisson's ratio | sound speeds (km/s) |
| --- | --- | --- | --- | --- | --- |
| [1 0 0] | 117.7 | 4.21 | 24.0 to 24.3 | 0.18 to 0.32 | 2.37, 2.39, 5.82 |
| [0 1 0] | 82.9 | 3.77 | 24.0 to 33.1 | 0.21 to 0.48 | 2.37, 2.85, 5.55 |
| [0 0 1] | 82.2 | 4.29 | 24.2 to 35.8 | 0.25 to 0.40 | 2.39, 3.01, 5.45 |
| [1 1 0] | 69.0 | 3.96 | 28.1 to 39.5 | 0.26 to 0.47 | 2.65, 3.13, 5.30 |
| [1 −1 0] | 69.3 | 3.96 | 28.1 to 39.5 | 0.26 to 0.47 | 2.65, 3.12, 5.30 |
| [1 0 1] | 82.2 | 4.29 | 24.3 to 35.8 | 0.25 to 0.40 | 2.39, 3.01, 5.45 |
| [1 0 −1] | 76.7 | 4.24 | 24.0 to 42.4 | 0.22 to 0.46 | 2.38, 3.21, 5.38 |
| [0 1 1] | 73.8 | 3.78 | 29.0 to 32.7 | 0.30 to 0.42 | 2.75, 2.82, 5.42 |
| [0 1 −1] | 74.4 | 4.13 | 26.7 to 36.0 | 0.22 to 0.47 | 2.58, 2.98, 5.37 |
| [1 1 1] | 73.6 | 3.79 | 28.9 to 32.9 | 0.31 to 0.41 | 2.75, 2.83, 5.41 |
| [1 1 −1] | 67.0 | 4.16 | 29.1 to 41.3 | 0.31 to 0.41 | 2.70, 3.23, 5.19 |
| [1 −1 1] | 74.6 | 4.14 | 26.6 to 36.3 | 0.22 to 0.47 | 2.57, 2.99, 5.38 |
| [1 −1 −1] | 74.5 | 4.02 | 26.5 to 37.8 | 0.22 to 0.48 | 2.56, 3.06, 5.40 |

Over all directions, given as Cartesian unit vectors, Young's modulus runs from 65.8 GPa along (0.58, 0.58, -0.57) to 117.7 GPa along (1.00, 0.00, 0.00), and the linear compressibility runs from 3.59 per TPa along (0.00, 0.06, 1.00) to 4.32 per TPa along (-0.02, 1.00, -0.06). The shear modulus runs from 24.0 to 48.8 GPa, and Poisson's ratio from 0.15 to 0.54.

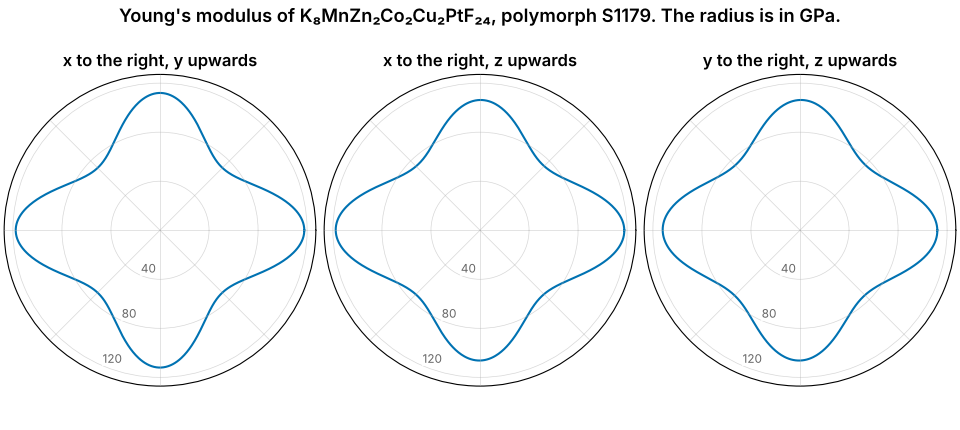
Young's modulus of polymorph S1179 along each direction in the three Cartesian planes. An isotropic solid would give three equal circles. Over all directions, in these planes or not, it runs from 65.8 to 117.7 GPa.

### Sound and the Debye temperature

With the standard atomic masses, the cell's 1394.49 u in 544.69 Å³ make a density ρ of 4.251 g/cm³. In a polycrystal the longitudinal speed is √((K + 4G/3)/ρ) = 5.397 km/s and the transverse √(G/ρ) = 2.695 km/s. With these as v_l and v_t, Debye's mean speed is v = [(2/v_t³ + 1/v_l³)/3]^(−1/3) = 3.023 km/s. Averaging the single crystal's own 1/v³ over directions gives 2.999 km/s instead. With 40 atoms in the cell, Debye's wave number is k_D = (6π² N/V)^(1/3) = 1.6323 per Å, and the Debye temperature is ħ k_D v/k_B = 377 K. It governs the lattice's heat capacity at low temperatures, and ignores the optical branches.

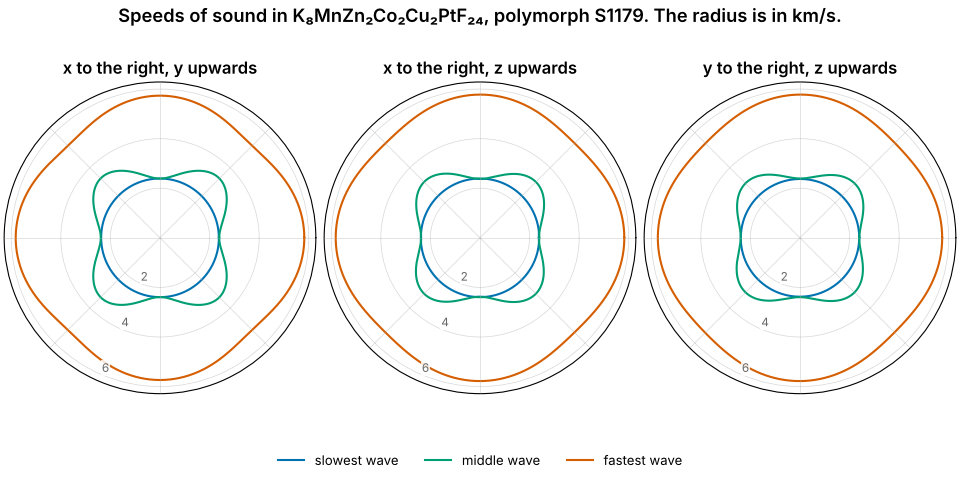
The phase speeds of the three sound waves of polymorph S1179 along each direction in the three Cartesian planes. In these planes the slowest falls to 2.37 km/s, and the fastest reaches 5.82 km/s.

For error bars, the working above was repeated on 1,000 tensors. In each, every independent constant was shifted by a Gaussian draw with a standard deviation of 0.54 GPa. The noise in the pressure, 0.19 GPa, was drawn once for all the constants whose indices are both at most 3, and separately for each that has one such index. Half the range that holds the middle 68% of the results gives K = 82.7 ± 0.3 GPa, G = 30.9 ± 0.2 GPa, a Young's modulus of 82.4 ± 0.6 GPa, a Poisson's ratio of 0.334 ± 0.001, a longitudinal speed of 5.40 ± 0.01 km/s, a transverse speed of 2.69 ± 0.01 km/s and a Debye temperature of 377 ± 1 K. These leave out the uncertainty of Hill's mean itself, which the bounds put within ±0.1 GPa for K and ±1.4 GPa for G.

### Films

A film that is held to a substrate has an equal strain e in its plane and no stress on its faces. Its energy per volume is M e², where M is the plane's biaxial modulus, and its strain along the normal is proportional to e. The tensor gives these for the low-index planes:

| plane | biaxial modulus (GPa) | normal strain over e | energy at a misfit of 2% (meV/atom) |
| --- | --- | --- | --- |
| (1 0 0) | 125.1 | -1.01 | 4.3 |
| (0 1 0) | 139.5 | -0.81 | 4.7 |
| (0 0 1) | 133.0 | -0.93 | 4.5 |
| (1 1 0) | 109.8 | -1.09 | 3.7 |
| (1 0 1) | 111.6 | -1.12 | 3.8 |
| (1 0 −1) | 124.7 | -1.02 | 4.2 |
| (1 −1 0) | 110.2 | -1.11 | 3.7 |
| (0 1 1) | 120.5 | -0.99 | 4.1 |
| (0 1 −1) | 134.1 | -0.93 | 4.6 |
| (1 1 1) | 107.3 | -1.12 | 3.6 |
| (1 1 −1) | 110.0 | -1.11 | 3.7 |
| (1 −1 1) | 121.0 | -1.06 | 4.1 |
| (1 −1 −1) | 109.9 | -1.09 | 3.7 |

### How far to trust it

These are the constants of a perfect crystal at 0 K without vibrations. Warming usually softens a crystal, and pores soften a polycrystal much more. No error bar here covers the functional's own error. The cell has no centre of inversion, so a strain may polarise it. These constants are at zero electric field, and the sound speeds leave out the stiffening that such a polarisation would bring.

Further known sources of error: the choice of spin order or orbital filling.

## Compression and biaxial strain of K8MnZn2Co2Cu2PtF24, polymorph S1179

The elastic constants hold for small strains. These calculations go further, to see how the crystal stiffens under pressure, which of its bonds give way, and what it would cost to hold it to a substrate. They also follow its gap.

The values are for this polymorph's structure S1200.

### The set-up

The settings and the unstrained structure are those of the elastic constants: VASP with plane waves up to 600 eV and r²SCAN+rVV10 with a Hubbard U of 2.8 eV on Co's d shell (fitted to HSE06's moment), 3.3 eV on Cu's d shell (fitted to HSE06's moment) and 2.1 eV on Mn's d shell (fitted to HSE06's moment), in a cell of 40 atoms with a 3×3×3 k-mesh. To keep one filling of the open shells, each distorted cell's run starts in the cell that it came from, where it must give that cell's energy to 0.1 meV per atom, if need be by restarting from that cell's on-site density matrices. It then carries those orbitals over. There is no spin–orbit coupling. The spins were started parallel, and some ended opposed. Normal stresses first have the finite basis's offset taken off, which the strained cells put at 0.683 GPa, with tension positive, times the unstrained volume over the cell's own. The unstrained cell keeps a stress of 0.082 0.332 -0.175 0.010 -0.003 -0.005 GPa, with tension positive and in the order xx, yy, zz, yz, xz, xy. All pressures, stresses and energies here are counted from the unstrained cell's. A gap is the least over the k-mesh and the two k-points at which an earlier k-mesh had its band edges, so an edge that moved elsewhere, or to another k-point that was equivalent before the strain, would be missed. That earlier run had no U, so the true gap may be smaller even at rest. The k-points are in the calculated cell's reciprocal vectors. A relaxation starts from a guess in the open learned potential PET-OMat, as far as that stays near the start, and DFT takes it to forces under 10 meV/Å, or 20 after eight points. One that doesn't get there may end by repeating its best geometry. For each point the listings have VASP's last cycle, its energy in eV and its stress, and then the largest force. The stress is in kbar, in the order xx, yy, zz, xy, yz, zx, and is positive in compression, so a tenth of the mean of the first three is a pressure in GPa. The unstrained cell's last point was:

```
DAV:  14    -0.364340484455E+03   -0.15119E-07   -0.23018E-07  7920   0.116E-02
   1 F= -.36434048E+03 E0= -.36434048E+03  d E =-.166156E-62  mag=    11.0000
  in kB      -7.64018   -10.14065    -5.07556     0.04857    -0.10328     0.02796
```

The levels, in eV, are:

```
on the mesh  k = 0.0000 -0.3333 0.3333  spin 1  highest filled 3.1235  lowest empty 4.8644
on the mesh  k = 0.3333 0.3333 0.3333  spin 2  highest filled 2.7400  lowest empty 4.6050
at an edge   k = 0.0000 -0.3333 0.3333  spin 1  highest filled 3.1234  lowest empty 4.8646
at an edge   k = 0.3333 0.0000 0.0000  spin 1  highest filled 2.9235  lowest empty 4.8380
at an edge   k = 0.0000 -0.3333 0.3333  spin 2  highest filled 2.7526  lowest empty 4.6324
at an edge   k = 0.3333 0.0000 0.0000  spin 2  highest filled 2.7343  lowest empty 4.6741
```

The gap is 4.6050 − 3.1235 = 1.4815 eV.

### Under pressure

At each pressure the cell and the atoms relax to the least enthalpy, E + PV. The cell keeps its atoms and whatever symmetry it has, so a transition that needs a larger or less symmetric one would not show. Space groups are those found within 0.01 Å.

At a target of 1.50 GPa the points were:

```
the start, in the cell that it came from
   1 F= -.36434048E+03 E0= -.36434048E+03  d E =-.268472E-54  mag=    11.0000
point 1
DAV:  18    -0.364299810438E+03   -0.85022E-06   -0.22384E-06 10128   0.338E-02
   1 F= -.36429981E+03 E0= -.36429981E+03  d E =-.169999E-20  mag=    11.0000
  in kB       7.42732     3.92207     9.91368     0.04018    -0.09735     0.01244
  largest force 166.5 meV/Å
point 2
DAV:  17    -0.364289881285E+03   -0.18825E-05   -0.88707E-06 13144   0.325E-02
   1 F= -.36428988E+03 E0= -.36428988E+03  d E =-.549415E-17  mag=    11.0000
  in kB       5.90399     5.60253     9.51789     0.04914    -0.01369     0.05909
  largest force 472.7 meV/Å
point 3
DAV:  16    -0.364304446745E+03   -0.17486E-05   -0.34474E-06 11672   0.223E-02
   1 F= -.36430445E+03 E0= -.36430445E+03  d E =-.199442E-33  mag=    11.0000
  in kB       7.01403     4.49003     9.58349     0.04585    -0.06040     0.04521
  largest force 56.0 meV/Å
point 4
DAV:  22    -0.364303322447E+03   -0.79333E-06   -0.54927E-06  9384   0.226E-02
   1 F= -.36430332E+03 E0= -.36430332E+03  d E =-.580071E-30  mag=    11.0000
  in kB       6.93065     4.78732     9.77127     0.06403    -0.12859     0.03631
  largest force 40.3 meV/Å
point 5
DAV:  18    -0.364303330001E+03   -0.15860E-05   -0.69674E-06 10168   0.376E-02
   1 F= -.36430333E+03 E0= -.36430333E+03  d E =-.582529E-21  mag=    11.0000
  in kB       6.93441     4.80729     9.60358     0.05686    -0.12886     0.03943
  largest force 39.1 meV/Å
point 6
DAV:  16    -0.364301212440E+03    0.11961E-05   -0.17384E-06 10088   0.129E-02
   1 F= -.36430121E+03 E0= -.36430121E+03  d E =-.260038E-15  mag=    11.0000
  in kB       7.67710     4.41122     9.92792     0.05220    -0.08018     0.02381
  largest force 66.1 meV/Å
point 7
DAV:  22    -0.364302919675E+03    0.74641E-06   -0.11674E-05  8984   0.332E-02
   1 F= -.36430292E+03 E0= -.36430292E+03  d E =-.407139E-33  mag=    11.0000
  in kB       7.10762     4.76480     9.89565     0.05901    -0.11024     0.01740
  largest force 7.2 meV/Å
```

The last point's cell, positions and forces are:

```
  volume of cell :      535.33
      direct lattice vectors                 reciprocal lattice vectors
     8.132505153 -0.002638302  0.000398406     0.122981821  0.061618969  0.030819276
    -4.065894653  8.112716956  0.004343721     0.000036965  0.123248805  0.061613053
    -0.001020375 -4.055743015  8.112980758    -0.000006059 -0.000069014  0.123224758

 POSITION                                       TOTAL-FORCE (eV/Angst)
 -----------------------------------------------------------------------------------
      2.08130      3.98482      2.06141        -0.000034     -0.000510      0.000139
      0.03919      6.08336      2.01142        -0.001438     -0.000039      0.001594
      2.07607      2.03053      8.07609        -0.000275     -0.000270      0.004415
      2.08235      3.96438      6.10019         0.000042      0.004849     -0.000605
      4.26256     -2.04543      6.08976        -0.007190      0.000143     -0.000311
      2.08969      6.05202      4.11998         0.000317      0.000133      0.002263
      2.08226     -0.00087      2.01012        -0.000656     -0.000339     -0.000337
      0.06253      2.02529      2.03370        -0.000089      0.000041      0.000014
      2.08790      2.03938      0.06383         0.000366     -0.000028     -0.002551
      2.08166      0.17490      6.09328         0.000041     -0.003972      0.000103
     -0.00766      2.02571      6.07062         0.001921      0.000106     -0.000031
      2.08179      2.00960      4.10485        -0.000090     -0.000360     -0.004388
     -1.98335      4.06518      1.98021         0.000384      0.000621      0.000051
      4.12536      6.08127      1.99468         0.001046      0.000346     -0.000642
     -1.97854      2.04094      8.09761        -0.000985      0.000054     -0.000555
     -1.98497      3.97071      6.05676        -0.000010      0.001669      0.000199
     -0.10144     -2.03927      6.10484         0.007150      0.000264      0.000167
     -1.99513      6.09879      3.92179         0.000959      0.000168      0.001987
      6.14821      0.05718      2.03490        -0.000079      0.000286      0.000270
      4.10137      2.02506      2.03950        -0.000030      0.000008     -0.000655
      6.14249      2.01810      0.00259        -0.000085      0.000100     -0.001697
      6.14499      0.01475      6.07726        -0.000067     -0.002941     -0.000010
      4.17053      2.02551      6.07658        -0.001982      0.000176      0.000142
     -1.98457      2.05405      4.01199        -0.000055      0.000194      0.001003
      4.13430      0.04004      4.05871        -0.000151     -0.000408      0.000407
      4.12646      0.01817      8.09869         0.000555     -0.000108      0.000008
      0.06018      4.01221      4.06431        -0.001807      0.000312     -0.000019
      0.05388      4.03630      8.09841        -0.000624      0.001112     -0.001217
      0.02813      0.04164      4.05856        -0.000003      0.000388      0.000507
      0.03582      0.02005      8.09925        -0.000083     -0.000277     -0.000767
      4.10368      4.01152      4.06492         0.001003     -0.000545      0.001267
     -4.02357      4.03793      8.09825         0.001425     -0.000419     -0.000072
      2.08264      6.08068      2.04116        -0.000008      0.000140     -0.000583
      2.08229      2.00128      2.07464         0.000093     -0.000182      0.000961
     -1.98388      6.08611      1.95580         0.000260     -0.000104     -0.002164
      6.14667     -2.04586      6.10616        -0.000047     -0.001541      0.000367
      2.08157      2.07339      6.08874         0.000162      0.000555      0.000090
      6.14787      2.04935      2.01008         0.000136     -0.000133      0.000011
     -1.98483      1.98034      6.05569        -0.000169     -0.000319      0.000015
      2.08042     -1.99663      6.05731         0.000098      0.000831      0.000628
 -----------------------------------------------------------------------------------
    total drift:                                0.000304     -0.011762      0.009335
```

The levels, in eV, are:

```
on the mesh  k = 0.0000 -0.3333 0.3333  spin 1  highest filled 3.3895  lowest empty 5.1144
on the mesh  k = 0.3333 0.3333 0.3333  spin 2  highest filled 2.9682  lowest empty 4.8187
at an edge   k = 0.0000 -0.3333 0.3333  spin 1  highest filled 3.3895  lowest empty 5.1146
at an edge   k = 0.3333 0.0000 0.0000  spin 1  highest filled 3.1854  lowest empty 5.0841
at an edge   k = 0.0000 -0.3333 0.3333  spin 2  highest filled 2.9832  lowest empty 4.8476
at an edge   k = 0.3333 0.0000 0.0000  spin 2  highest filled 2.9637  lowest empty 4.8942
```

The gap is 4.8187 − 3.3895 = 1.4292 eV.

At a target of 4.00 GPa the points were:

```
the start, in the cell that it came from
   1 F= -.36434057E+03 E0= -.36434057E+03  d E =-.172304E-32  mag=    11.0000
point 1
DAV:  44    -0.364008581805E+03    0.12664E-05   -0.31110E-06  9776   0.230E-02
   1 F= -.36400858E+03 E0= -.36400858E+03  d E =-.722446E-40  mag=    11.0000
  in kB      29.86057    26.44752    34.97478    -0.07739    -0.17038    -0.58829
  largest force 157.7 meV/Å
point 2
DAV:  31    -0.364022194451E+03    0.62359E-06   -0.16684E-06  9456   0.222E-02
   1 F= -.36402219E+03 E0= -.36402219E+03  d E =-.745310E-32  mag=    11.0000
  in kB      33.47985    28.28949    32.91240    -0.04747    -0.03622    -0.20128
  largest force 419.5 meV/Å
point 3
DAV:  42    -0.364022203993E+03    0.19803E-05   -0.14327E-06  9600   0.217E-02
   1 F= -.36402220E+03 E0= -.36402220E+03  d E =-.745261-111  mag=    11.0000
  in kB      33.45794    28.25817    32.83695    -0.04319    -0.03287    -0.20305
  largest force 419.6 meV/Å
point 4
DAV:  26    -0.363945615164E+03   -0.28569E-06   -0.23924E-06  9960   0.239E-02
   1 F= -.36394562E+03 E0= -.36394562E+03  d E =-.127708E-10  mag=    11.0000
  in kB      31.81133    32.31694    34.10607     0.22047     0.09564     1.47846
  largest force 1143.1 meV/Å
point 5
DAV:  25    -0.364045408349E+03   -0.96967E-06   -0.12151E-06  9735   0.199E-02
   1 F= -.36404541E+03 E0= -.36404541E+03  d E =-.405159-112  mag=    11.0000
  in kB      31.25892    29.63834    35.21307     0.02306    -0.12437    -0.16323
  largest force 104.5 meV/Å
point 6
DAV:  15    -0.364048664339E+03    0.38764E-06   -0.24932E-06 10620   0.153E-02
   1 F= -.36404866E+03 E0= -.36404866E+03  d E =-.112428-103  mag=    11.0000
  in kB      31.73317    29.21976    34.29482     0.02279    -0.06210     0.04166
  largest force 66.0 meV/Å
point 7
DAV:  21    -0.364048048164E+03   -0.14333E-05   -0.22128E-06 10230   0.197E-02
   1 F= -.36404805E+03 E0= -.36404805E+03  d E =-.414119-103  mag=    11.0000
  in kB      32.11840    29.49573    34.65884     0.04562    -0.10642     0.10943
  largest force 6.1 meV/Å
```

The last point's cell, positions and forces are:

```
  volume of cell :      520.10
      direct lattice vectors                 reciprocal lattice vectors
     8.027404327 -0.005370928 -0.002502619     0.124624422  0.061930031  0.031169961
    -4.016113945  8.076216511  0.011085646     0.000102221  0.123785777  0.062224092
    -0.002526584 -4.031527806  8.020142068     0.000038747 -0.000151775  0.124609789

 POSITION                                       TOTAL-FORCE (eV/Angst)
 -----------------------------------------------------------------------------------
      2.02056      3.96707      2.03787         0.000430      0.000047      0.000120
      0.02579      6.07453      2.25739        -0.001054      0.000151      0.000887
      1.88970      2.03262      8.01487        -0.000365      0.000438     -0.000927
      2.07037      3.95113      6.03316         0.000010      0.005386     -0.000988
      4.21844     -2.05856      5.76777        -0.001099     -0.000353     -0.001120
      6.34869     -2.04746      4.07894        -0.002723     -0.000218     -0.001108
      2.04190     -0.00247      1.97781        -0.000089      0.000218      0.000070
      0.05270      2.00915      1.91492        -0.000739      0.000041      0.000434
      2.24486      2.03059      0.04877        -0.001098     -0.000096     -0.005988
      2.06447      0.17998      6.03856        -0.000354      0.001491     -0.000356
      0.00549      2.02202      5.93927         0.000429     -0.000419     -0.000069
      2.04487      1.99291      4.04713         0.000599      0.000181      0.001414
     -1.93686      4.04755      1.96177        -0.000521     -0.000803      0.000916
      4.06316      6.02699      1.74508        -0.000520      0.000081      0.001321
     -1.79894      2.03776      8.01320        -0.000582     -0.000610     -0.000818
     -1.97716      3.95267      5.99062         0.000328     -0.001066     -0.000214
     -0.08643     -1.99456      6.27585         0.001461      0.000897      0.001493
     -2.26183      6.07068      3.87539        -0.000784      0.000197      0.005164
      6.07350      0.05542      2.01490        -0.000175      0.000427      0.000183
      4.04678      2.02293      2.08882         0.001001     -0.000146     -0.001481
      5.89201     -2.02646      8.00497         0.000295      0.000307      0.001832
      6.03969      0.02055      6.00766         0.000404     -0.005103      0.000112
      4.10269      2.02276      6.08177        -0.000279     -0.000095     -0.000295
     -1.95521      2.04743      3.97100        -0.000701     -0.001006      0.000197
      4.06981      0.06700      4.02162         0.000276     -0.001520      0.000962
      4.06915      0.01669      7.99290        -0.000162     -0.000792     -0.000868
      0.05668      3.96349      4.00892        -0.001100      0.000944     -0.000367
      0.05084      4.02978      8.00312        -0.000652      0.001202     -0.000677
      0.02688      0.07738      4.01132         0.000356     -0.000607      0.000651
      0.04692      4.06723      0.00666         0.000986     -0.000790     -0.000537
      4.04885      3.95957      4.02838         0.000280      0.000684      0.000838
     -3.97689      4.01714      8.01594         0.000656      0.001558     -0.000690
      2.05388      6.05335      2.04706         0.000862      0.000390      0.000181
      2.05686      1.99050      2.03607        -0.001147     -0.000580     -0.000476
     -1.96828      6.05846      1.94590         0.004382      0.001011      0.000280
      6.08160     -2.03325      6.02759        -0.001119      0.000736      0.000064
      2.04969      2.06947      6.03369        -0.000043     -0.004037      0.000709
      6.05656      2.03905      1.97418         0.000561     -0.000035      0.000520
     -1.95414      1.97541      5.99744         0.000382      0.001125      0.000387
      2.05466     -1.98331      5.96890         0.001607      0.000764     -0.001756
 -----------------------------------------------------------------------------------
    total drift:                               -0.000465     -0.003795     -0.015810
```

The levels, in eV, are:

```
on the mesh  k = 0.0000 -0.3333 0.3333  spin 1  highest filled 3.7417  lowest empty 5.4653
on the mesh  k = 0.3333 0.3333 0.3333  spin 2  highest filled 3.3472  lowest empty 5.1490
at an edge   k = 0.0000 -0.3333 0.3333  spin 1  highest filled 3.7417  lowest empty 5.4651
at an edge   k = 0.3333 0.0000 0.0000  spin 1  highest filled 3.5465  lowest empty 5.4286
at an edge   k = 0.0000 -0.3333 0.3333  spin 2  highest filled 3.3480  lowest empty 5.1796
at an edge   k = 0.3333 0.0000 0.0000  spin 2  highest filled 3.3446  lowest empty 5.2206
```

The gap is 5.1490 − 3.7417 = 1.4073 eV.

At a target of 7.00 GPa the points were:

```
the start, in the cell that it came from
   1 F= -.36434048E+03 E0= -.36434048E+03  d E =-.329943-104  mag=    11.0000
point 1
DAV:  48    -0.363469874525E+03    0.13749E-05   -0.84411E-06 10264   0.456E-02
   1 F= -.36346987E+03 E0= -.36346987E+03  d E =-.651801E-35  mag=    11.0000
  in kB      58.62207    55.25025    66.45682    -0.10393    -0.21403    -0.42906
  largest force 254.5 meV/Å
point 2
DAV:  44    -0.363471611473E+03    0.20841E-06   -0.54224E-06 12330   0.209E-02
   1 F= -.36347161E+03 E0= -.36347161E+03  d E =-.354053E-14  mag=    11.0000
  in kB      63.77085    56.50136    63.22834     0.01013    -0.02526    -1.31966
  largest force 525.2 meV/Å
point 3
DAV:  29    -0.363402100697E+03   -0.16749E-05   -0.53508E-07  9375   0.180E-02
   1 F= -.36340210E+03 E0= -.36340210E+03  d E =-.148878E-19  mag=    11.0000
  in kB      61.76351    62.75243    63.10327     0.33953     0.26724     2.12332
  largest force 1263.1 meV/Å
point 4
DAV:  25    -0.363503793606E+03    0.12299E-06   -0.42279E-06 12795   0.267E-02
   1 F= -.36350379E+03 E0= -.36350379E+03  d E =-.411874E-23  mag=    11.0000
  in kB      61.67341    58.91546    65.70164     0.00843    -0.05604    -0.04105
  largest force 246.1 meV/Å
point 5
DAV:  15    -0.363535993510E+03   -0.22155E-07   -0.30840E-06 13425   0.142E-02
   1 F= -.36353599E+03 E0= -.36353599E+03  d E =-.581362E-16  mag=    11.0000
  in kB      60.59329    59.10942    62.81521    -0.03362     0.02630     0.17296
  largest force 132.2 meV/Å
point 6
DAV:  25    -0.363526091044E+03   -0.13082E-05   -0.66847E-07  9300   0.158E-02
   1 F= -.36352609E+03 E0= -.36352609E+03  d E =-.181347E-16  mag=    11.0000
  in kB      61.78144    59.33758    64.46508     0.03104    -0.09256     0.21553
  largest force 28.9 meV/Å
point 7
DAV:  15    -0.363526784958E+03   -0.37198E-06   -0.26639E-06 10830   0.137E-02
   1 F= -.36352678E+03 E0= -.36352678E+03  d E =-.335366E-17  mag=    11.0000
  in kB      61.95200    59.36754    64.39008     0.01818    -0.09231     0.02665
  largest force 24.9 meV/Å
point 8
DAV:  10    -0.363528291346E+03    0.96641E-06   -0.23260E-06 10095   0.181E-02
   1 F= -.36352829E+03 E0= -.36352829E+03  d E =-.901300E-17  mag=    11.0000
  in kB      61.84327    59.20426    64.51159     0.03588    -0.10356    -0.02425
  largest force 11.6 meV/Å
point 9
DAV:  20    -0.363531187885E+03   -0.13670E-05   -0.11251E-06  8775   0.128E-02
   1 F= -.36353119E+03 E0= -.36353119E+03  d E =-.258160E-16  mag=    11.0000
  in kB      61.73378    59.21001    64.30112     0.05099    -0.10914     0.07513
  largest force 19.5 meV/Å
point 10
DAV:  10    -0.363528684884E+03    0.12238E-05   -0.12681E-06  9495   0.164E-02
   1 F= -.36352868E+03 E0= -.36352868E+03  d E =-.928573E-17  mag=    11.0000
  in kB      61.73194    59.29913    64.38949     0.03793    -0.09818     0.01591
  largest force 9.0 meV/Å
```

The last point's cell, positions and forces are:

```
  volume of cell :      504.74
      direct lattice vectors                 reciprocal lattice vectors
     7.927425707 -0.007172004 -0.001318769     0.126205966  0.062313242  0.031473726
    -3.967907196  8.028745317  0.015136874     0.000123090  0.124494769  0.062867116
    -0.000434325 -4.002736647  7.926557836     0.000020762 -0.000227373  0.126043349

 POSITION                                       TOTAL-FORCE (eV/Angst)
 -----------------------------------------------------------------------------------
      1.98865      3.94502      2.01281        -0.002309     -0.000320      0.000291
      0.01808      6.04250      2.33936        -0.001960      0.000568     -0.004141
      1.80719      6.03520      0.02026         0.002203     -0.001360     -0.001979
      2.05243      3.93681      5.96688        -0.002007     -0.000568      0.000468
      4.17227     -2.05427      5.60485         0.003209      0.002973      0.007890
      6.37261     -2.03276      4.03941        -0.006085     -0.001310     -0.005100
      2.01445     -0.00400      1.95243        -0.000480     -0.000252     -0.001409
      0.04897      1.99552      1.85541         0.001043     -0.001754      0.000327
      2.27437      2.01578      0.03791        -0.002561      0.001967     -0.000941
      2.04157      0.18469      5.98252         0.001531      0.003351      0.000261
      0.01749      2.01506      5.85245         0.000273     -0.001101      0.003437
      2.01841      1.97863      3.99653        -0.002734     -0.000325      0.000927
     -1.90733      4.02430      1.94500         0.000197      0.001109      0.001673
      4.00869      5.98324      1.65150        -0.000844     -0.000474      0.003646
     -1.71906      2.03002      7.92658        -0.004700     -0.001828     -0.000519
     -1.95584      3.92940      5.92099         0.001123     -0.001507      0.002203
     -0.07718     -1.96543      6.28657        -0.004193     -0.002707     -0.006798
     -2.34457      6.03409      3.82807         0.006984     -0.000181      0.003301
      5.99933      0.05405      1.99419        -0.002391     -0.000443     -0.000748
      3.99795      2.01189      2.08447        -0.000197      0.001661      0.000755
      5.76047     -2.00937      7.90069         0.004812      0.001100      0.004745
      5.95690      0.02177      5.93951         0.001728     -0.000537     -0.001294
      4.04495      2.01534      6.04438         0.000509      0.000524     -0.004720
     -1.92971      2.03409      3.92752         0.004269      0.001199      0.000421
      4.01406      0.08744      3.98369        -0.000082     -0.000412     -0.000216
      4.01643      0.01702      7.89671         0.000183      0.000150     -0.000153
      0.05481      3.91789      3.95875        -0.000108      0.001730      0.001150
      0.04943      4.01391      7.91038        -0.000163      0.000261     -0.000047
      0.02886      0.10284      3.96351         0.000066     -0.001083      0.000037
      0.05274      4.04747      0.01814        -0.000314     -0.000718     -0.000296
      3.99808      3.91050      3.98704         0.000055      0.000748     -0.000042
     -3.92514      3.99897      7.92666        -0.000377     -0.000140     -0.000391
      2.02629      6.01914      2.04795        -0.001330     -0.001002     -0.002934
      2.03182      1.97758      2.00404        -0.000665     -0.000044      0.001886
     -1.94700      6.02222      1.93359        -0.000126     -0.000167     -0.001369
      6.01316     -2.01871      5.95178         0.000589      0.000071     -0.000246
      2.02723      2.06466      5.97949         0.000275     -0.000213     -0.000843
      5.97979      2.02663      1.94166        -0.000464      0.000044      0.000679
     -1.92566      1.96547      5.93702        -0.000032      0.000020      0.000010
      2.03151     -1.96697      5.88259         0.005072      0.000971      0.000083
 -----------------------------------------------------------------------------------
    total drift:                                0.006691      0.011329     -0.002213
```

The levels, in eV, are:

```
on the mesh  k = 0.0000 0.3333 0.3333  spin 1  highest filled 4.1384  lowest empty 5.8480
on the mesh  k = 0.3333 0.3333 0.3333  spin 2  highest filled 3.7480  lowest empty 5.5145
at an edge   k = 0.0000 -0.3333 0.3333  spin 1  highest filled 4.1370  lowest empty 5.8439
at an edge   k = 0.3333 0.0000 0.0000  spin 1  highest filled 3.9486  lowest empty 5.8002
at an edge   k = 0.0000 -0.3333 0.3333  spin 2  highest filled 3.7376  lowest empty 5.5457
at an edge   k = 0.3333 0.0000 0.0000  spin 2  highest filled 3.7445  lowest empty 5.5851
```

The gap is 5.5145 − 4.1384 = 1.3761 eV.

Together, the points are:

| pressure (GPa) | volume (Å³/atom) | energy (meV/atom) | a, b, c (Å) | space group | gap (eV) | cell's moment (μB) | largest atom's moment (μB) | Co–F (Å) | Cu–F (Å) | K–F (Å) | Mn–F (Å) | Pt–F (Å) | Zn–F (Å) |
| --- | --- | --- | --- | --- | --- | --- | --- | --- | --- | --- | --- | --- | --- |
| 0.000 | 13.617 | 0.00 | 8.1801, 9.1216, 9.1284 | P1 | 1.482 | 11.00 | 4.22 | 2.0200 | 2.0011 | 2.8884 | 2.0844 | 2.1688 | 2.0203 |
| 1.499 | 13.383 | 0.94 | 8.1325, 9.0703, 9.0725 | P1 | 1.429 | 11.00 | 4.21 | 2.0084 | 1.9895 | 2.8717 | 2.0715 | 2.1571 | 2.0089 |
| 4.003 | 13.002 | 7.31 | 8.0274, 8.9764, 9.0127 | P1 | 1.407 | 11.00 | 4.19 | 1.9951 | 1.9754 | 2.8465 | 2.0595 | 2.1461 | 1.9940 |
| 6.997 | 12.618 | 20.29 | 7.9274, 8.8799, 8.9456 | P1 | 1.376 | 11.00 | 4.18 | 1.9803 | 1.9598 | 2.8202 | 2.0453 | 2.1333 | 1.9779 |

By 7.00 GPa the crystal's lengths have changed by -2.51% on average, and its mean bond lengths by -1.97% for Co–F, -2.06% for Cu–F, -2.36% for K–F, -1.88% for Mn–F, -1.64% for Pt–F and -2.10% for Zn–F. The columns of bonds follow the same pairs of atoms at every pressure, those that at rest are within 1.2 times an atom's nearest distance and under 1 Å longer than the sum of the covalent radii, or else under 1.1 times that sum, counting only a cation's distances to anions.

The Birch–Murnaghan equation of third order is P = (3K/2)(x⁷ − x⁵)[1 + (3/4)(K′ − 4)(x² − 1)], with x = (V₀/V)^(1/3). With V₀ held at 13.617 Å³/atom, a fit to 4 points gives K = 81.2 ± 2.7 GPa and K′ = 3.23 ± 0.93, where the error bars are the standard errors of the fit. It returns the pressures 0.000 1.447 4.039 6.987 GPa, and misses none by more than 0.052. A single crystal under pressure has the same stress everywhere, so K should equal Reuss's bound from the elastic tensor, which is 82.6 GPa.

The parabola through the three points nearest to zero pressure gives the gap a slope of -44.7 ± 18.7 meV/GPa. Against the logarithm of the volume the slope, which is the gap's deformation potential, is +3.86 ± 1.59 eV. The error bar is the largest change as further points join the fit.

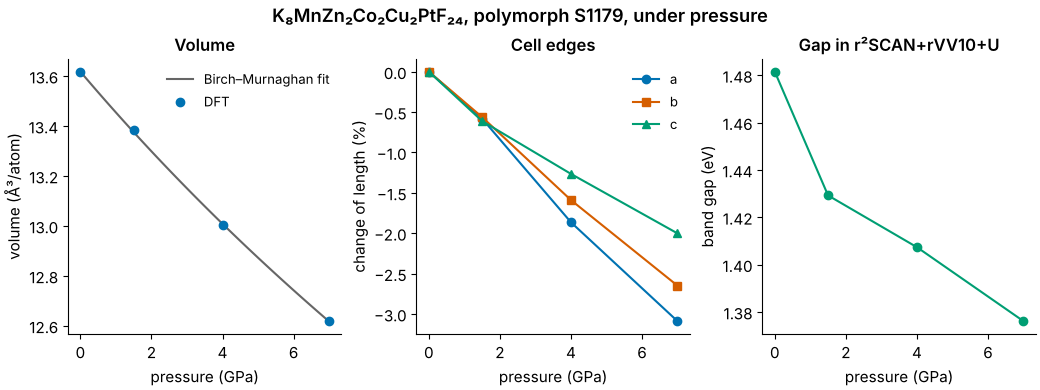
The volume of polymorph S1179 against pressure (left), and the change in its cell's edges (middle) and its gap in DFT (right). That is the conventional P1 cell of these runs, whose a, b and c at rest are 8.18, 9.12 and 9.13 Å. At 7.00 GPa the volume is 7.3% smaller than at rest.

### As a strained film

The (0 1 0) planes are the lattice's most widely spaced, with the normal (0.00, 0.00, 1.00), and are the one orientation tried for a film. That plane is stretched or squeezed equally in all directions, as a substrate would hold it, with a positive misfit for a stretch, while the atoms, the thickness and the tilt of the cell's third axis relax. The cell is bulk crystal, with no surface or interface.

At a misfit of -2.0% the points were:

```
the start, in the cell that it came from
   1 F= -.36434048E+03 E0= -.36434048E+03  d E =-.268873E-54  mag=    11.0000
point 1
DAV:  22    -0.364142805269E+03   -0.15403E-05   -0.10581E-06 10128   0.189E-02
   1 F= -.36414281E+03 E0= -.36414281E+03  d E =-.579035E-17  mag=    11.0000
  in kB      22.91710    19.24827    -7.72933     0.00845     0.00860    -0.06122
  largest force 533.6 meV/Å
point 2
DAV:  19    -0.364040110279E+03    0.13334E-05   -0.56719E-06 12384   0.263E-02
   1 F= -.36404011E+03 E0= -.36404011E+03  d E =-.541801E-87  mag=    11.0000
  in kB      29.84431    23.40920    -4.15595     0.02013    -0.34237     0.10024
  largest force 1310.7 meV/Å
point 3
DAV:  25    -0.364172214535E+03   -0.30240E-06   -0.28107E-06 10784   0.283E-02
   1 F= -.36417221E+03 E0= -.36417221E+03  d E =-.116860E-98  mag=    11.0000
  in kB      24.21426    20.72075    -4.76232     0.02181    -0.03742     0.00536
  largest force 74.2 meV/Å
point 4
DAV:  12    -0.364172824675E+03   -0.96975E-06   -0.44542E-06 10656   0.240E-02
   1 F= -.36417282E+03 E0= -.36417282E+03  d E =-.149099E-98  mag=    11.0000
  in kB      24.32892    20.24151    -5.65405     0.00685    -0.13958     0.03177
  largest force 58.1 meV/Å
point 5
DAV:   9    -0.364173242686E+03   -0.17231E-05   -0.16387E-05 14192   0.479E-02
   1 F= -.36417324E+03 E0= -.36417324E+03  d E =-.488996E-97  mag=    11.0000
  in kB      24.19573    20.38718    -5.32201     0.01904    -0.09798     0.01056
  largest force 18.6 meV/Å
point 6
DAV:  18    -0.364173068775E+03   -0.14487E-05   -0.18969E-05 10568   0.342E-02
   1 F= -.36417307E+03 E0= -.36417307E+03  d E =-.202007E-93  mag=    11.0000
  in kB      24.36864    20.52197    -5.15994    -0.00415    -0.09961     0.04299
  largest force 11.5 meV/Å
point 7
DAV:  21    -0.364173081557E+03   -0.50016E-06   -0.51207E-06 11024   0.277E-02
   1 F= -.36417308E+03 E0= -.36417308E+03  d E =-.108143E-10  mag=    11.0000
  in kB      24.41400    20.42126    -5.21249    -0.01568    -0.08648     0.03879
  largest force 10.5 meV/Å
point 8
DAV:  12    -0.364173220259E+03    0.11800E-05   -0.25048E-06  9880   0.176E-02
   1 F= -.36417322E+03 E0= -.36417322E+03  d E =-.103537-109  mag=    11.0000
  in kB      24.45209    20.51464    -5.18930     0.02063    -0.07749     0.01799
  largest force 10.9 meV/Å
point 9
DAV:  19    -0.364173182022E+03   -0.98002E-06   -0.15802E-06  8232   0.213E-02
   1 F= -.36417318E+03 E0= -.36417318E+03  d E =-.767265-105  mag=    11.0000
  in kB      24.32574    20.42109    -5.31388    -0.01383    -0.09668     0.01800
  largest force 6.9 meV/Å
```

The last point's cell, positions and forces are:

```
  volume of cell :      532.21
      direct lattice vectors                 reciprocal lattice vectors
     8.016504050 -0.002419613 -0.001566125     0.124767411  0.062490107  0.030171728
    -4.007718369  7.999741200  0.004241083     0.000049500  0.124996897  0.060257792
    -0.003116829 -4.000444204  8.298399999     0.000023522 -0.000052089  0.120480056

 POSITION                                       TOTAL-FORCE (eV/Angst)
 -----------------------------------------------------------------------------------
      2.04918      3.93035      2.09094        -0.002711     -0.000162      0.000897
      0.03519      5.99723      2.05131         0.000183     -0.000755     -0.001096
      2.04391      2.01537      8.27966        -0.000599     -0.001356      0.001530
      2.05346      3.94420      6.23140         0.001452     -0.001980      0.001329
      4.19402     -2.02111      6.21532        -0.006373     -0.002383      0.001178
      2.06549      5.97231      4.18204        -0.000458      0.000315      0.000447
      2.05251     -0.00726      2.03600         0.003087     -0.000084     -0.001105
      0.05513      1.99570      2.08369        -0.000304     -0.001997      0.000669
      2.05791      2.00348      0.06093        -0.000412      0.000971      0.000229
      2.05254      0.17329      6.22524         0.001883      0.001776     -0.001217
      0.02151      1.99907      6.21218         0.001293     -0.000837      0.000349
      2.04946      1.98424      4.16282         0.000127     -0.000810      0.000164
     -1.95445      4.00585      2.05360         0.001329      0.000028      0.000008
      4.06988      5.99482      2.02756        -0.000536      0.000890      0.000692
     -1.95224      1.98394      8.28382        -0.000983     -0.000687     -0.000236
     -1.95749      3.90535      6.20909         0.001319     -0.002405      0.000949
     -0.09486     -2.00403      6.24924         0.003882      0.002946     -0.001327
     -1.96640      6.02186      4.00562         0.001657      0.000480     -0.000440
      6.05833      0.06000      2.09855        -0.002679      0.000050     -0.000986
      4.04650      1.99904      2.09265        -0.000237      0.001533     -0.000095
      6.05054      1.99587      0.02927         0.000465      0.001203     -0.000422
      6.05089     -0.01012      6.21877        -0.002255      0.002128     -0.000650
      4.07973      2.00224      6.21566        -0.002353      0.000059     -0.000311
     -1.95612      2.01316      4.12853        -0.000368     -0.000117     -0.000146
      4.06856      0.03109      4.13461        -0.000777     -0.000059      0.001421
      4.05683      0.00883      8.29545        -0.001030      0.001432     -0.000824
      0.06260      3.96414      4.14188        -0.001880     -0.000265     -0.000670
      0.05757      3.98623      8.29410        -0.001407      0.000114     -0.000891
      0.03258      0.03324      4.13640         0.000839      0.001552      0.000511
      0.04151      0.00943      8.29826         0.000663      0.001228     -0.000792
      4.04099      3.96286      4.14284         0.001488     -0.001970     -0.000643
     -3.97500      3.98816      8.29509         0.000561     -0.001228     -0.000131
      2.05301      5.99781      2.08165        -0.001185     -0.000020      0.001445
      2.05099      1.97003      2.11200        -0.000180     -0.000435     -0.001085
     -1.95573      5.99793      2.00051        -0.000039      0.000130      0.000357
      6.05765     -2.01703      6.23846         0.002575      0.002922      0.000548
      2.05091      2.05668      6.22107         0.001543     -0.002858     -0.001086
      6.05878      2.02213      2.06707        -0.000424      0.000249      0.000303
     -1.95734      1.94179      6.20014        -0.000324     -0.000432     -0.000033
      2.04964     -1.97033      6.19298         0.003168      0.000837      0.001161
 -----------------------------------------------------------------------------------
    total drift:                                0.008225     -0.008548      0.065594
```

The levels, in eV, are:

```
on the mesh  k = 0.0000 -0.3333 0.3333  spin 1  highest filled 3.6545  lowest empty 5.2744
on the mesh  k = 0.3333 0.3333 0.3333  spin 2  highest filled 2.9113  lowest empty 4.7814
at an edge   k = 0.0000 -0.3333 0.3333  spin 1  highest filled 3.6545  lowest empty 5.2743
at an edge   k = 0.3333 0.0000 0.0000  spin 1  highest filled 3.4355  lowest empty 5.2464
at an edge   k = 0.0000 -0.3333 0.3333  spin 2  highest filled 2.9095  lowest empty 4.7888
at an edge   k = 0.3333 0.0000 0.0000  spin 2  highest filled 2.9238  lowest empty 4.8986
```

The gap is 4.7814 − 3.6545 = 1.1269 eV.

At a misfit of +2.0% the points were:

```
the start, in the cell that it came from
   1 F= -.36434057E+03 E0= -.36434057E+03  d E =-.442239E-30  mag=    11.0000
point 1
DAV:  31    -0.364057707918E+03   -0.10164E-06   -0.19895E-06  9976   0.198E-02
   1 F= -.36405771E+03 E0= -.36405771E+03  d E =-.832465E-84  mag=    11.0000
  in kB     -43.02465   -45.39397   -25.13526     0.03873    -0.12715     0.01863
  largest force 247.6 meV/Å
point 2
DAV:  26    -0.364115684059E+03    0.17605E-05   -0.11559E-05 13576   0.493E-02
   1 F= -.36411568E+03 E0= -.36411568E+03  d E =-.525288E-89  mag=    11.0000
  in kB     -34.18293   -35.81921    -8.89075     0.05158    -0.14296     0.05074
  largest force 199.9 meV/Å
point 3
DAV:  21    -0.364100484400E+03    0.73257E-06   -0.28315E-06 11576   0.227E-02
   1 F= -.36410048E+03 E0= -.36410048E+03  d E =-.491796E-96  mag=    11.0000
  in kB     -29.74987   -32.09209     1.68791     0.06194     0.03902     0.04216
  largest force 272.6 meV/Å
point 4
DAV:  21    -0.364115691279E+03   -0.14260E-05   -0.10417E-05 13472   0.612E-02
   1 F= -.36411569E+03 E0= -.36411569E+03  d E =-.130494-103  mag=    11.0000
  in kB     -34.32546   -35.99042    -9.02256     0.05192    -0.14440     0.04836
  largest force 199.9 meV/Å
point 5
DAV:  34    -0.364080115467E+03    0.23292E-06   -0.10412E-06  9184   0.167E-02
   1 F= -.36408012E+03 E0= -.36408012E+03  d E =-.493966E-85  mag=    11.0000
  in kB     -33.45426   -36.67936    -8.63880     0.07384     0.05409     0.00860
  largest force 407.1 meV/Å
point 6
DAV:  27    -0.364124633241E+03   -0.10940E-05   -0.11060E-06  9420   0.197E-02
   1 F= -.36412463E+03 E0= -.36412463E+03  d E =-.120151E-16  mag=    11.0000
  in kB     -34.16111   -35.62518    -7.28537     0.04220    -0.14057     0.06646
  largest force 46.9 meV/Å
point 7
DAV:  21    -0.364125855695E+03   -0.12577E-06   -0.11075E-05 14865   0.372E-02
   1 F= -.36412586E+03 E0= -.36412586E+03  d E =-.591673E-17  mag=    11.0000
  in kB     -33.32829   -34.99087    -6.06961     0.06268     0.10065     0.01867
  largest force 89.7 meV/Å
point 8
DAV:  15    -0.364125805420E+03    0.19398E-05   -0.36661E-06 12765   0.211E-02
   1 F= -.36412581E+03 E0= -.36412581E+03  d E =-.208797E-19  mag=    11.0000
  in kB     -32.02548   -33.62603    -3.44914     0.04645    -0.09792     0.01363
  largest force 56.3 meV/Å
point 9
DAV:  22    -0.364126002333E+03   -0.21420E-06   -0.13674E-06 10875   0.110E-02
   1 F= -.36412600E+03 E0= -.36412600E+03  d E =-.125156E-18  mag=    11.0000
  in kB     -32.82138   -34.34388    -4.67957     0.05491    -0.24000     0.05143
  largest force 57.3 meV/Å
point 10
DAV:  22    -0.364127483982E+03   -0.15920E-05   -0.35962E-06 11070   0.191E-02
   1 F= -.36412748E+03 E0= -.36412748E+03  d E =-.759322E-18  mag=    11.0000
  in kB     -32.97619   -34.60294    -5.57331     0.05874    -0.06069     0.03085
  largest force 19.8 meV/Å
point 11
DAV:  13    -0.364127147620E+03   -0.99012E-06   -0.29089E-06  9510   0.281E-02
   1 F= -.36412715E+03 E0= -.36412715E+03  d E =-.109559E-18  mag=    11.0000
  in kB     -32.62812   -34.23247    -4.53762     0.05007    -0.11529     0.03441
  largest force 14.1 meV/Å
```

The last point's cell, positions and forces are:

```
  volume of cell :      557.98
      direct lattice vectors                 reciprocal lattice vectors
     8.343708182 -0.002519474  0.001580264     0.119863023  0.060026709  0.031102469
    -4.171298534  8.326260637  0.005994091     0.000024473  0.120069407  0.062212833
    -0.000013055 -4.160447072  8.029571796    -0.000023608 -0.000101446  0.124487079

 POSITION                                       TOTAL-FORCE (eV/Angst)
 -----------------------------------------------------------------------------------
      2.13510      4.08430      2.06963        -0.000046     -0.000354      0.001352
      0.04707      6.24671      1.99580        -0.001009      0.000224      0.001283
      2.12944      2.05579      7.97718        -0.000419     -0.000673      0.002435
      2.13722      4.02735      6.05843        -0.000003     -0.001415      0.001704
      4.37961     -2.09462      6.02940         0.004413     -0.000189      0.000405
      6.31547     -2.11261      4.10716         0.000867     -0.000973     -0.003684
      2.13518      0.01037      2.01650         0.000084     -0.000439      0.000473
      0.07525      2.07814      2.01124         0.000318      0.000120      0.000411
      2.14745      2.10412      0.06639         0.000799     -0.000198      0.001967
      2.13610      0.16935      6.03446        -0.000010      0.002023      0.001862
     -0.04551      2.08022      6.00404         0.000585      0.000028      0.000583
      2.13661      2.06112      4.10963         0.000240      0.000028     -0.004530
     -2.03527      4.17499      1.92559        -0.000200      0.000888      0.000779
      4.22268      6.24389      1.97884         0.000711      0.000017     -0.000522
     -2.02912      2.13527      8.01902         0.001174      0.000399     -0.000326
     -2.03560      4.08624      5.98008        -0.000073     -0.000900     -0.000411
     -0.10616     -2.09115      6.04094        -0.004200     -0.000217      0.000959
     -2.05167      6.23747      3.88893        -0.001743      0.000575     -0.001004
      6.30822      0.05753      1.99020         0.000182      0.000183     -0.000042
      4.19886      2.07690      2.01880        -0.000284      0.000054      0.001529
      6.30378     -2.08590      8.00149        -0.000408      0.000830      0.004915
      6.30766      0.05176      6.01091         0.000094     -0.000163     -0.000741
      4.31887      2.07852      6.01038        -0.000469     -0.000001      0.001170
     -2.03449      2.12111      3.94166        -0.000072      0.000199      0.000388
      4.24823      0.05868      4.03214        -0.000241     -0.001172      0.001758
      4.24638      0.02851      8.00043        -0.001066     -0.001136      0.000378
      0.05841      4.10332      4.04077        -0.000458      0.000914      0.000526
      0.04584      4.13704      8.00101        -0.000449      0.001235      0.000929
      0.02374      0.05830      4.03051         0.000198     -0.001189      0.001922
      0.02577      0.03171      7.99975         0.001049     -0.001345      0.000220
      4.21438      4.10245      4.04162         0.000592      0.001078      0.000369
     -4.11620      4.13663      7.99965         0.000219      0.001436      0.000885
      2.13516      6.23800      2.02946         0.000081     -0.000425      0.000785
      2.13737      2.05967      2.07079         0.000432     -0.001035     -0.014065
     -2.03702      6.25059      1.93917        -0.001424     -0.000588      0.002573
      6.30881     -2.09291      6.04469         0.000224      0.001215      0.000119
      2.13556      2.10854      6.04309        -0.000148     -0.000369     -0.009566
      6.30955      2.10056      1.97208        -0.000144     -0.000022     -0.000656
     -2.03476      2.04731      5.98471         0.000472      0.000133      0.000395
      2.13628     -2.05283      5.99897         0.000136      0.001224      0.002473
 -----------------------------------------------------------------------------------
    total drift:                                0.008776      0.010106      0.052293
```

The levels, in eV, are:

```
on the mesh  k = 0.0000 0.3333 0.3333  spin 1  highest filled 2.6286  lowest empty 4.4982
on the mesh  k = 0.3333 0.3333 0.3333  spin 2  highest filled 2.5889  lowest empty 4.3969
at an edge   k = 0.0000 -0.3333 0.3333  spin 1  highest filled 2.6272  lowest empty 4.4950
at an edge   k = 0.3333 0.0000 0.0000  spin 1  highest filled 2.4467  lowest empty 4.4660
at an edge   k = 0.0000 -0.3333 0.3333  spin 2  highest filled 2.5885  lowest empty 4.4443
at an edge   k = 0.3333 0.0000 0.0000  spin 2  highest filled 2.5687  lowest empty 4.4120
```

The gap is 4.3969 − 2.6286 = 1.7683 eV.

The stress that the unstrained cell keeps does work on any strain, which would favour one sign. So the strain energy is the energy less V₀ σ₀:ε, where ε is the whole strain of the relaxed cell. Together, the points are:

| misfit (%) | energy (meV/atom) | strain energy (meV/atom) | from the elastic tensor (meV/atom) | mean tension in the plane (GPa) | strain along the normal (%) | space group | gap (eV) | cell's moment (μB) | largest atom's moment (μB) |
| --- | --- | --- | --- | --- | --- | --- | --- | --- | --- |
| -2.0 | 4.18 | 5.14 | 4.74 | -3.142 | 1.74 | P1 | 1.127 | 11.00 | 4.18 |
| 0.0 | 0.00 | 0.00 | 0.00 | 0.000 | 0.00 | P1 | 1.482 | 11.00 | 4.22 |
| 2.0 | 5.33 | 4.40 | 4.74 | 2.470 | -1.54 | P1 | 1.768 | 11.00 | 4.26 |

The elastic tensor gives this plane a biaxial modulus M of 139.5 GPa, an energy of M e² per volume, and a strain along the normal of -0.81 e. The strain energies depart from that as the response stops being linear.

A strain can split a band edge or change which band it is, so the gap's slope is given for each side, from the unstrained point and the nearest other. For each 1% by which the misfit rises it is +177 meV when squeezed and +143 meV when stretched.

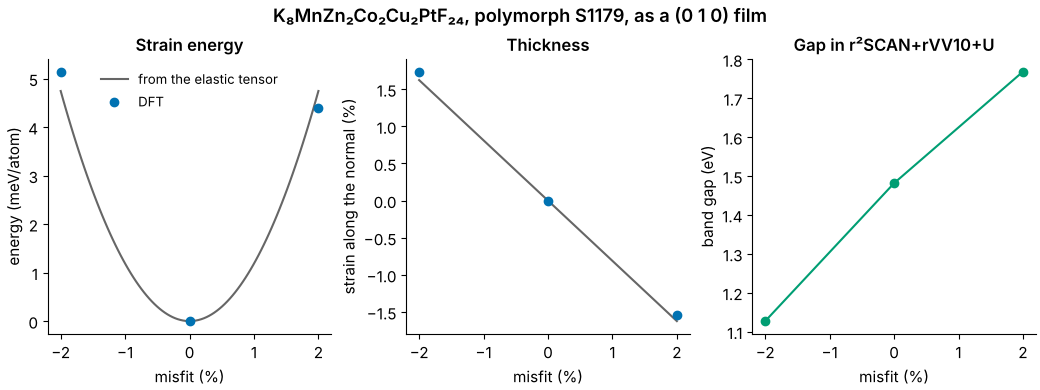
The strain energy of polymorph S1179 when its (0 1 0) plane is stretched or squeezed equally in all directions (left), and its strain along the normal (middle) and its gap in DFT (right). The grey lines are what the elastic tensor predicts.

Fresh starts in a first set of strained cells, which isn't listed, settled in more than one electronic state. The unstrained cell's is what its own start gave, and is not the lowest, since an earlier point of its relaxation lay 148.9 meV per cell lower.

### How far to trust it

The error bars are those of the fits, and leave out the functional's error and the effect of temperature. These runs follow this polymorph alone, in its own cell and symmetry, so they would miss most transitions. These gaps are those of r²SCAN+rVV10+U, which are usually too small, so their changes mean more than their sizes.

## Ideal strength of K8MnZn2Co2Cu2PtF24, polymorph S1179

The ideal strength is the highest stress that a perfect crystal bears before it gives way. A real one fails at its flaws far sooner, but the ideal strength sets the limit, and shows which bonds go first and whether shear or tension is the easier way to fail.

The values are for this polymorph's structure S1200.

The settings and the unstrained structure are those of the elastic constants: VASP with plane waves up to 600 eV and r²SCAN+rVV10 with a Hubbard U of 2.8 eV on Co's d shell (fitted to HSE06's moment), 3.3 eV on Cu's d shell (fitted to HSE06's moment) and 2.1 eV on Mn's d shell (fitted to HSE06's moment), in a cell of 40 atoms with a 3×3×3 k-mesh. To keep one filling of the open shells, each distorted cell's run starts in the cell that it came from, where it must give that cell's energy to 0.1 meV per atom, if need be by restarting from that cell's on-site density matrices. It then carries those orbitals over. There is no spin–orbit coupling. The spins were started parallel, and some ended opposed. A load is applied in steps, each to the last one's relaxed cell. One strain is imposed, and the other five and the atoms relax until those stresses match the unstrained cell's, to forces under 10 meV/Å, or 20 after eight points. A relaxation starts from a guess in the open learned potential PET-OMat, where that stays near the start. That guess could break a bond too soon, so where the stress falls by over 3% straight after its highest, the step is done again without it. So only the first peak is found, which may be a slip or a change of structure rather than a fracture. The first pull is across the most widely spaced planes. The shear slides the most widely spaced planes along their shortest repeat, in one sense only. The cell keeps whatever symmetry the load leaves it, so a weaker way of failing that breaks that symmetry, or needs a larger cell, would be missed. The numbers of k-points and of points in the Fourier grids stay as they were, so along a stretch the k-mesh gets finer and the grids coarser.

For each point the listings have VASP's last cycle, its energy in eV and its stress, and then the largest force. The stress is in kbar, in the order xx, yy, zz, xy, yz, zx, and is positive in compression. In the tables it is multiplied by −0.1 and resolved on the load. It is the true stress, and the strain is the engineering one. Normal stresses first have the finite basis's offset taken off, which is 0.683 GPa, with tension positive, times the unstrained volume over the cell's own. The unstrained cell keeps a stress of 0.082 0.332 -0.175 0.010 -0.003 -0.005 GPa, with tension positive and in the order xx, yy, zz, yz, xz, xy. Indices are the conventional cell's, and Cartesian directions refer to the frame that has x along a. The unstrained cell's last point was:

```
DAV:  14    -0.364340484455E+03   -0.15119E-07   -0.23018E-07  7920   0.116E-02
   1 F= -.36434048E+03 E0= -.36434048E+03  d E =-.166156E-62  mag=    11.0000
  in kB      -7.64018   -10.14065    -5.07556     0.04857    -0.10328     0.02796
```

Gaps are followed on the k-mesh alone, whose points are in the calculated cell's reciprocal vectors, so the true one may be smaller.

The levels, in eV, are:

```
on the mesh  k = 0.0000 -0.3333 0.3333  spin 1  highest filled 3.1235  lowest empty 4.8644
on the mesh  k = 0.3333 0.3333 0.3333  spin 2  highest filled 2.7400  lowest empty 4.6050
```

The gap is 4.6050 − 3.1235 = 1.4815 eV.

### The pull along [1 4 2]

In Cartesian axes the pull is along (0.00, 0.00, 1.00). Each step adds a strain of 4% to the last cell.

Step 1:

```
the start, in the cell that it came from
   1 F= -.36434057E+03 E0= -.36434057E+03  d E =-.377454E-26  mag=    11.0000
point 1
DAV:  28    -0.364111199261E+03    0.42419E-07   -0.29488E-06 11835   0.139E-02
   1 F= -.36411120E+03 E0= -.36411120E+03  d E =-.316169E-32  mag=    11.0000
  in kB      -3.82968    -9.24204   -40.44127     0.06585    -0.01780    -0.02184
  largest force 272.8 meV/Å
point 2
DAV:  25    -0.364087752405E+03   -0.17893E-05   -0.43398E-06 12825   0.171E-02
   1 F= -.36408775E+03 E0= -.36408775E+03  d E =-.444633E-17  mag=    11.0000
  in kB      -7.31499   -11.01214   -41.14509     0.05028    -0.13810     0.06389
  largest force 635.8 meV/Å
point 3
DAV:  22    -0.364122196130E+03   -0.10093E-05   -0.15498E-06 10020   0.214E-02
   1 F= -.36412220E+03 E0= -.36412220E+03  d E =-.618630E-20  mag=    11.0000
  in kB      -6.02861   -10.06241   -40.61432     0.05971    -0.04739     0.01344
  largest force 47.0 meV/Å
point 4
DAV:  22    -0.364123606960E+03   -0.22502E-06   -0.31639E-06 11340   0.197E-02
   1 F= -.36412361E+03 E0= -.36412361E+03  d E =-.328796E-17  mag=    11.0000
  in kB      -7.56848   -10.19333   -40.31433     0.06417    -0.14136     0.03646
  largest force 40.3 meV/Å
point 5
DAV:  13    -0.364124515491E+03   -0.16454E-05   -0.59121E-06 12975   0.197E-02
   1 F= -.36412452E+03 E0= -.36412452E+03  d E =-.209949E-17  mag=    11.0000
  in kB      -7.72580   -10.04778   -40.35012     0.04548    -0.10005     0.02301
  largest force 26.1 meV/Å
point 6
DAV:  12    -0.364124498349E+03   -0.90153E-06   -0.37168E-06 11250   0.141E-02
   1 F= -.36412450E+03 E0= -.36412450E+03  d E =-.200410E-17  mag=    11.0000
  in kB      -7.50121   -10.06348   -40.39850     0.04545    -0.08238     0.01742
  largest force 7.4 meV/Å
```

The last point's cell, positions and forces are:

```
  volume of cell :      553.72
      direct lattice vectors                 reciprocal lattice vectors
     8.091475968 -0.002386930 -0.000430157     0.123606698  0.061975208  0.029505391
    -4.045146181  8.066551049  0.002744504     0.000039704  0.123968569  0.058961332
    -0.001993537 -4.034891942  8.483523744     0.000006255 -0.000036963  0.117857968

 POSITION                                       TOTAL-FORCE (eV/Angst)
 -----------------------------------------------------------------------------------
      2.06986      3.96058      2.13275         0.000026     -0.001240      0.000973
      0.03606      6.04670      2.08641        -0.001003     -0.000624      0.000716
      2.07053      2.03249      8.47579         0.000153     -0.000322     -0.000949
      2.07105      3.97229      6.36843         0.000010      0.002470      0.000545
      4.23740     -2.03275      6.36865         0.002460     -0.000130      0.000144
      2.07269      6.02290      4.26902        -0.000084     -0.000445     -0.004578
      2.07270     -0.00705      2.07426        -0.000528     -0.000148     -0.001086
      0.05667      2.01264      2.13116         0.001023      0.000657     -0.001164
      2.07234      2.02188      0.04773        -0.000232      0.000767     -0.006174
      2.07105      0.17443      6.35656         0.000155     -0.007348      0.000441
      0.02948      2.01690      6.35492        -0.002135     -0.000019      0.000323
      2.06988      2.00048      4.23536         0.000298     -0.000004      0.000079
     -1.97325      4.03737      2.10370        -0.000463      0.000838      0.000194
      4.10757      6.04595      2.08508         0.001282      0.000416      0.001062
     -1.97578      1.99528      8.47999         0.000168     -0.000737      0.000336
     -1.97462      3.93507      6.35424         0.000114      0.005939      0.000142
     -0.09925     -2.02725      6.37468        -0.002462     -0.000314      0.000051
     -1.97526      6.07295      4.09725         0.000415      0.000251      0.005225
      6.11475      0.06551      2.15517         0.000189     -0.000509      0.001197
      4.08497      2.01590      2.13434        -0.000820     -0.000866     -0.000220
      6.11487      2.01133      0.03955         0.000070      0.000216      0.003845
      6.11359     -0.00902      6.36693         0.000328      0.000242     -0.000169
      4.11203      2.01760      6.35311         0.002283     -0.000236      0.000620
     -1.97391      2.02775      4.22705        -0.000031      0.000338      0.000775
      4.10645      0.03865      4.22118         0.000182      0.000394      0.000420
      4.09898      4.04461      0.00344         0.000275      0.000313      0.000138
      0.06629      3.98991      4.22941         0.001250     -0.000249      0.000401
      0.06322      4.01626      8.48222         0.001022     -0.000494      0.000052
      0.03454      0.04003      4.22211        -0.000236      0.000228      0.000616
      0.04433      4.04556      0.00370        -0.000107      0.000312      0.000199
      4.07583      3.98883      4.22947        -0.001262     -0.000233      0.000270
     -4.01461      4.01832      8.48262        -0.000725     -0.000460      0.000018
      2.07187      6.04875      2.12963        -0.000026      0.000307      0.003261
      2.07084      1.98712      2.14450         0.000395      0.000811     -0.006031
     -1.97384      6.04762      2.05009        -0.000086     -0.000701     -0.001588
      6.11454     -2.03331      6.37396        -0.000400      0.000270      0.000667
      2.07136      2.07061      6.35554        -0.000338      0.002374     -0.000990
      6.11637      2.03903      2.11111        -0.000451     -0.000643     -0.000953
     -1.97504      1.95834      6.34229        -0.000181     -0.002366      0.000140
      2.06932     -1.99000      6.33021        -0.000528      0.000947      0.001053
 -----------------------------------------------------------------------------------
    total drift:                               -0.002971     -0.007622     -0.024427
```

The levels, in eV, are:

```
on the mesh  k = 0.0000 -0.3333 0.3333  spin 1  highest filled 3.1132  lowest empty 4.6991
on the mesh  k = 0.0000 0.3333 0.3333  spin 2  highest filled 2.3499  lowest empty 4.2445
```

The gap is 4.2445 − 3.1132 = 1.1313 eV.

The table follows the longest of each kind of bond that the unstrained crystal has, which are the contacts within 1.2 times an atom's nearest distance and under 1 Å longer than the sum of the covalent radii, or else under 1.1 times that sum, counting only a cation's distances to anions. Together, the steps are:

| strain (%) | stress (GPa) | energy (meV/atom) | volume (Å³/atom) | space group | gap on the mesh (eV) | cell's moment (μB) | largest atom's moment (μB) | longest Co–F (Å) | longest Cu–F (Å) | longest K–F (Å) | longest Mn–F (Å) | longest Pt–F (Å) | longest Zn–F (Å) |
| --- | --- | --- | --- | --- | --- | --- | --- | --- | --- | --- | --- | --- | --- |
| 0.00 | -0.175 | 0.00 | 13.617 | P1 | 1.482 | 11.00 | 4.22 | 2.045 | 2.126 | 2.953 | 2.110 | 2.198 | 2.062 |
| 4.00 | 3.368 | 5.40 | 13.843 | Cm | 1.131 | 11.00 | 4.20 | 2.097 | 2.149 | 2.987 | 2.140 | 2.236 | 2.138 |

In the relaxed steps the other five stresses stay within 0.003 GPa of the unstrained cell's. The first step's rise in stress over its strain is 88.6 GPa, where the elastic tensor, calculated separately, gives 106.3 for a very small one. The work of a step is the mean of stress times volume at its two ends, times its logarithmic strain, summed over the components. Up to step 1 that comes to 5.0 meV per atom, against a rise in energy of 5.4.

The stress was at its highest in the last relaxed step, and the next step did not finish, so that stress, 3.37 GPa at a strain of 4.0%, is only a lower bound on this path's strength.

### The shear on (0 −1 0) along [−1 0 0]

In Cartesian axes the plane's normal is (0.00, 0.00, -1.00), and the side that it faces slides along (1.00, 0.00, 0.00). Each step adds a strain of 5.3% to the last cell.

Step 1:

```
the start, in the cell that it came from
   1 F= -.36434057E+03 E0= -.36434057E+03  d E =-.167165E-28  mag=    11.0000
point 1
DAV:  46    -0.364144135885E+03    0.83050E-06   -0.42884E-06 13635   0.287E-02
   1 F= -.36414414E+03 E0= -.36414414E+03  d E =-.196538E-11  mag=    11.0000
  in kB      -9.50166    -8.90800    -4.54341     0.02010    -0.17767    14.25359
  largest force 403.4 meV/Å
point 2
DAV:  29    -0.364131304490E+03   -0.53190E-06   -0.14093E-05 14745   0.328E-02
   1 F= -.36413130E+03 E0= -.36413130E+03  d E =-.708020E-70  mag=    11.0000
  in kB      -5.31115   -12.27708    -6.35953     0.00204    -0.13390    13.27508
  largest force 522.1 meV/Å
point 3
DAV:  19    -0.364174436414E+03   -0.12312E-05   -0.68160E-07 10245   0.140E-02
   1 F= -.36417444E+03 E0= -.36417444E+03  d E =-.275028-109  mag=    11.0000
  in kB      -9.59468    -9.81602    -4.30694     0.02469    -0.15748    13.66535
  largest force 99.2 meV/Å
point 4
DAV:  23    -0.364195808213E+03   -0.93802E-07   -0.80349E-06 14055   0.626E-02
   1 F= -.36419581E+03 E0= -.36419581E+03  d E =-.201792E-86  mag=    11.0000
  in kB      -7.86941   -10.84742    -5.27977     0.03122    -0.11158    13.75742
  largest force 66.5 meV/Å
point 5
DAV:  29    -0.364211222413E+03   -0.85944E-07   -0.64711E-06 12585   0.220E-02
   1 F= -.36421122E+03 E0= -.36421122E+03  d E =-.367127E-76  mag=    11.0000
  in kB      -8.51662    -8.90285    -5.27696     0.12991    -0.08637    13.75833
  largest force 155.3 meV/Å
point 6
DAV:  26    -0.364219597121E+03   -0.37391E-07   -0.12220E-05 16620   0.428E-02
   1 F= -.36421960E+03 E0= -.36421960E+03  d E =-.449142E-68  mag=    11.0000
  in kB      -8.92904    -9.57492    -6.49278     0.03661    -0.06638    13.53022
  largest force 47.0 meV/Å
point 7
DAV:  29    -0.364215577232E+03    0.83898E-06   -0.14714E-06 10170   0.159E-02
   1 F= -.36421558E+03 E0= -.36421558E+03  d E =-.230802E-70  mag=    11.0000
  in kB      -8.27704    -9.07700    -6.71124    -0.05653    -0.07665    13.40081
  largest force 162.8 meV/Å
point 8
DAV:  28    -0.364218550317E+03   -0.18527E-06   -0.47071E-06 12750   0.173E-02
   1 F= -.36421855E+03 E0= -.36421855E+03  d E =-.261740E-62  mag=    11.0000
  in kB      -6.64699   -10.32771    -4.05699     0.05078    -0.11461    13.66860
  largest force 73.4 meV/Å
point 9
DAV:  22    -0.364221168564E+03    0.11932E-06   -0.38882E-06 11865   0.338E-02
   1 F= -.36422117E+03 E0= -.36422117E+03  d E =-.505274E-65  mag=    11.0000
  in kB      -8.02696   -10.18933    -5.76734     0.02092    -0.09919    13.53900
  largest force 43.6 meV/Å
point 10
DAV:  13    -0.364221298899E+03   -0.98585E-06   -0.39317E-06 11940   0.149E-02
   1 F= -.36422130E+03 E0= -.36422130E+03  d E =-.124103E-65  mag=    11.0000
  in kB      -8.16914   -10.22790    -5.60351     0.03571    -0.10045    13.55540
  largest force 18.4 meV/Å
```

The last point's cell, positions and forces are:

```
  volume of cell :      544.62
      direct lattice vectors                 reciprocal lattice vectors
     8.176965463 -0.002142599  0.000155745     0.122310093  0.061232997  0.037171783
    -4.087609570  8.162392751  0.003985256     0.000030931  0.122498668  0.061275231
    -0.436477380 -4.081106816  8.158984271    -0.000002350 -0.000061003  0.122533637

 POSITION                                       TOTAL-FORCE (eV/Angst)
 -----------------------------------------------------------------------------------
      1.96745      4.00751      2.07603         0.000697      0.000592     -0.001079
     -0.04956      6.12867      2.00372        -0.003587     -0.000082     -0.001860
      1.68784      2.04100      8.11947         0.000629     -0.000671      0.006612
      1.76383      3.98092      6.13381         0.000151      0.005427     -0.000531
      3.96288     -2.05493      5.99938        -0.001583      0.001438      0.003929
      6.02904     -2.07173      4.14313        -0.001220      0.000524     -0.001739
      1.99046      0.00091      2.02342         0.000182     -0.002678     -0.000762
     -0.05968      2.02661      2.03781         0.001740      0.000427     -0.002246
      2.04424      2.05387      0.05821         0.003450     -0.000713     -0.017106
      1.76162      0.17693      6.12491        -0.000020     -0.018390     -0.000617
     -0.34023      2.03776      6.14616         0.000652      0.000049     -0.000610
      1.84465      2.02300      4.12746         0.000169     -0.000051     -0.002291
     -2.08631      4.08970      1.98747        -0.000614      0.004426      0.001899
      4.05589      6.11111      2.03301         0.001276      0.000537      0.006146
     -2.44532      2.05425      8.14982        -0.001660      0.001737      0.005829
     -2.31837      3.99674      6.09101        -0.000078      0.015031     -0.000353
     -0.43702     -2.05515      6.26328         0.003587     -0.000562     -0.002860
     -2.12835      6.13525      3.95053         0.001722      0.000273      0.011722
      6.06634      0.05862      2.04365        -0.000060     -0.002598     -0.000297
      3.99949      2.04877      2.05092        -0.002781     -0.000585      0.000192
      5.66562     -2.05151      8.15602         0.001673      0.001008     -0.000188
      5.85481      0.01794      6.11362        -0.000237     -0.000261     -0.000371
      3.87369      2.03628      6.07008         0.000277      0.000040      0.000439
     -2.19460      2.06581      4.03125        -0.000571     -0.000063      0.000886
      3.95086      0.03438      4.06332        -0.000135      0.004278      0.001682
      3.71324      0.02820      8.13310         0.002240     -0.000521     -0.001970
     -0.15164      4.03893      4.07520         0.001311     -0.005644      0.000187
     -0.38647      4.05918      8.13402         0.001142     -0.000085     -0.001590
     -0.18890      0.05615      4.09495        -0.000648      0.006116      0.000963
     -0.40926      0.01674      8.15898        -0.000831      0.001118     -0.000187
      3.90969      4.02610      4.09630         0.000195     -0.004883      0.001045
     -4.48600      4.05698      8.15825        -0.003253     -0.000593     -0.002139
      2.00203      6.11718      2.05139         0.001369      0.000011      0.004777
      1.96894      2.01443      2.08361        -0.003789      0.000907     -0.007865
     -2.08559      6.12424      1.97228         0.003871     -0.001835      0.010037
      5.85092     -2.05709      6.13924         0.001282     -0.002609     -0.005208
      1.76559      2.08360      6.12139         0.001888      0.001598     -0.000336
      6.05912      2.06178      2.01828         0.001300     -0.000118     -0.001042
     -2.32090      1.99386      6.09127        -0.000499     -0.002635      0.002952
      1.76233     -2.00961      6.09160        -0.009238      0.000038     -0.006050
 -----------------------------------------------------------------------------------
    total drift:                               -0.007376     -0.006005     -0.000876
```

The levels, in eV, are:

```
on the mesh  k = 0.0000 -0.3333 0.3333  spin 1  highest filled 3.1101  lowest empty 4.7999
on the mesh  k = -0.3333 -0.3333 0.3333  spin 2  highest filled 2.6930  lowest empty 4.5815
```

The gap is 4.5815 − 3.1101 = 1.4714 eV.

Step 2:

```
the start, in the cell that it came from
   1 F= -.36422128E+03 E0= -.36422128E+03  d E =-.277770E-23  mag=    11.0000
point 1
DAV:  27    -0.363820345104E+03   -0.17674E-05   -0.88177E-06 14175   0.488E-02
   1 F= -.36382035E+03 E0= -.36382035E+03  d E =-.132202-105  mag=    11.0000
  in kB      -8.65521   -10.97094    -5.07329     0.03426    -0.10029    30.91016
  largest force 137.4 meV/Å
point 2
DAV:  24    -0.363829704968E+03    0.10249E-05   -0.35813E-06 11565   0.312E-02
   1 F= -.36382970E+03 E0= -.36382970E+03  d E =-.311705E-87  mag=    11.0000
  in kB      -8.36868    -9.47488    -5.21803     0.08381    -0.11653    29.84328
  largest force 98.8 meV/Å
point 3
DAV:  17    -0.363828412944E+03   -0.16382E-05   -0.98348E-07  9555   0.150E-02
   1 F= -.36382841E+03 E0= -.36382841E+03  d E =-.211381E-75  mag=    11.0000
  in kB      -6.57682   -10.58588    -5.10811    -0.01930    -0.12717    29.96913
  largest force 136.4 meV/Å
point 4
DAV:  22    -0.363831168030E+03    0.59215E-06   -0.27675E-06 12600   0.362E-02
   1 F= -.36383117E+03 E0= -.36383117E+03  d E =-.348306E-74  mag=    11.0000
  in kB      -7.91805    -9.93015    -5.11641     0.06957    -0.11565    29.97270
  largest force 30.3 meV/Å
point 5
DAV:  14    -0.363831257539E+03   -0.60045E-06   -0.58330E-06 13545   0.143E-02
   1 F= -.36383126E+03 E0= -.36383126E+03  d E =-.848852E-73  mag=    11.0000
  in kB      -7.59026   -10.16276    -5.03423     0.01072    -0.09972    30.02779
  largest force 17.9 meV/Å
point 6
DAV:  14    -0.363831303162E+03    0.11363E-05   -0.17447E-06 10590   0.361E-02
   1 F= -.36383130E+03 E0= -.36383130E+03  d E =-.782852E-71  mag=    11.0000
  in kB      -7.61101   -10.18403    -5.03542     0.03186    -0.11552    30.06853
  largest force 16.5 meV/Å
point 7
DAV:   9    -0.363831327988E+03   -0.10728E-05   -0.12918E-05 18360   0.313E-02
   1 F= -.36383133E+03 E0= -.36383133E+03  d E =-.284825E-70  mag=    11.0000
  in kB      -7.67480   -10.19462    -5.14043     0.02965    -0.11414    30.06107
  largest force 7.8 meV/Å
```

The last point's cell, positions and forces are:

```
  volume of cell :      544.01
      direct lattice vectors                 reciprocal lattice vectors
     8.165213264 -0.001714023  0.000155612     0.122482797  0.061231774  0.043680576
    -4.081365661  8.161510447  0.003510001     0.000024550  0.122512271  0.061258225
    -0.870663954 -4.081163902  8.162398383    -0.000002346 -0.000053850  0.122485836

 POSITION                                       TOTAL-FORCE (eV/Angst)
 -----------------------------------------------------------------------------------
      1.84376      4.00598      2.07551         0.000857     -0.000621     -0.000549
     -0.14903      6.13069      1.99786        -0.000622      0.000191     -0.000480
      1.28186      2.04261      8.12521         0.000760     -0.001649      0.001656
      1.43575      3.98149      6.13268         0.000322      0.006500      0.000273
      3.63456     -2.05460      5.94298        -0.007428      0.001025      0.001450
      5.81352     -2.07001      4.14368         0.001595     -0.000044      0.003369
      1.88594      0.00131      2.02066        -0.000343     -0.000021      0.000382
     -0.17406      2.01787      2.01794        -0.000917      0.000305      0.001800
      2.03610      2.05408      0.04955        -0.002062      0.000223     -0.003311
      1.43001      0.17606      6.12436        -0.000051     -0.006118     -0.000454
     -0.66653      2.03606      6.19003        -0.000492      0.000106      0.000226
      1.59431      2.02427      4.12231         0.001173     -0.000624     -0.002130
     -2.18085      4.09025      1.98918        -0.000602      0.000401      0.000001
      3.94905      6.10779      2.06166         0.000759      0.000197      0.000766
     -2.89374      2.05157      8.15783         0.000364      0.000720     -0.000554
     -2.64111      3.99752      6.09553         0.000203      0.002498      0.000576
     -0.77155     -2.05687      6.32568         0.007579     -0.000785     -0.001622
     -2.30045      6.13869      3.96041         0.000795     -0.000092      0.002727
      5.94111      0.05910      2.04524         0.001029      0.000967     -0.000085
      3.87870      2.05693      2.05835         0.000260     -0.000071     -0.002091
      5.18824     -2.05066      8.15762        -0.001656      0.000920     -0.002052
      5.52198      0.01443      6.11732         0.000861     -0.002894     -0.000398
      3.54659      2.03147      6.03472         0.000591      0.000137     -0.000177
     -2.38282      2.06505      4.03510        -0.000862      0.001332      0.000243
      3.74333      0.02707      4.04848         0.000368     -0.000005     -0.000694
      3.27535      0.03318      8.13048        -0.001113      0.000182      0.001602
     -0.35811      4.04351      4.06249         0.001099      0.000032      0.000369
     -0.82341      4.05995      8.13613         0.002774     -0.000531     -0.000199
     -0.41034      0.06900      4.10258        -0.000461      0.001374     -0.000802
      0.01686      4.09130      0.01305        -0.000774      0.000697     -0.000099
      3.68333      4.01644      4.09962         0.000276     -0.001019     -0.001104
     -4.05174      8.13675      0.00967        -0.001119     -0.000653      0.000558
      1.89965      6.11645      2.05104         0.000551     -0.000922     -0.002314
      1.84935      2.01345      2.07871        -0.000732     -0.000005      0.003587
     -2.18270      6.12420      1.97943         0.000768      0.000418     -0.001889
      5.51299     -2.05671      6.13999         0.000251     -0.002515      0.000282
      1.43787      2.08287      6.12145        -0.000317      0.000697      0.000480
      5.93557      2.06260      2.01830         0.000181     -0.000221      0.000107
     -2.64055      1.99267      6.09769         0.000371      0.000230     -0.000089
      1.43097     -2.00966      6.09042        -0.004238     -0.000364      0.000641
 -----------------------------------------------------------------------------------
    total drift:                               -0.015692     -0.006030      0.012039
```

The levels, in eV, are:

```
on the mesh  k = 0.0000 -0.3333 0.3333  spin 1  highest filled 3.0985  lowest empty 4.7056
on the mesh  k = -0.3333 -0.3333 0.3333  spin 2  highest filled 2.6393  lowest empty 4.5406
```

The gap is 4.5406 − 3.0985 = 1.4421 eV.

The table follows the longest of each kind of bond that the unstrained crystal has, which are the contacts within 1.2 times an atom's nearest distance and under 1 Å longer than the sum of the covalent radii, or else under 1.1 times that sum, counting only a cation's distances to anions. Together, the steps are:

| strain (%) | stress (GPa) | energy (meV/atom) | volume (Å³/atom) | space group | gap on the mesh (eV) | cell's moment (μB) | largest atom's moment (μB) | longest Co–F (Å) | longest Cu–F (Å) | longest K–F (Å) | longest Mn–F (Å) | longest Pt–F (Å) | longest Zn–F (Å) |
| --- | --- | --- | --- | --- | --- | --- | --- | --- | --- | --- | --- | --- | --- |
| 0.00 | 0.003 | 0.00 | 13.617 | P1 | 1.482 | 11.00 | 4.22 | 2.045 | 2.126 | 2.953 | 2.110 | 2.198 | 2.062 |
| 5.33 | 1.356 | 2.98 | 13.616 | P1 | 1.471 | 11.00 | 4.22 | 2.048 | 2.124 | 3.037 | 2.110 | 2.207 | 2.065 |
| 10.65 | 3.006 | 12.73 | 13.600 | P1 | 1.442 | 11.00 | 4.21 | 2.059 | 2.123 | 3.123 | 2.111 | 2.216 | 2.080 |

In the relaxed steps the other five stresses stay within 0.053 GPa of the unstrained cell's. The first step's rise in stress over its strain is 25.4 GPa, where the elastic tensor, calculated separately, gives 24.0 for a very small one. The work of a step is the mean of stress times volume at its two ends, times its logarithmic strain, summed over the components. Up to step 2 that comes to 12.9 meV per atom, against a rise in energy of 12.7.

The stress was at its highest in the last relaxed step, and the next step did not finish, so that stress, 3.01 GPa at a strain of 10.7%, is only a lower bound on this path's strength.

### All the loads

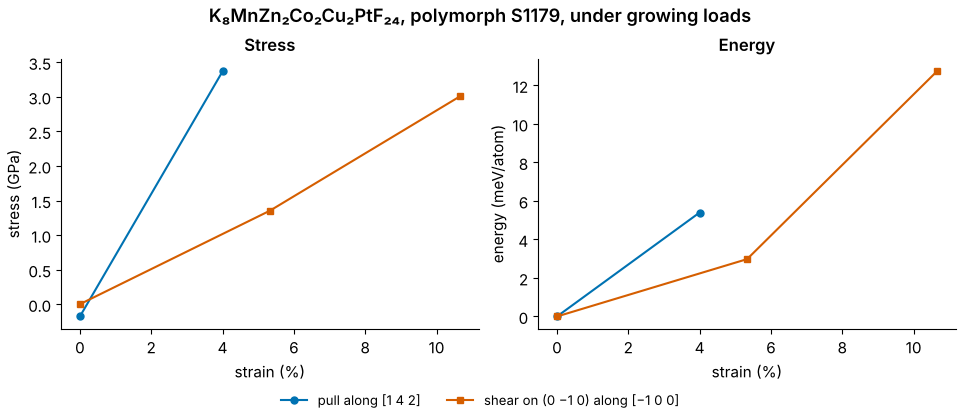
The stress (left) and the energy (right) of polymorph S1179 along each load, with the other strains and the atoms relaxed at every step. A curve that ends without a peak gives only a lower bound on its strength.

Fresh starts in a first set of strained cells, which isn't listed, settled in more than one electronic state. The unstrained cell's is what its own start gave, and is not the lowest, since an earlier point of its relaxation lay 148.9 meV per cell lower. In 1 of these cells the net moment differs from the unstrained one's, by up to 2.0 μB, so they aren't all in one magnetic state. The shear on (0 −1 0) along [−1 0 0] is cut off at step 3, where the electrons began +642 meV from their energy in the cell that it came from, and so with the open shells filled in another way. These strengths are for a perfect crystal at 0 K, with its symmetry kept, and along these loads alone. The weakest direction may be another, and vibrations and flaws would lower them all. Their ranges come from the steps' size alone, and leave out the k-mesh and the functional's error.

## Vibrations at the zone centre, in DFT: polymorph S1179 of K8MnZn2Co2Cu2PtF24

The state of this polymorph that was run is S1200.

### The relaxed cell

A calculation with spin can converge on a state that isn't the lowest. With a U, here 4.62 eV on Co, 3.99 eV on Cu, 6.9 eV on Mn and 3.58 eV on Pt, several fillings of a partly filled shell can each be self-consistent too. So a single point in r²SCAN+rVV10+U came before the relaxation, on a coarse k-mesh and with scf.lower_state_search set to standard. At that setting our DFT code can try other magnetic orders of the same cell and keep a lower one. It doesn't always try any, and no setting proves that a state is the lowest.

That run ended at an energy of -78396.0443 eV, with a net moment of 9.00 μB in its cell. The magnetic atoms kept the relative signs that they started with. The relaxed cell has a net moment of 9.00 μB, with opposed moments (1 Mn, 2 Co and 1 Cu up, 1 Cu and 1 Pt down). The sizes of its atoms' moments differ from the single point's by up to 0.13 μB. The table has each atom that was given a starting moment or ended either run with at least 0.3 μB. These moments needn't add up to the cell's.

| Atom | Start (μB) | After the single point (μB) | Relaxed (μB) |
|---|---:|---:|---:|
| Mn1 | 4.29 | 4.14 | 4.27 |
| Co1 | 2.68 | 2.63 | 2.64 |
| Co2 | 2.68 | 2.63 | 2.65 |
| Cu1 | 0.58 | 0.78 | 0.79 |
| Cu2 | -0.56 | -0.81 | -0.82 |
| Pt1 | -1.42 | -1.28 | -1.33 |

Frequencies are curvatures of the energy at its minimum, and a low one moves a lot with a small error in the structure. So the cell and the atoms were relaxed again with the settings that give the forces: r²SCAN+rVV10 with a Hubbard U of 4.62 eV on Co, 3.99 eV on Cu, 6.9 eV on Mn and 3.58 eV on Pt in our DFT code, with projector-augmented waves up to 500 eV and a mesh of 4×4×4 k-points through Γ. All the runs here are without spin–orbit coupling. Our DFT code's steps follow, between which the energy can also shift slightly as the basis follows the cell. The aim was forces under 0.004 eV/Å and stresses under 0.01 GPa.

| Step | Energy above the lowest (meV/atom) | Largest force component (eV/Å) | Pressure (GPa) |
| --- | --- | --- | --- |
| 1 | 7.927 | 1.6250 | 1.200 |
| 2 | 2.576 | 0.2602 | 0.456 |
| 3 | 0.650 | 0.1954 | 0.165 |
| 4 | 0.050 | 0.0695 | 0.036 |
| 5 | 0.038 | 0.0675 | -0.032 |
| 6 | 0.002 | 0.0139 | 0.009 |
| 7 | 0.000 | 0.0035 | 0.000 |

The volume went from 13.547 to 13.715 Å³ per atom. The total energy at rest is -1959.9090 eV per atom, which compares only with runs of the same build and settings and the same U. The space group is P1 and the point group 1. The gap on this mesh is 2.46 eV. The primitive cell that it returned, averaged over that symmetry, has these vectors, as rows in Å. They fix the Cartesian axes x, y and z of every tensor below:

```
 8.1736  -0.0028  -0.0029
-4.0866   8.2255   0.0057
-0.0042  -4.1124   8.1592
```

| Atom | Fractional coordinates in the primitive cell | Moment (μB) |
| --- | --- | --- |
| F1 | 0.56245 0.62023 0.25289 | 0.04 |
| F2 | 0.44084 0.87879 0.25228 | 0.04 |
| F3 | 0.62087 0.74413 0.98236 | -0.03 |
| F4 | 0.69532 0.87663 0.75134 | -0.01 |
| F5 | 0.58384 0.11620 0.73624 | -0.01 |
| F6 | 0.77379 1.00223 0.50009 | 0.03 |
| F7 | 0.32153 0.12873 0.25611 | 0.04 |
| F8 | 0.19382 0.37583 0.25221 | 0.02 |
| F9 | 0.39049 0.25251 0.01500 | -0.03 |
| F10 | 0.45163 0.38646 0.74784 | -0.06 |
| F11 | 0.30937 0.61817 0.74139 | -0.01 |
| F12 | 0.51390 0.51298 0.51322 | -0.02 |
| F13 | 0.06806 0.62152 0.24629 | 0.02 |
| F14 | 0.94015 0.85941 0.22421 | 0.04 |
| F15 | 0.14054 0.74602 0.99404 | 0.02 |
| F16 | 0.18595 0.86002 0.74675 | -0.05 |
| F17 | 0.05390 0.13536 0.76688 | -0.01 |
| F18 | 0.23190 0.99101 0.48449 | -0.03 |
| F19 | 0.82192 0.12953 0.24494 | 0.02 |
| F20 | 0.69647 0.38172 0.26373 | 0.02 |
| F21 | 0.87258 0.25567 0.00587 | 0.01 |
| F22 | 0.94141 0.37460 0.74928 | 0.01 |
| F23 | 0.82524 0.62498 0.75124 | -0.01 |
| F24 | 0.00509 0.49642 0.49656 | 0.00 |
| K1 | 0.63567 0.25441 0.50083 | 0.00 |
| K2 | 0.75945 0.49667 0.99454 | 0.00 |
| K3 | 0.37765 0.74493 0.50070 | 0.00 |
| K4 | 0.50579 -0.00005 0.99764 | 0.00 |
| K5 | 0.12975 0.25398 0.50217 | 0.00 |
| K6 | 0.25071 0.49881 0.99876 | 0.00 |
| K7 | 0.87989 0.74654 0.50150 | 0.00 |
| K8 | 0.00539 0.00039 0.99695 | 0.00 |
| Mn1 | 0.69313 0.87307 0.24535 | 4.27 |
| Co1 | 0.44522 0.37803 0.26072 | 2.64 |
| Co2 | 0.19034 0.86970 0.24018 | 2.65 |
| Cu1 | 0.81879 0.12535 0.75131 | 0.79 |
| Cu2 | 0.57133 0.63195 0.74856 | -0.82 |
| Zn1 | 0.94370 0.37732 0.25011 | 0.00 |
| Zn2 | 0.06436 0.61547 0.74622 | 0.00 |
| Pt1 | 0.31765 0.12430 0.74922 | -1.33 |

The spins are collinear and not all parallel, with 9.0 μB in the cell: opposed moments (1 Mn, 2 Co and 1 Cu up, 1 Cu and 1 Pt down); the magnetic calculations found this polymorph's lowest order in another arrangement of its atoms, so it isn't used here.

The U is the same as in the magnetic calculations, where it is calculated by linear response but marked as unsettled. A U belongs to its program's projectors, so this one is our DFT code's alone.

The tensors are averaged over the crystal's symmetry without its spins, which this order may break slightly.

### Displaced cells and force constants

Each atom that symmetry doesn't relate to an earlier one was moved by 0.015 Å, in as many directions as its site's symmetry needs, and in both senses unless symmetry turns one into the other. That takes 240 cells, where there would be 240 without symmetry. Our DFT code returned these energies in eV (at zero smearing) and forces along x, y and z in eV/Å, with the shifts in Å:

```
at rest; energy -78396.361711
F1 0.00027 0.00044 0.00002
F2 0.00062 -0.00080 0.00008
F3 0.00001 0.00031 0.00018
F4 -0.00011 0.00163 -0.00034
F5 0.00263 -0.00025 -0.00032
F6 -0.00033 -0.00088 0.00043
F7 -0.00052 -0.00122 0.00028
F8 0.00011 -0.00014 -0.00024
F9 0.00035 0.00055 0.00046
F10 -0.00075 -0.00273 -0.00013
F11 -0.00133 -0.00012 -0.00007
F12 -0.00015 -0.00022 0.00037
F13 -0.00061 0.00072 0.00034
F14 0.00009 -0.00064 0.00021
F15 -0.00017 0.00023 0.00119
F16 0.00005 0.00280 -0.00017
F17 -0.00353 0.00000 -0.00013
F18 -0.00041 0.00025 0.00053
F19 0.00023 0.00057 -0.00012
F20 0.00032 -0.00008 -0.00046
F21 0.00012 0.00008 -0.00076
F22 0.00053 -0.00145 -0.00020
F23 0.00092 0.00026 0.00005
F24 -0.00037 0.00007 0.00135
K1 0.00006 0.00013 0.00039
K2 0.00005 -0.00012 -0.00025
K3 0.00025 -0.00004 0.00011
K4 -0.00005 -0.00069 0.00022
K5 0.00043 0.00078 0.00036
K6 -0.00039 0.00033 -0.00016
K7 -0.00022 -0.00036 0.00006
K8 -0.00015 -0.00046 0.00032
Mn1 -0.00033 -0.00001 -0.00043
Co1 -0.00075 -0.00072 0.00092
Co2 0.00032 0.00117 -0.00190
Cu1 0.00015 -0.00049 -0.00041
Cu2 0.00116 0.00094 -0.00021
Zn1 -0.00028 -0.00023 -0.00037
Zn2 0.00084 0.00075 -0.00059
Pt1 0.00094 -0.00033 -0.00059

F1 moved by 0.01500 -0.00001 -0.00001; energy -78396.361496
F1 -0.02900 0.00023 -0.00081
F2 0.00564 -0.00733 0.00013
F3 -0.00173 0.00024 0.00028
F4 -0.00083 0.00156 -0.00034
F5 0.00264 -0.00082 -0.00087
F6 -0.00266 -0.00042 0.00098
F7 -0.00153 -0.00080 -0.00046
F8 0.00659 0.00851 -0.00001
F9 -0.00216 -0.00010 -0.00067
F10 -0.00138 -0.00266 -0.00015
F11 -0.00133 -0.00002 -0.00016
F12 -0.00220 -0.00047 0.00049
F13 0.00283 0.00069 0.00038
F14 0.00535 0.00573 -0.00040
F15 0.00112 0.00005 0.00121
F16 0.00098 0.00270 -0.00023
F17 -0.00359 0.00058 0.00038
F18 0.00072 0.00035 0.00051
F19 0.00080 0.00069 -0.00012
F20 0.00664 -0.00782 0.00006
F21 0.00144 0.00003 -0.00077
F22 0.00145 -0.00136 -0.00019
F23 0.00099 0.00024 0.00005
F24 0.00111 0.00011 0.00131
K1 0.00007 0.00109 0.00052
K2 -0.00065 -0.00011 0.00245
K3 0.00120 -0.00013 0.00165
K4 -0.00011 0.00028 0.00040
K5 0.00044 -0.00019 0.00033
K6 -0.00021 0.00030 -0.00229
K7 0.00022 -0.00037 -0.00167
K8 -0.00006 -0.00139 0.00012
Mn1 0.00656 0.00092 -0.00061
Co1 0.01081 -0.00213 0.00259
Co2 -0.00580 0.00128 -0.00216
Cu1 0.00014 -0.00049 -0.00053
Cu2 0.00232 0.00089 -0.00030
Zn1 -0.00706 -0.00031 -0.00030
Zn2 -0.00063 0.00077 -0.00057
Pt1 0.00088 -0.00034 -0.00027

F1 moved by -0.01500 0.00001 0.00001; energy -78396.361487
F1 0.02968 0.00069 0.00076
F2 -0.00440 0.00587 0.00002
F3 0.00175 0.00035 0.00014
F4 0.00061 0.00169 -0.00034
F5 0.00262 0.00032 0.00022
F6 0.00200 -0.00139 -0.00022
F7 0.00049 -0.00162 0.00101
F8 -0.00640 -0.00901 -0.00047
F9 0.00285 0.00125 0.00171
F10 -0.00012 -0.00280 -0.00011
F11 -0.00130 -0.00021 0.00002
F12 0.00189 0.00006 0.00015
F13 -0.00405 0.00075 0.00029
F14 -0.00517 -0.00688 0.00081
F15 -0.00146 0.00042 0.00115
F16 -0.00088 0.00292 -0.00010
F17 -0.00347 -0.00058 -0.00064
F18 -0.00154 0.00016 0.00056
F19 -0.00034 0.00039 -0.00013
F20 -0.00597 0.00745 -0.00097
F21 -0.00119 0.00012 -0.00075
F22 -0.00038 -0.00154 -0.00024
F23 0.00084 0.00028 0.00005
F24 -0.00185 0.00002 0.00140
K1 0.00006 -0.00083 0.00027
K2 0.00086 -0.00013 -0.00302
K3 -0.00087 0.00004 -0.00128
K4 0.00001 -0.00167 0.00005
K5 0.00042 0.00174 0.00038
K6 -0.00071 0.00036 0.00185
K7 -0.00049 -0.00036 0.00192
K8 -0.00023 0.00046 0.00052
Mn1 -0.00725 -0.00146 -0.00024
Co1 -0.01237 0.00130 -0.00075
Co2 0.00645 0.00102 -0.00164
Cu1 0.00015 -0.00049 -0.00026
Cu2 0.00001 0.00099 -0.00011
Zn1 0.00649 -0.00011 -0.00044
Zn2 0.00231 0.00073 -0.00061
Pt1 0.00100 -0.00033 -0.00095

F1 moved by -0.00667 0.01343 0.00001; energy -78396.360540
F1 0.01294 -0.16799 0.00058
F2 -0.01619 0.00739 0.00024
F3 0.00078 0.00350 -0.01271
F4 0.00021 0.00040 -0.00062
F5 0.00106 -0.00003 0.00076
F6 0.00159 0.00417 0.01471
F7 -0.00008 0.00640 0.00052
F8 0.01406 0.00152 0.00008
F9 0.00148 0.00618 0.01785
F10 -0.00046 -0.00361 -0.00082
F11 -0.00123 -0.00014 -0.00115
F12 0.00065 0.00309 -0.01623
F13 -0.00212 -0.00342 0.00046
F14 0.01170 0.00110 -0.00061
F15 -0.00078 0.00050 -0.00062
F16 -0.00037 0.00391 0.00006
F17 -0.00192 -0.00032 0.00055
F18 -0.00079 0.00042 0.00320
F19 0.00004 0.01015 -0.00006
F20 -0.01789 0.00795 -0.00134
F21 -0.00044 0.00022 0.00071
F22 0.00007 -0.00017 0.00017
F23 0.00082 0.00030 -0.00105
F24 -0.00107 0.00037 -0.00050
K1 0.00184 -0.00315 0.00043
K2 0.00017 0.00351 -0.00106
K3 0.00008 0.00386 -0.00071
K4 0.00156 -0.00378 0.00022
K5 -0.00133 -0.00153 0.00044
K6 -0.00021 0.00406 0.00112
K7 -0.00073 0.00350 0.00075
K8 -0.00179 -0.00282 0.00036
Mn1 -0.00255 0.05401 -0.00219
Co1 -0.00804 0.06026 -0.00004
Co2 0.00331 -0.00019 -0.00225
Cu1 0.00039 -0.00033 -0.00509
Cu2 0.00044 0.00215 0.00985
Zn1 0.00250 -0.00142 -0.00078
Zn2 0.00151 -0.00013 0.00100
Pt1 0.00079 0.00010 -0.00621

F1 moved by 0.00667 -0.01343 -0.00001; energy -78396.360525
F1 -0.01259 0.17027 -0.00063
F2 0.01712 -0.00883 -0.00008
F3 -0.00074 -0.00290 0.01297
F4 -0.00043 0.00287 -0.00008
F5 0.00420 -0.00048 -0.00141
F6 -0.00220 -0.00595 -0.01371
F7 -0.00100 -0.00884 0.00002
F8 -0.01389 -0.00169 -0.00057
F9 -0.00085 -0.00509 -0.01718
F10 -0.00104 -0.00186 0.00058
F11 -0.00143 -0.00010 0.00101
F12 -0.00098 -0.00351 0.01713
F13 0.00090 0.00486 0.00021
F14 -0.01149 -0.00247 0.00103
F15 0.00043 -0.00005 0.00298
F16 0.00047 0.00169 -0.00042
F17 -0.00514 0.00032 -0.00081
F18 -0.00005 0.00007 -0.00215
F19 0.00043 -0.00901 -0.00019
F20 0.01891 -0.00829 0.00045
F21 0.00069 -0.00004 -0.00224
F22 0.00099 -0.00272 -0.00057
F23 0.00103 0.00022 0.00116
F24 0.00034 -0.00022 0.00322
K1 -0.00173 0.00342 0.00033
K2 -0.00001 -0.00378 0.00050
K3 0.00035 -0.00394 0.00100
K4 -0.00165 0.00240 0.00025
K5 0.00220 0.00309 0.00026
K6 -0.00063 -0.00339 -0.00151
K7 0.00037 -0.00424 -0.00054
K8 0.00150 0.00189 0.00029
Mn1 0.00232 -0.04862 0.00113
Co1 0.00628 -0.06851 0.00216
Co2 -0.00259 0.00257 -0.00155
Cu1 -0.00010 -0.00065 0.00427
Cu2 0.00189 -0.00027 -0.01027
Zn1 -0.00314 0.00091 0.00005
Zn2 0.00016 0.00163 -0.00218
Pt1 0.00109 -0.00077 0.00507

F1 moved by -0.00001 -0.00675 0.01339; energy -78396.361250
F1 -0.00030 0.08591 -0.02540
F2 0.00821 -0.00347 -0.00218
F3 0.00000 -0.00563 0.01141
F4 -0.00010 0.00177 0.00174
F5 0.00263 0.00033 0.00021
F6 -0.00037 0.00283 -0.00274
F7 -0.00132 -0.00569 -0.00154
F8 -0.00887 -0.00273 -0.00286
F9 0.00033 0.00536 -0.00265
F10 -0.00076 -0.00288 0.00198
F11 -0.00156 -0.00085 0.00178
F12 0.00014 -0.00846 0.01545
F13 -0.00067 0.00302 -0.00105
F14 -0.00798 -0.00366 -0.00119
F15 -0.00007 -0.00041 0.00225
F16 0.00003 0.00292 0.00083
F17 -0.00354 0.00059 0.00040
F18 -0.00033 0.00063 -0.00057
F19 0.00018 -0.00457 -0.00066
F20 0.00829 -0.00247 -0.00251
F21 0.00003 0.00064 -0.00157
F22 0.00054 -0.00153 0.00088
F23 0.00112 -0.00045 0.00183
F24 -0.00042 -0.00064 0.00219
K1 -0.00077 0.00164 0.00027
K2 0.00257 -0.00195 -0.00101
K3 0.00117 -0.00198 0.00138
K4 -0.00070 0.00062 -0.00010
K5 0.00127 0.00229 0.00019
K6 -0.00228 -0.00161 -0.00008
K7 -0.00175 -0.00231 0.00089
K8 0.00055 0.00096 0.00007
Mn1 -0.00074 -0.02653 0.00704
Co1 0.00185 -0.03410 0.01186
Co2 0.00041 0.00186 -0.00049
Cu1 0.00003 -0.00191 -0.00129
Cu2 0.00134 0.00195 -0.01175
Zn1 -0.00005 0.00036 0.00128
Zn2 0.00086 0.00193 -0.00290
Pt1 0.00105 -0.00179 -0.00140

F1 moved by 0.00001 0.00675 -0.01339; energy -78396.361257
F1 0.00082 -0.08463 0.02530
F2 -0.00695 0.00184 0.00237
F3 0.00002 0.00641 -0.01119
F4 -0.00012 0.00153 -0.00242
F5 0.00263 -0.00083 -0.00086
F6 -0.00029 -0.00462 0.00350
F7 0.00025 0.00325 0.00206
F8 0.00913 0.00250 0.00235
F9 0.00036 -0.00425 0.00367
F10 -0.00074 -0.00263 -0.00224
F11 -0.00112 0.00061 -0.00192
F12 -0.00043 0.00774 -0.01446
F13 -0.00055 -0.00158 0.00172
F14 0.00815 0.00236 0.00165
F15 -0.00027 0.00087 0.00014
F16 0.00008 0.00269 -0.00117
F17 -0.00352 -0.00059 -0.00066
F18 -0.00050 -0.00013 0.00161
F19 0.00027 0.00569 0.00042
F20 -0.00769 0.00234 0.00155
F21 0.00021 -0.00047 0.00007
F22 0.00053 -0.00138 -0.00130
F23 0.00075 0.00097 -0.00173
F24 -0.00033 0.00078 0.00048
K1 0.00087 -0.00137 0.00053
K2 -0.00241 0.00173 0.00040
K3 -0.00080 0.00189 -0.00101
K4 0.00062 -0.00202 0.00054
K5 -0.00039 -0.00072 0.00053
K6 0.00141 0.00228 -0.00038
K7 0.00143 0.00157 -0.00062
K8 -0.00085 -0.00190 0.00056
Mn1 0.00010 0.02771 -0.00761
Co1 -0.00330 0.03116 -0.01031
Co2 0.00024 0.00048 -0.00332
Cu1 0.00026 0.00091 0.00048
Cu2 0.00099 -0.00008 0.01133
Zn1 -0.00052 -0.00083 -0.00202
Zn2 0.00082 -0.00043 0.00173
Pt1 0.00082 0.00115 0.00021

F2 moved by 0.01500 -0.00001 -0.00001; energy -78396.360163
F1 0.00529 -0.01578 0.00040
F2 -0.20699 -0.00108 -0.00276
F3 0.00388 0.00039 -0.01411
F4 -0.00011 0.00116 -0.00022
F5 0.00069 -0.00017 0.00005
F6 0.00567 -0.00071 0.01551
F7 0.00506 -0.01938 -0.00079
F8 0.00035 -0.00010 -0.00026
F9 0.00017 -0.00068 -0.00054
F10 -0.00078 -0.00517 -0.00092
F11 -0.00379 -0.00020 0.00020
F12 -0.00025 -0.00131 -0.00092
F13 0.00435 0.01776 0.00087
F14 0.01434 -0.00097 0.00035
F15 0.00498 0.00062 0.01967
F16 0.00000 0.00280 0.00021
F17 -0.00158 0.00006 0.00027
F18 0.00598 -0.00041 -0.01641
F19 0.00557 0.01663 -0.00010
F20 0.00047 0.00004 -0.00053
F21 0.00008 0.00168 -0.00084
F22 0.00049 0.00126 0.00106
F23 0.00354 0.00021 0.00037
F24 -0.00041 0.00147 0.00158
K1 0.00383 -0.00027 0.00005
K2 -0.00272 -0.00022 -0.00039
K3 0.00442 0.00027 -0.00014
K4 0.00442 -0.00103 0.00054
K5 -0.00238 0.00073 0.00035
K6 0.00362 0.00052 0.00005
K7 -0.00331 -0.00029 0.00003
K8 -0.00329 -0.00053 0.00038
Mn1 0.07215 -0.00066 -0.00265
Co1 -0.00052 0.00882 0.00158
Co2 0.07268 0.00393 -0.00025
Cu1 0.00048 -0.00141 -0.00483
Cu2 0.00124 0.00191 0.00504
Zn1 -0.00010 -0.01021 -0.00048
Zn2 0.00081 -0.00032 -0.00583
Pt1 0.00169 0.00063 0.00442

F2 moved by -0.01500 0.00001 0.00001; energy -78396.360138
F1 -0.00475 0.01643 -0.00035
F2 0.20943 -0.00034 0.00362
F3 -0.00389 0.00022 0.01428
F4 -0.00013 0.00211 -0.00045
F5 0.00457 -0.00035 -0.00071
F6 -0.00631 -0.00106 -0.01444
F7 -0.00611 0.01723 0.00137
F8 -0.00012 -0.00016 -0.00022
F9 0.00053 0.00178 0.00146
F10 -0.00072 -0.00030 0.00066
F11 0.00113 -0.00002 -0.00032
F12 -0.00006 0.00087 0.00165
F13 -0.00556 -0.01661 -0.00023
F14 -0.01417 -0.00031 0.00006
F15 -0.00531 -0.00017 -0.01758
F16 0.00012 0.00280 -0.00056
F17 -0.00548 -0.00005 -0.00051
F18 -0.00683 0.00094 0.01775
F19 -0.00512 -0.01526 -0.00014
F20 0.00016 -0.00023 -0.00039
F21 0.00017 -0.00152 -0.00070
F22 0.00057 -0.00415 -0.00148
F23 -0.00170 0.00031 -0.00028
F24 -0.00034 -0.00134 0.00113
K1 -0.00371 0.00060 0.00079
K2 0.00282 0.00000 -0.00009
K3 -0.00391 -0.00042 0.00040
K4 -0.00450 -0.00029 -0.00015
K5 0.00326 0.00080 0.00034
K6 -0.00440 0.00007 -0.00043
K7 0.00287 -0.00042 0.00009
K8 0.00301 -0.00042 0.00028
Mn1 -0.06494 0.00056 0.00152
Co1 -0.00099 -0.01028 0.00027
Co2 -0.08109 -0.00173 -0.00401
Cu1 -0.00015 0.00043 0.00399
Cu2 0.00110 -0.00003 -0.00543
Zn1 -0.00046 0.00975 -0.00026
Zn2 0.00085 0.00182 0.00466
Pt1 0.00015 -0.00129 -0.00562

F2 moved by -0.00667 0.01343 0.00001; energy -78396.361223
F1 -0.00775 0.01268 -0.00020
F2 0.09289 -0.02549 0.00049
F3 -0.00174 -0.00147 0.00648
F4 -0.00011 0.00183 -0.00106
F5 0.00346 -0.00054 -0.00076
F6 -0.00296 -0.00294 -0.00627
F7 -0.01066 0.01279 0.00114
F8 -0.00003 0.00210 -0.00026
F9 -0.00008 0.00222 0.00075
F10 -0.00126 -0.00173 0.00082
F11 -0.00023 -0.00012 -0.00050
F12 -0.00065 0.00128 0.00097
F13 0.00373 -0.00129 0.00046
F14 -0.00651 -0.00270 -0.00065
F15 -0.00213 -0.00214 -0.00698
F16 0.00012 0.00280 -0.00098
F17 -0.00436 0.00035 -0.00002
F18 -0.00283 -0.00151 0.00731
F19 0.00379 -0.00177 -0.00021
F20 0.00034 0.00214 -0.00052
F21 0.00074 0.00065 -0.00071
F22 0.00115 -0.00269 -0.00009
F23 -0.00019 0.00064 0.00026
F24 0.00028 0.00069 0.00126
K1 -0.00166 0.00099 -0.00113
K2 0.00126 -0.00019 -0.00088
K3 -0.00157 -0.00025 0.00248
K4 -0.00203 -0.00007 0.00210
K5 0.00167 0.00072 -0.00038
K6 -0.00230 0.00030 -0.00243
K7 0.00111 -0.00068 0.00068
K8 0.00126 -0.00060 0.00097
Mn1 -0.03109 0.00612 0.00033
Co1 0.00047 -0.01083 0.00061
Co2 -0.03278 0.00974 -0.00098
Cu1 -0.00054 -0.00008 0.00160
Cu2 0.00166 0.00042 -0.00248
Zn1 -0.00184 -0.00177 -0.00034
Zn2 0.00021 0.00113 0.00161
Pt1 0.00113 -0.00073 -0.00248

F2 moved by 0.00667 -0.01343 -0.00001; energy -78396.361253
F1 0.00853 -0.01200 0.00025
F2 -0.09152 0.02382 -0.00031
F3 0.00174 0.00211 -0.00610
F4 -0.00011 0.00144 0.00039
F5 0.00180 0.00004 0.00011
F6 0.00228 0.00121 0.00710
F7 0.00929 -0.01498 -0.00057
F8 0.00022 -0.00239 -0.00022
F9 0.00078 -0.00112 0.00013
F10 -0.00024 -0.00374 -0.00108
F11 -0.00243 -0.00012 0.00038
F12 0.00034 -0.00172 -0.00020
F13 -0.00497 0.00281 0.00022
F14 0.00665 0.00139 0.00106
F15 0.00183 0.00258 0.00941
F16 -0.00002 0.00280 0.00063
F17 -0.00270 -0.00035 -0.00025
F18 0.00204 0.00198 -0.00630
F19 -0.00335 0.00282 -0.00003
F20 0.00033 -0.00231 -0.00041
F21 -0.00050 -0.00048 -0.00080
F22 -0.00008 -0.00020 -0.00032
F23 0.00204 -0.00011 -0.00014
F24 -0.00103 -0.00055 0.00143
K1 0.00177 -0.00058 0.00203
K2 -0.00117 -0.00007 0.00039
K3 0.00209 0.00004 -0.00218
K4 0.00192 -0.00118 -0.00176
K5 -0.00079 0.00084 0.00109
K6 0.00154 0.00024 0.00201
K7 -0.00155 -0.00005 -0.00055
K8 -0.00154 -0.00032 -0.00032
Mn1 0.03154 -0.00573 -0.00123
Co1 -0.00198 0.00938 0.00124
Co2 0.03229 -0.00779 -0.00285
Cu1 0.00083 -0.00090 -0.00240
Cu2 0.00067 0.00146 0.00203
Zn1 0.00128 0.00131 -0.00039
Zn2 0.00146 0.00037 -0.00282
Pt1 0.00075 0.00007 0.00134

F2 moved by -0.00001 -0.00675 0.01339; energy -78396.361525
F1 0.00329 -0.00193 -0.00215
F2 -0.00195 0.01068 -0.02289
F3 -0.00493 0.00110 0.00533
F4 -0.00013 -0.00008 0.00121
F5 0.00265 -0.00036 0.00160
F6 0.00510 0.00013 0.00406
F7 0.00288 -0.00447 -0.00214
F8 0.00010 -0.00133 -0.00095
F9 0.00069 -0.00013 0.00098
F10 -0.00099 -0.00118 0.00060
F11 -0.00159 -0.00044 0.00206
F12 0.00010 -0.00076 0.00093
F13 -0.00411 -0.00213 -0.00220
F14 0.00085 -0.00037 -0.00151
F15 0.00719 0.00170 0.00774
F16 0.00004 0.00145 0.00128
F17 -0.00353 0.00014 0.00073
F18 -0.00702 0.00148 0.00505
F19 -0.00290 -0.00230 -0.00229
F20 0.00030 -0.00117 -0.00115
F21 -0.00016 -0.00065 -0.00088
F22 0.00081 0.00011 0.00078
F23 0.00126 0.00041 0.00119
F24 -0.00061 -0.00056 0.00149
K1 0.00012 -0.00181 0.00188
K2 0.00000 -0.00076 -0.00003
K3 0.00024 0.00204 -0.00098
K4 -0.00003 0.00134 -0.00072
K5 0.00038 0.00020 0.00061
K6 -0.00038 -0.00201 0.00103
K7 -0.00016 0.00034 -0.00028
K8 -0.00016 0.00028 -0.00006
Mn1 -0.00226 -0.00302 0.00565
Co1 -0.00142 0.00224 0.00187
Co2 0.00307 -0.00218 0.00781
Cu1 -0.00039 -0.00041 -0.00362
Cu2 0.00145 0.00110 -0.00410
Zn1 0.00040 0.00299 0.00089
Zn2 0.00039 0.00066 -0.00459
Pt1 0.00141 -0.00036 -0.00424

F2 moved by 0.00001 0.00675 -0.01339; energy -78396.361512
F1 -0.00275 0.00289 0.00216
F2 0.00324 -0.01228 0.02303
F3 0.00505 -0.00052 -0.00498
F4 -0.00008 0.00334 -0.00189
F5 0.00261 -0.00012 -0.00224
F6 -0.00566 -0.00187 -0.00324
F7 -0.00393 0.00194 0.00272
F8 0.00013 0.00105 0.00046
F9 -0.00001 0.00124 -0.00005
F10 -0.00051 -0.00428 -0.00086
F11 -0.00106 0.00019 -0.00219
F12 -0.00040 0.00030 -0.00020
F13 0.00289 0.00365 0.00284
F14 -0.00069 -0.00092 0.00195
F15 -0.00771 -0.00128 -0.00538
F16 0.00005 0.00416 -0.00162
F17 -0.00353 -0.00013 -0.00099
F18 0.00607 -0.00095 -0.00402
F19 0.00336 0.00335 0.00207
F20 0.00033 0.00101 0.00023
F21 0.00042 0.00082 -0.00062
F22 0.00025 -0.00301 -0.00119
F23 0.00058 0.00010 -0.00109
F24 -0.00015 0.00070 0.00119
K1 0.00000 0.00210 -0.00106
K2 0.00010 0.00050 -0.00048
K3 0.00027 -0.00233 0.00141
K4 -0.00007 -0.00249 0.00092
K5 0.00048 0.00136 0.00012
K6 -0.00039 0.00264 -0.00141
K7 -0.00027 -0.00107 0.00043
K8 -0.00013 -0.00120 0.00068
Mn1 0.00098 0.00299 -0.00646
Co1 -0.00008 -0.00369 -0.00002
Co2 -0.00172 0.00453 -0.01155
Cu1 0.00066 -0.00059 0.00280
Cu2 0.00085 0.00079 0.00368
Zn1 -0.00097 -0.00346 -0.00162
Zn2 0.00130 0.00086 0.00341
Pt1 0.00049 -0.00032 0.00307

F3 moved by 0.01500 -0.00001 -0.00001; energy -78396.361453
F1 -0.00147 0.00045 -0.00001
F2 0.00450 -0.00081 -0.00546
F3 -0.03436 0.00060 -0.00018
F4 -0.00293 0.00223 -0.00057
F5 0.00260 -0.00071 -0.00033
F6 -0.00074 -0.00084 0.00044
F7 0.00048 -0.00125 0.00024
F8 0.00001 0.00045 -0.00022
F9 0.00067 0.00037 0.00053
F10 -0.00340 -0.00339 -0.00043
F11 0.00538 0.00015 0.00845
F12 -0.00434 -0.00024 0.00012
F13 0.00053 0.00068 0.00029
F14 0.00609 -0.00073 0.00698
F15 0.00292 0.00019 0.00114
F16 0.00138 0.00278 -0.00012
F17 -0.00356 0.00065 -0.00006
F18 0.00028 0.00023 0.00068
F19 -0.00165 0.00070 -0.00002
F20 0.00028 -0.00061 -0.00058
F21 0.00029 -0.00004 -0.00069
F22 0.00179 -0.00147 -0.00017
F23 0.00835 0.00002 -0.00773
F24 0.00059 0.00008 0.00136
K1 0.00003 0.00085 0.00129
K2 -0.00053 0.00248 -0.00032
K3 0.00029 0.00007 -0.00002
K4 0.00126 0.00031 0.00030
K5 0.00047 0.00005 -0.00050
K6 0.00005 -0.00144 -0.00013
K7 -0.00027 -0.00048 0.00022
K8 0.00007 -0.00255 0.00023
Mn1 0.00675 -0.00003 0.00093
Co1 -0.00077 -0.00067 0.00105
Co2 -0.00542 0.00122 -0.00178
Cu1 0.00024 -0.00065 -0.00050
Cu2 0.01977 0.00100 -0.00263
Zn1 -0.00039 -0.00030 -0.00033
Zn2 -0.00600 0.00077 -0.00076
Pt1 0.00076 -0.00015 -0.00072

F3 moved by -0.01500 0.00001 0.00001; energy -78396.361452
F1 0.00201 0.00047 0.00003
F2 -0.00328 -0.00079 0.00573
F3 0.03452 -0.00004 0.00013
F4 0.00270 0.00082 -0.00005
F5 0.00266 0.00020 -0.00032
F6 0.00008 -0.00094 0.00040
F7 -0.00153 -0.00118 0.00032
F8 0.00022 -0.00073 -0.00025
F9 0.00003 0.00074 0.00038
F10 0.00189 -0.00187 0.00024
F11 -0.00815 -0.00039 -0.00881
F12 0.00403 -0.00020 0.00063
F13 -0.00176 0.00074 0.00039
F14 -0.00585 -0.00055 -0.00639
F15 -0.00327 0.00028 0.00123
F16 -0.00127 0.00285 -0.00024
F17 -0.00350 -0.00066 -0.00021
F18 -0.00110 0.00028 0.00040
F19 0.00211 0.00038 -0.00025
F20 0.00034 0.00044 -0.00034
F21 -0.00004 0.00019 -0.00084
F22 -0.00073 -0.00144 -0.00025
F23 -0.00638 0.00050 0.00762
F24 -0.00134 0.00006 0.00132
K1 0.00010 -0.00059 -0.00051
K2 0.00074 -0.00280 -0.00017
K3 0.00020 -0.00016 0.00023
K4 -0.00154 -0.00152 0.00017
K5 0.00040 0.00151 0.00121
K6 -0.00096 0.00197 -0.00019
K7 -0.00015 -0.00025 -0.00010
K8 -0.00022 0.00173 0.00043
Mn1 -0.00744 0.00002 -0.00221
Co1 -0.00073 -0.00081 0.00077
Co2 0.00606 0.00112 -0.00206
Cu1 0.00005 -0.00027 -0.00030
Cu2 -0.01751 0.00087 0.00311
Zn1 -0.00018 -0.00014 -0.00041
Zn2 0.00767 0.00073 -0.00039
Pt1 0.00111 -0.00058 -0.00044

F3 moved by -0.00667 0.01343 0.00001; energy -78396.361445
F1 0.00099 0.00361 -0.00436
F2 -0.00102 -0.00256 0.00250
F3 0.01571 -0.03214 0.00101
F4 0.00147 0.00838 -0.00973
F5 0.00161 0.00079 -0.00041
F6 -0.00009 -0.00076 -0.00060
F7 -0.00103 -0.00121 0.00081
F8 0.00112 0.00059 -0.00026
F9 0.00007 0.00244 0.00021
F10 0.00007 0.00508 0.00911
F11 -0.00447 -0.00253 -0.00370
F12 0.00168 -0.00348 -0.00005
F13 -0.00104 0.00105 -0.00013
F14 -0.00281 -0.00262 -0.00292
F15 -0.00154 -0.00084 0.00127
F16 -0.00057 0.00330 -0.00071
F17 -0.00250 0.00071 -0.00013
F18 -0.00067 0.00045 0.00105
F19 0.00122 0.00391 0.00494
F20 -0.00060 0.00106 -0.00036
F21 0.00008 0.00227 -0.00046
F22 0.00000 -0.00160 0.00033
F23 -0.00216 -0.00170 0.00360
F24 -0.00080 0.00034 0.00181
K1 0.00072 -0.00015 -0.00084
K2 0.00270 -0.00183 -0.00017
K3 0.00040 -0.00014 0.00106
K4 0.00000 0.00038 0.00011
K5 -0.00024 0.00113 -0.00008
K6 -0.00214 0.00149 -0.00016
K7 -0.00037 -0.00037 0.00083
K8 -0.00202 0.00066 0.00027
Mn1 -0.00347 0.00625 -0.00115
Co1 -0.00068 -0.00345 0.00129
Co2 0.00290 0.00204 -0.00223
Cu1 0.00000 -0.00383 -0.00005
Cu2 -0.00708 0.01887 0.00039
Zn1 -0.00032 -0.00320 -0.00087
Zn2 0.00385 0.00162 -0.00077
Pt1 0.00105 -0.00402 -0.00048

F3 moved by 0.00667 -0.01343 -0.00001; energy -78396.361438
F1 -0.00046 -0.00274 0.00448
F2 0.00230 0.00094 -0.00234
F3 -0.01550 0.03257 -0.00088
F4 -0.00164 -0.00509 0.00884
F5 0.00365 -0.00130 -0.00025
F6 -0.00056 -0.00100 0.00143
F7 -0.00003 -0.00124 -0.00024
F8 -0.00088 -0.00088 -0.00022
F9 0.00061 -0.00134 0.00071
F10 -0.00161 -0.01060 -0.00959
F11 0.00189 0.00226 0.00356
F12 -0.00199 0.00303 0.00084
F13 -0.00018 0.00040 0.00081
F14 0.00295 0.00136 0.00335
F15 0.00119 0.00130 0.00109
F16 0.00067 0.00229 0.00036
F17 -0.00456 -0.00070 -0.00013
F18 -0.00015 0.00005 0.00000
F19 -0.00074 -0.00276 -0.00510
F20 0.00123 -0.00122 -0.00055
F21 0.00019 -0.00210 -0.00106
F22 0.00107 -0.00127 -0.00075
F23 0.00394 0.00226 -0.00351
F24 0.00005 -0.00020 0.00090
K1 -0.00060 0.00041 0.00162
K2 -0.00246 0.00142 -0.00033
K3 0.00011 0.00006 -0.00085
K4 -0.00042 -0.00142 0.00036
K5 0.00111 0.00042 0.00079
K6 0.00134 -0.00087 -0.00017
K7 -0.00006 -0.00035 -0.00071
K8 0.00176 -0.00156 0.00038
Mn1 0.00280 -0.00624 -0.00012
Co1 -0.00081 0.00201 0.00052
Co2 -0.00225 0.00030 -0.00158
Cu1 0.00028 0.00285 -0.00075
Cu2 0.00938 -0.01700 0.00005
Zn1 -0.00025 0.00272 0.00011
Zn2 -0.00218 -0.00012 -0.00041
Pt1 0.00084 0.00336 -0.00067

F3 moved by -0.00001 -0.00675 0.01339; energy -78396.360393
F1 0.00036 -0.01404 0.00717
F2 -0.01217 0.00007 0.00526
F3 -0.00054 0.01742 -0.18712
F4 -0.00058 -0.02204 0.00896
F5 0.00291 -0.00096 -0.00006
F6 -0.00015 -0.00160 0.01083
F7 -0.00062 0.00146 0.00075
F8 0.00060 -0.00066 0.00033
F9 0.00035 -0.00049 -0.00200
F10 -0.00095 0.01267 0.00060
F11 0.01069 0.00150 0.00434
F12 -0.00037 0.00106 0.01145
F13 -0.00063 -0.00141 0.00073
F14 0.01433 0.00023 0.00447
F15 -0.00023 0.00077 -0.00311
F16 0.00009 0.00160 -0.00017
F17 -0.00383 -0.00080 -0.00025
F18 -0.00036 0.00051 0.00462
F19 0.00034 0.01172 0.00187
F20 -0.00027 -0.00044 0.00025
F21 0.00013 -0.00103 -0.00505
F22 0.00052 0.00141 -0.00060
F23 -0.01024 0.00172 0.00321
F24 -0.00031 0.00043 0.00476
K1 0.00142 -0.00170 -0.00205
K2 -0.00158 0.00100 0.00339
K3 -0.00021 0.00185 -0.00334
K4 0.00013 -0.00223 0.00417
K5 -0.00095 -0.00107 -0.00204
K6 0.00093 0.00108 0.00356
K7 0.00022 0.00143 -0.00320
K8 0.00023 -0.00143 0.00436
Mn1 0.00026 -0.00311 0.03857
Co1 -0.00079 0.00354 -0.00256
Co2 0.00031 0.00051 -0.00187
Cu1 0.00037 0.00531 -0.00184
Cu2 -0.00068 -0.00941 0.09222
Zn1 -0.00012 -0.00204 -0.00054
Zn2 0.00066 -0.00029 0.00062
Pt1 0.00074 -0.00254 -0.00066

F3 moved by 0.00001 0.00675 -0.01339; energy -78396.360366
F1 0.00019 0.01470 -0.00701
F2 0.01326 -0.00163 -0.00508
F3 0.00011 -0.01685 0.19341
F4 0.00036 0.02572 -0.00985
F5 0.00234 0.00046 -0.00058
F6 -0.00051 -0.00016 -0.01001
F7 -0.00042 -0.00391 -0.00021
F8 -0.00040 0.00037 -0.00082
F9 0.00034 0.00158 0.00291
F10 -0.00055 -0.01811 -0.00071
F11 -0.01358 -0.00177 -0.00444
F12 0.00007 -0.00158 -0.01093
F13 -0.00059 0.00285 -0.00007
F14 -0.01399 -0.00148 -0.00405
F15 -0.00010 -0.00030 0.00549
F16 0.00002 0.00402 -0.00017
F17 -0.00321 0.00080 0.00000
F18 -0.00046 -0.00001 -0.00355
F19 0.00011 -0.01055 -0.00219
F20 0.00092 0.00026 -0.00119
F21 0.00011 0.00119 0.00356
F22 0.00054 -0.00432 0.00020
F23 0.01229 -0.00123 -0.00305
F24 -0.00044 -0.00030 -0.00207
K1 -0.00130 0.00198 0.00284
K2 0.00173 -0.00130 -0.00387
K3 0.00074 -0.00195 0.00355
K4 -0.00029 0.00092 -0.00372
K5 0.00182 0.00263 0.00275
K6 -0.00176 -0.00050 -0.00387
K7 -0.00069 -0.00216 0.00333
K8 -0.00045 0.00056 -0.00371
Mn1 -0.00078 0.00325 -0.03494
Co1 -0.00071 -0.00494 0.00449
Co2 0.00034 0.00183 -0.00190
Cu1 -0.00008 -0.00633 0.00098
Cu2 0.00333 0.01103 -0.10300
Zn1 -0.00044 0.00160 -0.00017
Zn2 0.00101 0.00179 -0.00183
Pt1 0.00114 0.00185 -0.00053

F4 moved by 0.01500 -0.00001 -0.00001; energy -78396.361485
F1 -0.00045 0.00044 0.00003
F2 0.00064 -0.00079 0.00006
F3 -0.00280 0.00067 -0.00023
F4 -0.03004 0.00148 -0.00069
F5 0.00876 -0.00978 0.00001
F6 -0.00265 -0.00051 0.00004
F7 0.00029 -0.00123 0.00029
F8 0.00004 0.00052 0.00043
F9 0.00119 0.00049 0.00047
F10 -0.00179 -0.00313 -0.00015
F11 0.00554 0.00556 0.00021
F12 -0.00268 -0.00025 0.00046
F13 0.00025 0.00067 0.00033
F14 0.00010 -0.00083 0.00037
F15 0.00120 0.00028 0.00111
F16 0.00301 0.00279 -0.00018
F17 0.00218 0.00944 0.00021
F18 0.00046 0.00038 0.00052
F19 -0.00050 0.00062 -0.00014
F20 0.00032 -0.00075 -0.00109
F21 -0.00193 -0.00022 -0.00132
F22 0.00061 -0.00140 -0.00020
F23 0.00742 -0.00581 -0.00001
F24 0.00088 0.00006 0.00139
K1 0.00004 0.00103 0.00064
K2 -0.00001 0.00080 -0.00021
K3 0.00064 -0.00015 -0.00173
K4 0.00068 -0.00053 0.00154
K5 0.00040 -0.00016 0.00008
K6 -0.00041 -0.00059 -0.00023
K7 0.00054 -0.00031 0.00139
K8 0.00124 -0.00056 -0.00065
Mn1 0.00112 0.00000 -0.00027
Co1 -0.00069 -0.00072 0.00089
Co2 -0.00106 0.00123 -0.00189
Cu1 0.01171 -0.00097 -0.00002
Cu2 0.00683 0.00198 -0.00034
Zn1 -0.00036 -0.00025 -0.00024
Zn2 -0.00570 0.00079 -0.00050
Pt1 -0.00502 -0.00030 -0.00040

F4 moved by -0.01500 0.00001 0.00001; energy -78396.361489
F1 0.00099 0.00045 0.00001
F2 0.00063 -0.00081 0.00010
F3 0.00282 0.00000 0.00047
F4 0.02978 0.00135 -0.00004
F5 -0.00355 0.00951 -0.00067
F6 0.00197 -0.00131 0.00103
F7 -0.00134 -0.00120 0.00027
F8 0.00018 -0.00080 -0.00091
F9 -0.00050 0.00062 0.00046
F10 0.00029 -0.00248 -0.00011
F11 -0.00808 -0.00593 -0.00035
F12 0.00237 -0.00014 0.00040
F13 -0.00147 0.00075 0.00033
F14 0.00004 -0.00045 0.00006
F15 -0.00155 0.00017 0.00126
F16 -0.00290 0.00281 -0.00016
F17 -0.00920 -0.00922 -0.00046
F18 -0.00128 0.00013 0.00053
F19 0.00096 0.00051 -0.00011
F20 0.00032 0.00058 0.00016
F21 0.00219 0.00034 -0.00041
F22 0.00046 -0.00138 -0.00022
F23 -0.00568 0.00618 0.00012
F24 -0.00163 0.00007 0.00131
K1 0.00007 -0.00077 0.00015
K2 0.00011 -0.00105 -0.00029
K3 -0.00029 0.00006 0.00182
K4 -0.00095 -0.00085 -0.00094
K5 0.00048 0.00171 0.00064
K6 -0.00036 0.00124 -0.00011
K7 -0.00081 -0.00042 -0.00140
K8 -0.00134 -0.00037 0.00146
Mn1 -0.00178 -0.00002 -0.00062
Co1 -0.00081 -0.00074 0.00092
Co2 0.00171 0.00111 -0.00191
Cu1 -0.01140 -0.00044 -0.00080
Cu2 -0.00450 0.00062 -0.00008
Zn1 -0.00020 -0.00021 -0.00045
Zn2 0.00737 0.00073 -0.00068
Pt1 0.00689 -0.00037 -0.00078

F4 moved by -0.00667 0.01343 0.00001; energy -78396.360776
F1 0.00053 -0.00082 -0.00049
F2 0.00018 -0.00082 -0.00164
F3 0.00185 0.00723 -0.01971
F4 0.01338 -0.13416 0.00022
F5 -0.01593 0.01077 -0.00153
F6 0.00232 0.00547 -0.03112
F7 -0.00094 -0.00039 0.00071
F8 0.00283 -0.00053 0.00136
F9 -0.00002 0.00039 0.00309
F10 -0.00010 -0.01124 -0.00007
F11 0.02574 0.00373 0.00084
F12 0.00094 0.00592 0.01989
F13 -0.00089 0.00281 0.00128
F14 0.00038 -0.00056 -0.00175
F15 -0.00083 0.00008 -0.00349
F16 -0.00127 -0.00526 -0.00021
F17 0.00935 0.00239 0.00080
F18 -0.00079 0.00023 -0.00169
F19 0.00054 -0.00072 -0.00026
F20 -0.00257 0.00014 0.00191
F21 0.00021 0.00638 0.02957
F22 0.00061 -0.00456 -0.00015
F23 -0.03151 0.00905 0.00019
F24 -0.00084 -0.00013 0.00650
K1 0.00127 -0.00400 -0.00032
K2 0.00137 -0.00452 0.00036
K3 0.00012 0.00478 0.00026
K4 0.00024 0.00414 0.00016
K5 -0.00084 -0.00279 -0.00022
K6 -0.00163 -0.00315 0.00037
K7 -0.00068 0.00444 -0.00120
K8 -0.00132 0.00446 0.00124
Mn1 -0.00037 0.00116 0.01111
Co1 -0.00065 -0.00043 -0.00527
Co2 0.00084 0.00015 0.00089
Cu1 -0.00601 0.04218 -0.00010
Cu2 -0.00240 0.05379 -0.00048
Zn1 -0.00055 -0.00028 -0.00949
Zn2 0.00372 0.00186 -0.00083
Pt1 0.00373 0.00281 -0.00073

F4 moved by 0.00667 -0.01343 -0.00001; energy -78396.360729
F1 0.00001 0.00170 0.00055
F2 0.00104 -0.00078 0.00179
F3 -0.00191 -0.00658 0.02077
F4 -0.01322 0.13799 -0.00082
F5 0.02051 -0.01099 0.00085
F6 -0.00290 -0.00724 0.03138
F7 -0.00011 -0.00207 -0.00017
F8 -0.00259 0.00025 -0.00184
F9 0.00071 0.00070 -0.00219
F10 -0.00147 0.00663 -0.00020
F11 -0.02889 -0.00391 -0.00098
F12 -0.00129 -0.00632 -0.01984
F13 -0.00033 -0.00135 -0.00059
F14 -0.00018 -0.00071 0.00217
F15 0.00049 0.00039 0.00589
F16 0.00138 0.01094 -0.00014
F17 -0.01609 -0.00260 -0.00104
F18 -0.00003 0.00027 0.00277
F19 -0.00008 0.00185 0.00000
F20 0.00320 -0.00031 -0.00283
F21 0.00006 -0.00621 -0.03050
F22 0.00050 0.00104 -0.00026
F23 0.03417 -0.00868 -0.00009
F24 0.00010 0.00028 -0.00382
K1 -0.00115 0.00428 0.00110
K2 -0.00127 0.00429 -0.00086
K3 0.00031 -0.00487 -0.00014
K4 -0.00042 -0.00553 0.00039
K5 0.00170 0.00435 0.00091
K6 0.00085 0.00382 -0.00068
K7 0.00034 -0.00519 0.00122
K8 0.00112 -0.00541 -0.00049
Mn1 -0.00029 -0.00118 -0.01199
Co1 -0.00086 -0.00102 0.00719
Co2 -0.00019 0.00219 -0.00471
Cu1 0.00626 -0.03818 -0.00073
Cu2 0.00445 -0.05775 0.00002
Zn1 -0.00002 -0.00019 0.00871
Zn2 -0.00212 -0.00032 -0.00036
Pt1 -0.00180 -0.00359 -0.00044

F4 moved by -0.00001 -0.00675 0.01339; energy -78396.361269
F1 0.00030 0.00079 0.00222
F2 0.00093 -0.00147 0.00215
F3 -0.00055 -0.01285 0.01528
F4 -0.00040 0.07052 -0.02938
F5 0.01073 -0.00404 -0.00209
F6 -0.00145 -0.00986 0.02167
F7 -0.00051 -0.00114 0.00126
F8 -0.00017 0.00056 0.00010
F9 0.00030 0.00124 -0.00082
F10 -0.00085 0.00167 -0.00126
F11 -0.01592 -0.00307 -0.00270
F12 -0.00009 0.00549 -0.00449
F13 -0.00062 0.00026 0.00117
F14 -0.00008 -0.00133 0.00241
F15 -0.00021 -0.00025 0.00338
F16 0.00007 0.00680 -0.00133
F17 -0.01062 -0.00285 -0.00287
F18 -0.00057 -0.00025 0.00156
F19 0.00025 0.00066 0.00203
F20 0.00066 0.00063 -0.00020
F21 0.00032 0.00234 -0.01019
F22 0.00053 -0.00006 -0.00154
F23 0.01558 -0.00277 -0.00219
F24 -0.00041 0.00078 -0.00105
K1 -0.00047 0.00198 0.00047
K2 -0.00046 0.00180 -0.00069
K3 -0.00137 -0.00251 0.00094
K4 0.00079 -0.00314 0.00111
K5 0.00105 0.00280 0.00049
K6 0.00012 0.00223 -0.00059
K7 0.00135 -0.00285 0.00113
K8 -0.00054 -0.00290 0.00154
Mn1 -0.00074 0.00159 -0.01202
Co1 -0.00084 -0.00224 0.00054
Co2 0.00028 0.00241 -0.00471
Cu1 0.00092 -0.02047 0.00485
Cu2 0.00147 -0.02719 0.01199
Zn1 -0.00017 -0.00160 0.00036
Zn2 0.00075 0.00020 0.00081
Pt1 0.00065 -0.00190 0.00068

F4 moved by 0.00001 0.00675 -0.01339; energy -78396.361302
F1 0.00024 0.00007 -0.00218
F2 0.00030 -0.00014 -0.00200
F3 0.00055 0.01301 -0.01457
F4 0.00018 -0.06694 0.02848
F5 -0.00555 0.00351 0.00150
F6 0.00082 0.00836 -0.02110
F7 -0.00053 -0.00129 -0.00070
F8 0.00039 -0.00084 -0.00058
F9 0.00039 -0.00014 0.00173
F10 -0.00065 -0.00705 0.00097
F11 0.01330 0.00288 0.00254
F12 -0.00021 -0.00587 0.00521
F13 -0.00060 0.00117 -0.00050
F14 0.00028 0.00005 -0.00199
F15 -0.00013 0.00071 -0.00103
F16 0.00004 -0.00120 0.00099
F17 0.00360 0.00280 0.00265
F18 -0.00025 0.00075 -0.00049
F19 0.00021 0.00051 -0.00227
F20 -0.00002 -0.00080 -0.00073
F21 -0.00007 -0.00216 0.00859
F22 0.00054 -0.00288 0.00118
F23 -0.01377 0.00333 0.00226
F24 -0.00034 -0.00064 0.00377
K1 0.00060 -0.00173 0.00030
K2 0.00054 -0.00203 0.00021
K3 0.00177 0.00243 -0.00086
K4 -0.00102 0.00175 -0.00052
K5 -0.00019 -0.00126 0.00020
K6 -0.00088 -0.00157 0.00027
K7 -0.00166 0.00214 -0.00114
K8 0.00040 0.00197 -0.00074
Mn1 0.00008 -0.00161 0.01116
Co1 -0.00067 0.00081 0.00130
Co2 0.00037 -0.00006 0.00091
Cu1 -0.00065 0.02028 -0.00543
Cu2 0.00085 0.02805 -0.01245
Zn1 -0.00039 0.00112 -0.00107
Zn2 0.00092 0.00131 -0.00200
Pt1 0.00123 0.00123 -0.00186

F5 moved by 0.01500 -0.00001 -0.00001; energy -78396.359930
F1 0.00028 -0.00131 -0.00086
F2 -0.00132 -0.00083 0.00009
F3 -0.00003 -0.00085 -0.00008
F4 0.00602 -0.01585 0.00007
F5 -0.24146 -0.00058 -0.00454
F6 0.00742 -0.00076 -0.01413
F7 -0.00056 -0.00131 0.00025
F8 0.00223 -0.00016 -0.00013
F9 0.00131 0.00067 -0.01236
F10 0.00081 -0.01700 -0.00018
F11 -0.00144 0.00015 -0.00008
F12 -0.00019 -0.00129 -0.00020
F13 -0.00059 0.00270 0.00127
F14 0.00212 -0.00063 0.00022
F15 -0.00023 0.00140 0.00173
F16 0.00171 0.01701 -0.00008
F17 0.01372 0.00009 0.00088
F18 0.00174 0.00034 0.01313
F19 0.00018 0.00043 -0.00005
F20 -0.00168 -0.00009 -0.00039
F21 0.00437 0.00040 0.01300
F22 0.00617 0.01523 0.00013
F23 0.00146 0.00044 0.00004
F24 -0.00041 0.00122 0.00150
K1 0.00331 -0.00024 0.00084
K2 0.00303 -0.00045 -0.00062
K3 0.00318 0.00031 0.00051
K4 0.00328 -0.00046 -0.00007
K5 -0.00232 0.00080 0.00037
K6 -0.00264 0.00036 -0.00022
K7 -0.00266 -0.00045 0.00003
K8 -0.00277 -0.00057 0.00032
Mn1 -0.00006 0.00078 0.00330
Co1 -0.00084 0.00005 0.00458
Co2 0.00063 0.00053 -0.00566
Cu1 0.12425 0.00026 0.00627
Cu2 0.00133 0.00903 0.00018
Zn1 -0.00028 -0.00103 -0.00420
Zn2 0.00095 -0.00759 -0.00082
Pt1 0.06997 -0.00076 -0.00409

F5 moved by -0.01500 0.00001 0.00001; energy -78396.359888
F1 0.00026 0.00219 0.00090
F2 0.00256 -0.00076 0.00008
F3 0.00004 0.00146 0.00045
F4 -0.00628 0.01872 -0.00074
F5 0.23933 -0.00007 0.00254
F6 -0.00806 -0.00100 0.01455
F7 -0.00047 -0.00113 0.00030
F8 -0.00199 -0.00011 -0.00034
F9 -0.00055 0.00043 0.01347
F10 -0.00225 0.01171 -0.00009
F11 -0.00123 -0.00037 -0.00005
F12 -0.00012 0.00085 0.00093
F13 -0.00063 -0.00124 -0.00059
F14 -0.00194 -0.00067 0.00018
F15 -0.00011 -0.00093 0.00066
F16 -0.00155 -0.01158 -0.00027
F17 -0.01989 -0.00009 -0.00114
F18 -0.00253 0.00016 -0.01228
F19 0.00025 0.00070 -0.00019
F20 0.00230 -0.00009 -0.00054
F21 -0.00420 -0.00023 -0.01417
F22 -0.00515 -0.01777 -0.00054
F23 0.00040 0.00006 0.00006
F24 -0.00034 -0.00108 0.00119
K1 -0.00317 0.00056 -0.00011
K2 -0.00291 0.00027 0.00018
K3 -0.00266 -0.00046 -0.00035
K4 -0.00336 -0.00097 0.00058
K5 0.00317 0.00072 0.00037
K6 0.00185 0.00026 -0.00014
K7 0.00221 -0.00024 0.00013
K8 0.00246 -0.00033 0.00030
Mn1 -0.00056 -0.00079 -0.00413
Co1 -0.00068 -0.00150 -0.00273
Co2 -0.00001 0.00180 0.00185
Cu1 -0.10975 -0.00114 -0.00609
Cu2 0.00100 -0.00709 -0.00059
Zn1 -0.00027 0.00056 0.00341
Zn2 0.00072 0.00904 -0.00036
Pt1 -0.07590 0.00015 0.00334

F5 moved by -0.00667 0.01343 0.00001; energy -78396.361156
F1 -0.00024 0.00119 0.00098
F2 0.00157 -0.00104 -0.00017
F3 -0.00038 0.00166 0.00002
F4 -0.01129 0.01572 -0.00098
F5 0.10861 -0.02709 0.00105
F6 -0.00372 -0.00316 0.00666
F7 -0.00060 -0.00116 -0.00023
F8 -0.00075 0.00024 0.00005
F9 -0.00007 -0.00021 0.00625
F10 -0.00400 0.00410 0.00002
F11 -0.00036 0.00159 -0.00013
F12 -0.00067 0.00118 0.00091
F13 -0.00011 -0.00018 0.00048
F14 -0.00087 -0.00030 0.00049
F15 0.00032 0.00060 0.00119
F16 0.00189 -0.00313 -0.00034
F17 -0.01087 -0.00665 -0.00057
F18 -0.00130 -0.00048 -0.00515
F19 0.00029 0.00054 -0.00074
F20 0.00111 0.00005 -0.00085
F21 -0.00164 -0.00199 -0.00666
F22 0.00629 -0.00223 0.00004
F23 -0.00011 0.00197 0.00011
F24 0.00024 0.00055 0.00103
K1 -0.00106 0.00205 0.00031
K2 -0.00093 0.00037 -0.00146
K3 -0.00136 0.00151 -0.00007
K4 -0.00194 -0.00036 0.00186
K5 0.00141 0.00053 0.00083
K6 0.00037 0.00018 -0.00076
K7 0.00109 -0.00047 -0.00046
K8 0.00123 -0.00056 0.00081
Mn1 0.00005 -0.00021 -0.00193
Co1 -0.00011 -0.00132 -0.00082
Co2 -0.00029 0.00150 -0.00036
Cu1 -0.05004 0.01508 -0.00302
Cu2 0.00214 -0.00688 -0.00042
Zn1 -0.00088 0.00000 0.00137
Zn2 -0.00046 0.00001 -0.00046
Pt1 -0.03255 0.00677 0.00111

F5 moved by 0.00667 -0.01343 -0.00001; energy -78396.361195
F1 0.00078 -0.00031 -0.00094
F2 -0.00032 -0.00057 0.00033
F3 0.00040 -0.00105 0.00035
F4 0.01146 -0.01284 0.00033
F5 -0.10459 0.02648 -0.00173
F6 0.00303 0.00143 -0.00578
F7 -0.00046 -0.00128 0.00078
F8 0.00097 -0.00052 -0.00054
F9 0.00077 0.00130 -0.00533
F10 0.00238 -0.00950 -0.00027
F11 -0.00233 -0.00184 0.00000
F12 0.00036 -0.00162 -0.00018
F13 -0.00112 0.00162 0.00019
F14 0.00104 -0.00098 -0.00005
F15 -0.00066 -0.00014 0.00118
F16 -0.00181 0.00875 -0.00001
F17 0.00390 0.00666 0.00031
F18 0.00048 0.00097 0.00619
F19 0.00016 0.00060 0.00050
F20 -0.00048 -0.00022 -0.00009
F21 0.00185 0.00219 0.00508
F22 -0.00521 -0.00072 -0.00045
F23 0.00199 -0.00144 0.00000
F24 -0.00099 -0.00041 0.00167
K1 0.00116 -0.00159 0.00030
K2 0.00101 -0.00050 0.00105
K3 0.00186 -0.00176 0.00013
K4 0.00185 -0.00111 -0.00133
K5 -0.00053 0.00103 -0.00012
K6 -0.00113 0.00049 0.00044
K7 -0.00153 -0.00027 0.00060
K8 -0.00152 -0.00038 -0.00017
Mn1 -0.00070 0.00019 0.00103
Co1 -0.00140 -0.00013 0.00269
Co2 0.00094 0.00084 -0.00346
Cu1 0.05226 -0.01551 0.00233
Cu2 0.00019 0.00879 0.00000
Zn1 0.00031 -0.00047 -0.00208
Zn2 0.00213 0.00149 -0.00072
Pt1 0.03351 -0.00768 -0.00224

F5 moved by -0.00001 -0.00675 0.01339; energy -78396.361497
F1 0.00004 0.00130 0.00070
F2 0.00093 -0.00095 0.00199
F3 0.00021 -0.00020 0.00053
F4 0.00454 -0.00265 -0.00244
F5 -0.00024 0.01301 -0.02511
F6 -0.00862 0.00007 0.00509
F7 -0.00039 -0.00185 0.00134
F8 0.00050 -0.00002 0.00064
F9 -0.00184 0.00092 0.00104
F10 0.00054 -0.00260 -0.00109
F11 -0.00182 -0.00096 -0.00067
F12 0.00003 -0.00064 0.00013
F13 -0.00038 0.00172 0.00110
F14 -0.00018 -0.00050 0.00106
F15 -0.00039 -0.00022 0.00131
F16 -0.00117 0.00234 -0.00103
F17 -0.00297 0.00334 -0.00682
F18 0.00156 0.00057 0.00022
F19 0.00017 -0.00060 0.00136
F20 0.00001 -0.00051 0.00119
F21 0.00728 0.00122 0.00604
F22 -0.00336 -0.00394 -0.00267
F23 0.00137 -0.00066 -0.00062
F24 -0.00061 -0.00042 0.00154
K1 -0.00033 -0.00025 0.00164
K2 0.00028 -0.00169 0.00082
K3 0.00013 -0.00100 0.00186
K4 0.00061 0.00036 -0.00011
K5 0.00074 0.00132 0.00020
K6 -0.00054 -0.00019 -0.00010
K7 -0.00012 -0.00076 0.00034
K8 -0.00045 0.00012 -0.00004
Mn1 0.00023 0.00009 -0.00389
Co1 -0.00056 -0.00068 -0.00101
Co2 -0.00026 0.00107 -0.00386
Cu1 0.00637 -0.00826 0.01556
Cu2 0.00070 0.00324 0.00077
Zn1 -0.00047 -0.00010 -0.00403
Zn2 0.00142 0.00283 0.00038
Pt1 -0.00295 -0.00385 0.00664

F5 moved by 0.00001 0.00675 -0.01339; energy -78396.361501
F1 0.00050 -0.00041 -0.00065
F2 0.00032 -0.00068 -0.00184
F3 -0.00019 0.00081 -0.00020
F4 -0.00474 0.00602 0.00172
F5 0.00561 -0.01372 0.02477
F6 0.00815 -0.00188 -0.00427
F7 -0.00068 -0.00059 -0.00079
F8 -0.00027 -0.00026 -0.00112
F9 0.00245 0.00019 -0.00016
F10 -0.00207 -0.00291 0.00084
F11 -0.00083 0.00072 0.00054
F12 -0.00035 0.00021 0.00063
F13 -0.00085 -0.00028 -0.00043
F14 0.00035 -0.00078 -0.00064
F15 0.00003 0.00068 0.00104
F16 0.00125 0.00330 0.00067
F17 -0.00417 -0.00334 0.00654
F18 -0.00246 -0.00008 0.00087
F19 0.00030 0.00173 -0.00160
F20 0.00062 0.00037 -0.00212
F21 -0.00685 -0.00101 -0.00749
F22 0.00443 0.00093 0.00230
F23 0.00047 0.00119 0.00073
F24 -0.00012 0.00057 0.00118
K1 0.00042 0.00085 -0.00117
K2 -0.00019 0.00146 -0.00129
K3 0.00036 0.00090 -0.00167
K4 -0.00072 -0.00193 0.00078
K5 0.00013 0.00024 0.00049
K6 -0.00023 0.00086 -0.00021
K7 -0.00031 0.00002 -0.00023
K8 0.00017 -0.00106 0.00071
Mn1 -0.00091 -0.00009 0.00303
Co1 -0.00093 -0.00078 0.00286
Co2 0.00094 0.00129 0.00006
Cu1 -0.00704 0.00731 -0.01653
Cu2 0.00163 -0.00138 -0.00118
Zn1 -0.00011 -0.00038 0.00329
Zn2 0.00025 -0.00131 -0.00156
Pt1 0.00565 0.00321 -0.00791

F6 moved by 0.01500 -0.00001 -0.00001; energy -78396.361494
F1 -0.00206 0.00144 0.00047
F2 0.00660 -0.00075 0.00606
F3 -0.00040 0.00037 0.00041
F4 -0.00242 0.00352 -0.00074
F5 0.01032 -0.00017 -0.00954
F6 -0.02864 -0.00182 -0.00144
F7 0.00079 -0.00124 0.00015
F8 0.00008 0.00058 -0.00031
F9 0.00078 0.00059 0.00047
F10 0.00010 -0.00275 -0.00001
F11 -0.00130 0.00067 0.00021
F12 -0.00004 -0.00009 0.00054
F13 0.00049 0.00072 0.00025
F14 0.00388 -0.00076 -0.00622
F15 0.00063 0.00014 0.00114
F16 0.00096 0.00279 -0.00005
F17 0.00122 0.00002 0.00910
F18 0.00280 0.00018 0.00072
F19 -0.00216 -0.00026 0.00020
F20 0.00023 -0.00089 -0.00060
F21 -0.00062 0.00004 -0.00021
F22 -0.00175 -0.00342 -0.00073
F23 0.00081 -0.00044 0.00007
F24 -0.00029 -0.00007 0.00145
K1 -0.00075 0.00315 0.00049
K2 0.00003 0.00054 0.00064
K3 -0.00097 -0.00337 0.00020
K4 -0.00018 -0.00060 0.00021
K5 0.00302 0.00074 0.00011
K6 -0.00041 -0.00041 -0.00096
K7 0.00124 0.00084 -0.00006
K8 -0.00004 -0.00047 0.00041
Mn1 0.00705 0.00003 0.00500
Co1 -0.00096 -0.00109 0.00107
Co2 -0.00579 0.00120 -0.00141
Cu1 0.01114 -0.00045 -0.00420
Cu2 0.00127 0.00049 -0.00053
Zn1 -0.00015 0.00007 -0.00027
Zn2 0.00080 0.00124 -0.00078
Pt1 -0.00529 -0.00030 -0.00128

F6 moved by -0.01500 0.00001 0.00001; energy -78396.361505
F1 0.00261 -0.00046 -0.00039
F2 -0.00537 -0.00085 -0.00605
F3 0.00042 0.00025 -0.00004
F4 0.00220 -0.00003 0.00002
F5 -0.00516 -0.00034 0.00915
F6 0.02770 -0.00004 0.00180
F7 -0.00184 -0.00119 0.00039
F8 0.00015 -0.00086 -0.00018
F9 -0.00008 0.00052 0.00046
F10 -0.00160 -0.00270 -0.00024
F11 -0.00134 -0.00090 -0.00033
F12 -0.00026 -0.00034 0.00023
F13 -0.00171 0.00072 0.00041
F14 -0.00372 -0.00052 0.00652
F15 -0.00098 0.00031 0.00120
F16 -0.00085 0.00280 -0.00029
F17 -0.00826 -0.00002 -0.00917
F18 -0.00360 0.00032 0.00034
F19 0.00261 0.00130 -0.00041
F20 0.00040 0.00072 -0.00033
F21 0.00087 0.00012 -0.00121
F22 0.00283 0.00030 0.00027
F23 0.00102 0.00096 0.00004
F24 -0.00046 0.00020 0.00127
K1 0.00075 -0.00281 0.00029
K2 0.00007 -0.00079 -0.00113
K3 0.00139 0.00324 0.00001
K4 0.00008 -0.00077 0.00024
K5 -0.00195 0.00103 0.00060
K6 -0.00036 0.00106 0.00064
K7 -0.00151 -0.00172 0.00019
K8 -0.00023 -0.00045 0.00024
Mn1 -0.00758 -0.00003 -0.00525
Co1 -0.00054 -0.00039 0.00079
Co2 0.00644 0.00114 -0.00235
Cu1 -0.01079 -0.00054 0.00300
Cu2 0.00105 0.00134 0.00008
Zn1 -0.00041 -0.00050 -0.00047
Zn2 0.00087 0.00032 -0.00041
Pt1 0.00717 -0.00037 0.00007

F6 moved by -0.00667 0.01343 0.00001; energy -78396.361505
F1 0.00172 0.00530 0.00617
F2 -0.00184 -0.00283 -0.00262
F3 0.00024 0.00042 -0.00055
F4 0.00125 0.00742 -0.00595
F5 -0.00069 -0.00255 0.00368
F6 0.01126 -0.02439 0.00012
F7 -0.00100 -0.00097 -0.00029
F8 0.00143 0.00081 -0.00031
F9 0.00019 0.00088 0.00100
F10 -0.00103 -0.00308 0.00042
F11 0.00034 0.00095 0.00001
F12 0.00002 0.00186 0.00041
F13 -0.00120 0.00090 0.00094
F14 -0.00193 -0.00264 0.00316
F15 -0.00052 0.00067 0.00174
F16 -0.00046 0.00292 -0.00073
F17 -0.00563 -0.00223 -0.00424
F18 -0.00184 -0.00084 0.00050
F19 0.00095 0.00552 -0.00653
F20 -0.00093 0.00159 -0.00033
F21 0.00040 -0.00037 -0.00130
F22 0.00112 0.00529 0.00637
F23 -0.00072 0.00190 0.00000
F24 -0.00064 0.00255 0.00134
K1 0.00296 -0.00173 0.00028
K2 0.00085 -0.00046 -0.00161
K3 -0.00215 0.00040 0.00017
K4 -0.00003 -0.00072 0.00114
K5 -0.00077 0.00308 0.00032
K6 -0.00116 0.00063 -0.00078
K7 0.00046 -0.00004 0.00019
K8 -0.00015 -0.00043 0.00133
Mn1 -0.00351 0.00653 -0.00160
Co1 -0.00085 -0.00425 0.00060
Co2 0.00307 0.00212 -0.00237
Cu1 -0.00467 0.00471 0.00065
Cu2 0.00086 -0.00244 0.00027
Zn1 -0.00012 -0.00391 -0.00004
Zn2 0.00105 -0.00326 -0.00105
Pt1 0.00367 0.00068 -0.00054

F6 moved by 0.00667 -0.01343 -0.00001; energy -78396.361522
F1 -0.00122 -0.00441 -0.00624
F2 0.00315 0.00120 0.00277
F3 -0.00022 0.00019 0.00094
F4 -0.00151 -0.00403 0.00539
F5 0.00600 0.00201 -0.00433
F6 -0.01220 0.02282 0.00046
F7 -0.00005 -0.00148 0.00084
F8 -0.00120 -0.00109 -0.00017
F9 0.00050 0.00022 -0.00010
F10 -0.00048 -0.00240 -0.00067
F11 -0.00298 -0.00118 -0.00013
F12 -0.00034 -0.00231 0.00035
F13 -0.00001 0.00056 -0.00028
F14 0.00204 0.00138 -0.00273
F15 0.00017 -0.00020 0.00064
F16 0.00058 0.00270 0.00039
F17 -0.00149 0.00227 0.00397
F18 0.00102 0.00135 0.00056
F19 -0.00047 -0.00439 0.00617
F20 0.00156 -0.00176 -0.00062
F21 -0.00016 0.00054 -0.00014
F22 -0.00003 -0.00828 -0.00663
F23 0.00255 -0.00139 0.00013
F24 -0.00008 -0.00242 0.00137
K1 -0.00298 0.00215 0.00049
K2 -0.00075 0.00020 0.00111
K3 0.00264 -0.00053 0.00004
K4 -0.00007 -0.00066 -0.00069
K5 0.00169 -0.00147 0.00039
K6 0.00039 0.00001 0.00045
K7 -0.00057 -0.00105 -0.00006
K8 -0.00013 -0.00050 -0.00069
Mn1 0.00291 -0.00656 0.00136
Co1 -0.00064 0.00281 0.00127
Co2 -0.00243 0.00022 -0.00143
Cu1 0.00500 -0.00571 -0.00197
Cu2 0.00148 0.00430 -0.00073
Zn1 -0.00047 0.00344 -0.00069
Zn2 0.00061 0.00477 -0.00016
Pt1 -0.00179 -0.00135 -0.00065

F6 moved by -0.00001 -0.00675 0.01339; energy -78396.360665
F1 0.00059 0.01223 0.00102
F2 0.01387 0.00016 0.00374
F3 0.00001 -0.00079 0.01046
F4 -0.00075 -0.03351 0.00825
F5 -0.01041 0.00073 0.00433
F6 -0.00109 0.01047 -0.15155
F7 -0.00054 -0.00287 0.00040
F8 -0.00078 -0.00079 -0.00025
F9 0.00045 0.00083 0.00417
F10 -0.00080 0.00030 -0.00031
F11 -0.00266 -0.00070 -0.00017
F12 -0.00029 -0.00160 -0.00308
F13 -0.00068 0.00198 0.00002
F14 -0.01344 0.00046 0.00628
F15 -0.00021 0.00102 0.00642
F16 0.00012 0.00167 0.00002
F17 0.00924 0.00118 0.00750
F18 -0.00057 0.00077 -0.00429
F19 0.00078 -0.01554 0.00746
F20 0.00125 -0.00080 -0.00083
F21 0.00030 -0.00053 -0.00596
F22 0.00005 0.02535 0.00215
F23 0.00213 -0.00021 0.00030
F24 -0.00024 -0.00089 -0.00309
K1 -0.00147 0.00114 0.00507
K2 0.00122 -0.00144 -0.00354
K3 0.00134 -0.00022 0.00452
K4 -0.00029 0.00051 -0.00378
K5 0.00079 0.00056 0.00522
K6 -0.00157 -0.00105 -0.00343
K7 -0.00031 -0.00171 0.00466
K8 0.00002 0.00104 -0.00408
Mn1 0.00293 -0.00314 0.05865
Co1 -0.00057 -0.00234 0.00116
Co2 0.00073 0.00076 -0.00175
Cu1 -0.00171 -0.00230 0.04588
Cu2 0.00151 0.00872 -0.00233
Zn1 -0.00039 0.00525 0.00054
Zn2 0.00062 -0.00342 -0.00043
Pt1 0.00082 -0.00130 0.00066

F6 moved by 0.00001 0.00675 -0.01339; energy -78396.360634
F1 -0.00005 -0.01134 -0.00086
F2 -0.01272 -0.00179 -0.00355
F3 0.00001 0.00138 -0.01003
F4 0.00050 0.03583 -0.00875
F5 0.01531 -0.00120 -0.00502
F6 0.00108 -0.01200 0.15432
F7 -0.00051 0.00043 0.00017
F8 0.00100 0.00052 -0.00023
F9 0.00025 0.00028 -0.00322
F10 -0.00070 -0.00575 0.00004
F11 -0.00005 0.00046 0.00002
F12 -0.00002 0.00115 0.00372
F13 -0.00054 -0.00057 0.00066
F14 0.01375 -0.00178 -0.00585
F15 -0.00013 -0.00055 -0.00401
F16 -0.00002 0.00394 -0.00038
F17 -0.01590 -0.00113 -0.00770
F18 -0.00027 -0.00027 0.00532
F19 -0.00034 0.01698 -0.00785
F20 -0.00061 0.00064 -0.00009
F21 -0.00004 0.00073 0.00393
F22 0.00101 -0.02773 -0.00262
F23 -0.00023 0.00073 -0.00021
F24 -0.00051 0.00103 0.00575
K1 0.00153 -0.00080 -0.00428
K2 -0.00113 0.00121 0.00301
K3 -0.00089 0.00005 -0.00427
K4 0.00021 -0.00191 0.00420
K5 0.00015 0.00109 -0.00448
K6 0.00080 0.00171 0.00307
K7 -0.00004 0.00088 -0.00450
K8 -0.00033 -0.00198 0.00470
Mn1 -0.00403 0.00267 -0.06580
Co1 -0.00093 0.00086 0.00068
Co2 -0.00008 0.00159 -0.00210
Cu1 0.00173 0.00159 -0.04204
Cu2 0.00082 -0.00670 0.00198
Zn1 -0.00017 -0.00576 -0.00122
Zn2 0.00105 0.00488 -0.00073
Pt1 0.00105 0.00063 -0.00178

F7 moved by 0.01500 -0.00001 -0.00001; energy -78396.361463
F1 -0.00074 0.00044 -0.00085
F2 0.00622 -0.00927 -0.00032
F3 0.00101 0.00024 0.00003
F4 0.00071 0.00156 -0.00037
F5 0.00257 -0.00035 -0.00021
F6 0.00098 -0.00077 0.00047
F7 -0.03263 -0.00113 0.00004
F8 0.00578 -0.00735 0.00011
F9 -0.00201 0.00058 0.00014
F10 -0.00139 -0.00273 -0.00014
F11 -0.00133 -0.00079 -0.00070
F12 -0.00195 -0.00045 -0.00016
F13 -0.00141 0.00057 0.00103
F14 0.00473 0.00612 0.00074
F15 -0.00210 0.00032 0.00148
F16 -0.00046 0.00283 -0.00017
F17 -0.00350 -0.00008 -0.00005
F18 -0.00277 0.00119 -0.00020
F19 0.00365 0.00061 -0.00015
F20 0.00618 0.00788 -0.00014
F21 0.00141 0.00019 -0.00085
F22 0.00148 -0.00141 -0.00014
F23 0.00088 0.00092 0.00074
F24 0.00099 0.00008 0.00146
K1 0.00116 0.00007 -0.00098
K2 0.00002 -0.00106 -0.00038
K3 0.00023 0.00097 0.00022
K4 0.00015 -0.00061 0.00236
K5 0.00081 0.00076 0.00190
K6 -0.00032 0.00116 0.00002
K7 -0.00017 -0.00124 -0.00019
K8 -0.00033 -0.00042 -0.00204
Mn1 -0.00643 0.00004 -0.00028
Co1 0.01047 -0.00199 0.00257
Co2 0.01211 0.00253 -0.00334
Cu1 -0.00111 -0.00048 -0.00039
Cu2 0.00119 0.00096 0.00007
Zn1 -0.00671 -0.00031 -0.00024
Zn2 0.00061 0.00071 -0.00078
Pt1 0.00201 -0.00028 -0.00032

F7 moved by -0.01500 0.00001 0.00001; energy -78396.361479
F1 0.00128 0.00043 0.00090
F2 -0.00496 0.00747 0.00047
F3 -0.00100 0.00036 0.00031
F4 -0.00093 0.00169 -0.00032
F5 0.00267 -0.00015 -0.00043
F6 -0.00164 -0.00101 0.00039
F7 0.03151 -0.00120 0.00040
F8 -0.00558 0.00725 -0.00058
F9 0.00270 0.00046 0.00090
F10 -0.00011 -0.00275 -0.00012
F11 -0.00132 0.00056 0.00057
F12 0.00163 -0.00002 0.00081
F13 0.00018 0.00088 -0.00036
F14 -0.00456 -0.00757 -0.00034
F15 0.00174 0.00018 0.00098
F16 0.00057 0.00279 -0.00018
F17 -0.00354 0.00009 -0.00021
F18 0.00197 -0.00063 0.00115
F19 -0.00320 0.00052 -0.00010
F20 -0.00554 -0.00786 -0.00078
F21 -0.00117 -0.00001 -0.00067
F22 -0.00042 -0.00147 -0.00025
F23 0.00096 -0.00040 -0.00063
F24 -0.00174 0.00008 0.00124
K1 -0.00086 0.00020 0.00192
K2 0.00008 0.00082 -0.00012
K3 0.00028 -0.00106 -0.00001
K4 -0.00011 -0.00077 -0.00202
K5 -0.00011 0.00079 -0.00105
K6 -0.00046 -0.00051 -0.00035
K7 -0.00026 0.00051 0.00032
K8 -0.00008 -0.00051 0.00260
Mn1 0.00577 -0.00002 -0.00058
Co1 -0.01195 -0.00006 -0.00074
Co2 -0.01143 0.00029 -0.00043
Cu1 0.00141 -0.00050 -0.00044
Cu2 0.00113 0.00093 -0.00044
Zn1 0.00615 -0.00020 -0.00050
Zn2 0.00105 0.00078 -0.00044
Pt1 -0.00013 -0.00039 -0.00085

F7 moved by -0.00667 0.01343 0.00001; energy -78396.360586
F1 0.00111 0.00825 -0.00013
F2 -0.01804 0.00855 -0.00008
F3 -0.00047 0.00034 0.00293
F4 -0.00049 0.00250 0.00017
F5 0.00257 -0.00018 -0.00099
F6 -0.00093 -0.00068 -0.00112
F7 0.01368 -0.16003 0.00050
F8 -0.01837 0.00834 -0.00159
F9 0.00176 0.00590 -0.01858
F10 -0.00048 -0.00368 -0.00018
F11 -0.00329 0.00011 0.00163
F12 0.00118 0.00363 0.01506
F13 -0.00078 0.00911 -0.00043
F14 0.01270 0.00154 0.00058
F15 -0.00020 0.00427 0.01517
F16 0.00029 0.00201 -0.00008
F17 -0.00353 0.00006 -0.00082
F18 0.00158 0.00653 -0.01835
F19 -0.00134 -0.00356 -0.00023
F20 0.01403 0.00175 -0.00075
F21 -0.00044 0.00032 -0.00254
F22 0.00015 -0.00053 0.00035
F23 0.00283 -0.00011 0.00109
F24 -0.00091 0.00018 0.00348
K1 -0.00065 0.00413 0.00099
K2 -0.00148 -0.00246 -0.00021
K3 0.00184 -0.00332 0.00002
K4 0.00044 0.00313 -0.00097
K5 0.00040 0.00469 -0.00037
K6 0.00135 -0.00302 -0.00024
K7 -0.00206 -0.00303 0.00004
K8 -0.00055 0.00331 0.00118
Mn1 0.00262 -0.00136 -0.00045
Co1 -0.00789 0.06190 0.00423
Co2 -0.00291 0.04117 0.00310
Cu1 0.00071 -0.00120 0.00084
Cu2 0.00128 0.00133 -0.00655
Zn1 0.00249 -0.00154 -0.00018
Zn2 0.00075 0.00072 -0.00607
Pt1 0.00105 0.00093 0.00956

F7 moved by 0.00667 -0.01343 -0.00001; energy -78396.360617
F1 -0.00052 -0.00736 0.00020
F2 0.01971 -0.01038 0.00023
F3 0.00049 0.00029 -0.00258
F4 0.00026 0.00077 -0.00084
F5 0.00269 -0.00032 0.00035
F6 0.00028 -0.00107 0.00198
F7 -0.01477 0.15645 0.00031
F8 0.01822 -0.00844 0.00107
F9 -0.00103 -0.00481 0.01932
F10 -0.00102 -0.00178 -0.00009
F11 0.00063 -0.00034 -0.00177
F12 -0.00144 -0.00409 -0.01415
F13 -0.00047 -0.00769 0.00112
F14 -0.01260 -0.00272 -0.00014
F15 -0.00015 -0.00379 -0.01296
F16 -0.00018 0.00359 -0.00025
F17 -0.00354 -0.00006 0.00056
F18 -0.00246 -0.00604 0.01962
F19 0.00179 0.00469 -0.00001
F20 -0.01335 -0.00203 -0.00019
F21 0.00067 -0.00017 0.00101
F22 0.00091 -0.00237 -0.00077
F23 -0.00099 0.00063 -0.00099
F24 0.00015 -0.00005 -0.00076
K1 0.00085 -0.00386 -0.00012
K2 0.00157 0.00221 -0.00028
K3 -0.00133 0.00323 0.00017
K4 -0.00046 -0.00453 0.00134
K5 0.00039 -0.00312 0.00115
K6 -0.00212 0.00368 -0.00006
K7 0.00162 0.00231 0.00008
K8 0.00018 -0.00423 -0.00061
Mn1 -0.00334 0.00130 -0.00042
Co1 0.00667 -0.05682 -0.00225
Co2 0.00328 -0.04414 -0.00731
Cu1 -0.00042 0.00021 -0.00166
Cu2 0.00105 0.00056 0.00612
Zn1 -0.00297 0.00111 -0.00056
Zn2 0.00093 0.00078 0.00489
Pt1 0.00082 -0.00160 -0.01074

F7 moved by -0.00001 -0.00675 0.01339; energy -78396.361266
F1 -0.00057 -0.00355 -0.00152
F2 0.00787 -0.00329 -0.00202
F3 -0.00001 0.00081 -0.00044
F4 -0.00010 0.00164 0.00061
F5 0.00265 -0.00078 0.00080
F6 -0.00043 -0.00163 0.00099
F7 -0.00065 0.07809 -0.02801
F8 0.00704 -0.00249 -0.00201
F9 0.00015 -0.00987 0.01601
F10 -0.00074 -0.00292 0.00159
F11 -0.00130 0.00059 0.00053
F12 -0.00015 0.00293 -0.00217
F13 0.00021 -0.00332 -0.00096
F14 -0.00529 -0.00215 -0.00215
F15 -0.00011 0.00355 -0.00119
F16 0.00006 0.00263 0.00133
F17 -0.00349 -0.00053 0.00101
F18 -0.00147 -0.01148 0.01535
F19 0.00025 0.00233 -0.00138
F20 -0.00706 -0.00227 -0.00249
F21 0.00001 -0.00055 -0.00004
F22 0.00054 -0.00144 0.00084
F23 0.00090 0.00096 0.00067
F24 -0.00042 0.00066 0.00037
K1 -0.00062 -0.00172 0.00160
K2 0.00069 0.00109 -0.00059
K3 -0.00040 0.00117 -0.00005
K4 0.00165 -0.00251 0.00040
K5 0.00164 -0.00104 0.00119
K6 -0.00110 0.00162 -0.00036
K7 0.00057 0.00100 0.00004
K8 -0.00195 -0.00210 0.00023
Mn1 -0.00079 0.00068 0.00094
Co1 0.00179 -0.02909 0.00969
Co2 -0.00189 -0.01792 0.00640
Cu1 0.00010 0.00057 -0.00225
Cu2 0.00113 -0.00038 -0.00091
Zn1 -0.00011 0.00036 0.00086
Zn2 0.00088 -0.00055 -0.00144
Pt1 0.00048 0.00087 -0.01152

F7 moved by 0.00001 0.00675 -0.01339; energy -78396.361242
F1 0.00112 0.00446 0.00161
F2 -0.00666 0.00172 0.00214
F3 0.00003 -0.00020 0.00080
F4 -0.00013 0.00161 -0.00130
F5 0.00262 0.00027 -0.00144
F6 -0.00023 -0.00015 -0.00016
F7 -0.00036 -0.08093 0.02842
F8 -0.00677 0.00218 0.00156
F9 0.00055 0.01134 -0.01536
F10 -0.00076 -0.00251 -0.00184
F11 -0.00136 -0.00083 -0.00066
F12 -0.00016 -0.00337 0.00284
F13 -0.00142 0.00475 0.00160
F14 0.00552 0.00091 0.00255
F15 -0.00024 -0.00308 0.00364
F16 0.00004 0.00294 -0.00168
F17 -0.00359 0.00053 -0.00127
F18 0.00061 0.01158 -0.01404
F19 0.00020 -0.00120 0.00113
F20 0.00764 0.00205 0.00158
F21 0.00024 0.00072 -0.00146
F22 0.00053 -0.00144 -0.00124
F23 0.00095 -0.00044 -0.00057
F24 -0.00033 -0.00052 0.00230
K1 0.00087 0.00198 -0.00067
K2 -0.00060 -0.00135 0.00007
K3 0.00090 -0.00125 0.00028
K4 -0.00165 0.00114 -0.00008
K5 -0.00089 0.00258 -0.00034
K6 0.00034 -0.00098 0.00001
K7 -0.00100 -0.00171 0.00010
K8 0.00157 0.00119 0.00029
Mn1 0.00013 -0.00069 -0.00180
Co1 -0.00333 0.02867 -0.00752
Co2 0.00250 0.01964 -0.01042
Cu1 0.00020 -0.00155 0.00142
Cu2 0.00120 0.00225 0.00051
Zn1 -0.00046 -0.00083 -0.00160
Zn2 0.00079 0.00206 0.00024
Pt1 0.00139 -0.00153 0.01034

F8 moved by 0.01500 -0.00001 -0.00001; energy -78396.360491
F1 0.00678 0.01942 -0.00056
F2 0.00086 -0.00083 0.00005
F3 -0.00010 0.00137 0.00128
F4 -0.00018 0.00462 0.00086
F5 0.00474 -0.00017 0.00015
F6 -0.00036 0.00057 0.00017
F7 0.00515 -0.01897 -0.00088
F8 -0.16302 -0.00064 -0.00054
F9 0.00676 0.00031 -0.01781
F10 -0.00075 -0.00246 0.00010
F11 -0.00400 -0.00025 -0.00031
F12 0.00385 0.00093 0.01598
F13 0.00643 -0.01867 0.00085
F14 0.00043 -0.00071 0.00015
F15 -0.00017 -0.00108 0.00089
F16 0.00002 0.00000 -0.00120
F17 -0.00567 0.00009 0.00022
F18 -0.00050 -0.00107 -0.00051
F19 0.00815 0.02046 0.00049
F20 0.01086 0.00030 -0.00099
F21 0.00780 0.00014 0.01775
F22 0.00048 -0.00210 -0.00025
F23 0.00373 0.00011 -0.00027
F24 0.00758 0.00029 -0.01875
K1 -0.00330 -0.00005 0.00033
K2 -0.00319 0.00002 -0.00022
K3 0.00446 0.00005 0.00006
K4 -0.00301 -0.00065 0.00034
K5 0.00504 0.00062 0.00028
K6 0.00392 0.00059 -0.00029
K7 -0.00326 -0.00033 -0.00009
K8 0.00373 -0.00058 0.00027
Mn1 -0.00025 -0.00983 -0.00056
Co1 0.05944 -0.00281 0.00603
Co2 0.00051 0.01116 -0.00144
Cu1 0.00056 -0.00160 -0.00532
Cu2 0.00154 0.00002 -0.00589
Zn1 0.03245 -0.00073 0.00000
Zn2 0.00103 0.00191 0.00498
Pt1 0.00143 0.00054 0.00463

F8 moved by -0.01500 0.00001 0.00001; energy -78396.360494
F1 -0.00622 -0.01824 0.00060
F2 0.00039 -0.00079 0.00010
F3 0.00011 -0.00076 -0.00092
F4 -0.00005 -0.00137 -0.00154
F5 0.00052 -0.00035 -0.00081
F6 -0.00029 -0.00233 0.00070
F7 -0.00620 0.01625 0.00140
F8 0.16213 0.00035 -0.00012
F9 -0.00603 0.00078 0.01845
F10 -0.00076 -0.00301 -0.00035
F11 0.00135 0.00001 0.00016
F12 -0.00417 -0.00135 -0.01500
F13 -0.00770 0.02047 -0.00019
F14 -0.00027 -0.00055 0.00027
F15 -0.00017 0.00154 0.00147
F16 0.00009 0.00560 0.00085
F17 -0.00139 -0.00008 -0.00046
F18 -0.00032 0.00157 0.00156
F19 -0.00776 -0.01970 -0.00075
F20 -0.01009 -0.00046 0.00006
F21 -0.00762 0.00003 -0.01961
F22 0.00060 -0.00078 -0.00016
F23 -0.00189 0.00042 0.00039
F24 -0.00839 -0.00016 0.02184
K1 0.00341 0.00032 0.00045
K2 0.00329 -0.00028 -0.00027
K3 -0.00394 -0.00009 0.00021
K4 0.00291 -0.00071 0.00012
K5 -0.00416 0.00088 0.00047
K6 -0.00470 0.00013 -0.00009
K7 0.00282 -0.00041 0.00021
K8 -0.00402 -0.00041 0.00032
Mn1 -0.00041 0.00982 -0.00032
Co1 -0.05338 0.00127 -0.00386
Co2 0.00013 -0.00881 -0.00236
Cu1 -0.00029 0.00061 0.00452
Cu2 0.00081 0.00186 0.00544
Zn1 -0.03940 0.00034 -0.00079
Zn2 0.00061 -0.00041 -0.00619
Pt1 0.00047 -0.00121 -0.00577

F8 moved by -0.00667 0.01343 0.00001; energy -78396.361259
F1 0.00522 -0.00249 0.00043
F2 0.00056 0.00147 0.00003
F3 0.00058 0.00083 -0.00033
F4 0.00051 0.00021 -0.00021
F5 0.00167 0.00008 -0.00022
F6 0.00033 -0.00026 0.00053
F7 -0.00944 0.01164 0.00103
F8 0.07184 -0.03139 -0.00099
F9 -0.00284 -0.00123 0.00870
F10 -0.00076 -0.00283 -0.00087
F11 -0.00009 -0.00038 -0.00030
F12 -0.00198 -0.00250 -0.00697
F13 -0.01095 0.01596 -0.00016
F14 -0.00025 0.00164 0.00017
F15 -0.00078 0.00193 0.00120
F16 -0.00047 0.00406 0.00091
F17 -0.00256 -0.00032 -0.00053
F18 -0.00095 0.00202 0.00107
F19 0.00438 -0.00216 -0.00014
F20 -0.00404 -0.00244 -0.00087
F21 -0.00341 -0.00222 -0.00939
F22 0.00057 -0.00118 -0.00091
F23 -0.00042 0.00065 0.00046
F24 -0.00394 -0.00260 0.01048
K1 0.00156 0.00003 0.00107
K2 0.00158 -0.00036 0.00044
K3 -0.00172 0.00127 -0.00112
K4 0.00121 -0.00084 -0.00057
K5 -0.00173 0.00167 0.00201
K6 -0.00228 0.00070 0.00190
K7 0.00121 -0.00041 -0.00065
K8 -0.00184 0.00000 -0.00157
Mn1 -0.00200 -0.00176 -0.00034
Co1 -0.02607 0.01117 0.00005
Co2 0.00168 -0.00917 -0.00209
Cu1 -0.00060 -0.00001 0.00190
Cu2 0.00050 0.00136 0.00248
Zn1 -0.01681 0.00840 -0.00068
Zn2 0.00127 0.00027 -0.00295
Pt1 0.00123 -0.00085 -0.00298

F8 moved by 0.00667 -0.01343 -0.00001; energy -78396.361265
F1 -0.00468 0.00327 -0.00039
F2 0.00072 -0.00307 0.00012
F3 -0.00057 -0.00022 0.00068
F4 -0.00073 0.00305 -0.00046
F5 0.00359 -0.00058 -0.00041
F6 -0.00099 -0.00151 0.00031
F7 0.00869 -0.01431 -0.00048
F8 -0.07176 0.03101 0.00046
F9 0.00351 0.00236 -0.00775
F10 -0.00073 -0.00263 0.00062
F11 -0.00256 0.00015 0.00016
F12 0.00164 0.00208 0.00769
F13 0.00942 -0.01423 0.00082
F14 0.00038 -0.00292 0.00025
F15 0.00043 -0.00147 0.00115
F16 0.00057 0.00155 -0.00125
F17 -0.00451 0.00032 0.00028
F18 0.00013 -0.00152 0.00002
F19 -0.00392 0.00340 -0.00011
F20 0.00470 0.00229 -0.00003
F21 0.00368 0.00234 0.00788
F22 0.00049 -0.00172 0.00050
F23 0.00226 -0.00013 -0.00037
F24 0.00323 0.00269 -0.00779
K1 -0.00146 0.00022 -0.00029
K2 -0.00147 0.00012 -0.00093
K3 0.00222 -0.00121 0.00148
K4 -0.00132 -0.00056 0.00102
K5 0.00261 -0.00026 -0.00117
K6 0.00149 0.00008 -0.00233
K7 -0.00163 -0.00030 0.00077
K8 0.00156 -0.00106 0.00211
Mn1 0.00134 0.00174 -0.00052
Co1 0.02569 -0.01234 0.00179
Co2 -0.00103 0.01150 -0.00171
Cu1 0.00089 -0.00098 -0.00274
Cu2 0.00182 0.00052 -0.00287
Zn1 0.01525 -0.00911 -0.00006
Zn2 0.00041 0.00122 0.00180
Pt1 0.00065 0.00019 0.00177

F8 moved by -0.00001 -0.00675 0.01339; energy -78396.361469
F1 -0.00347 -0.00194 -0.00242
F2 0.00059 -0.00196 -0.00061
F3 -0.00024 -0.00021 0.00076
F4 0.00019 0.00357 0.00063
F5 0.00273 -0.00010 0.00058
F6 -0.00072 -0.00163 0.00036
F7 0.00307 -0.00493 -0.00224
F8 0.00031 0.01487 -0.02847
F9 -0.00622 0.00170 0.00493
F10 -0.00067 -0.00427 0.00123
F11 -0.00111 -0.00023 0.00223
F12 0.00495 0.00116 0.00535
F13 0.00318 -0.00301 -0.00199
F14 0.00022 -0.00166 -0.00047
F15 0.00013 -0.00046 0.00145
F16 -0.00022 0.00414 0.00065
F17 -0.00359 -0.00009 0.00176
F18 0.00001 -0.00049 0.00099
F19 -0.00330 -0.00198 -0.00293
F20 0.00004 0.00031 -0.00248
F21 0.00651 0.00116 0.00496
F22 0.00048 -0.00310 0.00155
F23 0.00061 0.00042 0.00120
F24 -0.00785 0.00127 0.00731
K1 0.00008 0.00084 0.00001
K2 -0.00014 0.00063 -0.00066
K3 0.00028 -0.00183 0.00188
K4 -0.00015 -0.00133 0.00049
K5 0.00057 0.00166 0.00042
K6 -0.00036 0.00225 -0.00123
K7 -0.00026 -0.00100 0.00033
K8 -0.00007 -0.00266 0.00153
Mn1 0.00043 0.00283 0.00084
Co1 0.00158 -0.00472 0.01147
Co2 -0.00025 0.00455 -0.00085
Cu1 -0.00036 -0.00054 -0.00403
Cu2 0.00073 0.00077 -0.00406
Zn1 -0.00053 -0.00468 0.00826
Zn2 0.00143 0.00087 -0.00456
Pt1 0.00139 -0.00018 -0.00417

F8 moved by 0.00001 0.00675 -0.01339; energy -78396.361474
F1 0.00401 0.00274 0.00251
F2 0.00066 0.00036 0.00077
F3 0.00026 0.00083 -0.00039
F4 -0.00041 -0.00030 -0.00130
F5 0.00252 -0.00041 -0.00122
F6 0.00005 -0.00015 0.00047
F7 -0.00411 0.00256 0.00276
F8 0.00008 -0.01514 0.02796
F9 0.00705 -0.00064 -0.00398
F10 -0.00081 -0.00120 -0.00149
F11 -0.00155 0.00001 -0.00236
F12 -0.00515 -0.00157 -0.00460
F13 -0.00440 0.00437 0.00270
F14 -0.00005 0.00037 0.00089
F15 -0.00049 0.00093 0.00094
F16 0.00032 0.00146 -0.00100
F17 -0.00347 0.00008 -0.00203
F18 -0.00082 0.00098 0.00005
F19 0.00377 0.00320 0.00265
F20 0.00058 -0.00048 0.00156
F21 -0.00637 -0.00102 -0.00645
F22 0.00057 0.00020 -0.00196
F23 0.00123 0.00010 -0.00109
F24 0.00696 -0.00109 -0.00462
K1 0.00004 -0.00057 0.00079
K2 0.00024 -0.00087 0.00015
K3 0.00023 0.00177 -0.00163
K4 0.00006 -0.00006 -0.00005
K5 0.00030 -0.00039 0.00060
K6 -0.00042 -0.00137 0.00065
K7 -0.00018 0.00029 -0.00019
K8 -0.00022 0.00170 -0.00092
Mn1 -0.00108 -0.00285 -0.00171
Co1 -0.00363 0.00332 -0.00971
Co2 0.00091 -0.00221 -0.00295
Cu1 0.00068 -0.00042 0.00320
Cu2 0.00158 0.00110 0.00364
Zn1 0.00036 0.00421 -0.00900
Zn2 0.00027 0.00061 0.00338
Pt1 0.00046 -0.00047 0.00300

F9 moved by 0.01500 -0.00001 -0.00001; energy -78396.361551
F1 -0.00223 0.00044 0.00000
F2 0.00044 -0.00137 0.00019
F3 0.00033 0.00016 0.00010
F4 0.00073 0.00164 -0.00039
F5 0.00354 -0.00026 -0.00278
F6 0.00010 -0.00085 0.00055
F7 -0.00288 -0.00077 0.00023
F8 0.00650 -0.00050 -0.00774
F9 -0.02177 0.00213 -0.00199
F10 -0.00178 -0.00295 -0.00021
F11 -0.00136 -0.00065 -0.00024
F12 -0.00184 0.00053 -0.00018
F13 0.00056 0.00071 0.00042
F14 0.00012 0.00016 0.00025
F15 -0.00007 0.00014 0.00121
F16 -0.00095 0.00311 -0.00016
F17 -0.00145 -0.00002 0.00305
F18 -0.00397 0.00029 0.00137
F19 0.00158 0.00063 -0.00003
F20 0.00553 -0.00021 0.00768
F21 0.00310 0.00009 -0.00072
F22 0.00140 -0.00144 -0.00031
F23 0.00086 0.00087 0.00005
F24 0.00058 0.00008 0.00129
K1 0.00012 0.00026 0.00023
K2 0.00072 -0.00139 0.00016
K3 0.00033 0.00053 0.00076
K4 0.00231 -0.00103 0.00053
K5 0.00036 0.00057 0.00059
K6 -0.00085 0.00264 -0.00062
K7 -0.00028 -0.00095 -0.00065
K8 0.00028 -0.00197 -0.00016
Mn1 -0.00048 -0.00009 -0.00055
Co1 0.00924 -0.00214 -0.00156
Co2 0.00036 0.00101 -0.00209
Cu1 -0.00381 -0.00051 -0.00023
Cu2 0.00110 0.00106 0.00001
Zn1 -0.00657 -0.00024 -0.00068
Zn2 0.00070 0.00062 -0.00048
Pt1 0.00941 -0.00032 0.00309

F9 moved by -0.01500 0.00001 0.00001; energy -78396.361541
F1 0.00278 0.00034 0.00000
F2 0.00080 -0.00023 -0.00002
F3 -0.00031 0.00044 0.00024
F4 -0.00096 0.00162 -0.00030
F5 0.00168 -0.00024 0.00203
F6 -0.00076 -0.00092 0.00029
F7 0.00183 -0.00156 0.00028
F8 -0.00631 0.00022 0.00747
F9 0.02227 -0.00087 0.00264
F10 0.00028 -0.00263 -0.00005
F11 -0.00129 0.00041 0.00009
F12 0.00154 -0.00098 0.00091
F13 -0.00178 0.00074 0.00026
F14 0.00006 -0.00144 0.00019
F15 -0.00028 0.00034 0.00117
F16 0.00106 0.00260 -0.00019
F17 -0.00560 0.00002 -0.00344
F18 0.00315 0.00022 -0.00034
F19 -0.00112 0.00049 -0.00020
F20 -0.00486 0.00004 -0.00839
F21 -0.00284 0.00008 -0.00080
F22 -0.00033 -0.00144 -0.00011
F23 0.00098 -0.00034 0.00004
F24 -0.00133 0.00006 0.00143
K1 0.00002 0.00001 0.00055
K2 -0.00048 0.00126 -0.00068
K3 0.00018 -0.00062 -0.00055
K4 -0.00220 -0.00055 -0.00010
K5 0.00049 0.00099 0.00012
K6 -0.00002 -0.00192 0.00028
K7 -0.00016 0.00022 0.00078
K8 -0.00072 0.00092 0.00079
Mn1 -0.00018 0.00011 -0.00033
Co1 -0.01073 0.00067 0.00271
Co2 0.00029 0.00129 -0.00175
Cu1 0.00410 -0.00047 -0.00055
Cu2 0.00123 0.00085 -0.00039
Zn1 0.00600 -0.00023 -0.00009
Zn2 0.00097 0.00084 -0.00069
Pt1 -0.00744 -0.00035 -0.00331

F9 moved by -0.00667 0.01343 0.00001; energy -78396.361538
F1 0.00080 0.00578 0.00763
F2 -0.00040 0.00057 -0.00008
F3 -0.00029 0.00218 0.00008
F4 -0.00054 0.00145 0.00028
F5 0.00229 -0.00095 0.00075
F6 -0.00049 -0.00055 0.00082
F7 0.00055 0.00398 -0.00754
F8 -0.00292 -0.00190 0.00336
F9 0.01132 -0.02047 0.00120
F10 -0.00039 -0.00145 -0.00257
F11 -0.00203 0.00091 0.00009
F12 0.00126 -0.00184 0.00004
F13 -0.00107 0.00092 0.00074
F14 0.00115 0.00027 0.00019
F15 -0.00021 0.00227 0.00146
F16 0.00059 0.00331 0.00268
F17 -0.00453 -0.00083 -0.00159
F18 0.00124 -0.00257 -0.00033
F19 -0.00040 0.00059 -0.00070
F20 -0.00123 -0.00229 -0.00363
F21 -0.00115 -0.00102 -0.00085
F22 0.00023 -0.00122 -0.00064
F23 0.00170 0.00086 0.00007
F24 -0.00076 0.00019 0.00171
K1 0.00020 0.00017 0.00119
K2 -0.00129 0.00103 -0.00002
K3 0.00075 -0.00031 -0.00092
K4 -0.00100 0.00134 -0.00024
K5 0.00025 0.00088 0.00100
K6 0.00162 -0.00087 0.00042
K7 -0.00077 -0.00019 -0.00039
K8 -0.00160 0.00078 0.00013
Mn1 -0.00019 -0.00335 -0.00055
Co1 -0.00650 0.00905 0.00326
Co2 0.00024 -0.00230 -0.00155
Cu1 0.00191 0.00031 -0.00066
Cu2 0.00134 -0.00107 -0.00010
Zn1 0.00231 0.00079 -0.00031
Zn2 0.00078 -0.00134 -0.00113
Pt1 -0.00277 0.00692 -0.00327

F9 moved by 0.00667 -0.01343 -0.00001; energy -78396.361525
F1 -0.00023 -0.00486 -0.00739
F2 0.00164 -0.00218 0.00026
F3 0.00033 -0.00157 0.00026
F4 0.00033 0.00182 -0.00097
F5 0.00291 0.00045 -0.00142
F6 -0.00017 -0.00122 0.00003
F7 -0.00165 -0.00643 0.00827
F8 0.00322 0.00158 -0.00383
F9 -0.01095 0.02191 -0.00061
F10 -0.00110 -0.00411 0.00222
F11 -0.00062 -0.00115 -0.00024
F12 -0.00156 0.00141 0.00070
F13 -0.00016 0.00050 -0.00005
F14 -0.00097 -0.00155 0.00024
F15 -0.00015 -0.00180 0.00092
F16 -0.00050 0.00238 -0.00313
F17 -0.00248 0.00082 0.00129
F18 -0.00206 0.00307 0.00138
F19 0.00086 0.00056 0.00047
F20 0.00178 0.00216 0.00271
F21 0.00140 0.00120 -0.00066
F22 0.00083 -0.00168 0.00021
F23 0.00014 -0.00034 0.00002
F24 0.00001 -0.00005 0.00098
K1 -0.00007 0.00009 -0.00041
K2 0.00141 -0.00124 -0.00049
K3 -0.00024 0.00023 0.00113
K4 0.00129 -0.00311 0.00066
K5 0.00061 0.00068 -0.00028
K6 -0.00252 0.00168 -0.00076
K7 0.00033 -0.00053 0.00053
K8 0.00130 -0.00173 0.00050
Mn1 -0.00048 0.00334 -0.00034
Co1 0.00502 -0.01057 -0.00211
Co2 0.00043 0.00464 -0.00229
Cu1 -0.00162 -0.00130 -0.00015
Cu2 0.00097 0.00296 -0.00027
Zn1 -0.00287 -0.00126 -0.00044
Zn2 0.00090 0.00284 -0.00003
Pt1 0.00472 -0.00764 0.00307

F9 moved by -0.00001 -0.00675 0.01339; energy -78396.360356
F1 -0.00048 0.01472 0.00155
F2 0.00029 -0.00151 0.00058
F3 0.00015 -0.00082 -0.00230
F4 -0.00008 0.00435 -0.00058
F5 -0.00887 0.00014 0.00031
F6 -0.00033 -0.00051 0.00416
F7 -0.00090 -0.02323 0.01045
F8 -0.01605 0.00099 0.00417
F9 -0.00222 0.01086 -0.19706
F10 -0.00083 -0.02440 0.00254
F11 -0.00078 -0.00038 0.00023
F12 -0.00092 -0.00022 0.00843
F13 -0.00059 0.00349 0.00036
F14 0.00054 -0.00126 0.00060
F15 -0.00019 -0.00068 -0.00209
F16 0.00001 0.02234 -0.00004
F17 0.00842 0.00036 -0.00035
F18 -0.00036 0.00078 0.00820
F19 0.00028 -0.00131 0.00011
F20 0.01661 0.00072 0.00546
F21 0.00018 0.00073 -0.00588
F22 0.00049 -0.00282 -0.00002
F23 0.00042 -0.00002 0.00023
F24 -0.00030 0.00056 0.00639
K1 0.00001 0.00241 -0.00381
K2 -0.00009 -0.00114 0.00374
K3 0.00213 -0.00227 -0.00329
K4 -0.00059 -0.00082 0.00464
K5 0.00032 0.00291 -0.00354
K6 -0.00066 -0.00021 0.00381
K7 -0.00202 -0.00260 -0.00311
K8 0.00098 0.00000 0.00483
Mn1 -0.00057 -0.00210 -0.00082
Co1 -0.00024 -0.00232 0.07170
Co2 0.00042 0.00710 -0.00405
Cu1 0.00012 -0.00125 0.00061
Cu2 0.00094 0.00555 -0.00240
Zn1 -0.00036 -0.00128 0.00021
Zn2 0.00096 -0.00221 -0.00087
Pt1 0.00418 -0.00464 0.08691

F9 moved by 0.00001 0.00675 -0.01339; energy -78396.360351
F1 0.00101 -0.01380 -0.00166
F2 0.00097 -0.00010 -0.00044
F3 -0.00014 0.00144 0.00270
F4 -0.00015 -0.00111 -0.00008
F5 0.01430 -0.00065 -0.00091
F6 -0.00032 -0.00126 -0.00334
F7 -0.00016 0.02033 -0.00966
F8 0.01611 -0.00124 -0.00468
F9 0.00338 -0.00968 0.19806
F10 -0.00066 0.01936 -0.00280
F11 -0.00190 0.00015 -0.00035
F12 0.00060 -0.00018 -0.00771
F13 -0.00063 -0.00204 0.00029
F14 -0.00038 -0.00003 -0.00019
F15 -0.00015 0.00114 0.00447
F16 0.00010 -0.01706 -0.00023
F17 -0.01564 -0.00036 0.00016
F18 -0.00045 -0.00037 -0.00690
F19 0.00017 0.00243 -0.00038
F20 -0.01578 -0.00087 -0.00639
F21 0.00005 -0.00056 0.00438
F22 0.00057 -0.00005 -0.00037
F23 0.00144 0.00054 -0.00011
F24 -0.00045 -0.00042 -0.00370
K1 0.00009 -0.00214 0.00459
K2 0.00028 0.00099 -0.00425
K3 -0.00162 0.00219 0.00351
K4 0.00057 -0.00064 -0.00421
K5 0.00057 -0.00136 0.00426
K6 -0.00019 0.00094 -0.00416
K7 0.00159 0.00188 0.00326
K8 -0.00134 -0.00100 -0.00420
Mn1 -0.00009 0.00211 -0.00002
Co1 -0.00147 0.00135 -0.06273
Co2 0.00023 -0.00471 0.00027
Cu1 0.00017 0.00027 -0.00146
Cu2 0.00138 -0.00370 0.00195
Zn1 -0.00020 0.00081 -0.00091
Zn2 0.00071 0.00372 -0.00034
Pt1 -0.00261 0.00369 -0.09574

F10 moved by 0.01500 -0.00001 -0.00001; energy -78396.361556
F1 -0.00036 0.00045 0.00002
F2 0.00059 -0.00138 -0.00048
F3 -0.00263 -0.00011 -0.00031
F4 -0.00115 0.00191 -0.00033
F5 0.00414 -0.00311 -0.00027
F6 0.00052 -0.00077 0.00043
F7 -0.00117 -0.00124 0.00028
F8 0.00012 -0.00016 -0.00017
F9 -0.00068 0.00044 0.00025
F10 -0.01996 -0.00312 -0.00034
F11 0.00604 -0.00691 0.00015
F12 -0.00268 -0.00027 0.00053
F13 0.00027 0.00077 0.00038
F14 0.00009 -0.00004 0.00079
F15 0.00109 0.00019 0.00111
F16 -0.00247 0.00267 -0.00020
F17 -0.00173 0.00265 -0.00010
F18 -0.00138 0.00050 0.00101
F19 0.00101 0.00053 -0.00014
F20 0.00026 0.00002 -0.00059
F21 0.00106 -0.00004 -0.00073
F22 0.00349 -0.00145 -0.00023
F23 0.00795 0.00752 0.00012
F24 0.00101 0.00009 0.00139
K1 0.00136 0.00041 0.00111
K2 0.00106 0.00019 -0.00108
K3 0.00025 0.00076 0.00001
K4 -0.00006 0.00008 0.00054
K5 0.00113 0.00036 -0.00075
K6 -0.00027 -0.00001 0.00141
K7 -0.00026 -0.00115 0.00013
K8 -0.00016 -0.00125 0.00003
Mn1 -0.00022 0.00000 -0.00036
Co1 0.00042 -0.00069 0.00085
Co2 0.00014 0.00117 -0.00205
Cu1 -0.00382 -0.00045 -0.00057
Cu2 0.00650 -0.00057 -0.00030
Zn1 -0.00153 -0.00023 -0.00042
Zn2 -0.00604 0.00066 -0.00049
Pt1 0.00806 0.00158 -0.00062

F10 moved by -0.01500 0.00001 0.00001; energy -78396.361579
F1 0.00090 0.00043 0.00003
F2 0.00065 -0.00022 0.00063
F3 0.00265 0.00065 0.00054
F4 0.00093 0.00143 -0.00035
F5 0.00106 0.00249 -0.00037
F6 -0.00118 -0.00101 0.00042
F7 0.00012 -0.00120 0.00027
F8 0.00012 -0.00012 -0.00031
F9 0.00138 0.00066 0.00054
F10 0.01836 -0.00277 0.00014
F11 -0.00870 0.00688 -0.00028
F12 0.00238 -0.00023 0.00032
F13 -0.00149 0.00068 0.00031
F14 0.00008 -0.00124 -0.00036
F15 -0.00143 0.00029 0.00127
F16 0.00258 0.00290 -0.00015
F17 -0.00528 -0.00276 -0.00016
F18 0.00057 0.00000 0.00018
F19 -0.00056 0.00059 -0.00012
F20 0.00035 -0.00018 -0.00034
F21 -0.00081 0.00020 -0.00079
F22 -0.00242 -0.00144 -0.00018
F23 -0.00610 -0.00680 -0.00002
F24 -0.00176 0.00006 0.00131
K1 -0.00107 -0.00015 -0.00048
K2 -0.00080 -0.00045 0.00072
K3 0.00026 -0.00084 0.00019
K4 -0.00003 -0.00146 -0.00008
K5 -0.00042 0.00119 0.00134
K6 -0.00064 0.00065 -0.00164
K7 -0.00018 0.00042 -0.00001
K8 -0.00013 0.00032 0.00062
Mn1 -0.00044 0.00000 -0.00048
Co1 -0.00193 -0.00076 0.00100
Co2 0.00051 0.00117 -0.00179
Cu1 0.00411 -0.00051 -0.00025
Cu2 -0.00416 0.00176 -0.00012
Zn1 0.00097 -0.00023 -0.00032
Zn2 0.00771 0.00080 -0.00069
Pt1 -0.00616 -0.00118 -0.00055

F10 moved by -0.00667 0.01343 0.00001; energy -78396.360518
F1 0.00061 -0.00040 -0.00053
F2 -0.00155 -0.00062 0.00185
F3 0.00052 0.00797 0.01996
F4 0.00008 -0.00800 -0.00055
F5 -0.01082 0.00140 0.00001
F6 -0.00072 -0.00129 0.00329
F7 -0.00023 -0.00217 -0.00040
F8 0.00035 -0.00011 -0.00181
F9 0.00065 0.00190 -0.02064
F10 0.00777 -0.17106 -0.00082
F11 -0.03725 0.00844 -0.00105
F12 0.00103 0.00678 -0.01978
F13 -0.00102 0.00179 0.00086
F14 0.00244 -0.00091 0.00166
F15 -0.00078 0.00075 0.00514
F16 0.00130 0.01436 -0.00018
F17 0.00822 -0.00102 -0.00071
F18 0.00117 0.00136 0.02127
F19 -0.00011 0.00151 0.00014
F20 0.00023 -0.00009 -0.00206
F21 -0.00021 -0.00008 -0.00309
F22 -0.00079 -0.00846 -0.00003
F23 0.02982 0.00277 0.00004
F24 -0.00109 0.00069 -0.00205
K1 -0.00066 0.00424 0.00087
K2 -0.00083 0.00404 -0.00062
K3 0.00198 -0.00413 -0.00008
K4 0.00183 -0.00473 0.00041
K5 0.00019 0.00535 0.00170
K6 -0.00002 0.00473 -0.00151
K7 -0.00203 -0.00377 -0.00016
K8 -0.00192 -0.00382 0.00080
Mn1 -0.00059 0.00014 -0.00636
Co1 -0.00175 0.00045 0.01154
Co2 0.00083 0.00143 -0.00847
Cu1 0.00196 0.00168 -0.00057
Cu2 -0.00026 0.05662 0.00121
Zn1 0.00030 -0.00111 0.00208
Zn2 0.00394 -0.00160 -0.00088
Pt1 -0.00259 0.08496 -0.00047

F10 moved by 0.00667 -0.01343 -0.00001; energy -78396.360570
F1 -0.00007 0.00130 0.00056
F2 0.00278 -0.00098 -0.00168
F3 -0.00048 -0.00736 -0.01886
F4 -0.00026 0.01037 -0.00014
F5 0.01626 -0.00192 -0.00066
F6 0.00007 -0.00048 -0.00242
F7 -0.00082 -0.00029 0.00097
F8 -0.00014 -0.00017 0.00131
F9 0.00003 -0.00074 0.02183
F10 -0.00880 0.16831 0.00049
F11 0.03361 -0.00852 0.00089
F12 -0.00129 -0.00723 0.01980
F13 -0.00020 -0.00035 -0.00020
F14 -0.00225 -0.00038 -0.00123
F15 0.00042 -0.00029 -0.00271
F16 -0.00130 -0.00833 -0.00016
F17 -0.01535 0.00110 0.00045
F18 -0.00202 -0.00078 -0.02050
F19 0.00056 -0.00037 -0.00037
F20 0.00042 -0.00008 0.00112
F21 0.00046 0.00025 0.00155
F22 0.00185 0.00552 -0.00038
F23 -0.02745 -0.00236 0.00006
F24 0.00033 -0.00056 0.00469
K1 0.00088 -0.00394 -0.00020
K2 0.00104 -0.00426 0.00023
K3 -0.00147 0.00400 0.00031
K4 -0.00192 0.00332 0.00003
K5 0.00058 -0.00376 -0.00107
K6 -0.00084 -0.00404 0.00125
K7 0.00159 0.00302 0.00029
K8 0.00163 0.00287 -0.00014
Mn1 -0.00007 -0.00015 0.00542
Co1 0.00024 -0.00189 -0.00961
Co2 -0.00018 0.00091 0.00465
Cu1 -0.00171 -0.00258 -0.00026
Cu2 0.00286 -0.04923 -0.00158
Zn1 -0.00086 0.00064 -0.00279
Zn2 -0.00218 0.00310 -0.00030
Pt1 0.00405 -0.09367 -0.00067

F10 moved by -0.00001 -0.00675 0.01339; energy -78396.361316
F1 0.00022 0.00017 0.00205
F2 0.00101 -0.00017 0.00034
F3 0.00005 0.00568 -0.00419
F4 0.00002 0.00617 -0.00130
F5 0.00904 -0.00033 -0.00141
F6 -0.00022 -0.00011 -0.00087
F7 -0.00053 -0.00081 0.00230
F8 0.00018 -0.00080 0.00156
F9 0.00035 -0.00257 0.01263
F10 -0.00087 0.08194 -0.01887
F11 0.01500 -0.00300 -0.00178
F12 -0.00014 -0.01205 0.01522
F13 -0.00058 0.00033 0.00111
F14 -0.00033 -0.00003 0.00040
F15 -0.00022 0.00056 -0.00080
F16 -0.00003 -0.00276 -0.00358
F17 -0.01004 -0.00023 -0.00072
F18 -0.00099 0.00236 -0.00905
F19 0.00020 0.00052 0.00092
F20 0.00014 -0.00076 0.00145
F21 0.00017 -0.00035 0.00048
F22 0.00055 0.00214 -0.00151
F23 -0.01493 -0.00259 -0.00218
F24 -0.00034 -0.00082 0.00292
K1 0.00082 -0.00220 0.00116
K2 -0.00036 -0.00200 0.00138
K3 -0.00067 0.00200 0.00005
K4 -0.00077 0.00102 -0.00015
K5 -0.00064 -0.00168 0.00087
K6 0.00067 -0.00148 0.00075
K7 0.00074 0.00169 0.00000
K8 0.00055 0.00124 -0.00006
Mn1 -0.00020 -0.00138 -0.00097
Co1 -0.00041 0.00049 -0.00889
Co2 0.00008 -0.00024 -0.00094
Cu1 0.00027 -0.00160 0.00074
Cu2 0.00068 -0.02458 0.00764
Zn1 -0.00027 0.00101 -0.00293
Zn2 0.00076 0.00194 0.00072
Pt1 0.00102 -0.04675 0.00552

F10 moved by 0.00001 0.00675 -0.01339; energy -78396.361281
F1 0.00032 0.00074 -0.00200
F2 0.00023 -0.00143 -0.00019
F3 -0.00004 -0.00514 0.00456
F4 -0.00025 -0.00307 0.00067
F5 -0.00380 -0.00016 0.00076
F6 -0.00044 -0.00166 0.00174
F7 -0.00051 -0.00166 -0.00176
F8 0.00003 0.00052 -0.00205
F9 0.00035 0.00356 -0.01168
F10 -0.00066 -0.08711 0.01917
F11 -0.01774 0.00273 0.00169
F12 -0.00017 0.01205 -0.01488
F13 -0.00064 0.00111 -0.00043
F14 0.00050 -0.00125 0.00002
F15 -0.00012 -0.00009 0.00316
F16 0.00013 0.00843 0.00314
F17 0.00300 0.00024 0.00046
F18 0.00017 -0.00190 0.01017
F19 0.00025 0.00060 -0.00117
F20 0.00052 0.00059 -0.00238
F21 0.00008 0.00051 -0.00202
F22 0.00051 -0.00503 0.00110
F23 0.01683 0.00307 0.00233
F24 -0.00041 0.00097 -0.00021
K1 -0.00057 0.00247 -0.00052
K2 0.00060 0.00174 -0.00173
K3 0.00119 -0.00211 0.00015
K4 0.00067 -0.00240 0.00062
K5 0.00140 0.00324 -0.00028
K6 -0.00155 0.00212 -0.00095
K7 -0.00120 -0.00244 0.00011
K8 -0.00084 -0.00217 0.00072
Mn1 -0.00045 0.00136 0.00011
Co1 -0.00110 -0.00194 0.01079
Co2 0.00057 0.00259 -0.00288
Cu1 0.00003 0.00063 -0.00156
Cu2 0.00166 0.02737 -0.00800
Zn1 -0.00030 -0.00148 0.00220
Zn2 0.00091 -0.00046 -0.00191
Pt1 0.00084 0.04483 -0.00705

F11 moved by 0.01500 -0.00001 -0.00001; energy -78396.360476
F1 0.00025 0.00055 -0.00018
F2 -0.00184 -0.00080 -0.00022
F3 0.00678 0.00010 0.01386
F4 0.00675 0.03602 0.00040
F5 0.00253 0.00079 -0.00035
F6 -0.00030 0.00099 -0.00015
F7 -0.00053 -0.00342 -0.00080
F8 -0.00256 -0.00009 0.00004
F9 0.00031 -0.00026 0.00071
F10 0.00665 -0.03912 0.00012
F11 -0.16268 -0.00184 0.00090
F12 0.00782 -0.00040 -0.01399
F13 -0.00067 0.00060 0.00043
F14 0.00299 -0.00061 -0.00010
F15 0.00660 -0.00043 -0.02085
F16 0.00771 -0.02256 -0.00056
F17 -0.00307 0.00097 -0.00004
F18 -0.00047 -0.00061 -0.00077
F19 0.00018 0.00295 0.00127
F20 0.00352 -0.00008 -0.00011
F21 0.00005 0.00184 0.00075
F22 0.00810 0.02083 -0.00072
F23 -0.00237 0.00049 0.00006
F24 0.00738 -0.00032 0.02330
K1 -0.00302 -0.00050 0.00029
K2 -0.00326 -0.00072 -0.00014
K3 0.00482 0.00049 0.00057
K4 0.00395 -0.00027 -0.00033
K5 0.00463 0.00013 0.00028
K6 0.00395 -0.00023 -0.00012
K7 -0.00369 0.00030 0.00038
K8 -0.00306 0.00011 -0.00005
Mn1 -0.00041 -0.00095 -0.00397
Co1 -0.00072 0.00022 0.00508
Co2 0.00034 0.00208 0.00405
Cu1 0.00071 -0.01322 -0.00070
Cu2 0.03810 0.00093 -0.00002
Zn1 -0.00013 -0.00115 -0.00675
Zn2 0.06258 0.00314 -0.00134
Pt1 0.00208 0.01403 -0.00028

F11 moved by -0.01500 0.00001 0.00001; energy -78396.360495
F1 0.00028 0.00034 0.00022
F2 0.00308 -0.00081 0.00036
F3 -0.00676 0.00049 -0.01313
F4 -0.00689 -0.03175 -0.00105
F5 0.00273 -0.00130 -0.00030
F6 -0.00035 -0.00273 0.00090
F7 -0.00052 0.00097 0.00135
F8 0.00278 -0.00019 -0.00050
F9 0.00038 0.00135 0.00027
F10 -0.00807 0.03269 -0.00037
F11 0.16423 0.00161 -0.00135
F12 -0.00807 -0.00006 0.01433
F13 -0.00054 0.00085 0.00024
F14 -0.00281 -0.00067 0.00052
F15 -0.00697 0.00089 0.02354
F16 -0.00765 0.02840 0.00022
F17 -0.00399 -0.00093 -0.00022
F18 -0.00036 0.00111 0.00175
F19 0.00027 -0.00182 -0.00150
F20 -0.00289 -0.00010 -0.00082
F21 0.00020 -0.00165 -0.00217
F22 -0.00708 -0.02402 0.00032
F23 0.00384 0.00006 0.00005
F24 -0.00817 0.00046 -0.02094
K1 0.00311 0.00076 0.00050
K2 0.00333 0.00046 -0.00037
K3 -0.00428 -0.00051 -0.00040
K4 -0.00402 -0.00102 0.00083
K5 -0.00373 0.00135 0.00039
K6 -0.00470 0.00080 -0.00016
K7 0.00323 -0.00101 -0.00024
K8 0.00275 -0.00102 0.00068
Mn1 -0.00023 0.00093 0.00310
Co1 -0.00076 -0.00166 -0.00322
Co2 0.00029 0.00026 -0.00783
Cu1 -0.00042 0.01210 -0.00012
Cu2 -0.03081 0.00105 -0.00031
Zn1 -0.00046 0.00068 0.00598
Zn2 -0.06981 -0.00182 0.00036
Pt1 -0.00019 -0.01453 -0.00089

F11 moved by -0.00667 0.01343 0.00001; energy -78396.361304
F1 0.00036 0.00042 -0.00061
F2 0.00164 -0.00084 -0.00013
F3 -0.00278 -0.00187 -0.00533
F4 0.00201 -0.00712 -0.00042
F5 0.00293 0.00112 -0.00023
F6 0.00036 -0.00030 0.00080
F7 -0.00112 -0.00032 0.00143
F8 0.00118 -0.00048 -0.00064
F9 -0.00011 0.00170 0.00051
F10 -0.01004 0.01851 -0.00039
F11 0.07013 -0.02642 -0.00069
F12 -0.00343 -0.00244 0.00608
F13 -0.00062 0.00070 -0.00043
F14 -0.00115 -0.00041 0.00061
F15 -0.00321 -0.00225 0.01065
F16 -0.01173 0.02236 0.00019
F17 -0.00389 0.00139 -0.00016
F18 -0.00097 0.00156 0.00090
F19 0.00087 -0.00047 0.00002
F20 -0.00098 0.00011 -0.00039
F21 0.00072 0.00049 -0.00151
F22 0.00483 -0.00380 -0.00027
F23 0.00206 -0.00148 0.00006
F24 -0.00372 -0.00252 -0.00805
K1 0.00121 0.00029 -0.00032
K2 0.00129 -0.00005 0.00036
K3 -0.00177 0.00154 0.00069
K4 -0.00185 -0.00094 -0.00176
K5 -0.00119 0.00295 0.00002
K6 -0.00213 0.00070 0.00209
K7 0.00129 -0.00082 0.00057
K8 0.00110 -0.00085 -0.00031
Mn1 -0.00096 0.00024 0.00091
Co1 -0.00024 -0.00091 -0.00088
Co2 0.00089 0.00066 -0.00436
Cu1 -0.00146 -0.00096 -0.00024
Cu2 -0.01217 0.00584 -0.00028
Zn1 -0.00086 0.00026 0.00238
Zn2 -0.02814 0.00714 -0.00019
Pt1 0.00166 -0.01272 -0.00068

F11 moved by 0.00667 -0.01343 -0.00001; energy -78396.361290
F1 0.00018 0.00047 0.00066
F2 -0.00039 -0.00075 0.00027
F3 0.00276 0.00251 0.00569
F4 -0.00221 0.01027 -0.00025
F5 0.00237 -0.00162 -0.00042
F6 -0.00102 -0.00147 0.00007
F7 0.00008 -0.00212 -0.00087
F8 -0.00096 0.00020 0.00017
F9 0.00081 -0.00060 0.00044
F10 0.00885 -0.02425 0.00014
F11 -0.07207 0.02633 0.00069
F12 0.00308 0.00203 -0.00534
F13 -0.00061 0.00073 0.00110
F14 0.00132 -0.00088 -0.00020
F15 0.00291 0.00267 -0.00833
F16 0.01146 -0.01641 -0.00053
F17 -0.00320 -0.00140 -0.00010
F18 0.00015 -0.00106 0.00012
F19 -0.00042 0.00160 -0.00026
F20 0.00162 -0.00027 -0.00053
F21 -0.00048 -0.00032 -0.00002
F22 -0.00376 0.00107 -0.00014
F23 -0.00021 0.00201 0.00004
F24 0.00301 0.00261 0.01079
K1 -0.00111 -0.00004 0.00111
K2 -0.00121 -0.00020 -0.00087
K3 0.00228 -0.00145 -0.00064
K4 0.00174 -0.00033 0.00229
K5 0.00207 -0.00160 0.00050
K6 0.00137 -0.00017 -0.00232
K7 -0.00171 0.00011 -0.00043
K8 -0.00138 -0.00007 0.00095
Mn1 0.00030 -0.00026 -0.00176
Co1 -0.00126 -0.00054 0.00270
Co2 -0.00024 0.00168 0.00060
Cu1 0.00176 -0.00004 -0.00058
Cu2 0.01492 -0.00372 -0.00012
Zn1 0.00029 -0.00072 -0.00314
Zn2 0.02871 -0.00608 -0.00096
Pt1 0.00022 0.01206 -0.00049

F11 moved by -0.00001 -0.00675 0.01339; energy -78396.361453
F1 0.00016 -0.00069 0.00167
F2 0.00090 -0.00110 0.00220
F3 0.00767 0.00168 0.00443
F4 -0.00246 -0.00066 -0.00254
F5 0.00250 -0.00124 -0.00100
F6 -0.00044 -0.00141 0.00038
F7 -0.00079 0.00023 0.00125
F8 -0.00004 -0.00032 0.00203
F9 0.00044 0.00024 0.00071
F10 0.00254 -0.00621 -0.00224
F11 0.00040 0.01328 -0.03186
F12 -0.00796 0.00064 0.00455
F13 -0.00058 -0.00089 0.00219
F14 -0.00028 -0.00059 0.00130
F15 -0.00863 0.00175 0.00975
F16 0.00396 -0.00101 -0.00292
F17 -0.00345 -0.00098 -0.00077
F18 -0.00031 -0.00010 0.00073
F19 0.00050 0.00188 0.00091
F20 0.00056 0.00004 0.00068
F21 -0.00006 -0.00050 -0.00023
F22 -0.00356 -0.00562 -0.00280
F23 0.00086 0.00111 -0.00150
F24 0.00764 0.00135 0.00827
K1 -0.00002 -0.00054 0.00075
K2 0.00027 0.00065 -0.00062
K3 0.00039 0.00015 0.00101
K4 -0.00021 -0.00304 0.00122
K5 0.00048 -0.00066 0.00262
K6 -0.00052 0.00237 -0.00124
K7 -0.00028 0.00039 -0.00016
K8 -0.00003 -0.00113 0.00051
Mn1 -0.00078 0.00000 -0.00390
Co1 -0.00012 -0.00093 -0.00252
Co2 0.00067 0.00126 -0.00625
Cu1 0.00086 0.00247 0.00068
Cu2 0.00093 -0.00152 0.00924
Zn1 -0.00081 -0.00006 -0.00467
Zn2 -0.00069 -0.00313 0.00770
Pt1 0.00031 0.00283 0.00044

F11 moved by 0.00001 0.00675 -0.01339; energy -78396.361452
F1 0.00040 0.00157 -0.00163
F2 0.00035 -0.00048 -0.00205
F3 -0.00750 -0.00102 -0.00405
F4 0.00222 0.00371 0.00189
F5 0.00276 0.00074 0.00037
F6 -0.00021 -0.00036 0.00051
F7 -0.00026 -0.00267 -0.00069
F8 0.00026 0.00002 -0.00251
F9 0.00026 0.00085 0.00017
F10 -0.00404 0.00093 0.00196
F11 -0.00330 -0.01367 0.03189
F12 0.00781 -0.00112 -0.00383
F13 -0.00066 0.00232 -0.00152
F14 0.00045 -0.00069 -0.00087
F15 0.00810 -0.00124 -0.00734
F16 -0.00384 0.00653 0.00262
F17 -0.00361 0.00097 0.00050
F18 -0.00052 0.00061 0.00036
F19 -0.00005 -0.00075 -0.00116
F20 0.00007 -0.00021 -0.00161
F21 0.00030 0.00066 -0.00132
F22 0.00462 0.00282 0.00235
F23 0.00104 -0.00059 0.00160
F24 -0.00855 -0.00126 -0.00559
K1 0.00013 0.00081 0.00002
K2 -0.00017 -0.00089 0.00014
K3 0.00013 0.00012 -0.00116
K4 0.00011 0.00167 -0.00073
K5 0.00039 0.00218 -0.00194
K6 -0.00025 -0.00192 0.00114
K7 -0.00015 -0.00112 0.00027
K8 -0.00026 0.00020 0.00015
Mn1 0.00010 -0.00003 0.00302
Co1 -0.00141 -0.00051 0.00438
Co2 0.00000 0.00107 0.00243
Cu1 -0.00056 -0.00343 -0.00151
Cu2 0.00102 0.00341 -0.00967
Zn1 0.00027 -0.00039 0.00395
Zn2 0.00297 0.00465 -0.00893
Pt1 0.00156 -0.00351 -0.00161

F12 moved by 0.01500 -0.00001 -0.00001; energy -78396.361423
F1 -0.00177 0.00031 0.00031
F2 0.00053 -0.00140 0.00005
F3 -0.00418 0.00028 -0.00009
F4 -0.00264 0.00151 -0.00031
F5 0.00259 -0.00084 -0.00040
F6 -0.00022 -0.00064 0.00041
F7 -0.00232 -0.00062 0.00058
F8 0.00411 -0.00017 0.00533
F9 -0.00134 0.00128 -0.00003
F10 -0.00328 -0.00260 -0.00012
F11 0.00655 0.00020 -0.00861
F12 -0.03830 0.00000 0.00337
F13 0.00061 0.00083 0.00034
F14 0.00005 -0.00015 0.00022
F15 0.00082 0.00024 0.00109
F16 0.00136 0.00277 -0.00016
F17 -0.00357 0.00043 -0.00006
F18 -0.00009 0.00058 0.00049
F19 0.00128 0.00046 -0.00015
F20 0.00544 -0.00045 -0.00782
F21 0.00088 0.00006 -0.00093
F22 0.00185 -0.00141 -0.00019
F23 0.00783 0.00002 0.00806
F24 0.00263 0.00007 0.00145
K1 0.00049 0.00194 0.00049
K2 0.00005 -0.00004 -0.00033
K3 0.00165 0.00067 0.00003
K4 0.00003 0.00002 0.00102
K5 0.00032 -0.00133 0.00027
K6 -0.00043 0.00018 -0.00006
K7 0.00152 -0.00083 0.00010
K8 -0.00020 -0.00115 -0.00055
Mn1 -0.00013 0.00010 -0.00038
Co1 0.00975 -0.00209 0.00218
Co2 0.00008 0.00095 -0.00185
Cu1 0.00010 -0.00048 -0.00037
Cu2 0.01891 0.00110 -0.00185
Zn1 -0.00578 -0.00023 -0.00030
Zn2 -0.00603 0.00076 -0.00062
Pt1 0.00086 -0.00033 -0.00059

F12 moved by -0.01500 0.00001 0.00001; energy -78396.361428
F1 0.00231 0.00051 -0.00023
F2 0.00072 -0.00020 0.00009
F3 0.00419 0.00033 0.00044
F4 0.00242 0.00157 -0.00042
F5 0.00267 0.00034 -0.00024
F6 -0.00044 -0.00115 0.00045
F7 0.00127 -0.00175 0.00001
F8 -0.00391 -0.00011 -0.00595
F9 0.00203 -0.00019 0.00094
F10 0.00178 -0.00269 -0.00019
F11 -0.00935 -0.00044 0.00873
F12 0.03794 -0.00060 -0.00237
F13 -0.00183 0.00062 0.00032
F14 0.00012 -0.00113 0.00019
F15 -0.00116 0.00022 0.00130
F16 -0.00125 0.00286 -0.00018
F17 -0.00349 -0.00043 -0.00019
F18 -0.00072 -0.00006 0.00058
F19 -0.00083 0.00066 -0.00011
F20 -0.00477 0.00028 0.00671
F21 -0.00063 0.00010 -0.00061
F22 -0.00078 -0.00150 -0.00021
F23 -0.00588 0.00050 -0.00774
F24 -0.00337 0.00007 0.00124
K1 -0.00023 -0.00179 0.00029
K2 0.00007 -0.00021 -0.00017
K3 -0.00134 -0.00058 0.00017
K4 -0.00013 -0.00140 -0.00057
K5 0.00042 0.00279 0.00044
K6 -0.00036 0.00047 -0.00027
K7 -0.00175 0.00030 0.00002
K8 -0.00009 0.00022 0.00120
Mn1 -0.00053 -0.00009 -0.00046
Co1 -0.01122 0.00067 0.00018
Co2 0.00057 0.00137 -0.00196
Cu1 0.00020 -0.00045 -0.00046
Cu2 -0.01655 0.00079 0.00061
Zn1 0.00521 -0.00023 -0.00040
Zn2 0.00770 0.00074 -0.00059
Pt1 0.00102 -0.00039 -0.00060

F12 moved by -0.00667 0.01343 0.00001; energy -78396.361418
F1 0.00095 0.00366 -0.00667
F2 -0.00031 0.00048 0.00005
F3 0.00185 -0.00295 -0.00003
F4 0.00099 0.00776 0.00851
F5 0.00169 0.00093 -0.00024
F6 -0.00025 0.00115 0.00014
F7 0.00007 0.00229 0.00515
F8 -0.00062 -0.00193 -0.00228
F9 0.00177 -0.00107 0.00001
F10 0.00033 0.00421 -0.00860
F11 -0.00499 -0.00259 0.00351
F12 0.01711 -0.03505 -0.00168
F13 -0.00114 0.00075 -0.00021
F14 0.00106 -0.00002 0.00014
F15 -0.00065 0.00041 0.00157
F16 -0.00052 0.00319 0.00044
F17 -0.00254 0.00058 -0.00010
F18 -0.00042 0.00187 0.00072
F19 -0.00022 0.00081 0.00039
F20 -0.00260 -0.00179 0.00308
F21 -0.00021 0.00042 0.00022
F22 -0.00006 -0.00152 -0.00067
F23 -0.00186 -0.00172 -0.00361
F24 -0.00169 -0.00103 0.00123
K1 0.00151 -0.00046 0.00033
K2 0.00011 -0.00013 0.00056
K3 0.00009 0.00135 0.00021
K4 0.00063 -0.00106 -0.00096
K5 -0.00134 0.00166 0.00043
K6 -0.00042 0.00047 0.00052
K7 -0.00139 0.00149 0.00015
K8 -0.00084 -0.00026 -0.00019
Mn1 -0.00042 -0.00295 0.00004
Co1 -0.00656 0.00962 0.00304
Co2 0.00044 -0.00140 -0.00216
Cu1 0.00016 -0.00377 -0.00083
Cu2 -0.00657 0.01795 -0.00021
Zn1 0.00201 0.00069 -0.00061
Zn2 0.00384 0.00164 -0.00070
Pt1 0.00099 -0.00374 -0.00069

F12 moved by 0.00667 -0.01343 -0.00001; energy -78396.361422
F1 -0.00038 -0.00277 0.00659
F2 0.00156 -0.00208 0.00008
F3 -0.00183 0.00356 0.00036
F4 -0.00117 -0.00448 -0.00900
F5 0.00357 -0.00144 -0.00039
F6 -0.00039 -0.00291 0.00071
F7 -0.00114 -0.00474 -0.00471
F8 0.00090 0.00162 0.00180
F9 -0.00108 0.00216 0.00090
F10 -0.00188 -0.00973 0.00854
F11 0.00240 0.00232 -0.00364
F12 -0.01734 0.03449 0.00262
F13 -0.00009 0.00068 0.00087
F14 -0.00090 -0.00127 0.00028
F15 0.00030 0.00005 0.00079
F16 0.00062 0.00240 -0.00078
F17 -0.00452 -0.00058 -0.00016
F18 -0.00042 -0.00137 0.00034
F19 0.00068 0.00033 -0.00065
F20 0.00318 0.00165 -0.00401
F21 0.00046 -0.00026 -0.00173
F22 0.00113 -0.00135 0.00027
F23 0.00365 0.00228 0.00373
F24 0.00094 0.00117 0.00148
K1 -0.00118 0.00048 0.00044
K2 -0.00001 -0.00012 -0.00107
K3 0.00009 -0.00111 -0.00001
K4 -0.00073 -0.00032 0.00141
K5 0.00218 -0.00015 0.00027
K6 -0.00036 0.00018 -0.00084
K7 0.00100 -0.00219 -0.00002
K8 0.00055 -0.00067 0.00084
Mn1 -0.00025 0.00293 -0.00086
Co1 0.00506 -0.01102 -0.00068
Co2 0.00022 0.00374 -0.00162
Cu1 0.00012 0.00278 -0.00001
Cu2 0.00890 -0.01607 -0.00101
Zn1 -0.00257 -0.00115 -0.00012
Zn2 -0.00217 -0.00014 -0.00049
Pt1 0.00090 0.00308 -0.00050

F12 moved by -0.00001 -0.00675 0.01339; energy -78396.360387
F1 0.00053 -0.01754 0.00979
F2 -0.00004 -0.00129 0.00067
F3 -0.00021 0.00143 0.01135
F4 -0.00006 0.01835 0.00030
F5 0.00262 -0.00043 -0.00045
F6 -0.00025 -0.00186 -0.00277
F7 -0.00085 0.01120 0.00251
F8 0.01335 0.00031 0.00428
F9 -0.00046 0.00060 0.00858
F10 -0.00065 -0.02613 0.00942
F11 -0.01400 0.00048 0.00395
F12 0.00229 0.01638 -0.19066
F13 -0.00064 -0.00119 0.00084
F14 0.00078 -0.00115 0.00096
F15 -0.00023 0.00052 0.00470
F16 0.00005 0.00420 -0.00064
F17 -0.00351 -0.00007 0.00008
F18 -0.00047 -0.00040 -0.00248
F19 0.00018 0.00317 0.00028
F20 -0.01508 0.00086 0.00469
F21 0.00004 0.00056 0.00437
F22 0.00054 -0.00374 -0.00013
F23 0.01269 0.00081 0.00404
F24 -0.00047 0.00074 -0.00326
K1 -0.00005 -0.00085 0.00447
K2 -0.00027 0.00170 -0.00360
K3 -0.00033 -0.00016 0.00437
K4 0.00153 -0.00262 -0.00253
K5 0.00070 0.00010 0.00422
K6 -0.00015 0.00219 -0.00360
K7 0.00018 -0.00048 0.00421
K8 -0.00159 -0.00226 -0.00236
Mn1 -0.00025 0.00509 -0.00360
Co1 0.00177 -0.00250 0.04142
Co2 0.00020 -0.00085 -0.00252
Cu1 0.00010 -0.00304 -0.00049
Cu2 0.00003 -0.00706 0.09150
Zn1 0.00006 -0.00102 -0.00070
Zn2 0.00088 0.00050 0.00060
Pt1 0.00104 0.00547 -0.00181

F12 moved by 0.00001 0.00675 -0.01339; energy -78396.360394
F1 0.00000 0.01880 -0.00998
F2 0.00127 -0.00031 -0.00050
F3 0.00021 -0.00073 -0.01078
F4 -0.00017 -0.01513 -0.00114
F5 0.00266 -0.00008 -0.00021
F6 -0.00041 0.00009 0.00363
F7 -0.00019 -0.01371 -0.00186
F8 -0.01329 -0.00060 -0.00476
F9 0.00118 0.00046 -0.00765
F10 -0.00085 0.02027 -0.00944
F11 0.01113 -0.00068 -0.00413
F12 -0.00248 -0.01683 0.18708
F13 -0.00059 0.00264 -0.00016
F14 -0.00059 -0.00012 -0.00052
F15 -0.00012 -0.00005 -0.00232
F16 0.00006 0.00141 0.00028
F17 -0.00357 0.00007 -0.00035
F18 -0.00035 0.00091 0.00352
F19 0.00027 -0.00205 -0.00051
F20 0.01592 -0.00106 -0.00562
F21 0.00021 -0.00040 -0.00591
F22 0.00053 0.00084 -0.00030
F23 -0.01064 -0.00026 -0.00397
F24 -0.00027 -0.00060 0.00596
K1 0.00023 0.00105 -0.00369
K2 0.00034 -0.00194 0.00310
K3 0.00076 0.00015 -0.00417
K4 -0.00162 0.00124 0.00298
K5 0.00010 0.00139 -0.00352
K6 -0.00060 -0.00154 0.00328
K7 -0.00053 -0.00017 -0.00409
K8 0.00130 0.00132 0.00301
Mn1 -0.00041 -0.00516 0.00265
Co1 -0.00335 0.00063 -0.04477
Co2 0.00044 0.00318 -0.00130
Cu1 0.00020 0.00209 -0.00032
Cu2 0.00222 0.00943 -0.08240
Zn1 -0.00062 0.00055 -0.00006
Zn2 0.00079 0.00101 -0.00175
Pt1 0.00084 -0.00611 0.00069

F13 moved by 0.01500 -0.00001 -0.00001; energy -78396.361456
F1 0.00371 0.00047 -0.00003
F2 0.00558 0.00661 -0.00015
F3 0.00115 0.00040 0.00020
F4 0.00075 0.00175 -0.00029
F5 0.00265 0.00032 0.00023
F6 0.00077 -0.00100 0.00029
F7 -0.00132 -0.00180 0.00090
F8 0.00720 -0.00810 0.00005
F9 0.00152 0.00061 0.00051
F10 0.00013 -0.00276 -0.00011
F11 -0.00140 -0.00015 -0.00004
F12 0.00106 -0.00021 0.00036
F13 -0.03336 0.00089 0.00113
F14 0.00549 -0.00831 0.00058
F15 -0.00231 0.00063 0.00091
F16 -0.00062 0.00285 -0.00018
F17 -0.00361 -0.00060 -0.00063
F18 -0.00283 -0.00014 0.00043
F19 0.00015 0.00055 -0.00017
F20 0.00737 0.00734 -0.00107
F21 -0.00288 0.00063 0.00004
F22 -0.00026 -0.00155 -0.00018
F23 0.00079 0.00021 0.00009
F24 -0.00300 0.00008 0.00123
K1 0.00004 -0.00087 0.00032
K2 0.00083 -0.00011 -0.00197
K3 0.00080 -0.00002 -0.00167
K4 -0.00009 -0.00164 -0.00001
K5 0.00049 0.00166 0.00045
K6 0.00132 0.00029 0.00062
K7 -0.00010 -0.00023 0.00221
K8 -0.00010 0.00055 0.00043
Mn1 -0.00644 -0.00007 -0.00023
Co1 -0.00752 -0.00065 0.00092
Co2 0.01214 0.00118 -0.00306
Cu1 0.00021 -0.00049 -0.00058
Cu2 -0.00012 0.00091 -0.00023
Zn1 0.00868 0.00032 -0.00025
Zn2 0.00230 0.00081 -0.00044
Pt1 0.00081 -0.00038 -0.00062

F13 moved by -0.01500 0.00001 0.00001; energy -78396.361475
F1 -0.00317 0.00042 0.00008
F2 -0.00432 -0.00803 0.00030
F3 -0.00114 0.00022 0.00015
F4 -0.00097 0.00153 -0.00037
F5 0.00261 -0.00083 -0.00087
F6 -0.00142 -0.00076 0.00056
F7 0.00028 -0.00066 -0.00034
F8 -0.00695 0.00764 -0.00052
F9 -0.00082 0.00047 0.00039
F10 -0.00163 -0.00272 -0.00016
F11 -0.00127 -0.00008 -0.00009
F12 -0.00137 -0.00025 0.00039
F13 0.03207 0.00051 -0.00038
F14 -0.00533 0.00722 -0.00017
F15 0.00195 -0.00020 0.00157
F16 0.00073 0.00275 -0.00017
F17 -0.00345 0.00060 0.00037
F18 0.00203 0.00059 0.00051
F19 0.00030 0.00060 -0.00007
F20 -0.00677 -0.00768 0.00015
F21 0.00314 -0.00039 -0.00142
F22 0.00132 -0.00134 -0.00023
F23 0.00107 0.00031 0.00001
F24 0.00225 0.00011 0.00136
K1 0.00007 0.00114 0.00046
K2 -0.00090 -0.00013 0.00133
K3 -0.00014 -0.00007 0.00201
K4 0.00000 0.00026 0.00045
K5 0.00038 -0.00010 0.00026
K6 -0.00189 0.00036 -0.00113
K7 -0.00048 -0.00050 -0.00197
K8 -0.00019 -0.00148 0.00021
Mn1 0.00578 0.00002 -0.00063
Co1 0.00602 -0.00076 0.00093
Co2 -0.01151 0.00068 -0.00075
Cu1 0.00009 -0.00050 -0.00028
Cu2 0.00244 0.00097 -0.00018
Zn1 -0.00924 -0.00031 -0.00049
Zn2 -0.00063 0.00069 -0.00074
Pt1 0.00107 -0.00027 -0.00051

F13 moved by -0.00667 0.01343 0.00001; energy -78396.360674
F1 -0.00129 -0.00372 0.00026
F2 0.01386 0.00148 0.00011
F3 -0.00053 0.00058 -0.00182
F4 -0.00053 0.00363 0.00022
F5 0.00439 -0.00053 0.00042
F6 -0.00082 -0.00067 0.00186
F7 -0.00028 0.00738 0.00015
F8 -0.02031 0.00963 -0.00085
F9 -0.00018 0.00073 0.00331
F10 -0.00110 -0.00163 0.00003
F11 -0.00141 -0.00017 -0.00172
F12 -0.00060 -0.00015 -0.00150
F13 0.01411 -0.14837 -0.00048
F14 -0.01819 0.00830 -0.00098
F15 0.00122 0.00449 -0.01471
F16 0.00035 0.00176 -0.00113
F17 -0.00535 0.00023 0.00104
F18 -0.00082 0.00585 0.01774
F19 0.00028 0.00605 0.00000
F20 0.01401 0.00257 -0.00117
F21 0.00229 0.00755 0.01985
F22 0.00085 -0.00297 -0.00087
F23 0.00105 0.00021 -0.00154
F24 0.00084 0.00648 -0.01672
K1 -0.00156 -0.00230 0.00038
K2 -0.00048 0.00396 0.00076
K3 0.00005 0.00387 0.00094
K4 -0.00197 -0.00335 0.00049
K5 0.00214 -0.00256 0.00026
K6 -0.00105 0.00443 -0.00039
K7 -0.00024 0.00352 -0.00082
K8 0.00157 -0.00384 0.00033
Mn1 0.00239 -0.00099 -0.00085
Co1 0.00227 -0.00191 0.00062
Co2 -0.00366 0.04815 -0.00075
Cu1 0.00035 -0.00047 -0.00600
Cu2 0.00171 -0.00004 0.00161
Zn1 -0.00430 0.04089 -0.00122
Zn2 0.00038 0.00193 0.00945
Pt1 0.00057 -0.00001 -0.00631

F13 moved by 0.00667 -0.01343 -0.00001; energy -78396.360646
F1 0.00183 0.00461 -0.00021
F2 -0.01251 -0.00319 0.00004
F3 0.00054 0.00003 0.00216
F4 0.00031 -0.00039 -0.00091
F5 0.00087 0.00003 -0.00107
F6 0.00016 -0.00111 -0.00099
F7 -0.00072 -0.00979 0.00040
F8 0.02102 -0.01014 0.00039
F9 0.00089 0.00038 -0.00239
F10 -0.00040 -0.00383 -0.00027
F11 -0.00124 -0.00006 0.00159
F12 0.00030 -0.00028 0.00225
F13 -0.01520 0.15011 0.00119
F14 0.01796 -0.00937 0.00137
F15 -0.00153 -0.00403 0.01690
F16 -0.00024 0.00384 0.00076
F17 -0.00171 -0.00022 -0.00130
F18 0.00001 -0.00532 -0.01645
F19 0.00015 -0.00480 -0.00024
F20 -0.01343 -0.00267 0.00024
F21 -0.00211 -0.00742 -0.02167
F22 0.00022 0.00008 0.00047
F23 0.00079 0.00031 0.00164
F24 -0.00163 -0.00638 0.01968
K1 0.00168 0.00256 0.00040
K2 0.00050 -0.00419 -0.00133
K3 0.00052 -0.00396 -0.00066
K4 0.00187 0.00196 -0.00004
K5 -0.00127 0.00411 0.00043
K6 0.00035 -0.00377 -0.00001
K7 -0.00027 -0.00424 0.00102
K8 -0.00185 0.00290 0.00034
Mn1 -0.00299 0.00100 -0.00003
Co1 -0.00386 0.00042 0.00123
Co2 0.00450 -0.04038 -0.00315
Cu1 -0.00006 -0.00052 0.00518
Cu2 0.00062 0.00192 -0.00203
Zn1 0.00335 -0.04712 0.00058
Zn2 0.00129 -0.00043 -0.01063
Pt1 0.00130 -0.00064 0.00512

F13 moved by -0.00001 -0.00675 0.01339; energy -78396.361255
F1 0.00033 0.00268 -0.00140
F2 -0.00664 -0.00327 -0.00221
F3 -0.00002 -0.00034 0.00133
F4 -0.00009 0.00154 0.00068
F5 0.00257 0.00032 0.00023
F6 -0.00040 -0.00039 -0.00030
F7 0.00016 -0.00587 -0.00130
F8 0.00938 -0.00359 -0.00249
F9 0.00042 0.00088 -0.00073
F10 -0.00074 -0.00274 0.00083
F11 -0.00117 -0.00080 0.00225
F12 -0.00019 -0.00079 0.00154
F13 0.00000 0.07519 -0.03013
F14 0.00875 -0.00382 -0.00135
F15 -0.00064 -0.00828 0.01398
F16 0.00005 0.00302 0.00217
F17 -0.00347 0.00058 0.00042
F18 -0.00037 0.00457 -0.00304
F19 0.00026 -0.00216 -0.00113
F20 -0.00887 -0.00351 -0.00231
F21 0.00008 0.00458 -0.00445
F22 0.00055 -0.00163 0.00231
F23 0.00081 -0.00042 0.00228
F24 -0.00045 -0.01029 0.01724
K1 0.00091 0.00174 0.00011
K2 -0.00135 -0.00207 0.00032
K3 -0.00119 -0.00206 0.00058
K4 0.00076 0.00079 0.00006
K5 -0.00047 0.00243 0.00014
K6 0.00052 -0.00174 0.00113
K7 0.00151 -0.00243 0.00038
K8 -0.00088 0.00100 0.00013
Mn1 -0.00067 0.00048 0.00125
Co1 -0.00071 -0.00010 0.00222
Co2 -0.00144 -0.02082 0.00831
Cu1 0.00003 -0.00177 -0.00129
Cu2 0.00115 0.00206 -0.00266
Zn1 -0.00026 -0.02329 0.00809
Zn2 0.00069 0.00214 -0.01201
Pt1 0.00110 -0.00182 -0.00118

F13 moved by 0.00001 0.00675 -0.01339; energy -78396.361256
F1 0.00021 -0.00179 0.00144
F2 0.00786 0.00163 0.00239
F3 0.00004 0.00095 -0.00096
F4 -0.00013 0.00175 -0.00134
F5 0.00269 -0.00082 -0.00087
F6 -0.00026 -0.00137 0.00113
F7 -0.00122 0.00343 0.00188
F8 -0.00916 0.00334 0.00196
F9 0.00027 0.00022 0.00166
F10 -0.00076 -0.00274 -0.00110
F11 -0.00146 0.00057 -0.00238
F12 -0.00011 0.00035 -0.00081
F13 -0.00125 -0.07368 0.03087
F14 -0.00857 0.00251 0.00181
F15 0.00031 0.00902 -0.01183
F16 0.00005 0.00262 -0.00251
F17 -0.00359 -0.00058 -0.00068
F18 -0.00045 -0.00408 0.00401
F19 0.00019 0.00331 0.00087
F20 0.00950 0.00336 0.00134
F21 0.00017 -0.00440 0.00308
F22 0.00052 -0.00131 -0.00272
F23 0.00101 0.00094 -0.00217
F24 -0.00029 0.01014 -0.01425
K1 -0.00078 -0.00146 0.00069
K2 0.00131 0.00184 -0.00097
K3 0.00181 0.00196 -0.00022
K4 -0.00087 -0.00219 0.00038
K5 0.00132 -0.00087 0.00059
K6 -0.00114 0.00241 -0.00163
K7 -0.00204 0.00169 -0.00012
K8 0.00060 -0.00195 0.00050
Mn1 0.00002 -0.00050 -0.00212
Co1 -0.00079 -0.00135 -0.00036
Co2 0.00211 0.02433 -0.01192
Cu1 0.00027 0.00080 0.00043
Cu2 0.00117 -0.00018 0.00225
Zn1 -0.00031 0.02160 -0.00915
Zn2 0.00098 -0.00064 0.01082
Pt1 0.00078 0.00114 0.00002

F14 moved by 0.01500 -0.00001 -0.00001; energy -78396.360116
F1 0.00553 0.01589 -0.00115
F2 0.01488 -0.00106 0.00082
F3 0.00596 0.00005 0.01578
F4 -0.00007 0.00196 -0.00037
F5 0.00466 -0.00030 -0.00064
F6 0.00349 -0.00120 -0.01486
F7 0.00411 0.01534 0.00254
F8 0.00046 -0.00033 -0.00018
F9 0.00038 0.00175 0.00158
F10 -0.00074 -0.00012 0.00073
F11 0.00157 -0.00006 -0.00045
F12 -0.00018 0.00086 0.00167
F13 0.00479 -0.01692 0.00122
F14 -0.21305 -0.00008 0.00102
F15 0.00765 -0.00081 -0.01789
F16 -0.00004 0.00277 -0.00059
F17 -0.00536 -0.00012 -0.00047
F18 0.00396 0.00022 0.01968
F19 0.00508 -0.01474 -0.00086
F20 0.00045 -0.00010 -0.00042
F21 0.00005 -0.00147 -0.00068
F22 0.00046 -0.00419 -0.00149
F23 -0.00170 0.00035 -0.00013
F24 -0.00041 -0.00133 0.00116
K1 -0.00245 0.00011 0.00037
K2 0.00416 -0.00052 -0.00054
K3 -0.00268 -0.00007 0.00013
K4 -0.00340 -0.00066 0.00014
K5 0.00392 0.00118 0.00081
K6 -0.00348 0.00052 -0.00004
K7 0.00379 -0.00069 0.00040
K8 0.00435 0.00000 -0.00005
Mn1 0.06606 -0.00069 -0.00481
Co1 -0.00056 -0.00995 0.00040
Co2 0.08489 0.00388 0.00030
Cu1 -0.00005 0.00051 0.00377
Cu2 0.00152 -0.00002 -0.00600
Zn1 -0.00010 0.00961 -0.00022
Zn2 0.00125 0.00180 0.00505
Pt1 0.00083 -0.00139 -0.00574

F14 moved by -0.01500 0.00001 0.00001; energy -78396.360121
F1 -0.00500 -0.01523 0.00122
F2 -0.01363 -0.00053 -0.00066
F3 -0.00597 0.00057 -0.01567
F4 -0.00013 0.00131 -0.00030
F5 0.00060 -0.00019 0.00001
F6 -0.00411 -0.00056 0.01590
F7 -0.00518 -0.01752 -0.00193
F8 -0.00024 0.00003 -0.00031
F9 0.00032 -0.00065 -0.00066
F10 -0.00075 -0.00535 -0.00098
F11 -0.00423 -0.00018 0.00031
F12 -0.00012 -0.00130 -0.00094
F13 -0.00602 0.01807 -0.00054
F14 0.21187 -0.00138 -0.00197
F15 -0.00794 0.00124 0.01990
F16 0.00013 0.00283 0.00025
F17 -0.00170 0.00011 0.00021
F18 -0.00481 0.00029 -0.01838
F19 -0.00462 0.01609 0.00062
F20 0.00018 -0.00005 -0.00051
F21 0.00019 0.00164 -0.00086
F22 0.00059 0.00129 0.00108
F23 0.00354 0.00018 0.00025
F24 -0.00034 0.00147 0.00155
K1 0.00257 0.00014 0.00039
K2 -0.00406 0.00024 0.00000
K3 0.00319 -0.00001 0.00007
K4 0.00330 -0.00074 0.00032
K5 -0.00306 0.00043 -0.00004
K6 0.00270 0.00016 -0.00027
K7 -0.00423 -0.00011 -0.00020
K8 -0.00464 -0.00088 0.00066
Mn1 -0.07465 0.00078 0.00466
Co1 -0.00096 0.00849 0.00146
Co2 -0.07495 -0.00142 -0.00345
Cu1 0.00033 -0.00150 -0.00460
Cu2 0.00077 0.00190 0.00561
Zn1 -0.00046 -0.01007 -0.00051
Zn2 0.00046 -0.00030 -0.00620
Pt1 0.00106 0.00073 0.00454

F14 moved by -0.00667 0.01343 0.00001; energy -78396.361216
F1 0.00358 -0.00185 -0.00016
F2 -0.00600 -0.00286 -0.00107
F3 -0.00272 -0.00162 -0.00697
F4 -0.00030 0.00147 -0.00102
F5 0.00174 0.00012 0.00013
F6 -0.00211 -0.00282 0.00734
F7 0.00354 -0.00339 0.00036
F8 -0.00009 0.00218 -0.00016
F9 0.00105 0.00128 -0.00002
F10 -0.00021 -0.00390 0.00011
F11 -0.00259 0.00011 0.00028
F12 0.00030 0.00014 -0.00030
F13 -0.00982 0.01377 -0.00051
F14 0.09503 -0.02580 -0.00164
F15 -0.00337 -0.00193 0.00882
F16 0.00018 0.00286 -0.00065
F17 -0.00273 0.00035 -0.00040
F18 -0.00214 -0.00176 -0.00792
F19 -0.00768 0.01232 0.00069
F20 0.00029 0.00217 -0.00061
F21 -0.00064 0.00225 -0.00074
F22 -0.00009 -0.00034 0.00105
F23 0.00203 -0.00025 -0.00013
F24 -0.00084 0.00176 0.00139
K1 0.00118 0.00001 -0.00034
K2 -0.00162 0.00288 0.00012
K3 0.00158 -0.00020 0.00077
K4 0.00142 -0.00098 0.00082
K5 -0.00106 -0.00024 -0.00280
K6 0.00098 0.00019 -0.00091
K7 -0.00199 -0.00101 0.00310
K8 -0.00210 0.00166 0.00061
Mn1 -0.03326 0.00566 0.00164
Co1 -0.00230 -0.00229 0.00129
Co2 -0.03338 0.01004 -0.00080
Cu1 0.00098 -0.00127 -0.00232
Cu2 0.00061 0.00160 0.00253
Zn1 0.00112 -0.01065 -0.00042
Zn2 0.00116 0.00059 -0.00284
Pt1 0.00030 -0.00026 0.00168

F14 moved by 0.00667 -0.01343 -0.00001; energy -78396.361234
F1 -0.00303 0.00282 0.00020
F2 0.00728 0.00129 0.00124
F3 0.00275 0.00220 0.00734
F4 0.00007 0.00178 0.00034
F5 0.00351 -0.00063 -0.00079
F6 0.00149 0.00102 -0.00652
F7 -0.00458 0.00088 0.00019
F8 0.00036 -0.00246 -0.00032
F9 -0.00035 -0.00019 0.00094
F10 -0.00129 -0.00157 -0.00036
F11 -0.00007 -0.00034 -0.00041
F12 -0.00061 -0.00059 0.00104
F13 0.00889 -0.01256 0.00120
F14 -0.09499 0.02456 0.00224
F15 0.00299 0.00244 -0.00640
F16 -0.00007 0.00275 0.00030
F17 -0.00432 -0.00035 0.00013
F18 0.00127 0.00229 0.00891
F19 0.00791 -0.01101 -0.00092
F20 0.00031 -0.00234 -0.00031
F21 0.00089 -0.00209 -0.00080
F22 0.00115 -0.00254 -0.00146
F23 -0.00019 0.00077 0.00025
F24 0.00009 -0.00162 0.00134
K1 -0.00105 0.00027 0.00112
K2 0.00172 -0.00337 -0.00085
K3 -0.00108 0.00010 -0.00057
K4 -0.00150 -0.00039 -0.00037
K5 0.00191 0.00185 0.00354
K6 -0.00176 0.00045 0.00058
K7 0.00157 0.00021 -0.00293
K8 0.00180 -0.00236 -0.00017
Mn1 0.03147 -0.00609 -0.00240
Co1 0.00080 0.00084 0.00055
Co2 0.03523 -0.00729 -0.00295
Cu1 -0.00068 0.00029 0.00153
Cu2 0.00172 0.00029 -0.00296
Zn1 -0.00168 0.01018 -0.00032
Zn2 0.00051 0.00091 0.00162
Pt1 0.00157 -0.00040 -0.00282

F14 moved by -0.00001 -0.00675 0.01339; energy -78396.361496
F1 -0.00312 -0.00293 -0.00161
F2 0.00090 -0.00048 -0.00164
F3 0.00595 0.00115 0.00444
F4 0.00010 -0.00025 0.00126
F5 0.00264 -0.00015 0.00051
F6 -0.00602 0.00028 0.00651
F7 -0.00314 -0.00328 -0.00231
F8 0.00010 -0.00133 -0.00100
F9 0.00002 -0.00010 0.00084
F10 -0.00050 -0.00104 0.00061
F11 -0.00162 0.00002 0.00107
F12 -0.00036 -0.00071 0.00112
F13 0.00322 -0.00294 -0.00154
F14 0.00122 0.01045 -0.02722
F15 -0.00798 0.00180 0.00588
F16 -0.00011 0.00133 0.00126
F17 -0.00358 -0.00054 0.00149
F18 0.00728 0.00152 0.00859
F19 0.00269 -0.00096 -0.00244
F20 0.00032 -0.00127 -0.00107
F21 0.00035 -0.00054 -0.00125
F22 0.00026 0.00025 0.00077
F23 0.00109 0.00022 0.00247
F24 -0.00022 -0.00048 0.00176
K1 0.00013 -0.00050 0.00044
K2 0.00008 -0.00115 0.00234
K3 0.00023 0.00069 -0.00042
K4 -0.00002 0.00002 0.00006
K5 0.00040 -0.00187 0.00059
K6 -0.00030 -0.00023 0.00029
K7 -0.00024 0.00306 -0.00280
K8 -0.00022 -0.00112 0.00200
Mn1 -0.00545 -0.00290 0.00569
Co1 -0.00005 0.00228 0.00174
Co2 0.00365 -0.00212 0.00753
Cu1 0.00027 -0.00028 -0.00383
Cu2 0.00061 0.00099 -0.00402
Zn1 -0.00102 0.00279 0.00087
Zn2 0.00159 0.00055 -0.00439
Pt1 0.00088 -0.00023 -0.00459

F14 moved by 0.00001 0.00675 -0.01339; energy -78396.361479
F1 0.00365 0.00387 0.00162
F2 0.00036 -0.00111 0.00178
F3 -0.00606 -0.00056 -0.00408
F4 -0.00035 0.00351 -0.00194
F5 0.00262 -0.00035 -0.00115
F6 0.00525 -0.00201 -0.00565
F7 0.00207 0.00074 0.00288
F8 0.00013 0.00105 0.00053
F9 0.00068 0.00121 0.00009
F10 -0.00100 -0.00442 -0.00086
F11 -0.00104 -0.00026 -0.00120
F12 0.00005 0.00026 -0.00039
F13 -0.00442 0.00446 0.00217
F14 -0.00106 -0.01208 0.02808
F15 0.00779 -0.00138 -0.00349
F16 0.00024 0.00427 -0.00161
F17 -0.00347 0.00056 -0.00176
F18 -0.00792 -0.00097 -0.00750
F19 -0.00223 0.00201 0.00221
F20 0.00031 0.00110 0.00014
F21 -0.00011 0.00072 -0.00025
F22 0.00081 -0.00314 -0.00118
F23 0.00076 0.00028 -0.00237
F24 -0.00052 0.00062 0.00092
K1 -0.00001 0.00078 0.00036
K2 0.00002 0.00087 -0.00287
K3 0.00028 -0.00078 0.00065
K4 -0.00008 -0.00139 0.00037
K5 0.00047 0.00343 0.00016
K6 -0.00047 0.00087 -0.00064
K7 -0.00020 -0.00386 0.00306
K8 -0.00008 0.00062 -0.00173
Mn1 0.00541 0.00292 -0.00669
Co1 -0.00146 -0.00372 0.00011
Co2 -0.00370 0.00447 -0.01140
Cu1 0.00005 -0.00072 0.00300
Cu2 0.00174 0.00091 0.00361
Zn1 0.00045 -0.00326 -0.00160
Zn2 0.00006 0.00097 0.00321
Pt1 0.00098 -0.00045 0.00341

F15 moved by 0.01500 -0.00001 -0.00001; energy -78396.361447
F1 0.00156 0.00041 0.00012
F2 0.00576 -0.00046 0.00869
F3 0.00310 0.00032 0.00011
F4 0.00127 0.00158 -0.00041
F5 0.00257 0.00027 -0.00030
F6 0.00047 -0.00087 0.00040
F7 -0.00245 -0.00226 -0.00017
F8 0.00012 -0.00082 -0.00023
F9 0.00045 0.00056 0.00044
F10 0.00051 -0.00279 -0.00021
F11 0.00547 -0.00016 -0.00956
F12 0.00084 -0.00026 0.00028
F13 -0.00274 0.00125 0.00002
F14 0.00784 -0.00031 -0.00833
F15 -0.03514 -0.00033 0.00513
F16 -0.00259 0.00194 0.00028
F17 -0.00355 -0.00069 -0.00027
F18 -0.00231 -0.00065 0.00055
F19 0.00140 0.00058 -0.00005
F20 0.00025 0.00046 -0.00031
F21 0.00022 0.00036 -0.00077
F22 -0.00207 -0.00064 0.00016
F23 0.00865 0.00022 0.00797
F24 -0.00119 0.00010 0.00134
K1 0.00011 -0.00066 -0.00051
K2 0.00009 -0.00254 -0.00025
K3 0.00034 -0.00009 0.00017
K4 0.00148 -0.00171 0.00013
K5 0.00039 0.00159 0.00133
K6 0.00191 0.00064 -0.00017
K7 -0.00030 -0.00027 -0.00002
K8 -0.00090 0.00242 0.00027
Mn1 -0.00695 0.00002 -0.00064
Co1 -0.00096 -0.00031 0.00087
Co2 0.01162 0.00268 -0.00736
Cu1 0.00004 -0.00071 -0.00030
Cu2 -0.00526 0.00096 0.00014
Zn1 -0.00008 -0.00045 -0.00052
Zn2 0.00908 0.00072 0.00237
Pt1 0.00092 -0.00010 -0.00040

F15 moved by -0.01500 0.00001 0.00001; energy -78396.361453
F1 -0.00102 0.00047 -0.00007
F2 -0.00452 -0.00114 -0.00834
F3 -0.00308 0.00029 0.00024
F4 -0.00149 0.00168 -0.00027
F5 0.00269 -0.00077 -0.00035
F6 -0.00113 -0.00089 0.00047
F7 0.00140 -0.00028 0.00069
F8 0.00011 0.00054 -0.00024
F9 0.00024 0.00053 0.00047
F10 -0.00201 -0.00269 -0.00006
F11 -0.00810 -0.00007 0.00921
F12 -0.00114 -0.00018 0.00045
F13 0.00152 0.00029 0.00061
F14 -0.00775 -0.00097 0.00900
F15 0.03454 0.00084 -0.00264
F16 0.00270 0.00356 -0.00057
F17 -0.00351 0.00069 0.00000
F18 0.00148 0.00115 0.00050
F19 -0.00095 0.00056 -0.00019
F20 0.00039 -0.00063 -0.00060
F21 0.00003 -0.00018 -0.00075
F22 0.00314 -0.00214 -0.00051
F23 -0.00685 0.00030 -0.00806
F24 0.00044 0.00005 0.00136
K1 0.00001 0.00093 0.00130
K2 -0.00013 0.00219 -0.00026
K3 0.00019 0.00000 0.00004
K4 -0.00140 0.00050 0.00032
K5 0.00048 -0.00004 -0.00062
K6 -0.00248 -0.00020 -0.00016
K7 -0.00015 -0.00045 0.00015
K8 0.00050 -0.00328 0.00038
Mn1 0.00630 -0.00003 -0.00026
Co1 -0.00055 -0.00110 0.00098
Co2 -0.01083 -0.00035 0.00286
Cu1 0.00025 -0.00030 -0.00051
Cu2 0.00758 0.00092 -0.00052
Zn1 -0.00048 -0.00006 -0.00023
Zn2 -0.00733 0.00080 -0.00306
Pt1 0.00096 -0.00053 -0.00075

F15 moved by -0.00667 0.01343 0.00001; energy -78396.361486
F1 -0.00046 0.00066 -0.00056
F2 -0.00135 -0.00312 -0.00332
F3 -0.00141 -0.00079 0.00018
F4 -0.00068 0.00150 -0.00086
F5 0.00370 0.00040 -0.00034
F6 -0.00076 -0.00049 0.00143
F7 0.00041 0.00329 0.00589
F8 -0.00106 0.00128 -0.00037
F9 0.00022 0.00253 0.00055
F10 -0.00135 -0.00220 0.00048
F11 -0.00500 -0.00283 0.00424
F12 -0.00059 -0.00002 0.00080
F13 0.00069 0.00495 -0.00590
F14 -0.00427 -0.00345 0.00433
F15 0.01464 -0.02655 -0.00096
F16 0.00095 0.01005 -0.00831
F17 -0.00457 0.00137 0.00002
F18 -0.00044 -0.00083 -0.00046
F19 -0.00024 0.00087 0.00047
F20 0.00152 0.00070 -0.00051
F21 0.00033 0.00229 -0.00106
F22 0.00204 0.00509 0.00695
F23 -0.00207 -0.00220 -0.00357
F24 0.00001 -0.00015 0.00093
K1 -0.00073 0.00046 -0.00015
K2 -0.00215 0.00101 -0.00015
K3 0.00022 0.00003 0.00099
K4 -0.00156 0.00100 0.00027
K5 0.00124 0.00033 -0.00103
K6 -0.00083 0.00182 -0.00010
K7 -0.00014 -0.00032 0.00087
K8 0.00252 -0.00228 0.00044
Mn1 0.00280 0.00107 -0.00065
Co1 -0.00051 -0.00393 0.00058
Co2 -0.00301 0.01000 0.00045
Cu1 0.00012 -0.00393 -0.00084
Cu2 0.00409 0.00185 -0.00044
Zn1 -0.00051 -0.00353 0.00017
Zn2 -0.00287 0.00814 -0.00004
Pt1 0.00107 -0.00408 -0.00041

F15 moved by 0.00667 -0.01343 -0.00001; energy -78396.361475
F1 0.00101 0.00024 0.00062
F2 0.00250 0.00155 0.00347
F3 0.00142 0.00141 0.00017
F4 0.00045 0.00172 0.00017
F5 0.00156 -0.00091 -0.00031
F6 0.00010 -0.00128 -0.00058
F7 -0.00144 -0.00573 -0.00523
F8 0.00128 -0.00156 -0.00009
F9 0.00050 -0.00143 0.00036
F10 -0.00014 -0.00324 -0.00074
F11 0.00224 0.00263 -0.00435
F12 0.00028 -0.00042 -0.00004
F13 -0.00195 -0.00350 0.00669
F14 0.00452 0.00213 -0.00391
F15 -0.01531 0.02729 0.00362
F16 -0.00082 -0.00442 0.00779
F17 -0.00249 -0.00137 -0.00030
F18 -0.00039 0.00134 0.00148
F19 0.00069 0.00025 -0.00070
F20 -0.00088 -0.00087 -0.00041
F21 -0.00010 -0.00213 -0.00046
F22 -0.00102 -0.00798 -0.00750
F23 0.00401 0.00269 0.00368
F24 -0.00076 0.00028 0.00179
K1 0.00085 -0.00019 0.00093
K2 0.00222 -0.00129 -0.00035
K3 0.00029 -0.00012 -0.00078
K4 0.00151 -0.00233 0.00018
K5 -0.00037 0.00122 0.00175
K6 0.00045 -0.00160 -0.00023
K7 -0.00030 -0.00040 -0.00073
K8 -0.00295 0.00151 0.00021
Mn1 -0.00345 -0.00109 -0.00022
Co1 -0.00101 0.00248 0.00125
Co2 0.00374 -0.00772 -0.00497
Cu1 0.00019 0.00296 0.00004
Cu2 -0.00177 0.00003 0.00004
Zn1 -0.00003 0.00306 -0.00094
Zn2 0.00456 -0.00662 -0.00065
Pt1 0.00080 0.00341 -0.00073

F15 moved by -0.00001 -0.00675 0.01339; energy -78396.360502
F1 0.00038 -0.00143 0.00045
F2 0.01719 0.00040 0.00650
F3 -0.00002 0.00093 -0.00407
F4 -0.00020 -0.00300 -0.00023
F5 0.00259 -0.00045 -0.00006
F6 -0.00031 -0.00055 0.00542
F7 -0.00032 0.01091 0.00225
F8 0.00044 -0.00081 0.00003
F9 0.00041 -0.00018 -0.00271
F10 -0.00080 0.00089 -0.00044
F11 -0.02068 0.00085 0.00818
F12 -0.00025 0.00002 0.00385
F13 -0.00111 -0.01762 0.00854
F14 -0.01643 -0.00010 0.00435
F15 0.00382 0.01335 -0.17511
F16 0.00060 -0.01932 0.01046
F17 -0.00351 -0.00029 -0.00028
F18 0.00012 0.00039 0.00971
F19 0.00026 0.00254 -0.00024
F20 0.00003 -0.00061 -0.00010
F21 0.00001 -0.00126 -0.00512
F22 0.00085 0.01331 0.00230
F23 0.01868 0.00103 0.00609
F24 -0.00031 -0.00050 0.00673
K1 -0.00112 -0.00168 -0.00275
K2 0.00111 -0.00003 0.00427
K3 0.00012 0.00182 -0.00387
K4 0.00014 -0.00147 0.00457
K5 0.00151 -0.00093 -0.00258
K6 -0.00058 -0.00050 0.00442
K7 -0.00003 0.00134 -0.00369
K8 -0.00111 -0.00040 0.00459
Mn1 -0.00076 -0.00074 -0.00036
Co1 -0.00082 -0.00277 0.00068
Co2 -0.00503 -0.00122 0.07085
Cu1 0.00030 -0.00207 -0.00035
Cu2 0.00166 0.00112 0.00084
Zn1 -0.00017 0.00549 -0.00170
Zn2 0.00264 -0.00141 0.04070
Pt1 0.00069 0.00494 -0.00213

F15 moved by 0.00001 0.00675 -0.01339; energy -78396.360480
F1 0.00016 0.00232 -0.00042
F2 -0.01571 -0.00196 -0.00632
F3 0.00003 -0.00031 0.00444
F4 -0.00002 0.00629 -0.00043
F5 0.00269 -0.00005 -0.00058
F6 -0.00034 -0.00122 -0.00456
F7 -0.00071 -0.01328 -0.00178
F8 -0.00021 0.00052 -0.00052
F9 0.00029 0.00127 0.00366
F10 -0.00070 -0.00636 0.00019
F11 0.01836 -0.00114 -0.00838
F12 -0.00005 -0.00047 -0.00312
F13 -0.00014 0.01869 -0.00769
F14 0.01640 -0.00117 -0.00396
F15 -0.00357 -0.01297 0.17602
F16 -0.00052 0.02546 -0.01109
F17 -0.00357 0.00030 0.00003
F18 -0.00092 0.00015 -0.00865
F19 0.00019 -0.00141 -0.00001
F20 0.00059 0.00043 -0.00083
F21 0.00024 0.00143 0.00359
F22 0.00021 -0.01627 -0.00263
F23 -0.01710 -0.00054 -0.00601
F24 -0.00044 0.00061 -0.00392
K1 0.00123 0.00194 0.00352
K2 -0.00108 -0.00029 -0.00475
K3 0.00037 -0.00190 0.00408
K4 -0.00017 0.00017 -0.00412
K5 -0.00064 0.00249 0.00329
K6 -0.00011 0.00106 -0.00474
K7 -0.00038 -0.00206 0.00381
K8 0.00076 -0.00046 -0.00395
Mn1 0.00011 0.00072 -0.00048
Co1 -0.00069 0.00133 0.00119
Co2 0.00524 0.00402 -0.06756
Cu1 -0.00001 0.00106 -0.00049
Cu2 0.00066 0.00076 -0.00129
Zn1 -0.00039 -0.00590 0.00098
Zn2 -0.00123 0.00241 -0.04740
Pt1 0.00119 -0.00567 0.00091

F16 moved by 0.01500 -0.00001 -0.00001; energy -78396.361530
F1 0.00120 0.00043 -0.00002
F2 0.00055 -0.00075 0.00010
F3 0.00133 0.00026 0.00020
F4 0.00284 0.00162 -0.00033
F5 0.00423 0.00268 -0.00022
F6 0.00057 -0.00101 0.00044
F7 -0.00104 -0.00122 0.00029
F8 0.00008 -0.00074 -0.00085
F9 -0.00066 0.00066 0.00039
F10 -0.00328 -0.00253 -0.00012
F11 0.00638 -0.00936 -0.00030
F12 0.00115 -0.00021 0.00037
F13 -0.00128 0.00072 0.00033
F14 0.00001 -0.00054 0.00007
F15 -0.00282 -0.00006 0.00160
F16 -0.02421 0.00312 -0.00038
F17 -0.00199 -0.00254 -0.00012
F18 -0.00152 0.00002 0.00085
F19 0.00103 0.00056 -0.00013
F20 0.00026 0.00052 0.00011
F21 0.00086 0.00017 -0.00074
F22 0.00001 -0.00142 -0.00019
F23 0.00892 0.00973 -0.00008
F24 -0.00288 0.00006 0.00134
K1 0.00005 -0.00068 0.00003
K2 0.00006 -0.00092 -0.00016
K3 0.00166 -0.00033 0.00071
K4 0.00089 -0.00121 -0.00072
K5 0.00040 0.00163 0.00071
K6 -0.00041 0.00112 -0.00022
K7 0.00117 -0.00007 -0.00044
K8 0.00060 0.00004 0.00151
Mn1 -0.00167 0.00000 -0.00046
Co1 -0.00102 -0.00071 0.00093
Co2 0.00150 0.00109 -0.00204
Cu1 -0.00370 -0.00050 -0.00059
Cu2 -0.00543 0.00094 -0.00028
Zn1 -0.00011 -0.00023 -0.00038
Zn2 0.00758 0.00084 -0.00062
Pt1 0.00866 -0.00118 -0.00061

F16 moved by -0.01500 0.00001 0.00001; energy -78396.361528
F1 -0.00066 0.00045 0.00005
F2 0.00068 -0.00085 0.00005
F3 -0.00131 0.00034 0.00016
F4 -0.00307 0.00164 -0.00035
F5 0.00098 -0.00308 -0.00042
F6 -0.00123 -0.00075 0.00042
F7 -0.00001 -0.00123 0.00026
F8 0.00015 0.00046 0.00037
F9 0.00135 0.00044 0.00040
F10 0.00178 -0.00291 -0.00014
F11 -0.00899 0.00890 0.00016
F12 -0.00146 -0.00024 0.00037
F13 0.00006 0.00073 0.00034
F14 0.00018 -0.00075 0.00036
F15 0.00247 0.00059 0.00067
F16 0.02433 0.00299 0.00011
F17 -0.00503 0.00264 -0.00014
F18 0.00071 0.00048 0.00033
F19 -0.00058 0.00058 -0.00010
F20 0.00037 -0.00070 -0.00104
F21 -0.00061 0.00001 -0.00078
F22 0.00106 -0.00147 -0.00022
F23 -0.00713 -0.00945 0.00018
F24 0.00214 0.00014 0.00146
K1 0.00007 0.00095 0.00074
K2 0.00003 0.00068 -0.00034
K3 -0.00097 0.00025 -0.00065
K4 -0.00083 -0.00016 0.00130
K5 0.00046 -0.00007 0.00000
K6 -0.00036 -0.00046 -0.00010
K7 -0.00179 -0.00064 0.00040
K8 -0.00104 -0.00096 -0.00074
Mn1 0.00101 -0.00002 -0.00041
Co1 -0.00049 -0.00073 0.00095
Co2 -0.00085 0.00125 -0.00176
Cu1 0.00399 -0.00051 -0.00024
Cu2 0.00775 0.00098 -0.00013
Zn1 -0.00045 -0.00025 -0.00039
Zn2 -0.00591 0.00122 -0.00057
Pt1 -0.00679 -0.00051 -0.00056

F16 moved by -0.00667 0.01343 0.00001; energy -78396.360475
F1 -0.00024 0.00151 0.00070
F2 0.00066 -0.00082 -0.00129
F3 -0.00061 0.00082 -0.00079
F4 -0.00144 -0.00648 -0.00041
F5 0.01476 -0.00115 -0.00063
F6 -0.00074 -0.00072 -0.00068
F7 -0.00028 -0.00201 -0.00028
F8 -0.00238 0.00014 0.00138
F9 0.00103 0.00104 0.02069
F10 0.00032 0.00834 -0.00005
F11 -0.02725 0.01185 0.00029
F12 -0.00077 0.00015 0.00195
F13 -0.00027 -0.00030 0.00004
F14 0.00009 -0.00064 -0.00118
F15 0.00026 0.00724 -0.01785
F16 0.01062 -0.18179 -0.00049
F17 -0.01676 0.00161 0.00039
F18 -0.00104 0.00124 -0.02036
F19 -0.00014 0.00175 0.00051
F20 0.00291 -0.00039 0.00070
F21 -0.00023 0.00003 0.00062
F22 0.00075 0.00405 -0.00027
F23 0.02084 0.00439 -0.00025
F24 0.00059 0.00668 0.01910
K1 -0.00194 -0.00247 0.00072
K2 -0.00190 -0.00275 -0.00046
K3 0.00070 0.00370 -0.00115
K4 0.00003 0.00321 0.00147
K5 0.00252 -0.00271 0.00031
K6 0.00156 -0.00301 -0.00039
K7 -0.00184 0.00320 -0.00071
K8 -0.00095 0.00293 0.00062
Mn1 0.00034 -0.00087 0.00084
Co1 -0.00035 -0.00071 -0.00463
Co2 -0.00073 0.00218 0.00832
Cu1 0.00182 -0.00032 -0.00039
Cu2 0.00424 -0.00061 -0.00014
Zn1 -0.00044 -0.00001 -0.00621
Zn2 -0.00228 0.04496 -0.00012
Pt1 -0.00146 0.09676 0.00010

F16 moved by 0.00667 -0.01343 -0.00001; energy -78396.360404
F1 0.00078 -0.00062 -0.00064
F2 0.00060 -0.00078 0.00144
F3 0.00063 -0.00020 0.00115
F4 0.00122 0.00972 -0.00026
F5 -0.00939 0.00057 -0.00002
F6 0.00008 -0.00105 0.00149
F7 -0.00077 -0.00043 0.00082
F8 0.00260 -0.00041 -0.00185
F9 -0.00033 0.00000 -0.01940
F10 -0.00173 -0.01408 -0.00020
F11 0.02521 -0.01237 -0.00043
F12 0.00047 -0.00058 -0.00121
F13 -0.00096 0.00173 0.00065
F14 0.00007 -0.00064 0.00159
F15 -0.00064 -0.00681 0.02051
F16 -0.01092 0.18638 0.00009
F17 0.00951 -0.00161 -0.00064
F18 0.00021 -0.00079 0.02104
F19 0.00059 -0.00063 -0.00077
F20 -0.00227 0.00022 -0.00162
F21 0.00047 0.00013 -0.00209
F22 0.00030 -0.00675 -0.00014
F23 -0.01912 -0.00375 0.00035
F24 -0.00138 -0.00657 -0.01667
K1 0.00206 0.00272 0.00006
K2 0.00200 0.00249 -0.00004
K3 -0.00012 -0.00379 0.00129
K4 -0.00005 -0.00458 -0.00096
K5 -0.00165 0.00425 0.00042
K6 -0.00233 0.00365 0.00005
K7 0.00131 -0.00391 0.00074
K8 0.00056 -0.00384 0.00013
Mn1 -0.00100 0.00085 -0.00170
Co1 -0.00116 -0.00074 0.00644
Co2 0.00138 0.00016 -0.01209
Cu1 -0.00149 -0.00065 -0.00042
Cu2 -0.00199 0.00246 -0.00028
Zn1 -0.00012 -0.00046 0.00547
Zn2 0.00361 -0.04963 -0.00108
Pt1 0.00375 -0.08965 -0.00120

F16 moved by -0.00001 -0.00675 0.01339; energy -78396.361238
F1 0.00026 0.00011 0.00079
F2 0.00098 -0.00143 0.00189
F3 0.00008 -0.00045 0.00040
F4 -0.00012 0.00566 -0.00148
F5 -0.00373 -0.00059 -0.00110
F6 -0.00022 -0.00144 0.00092
F7 -0.00053 -0.00072 0.00210
F8 0.00046 0.00048 0.00022
F9 0.00025 0.00319 -0.00808
F10 -0.00073 -0.00844 -0.00350
F11 0.00978 -0.00394 -0.00290
F12 -0.00012 0.00021 -0.00057
F13 -0.00064 0.00027 0.00235
F14 -0.00029 -0.00132 0.00204
F15 0.00058 -0.01127 0.01772
F16 -0.00016 0.09492 -0.02128
F17 0.00243 -0.00007 -0.00125
F18 0.00016 -0.00315 0.01205
F19 0.00022 0.00073 0.00089
F20 -0.00002 0.00055 -0.00004
F21 0.00020 0.00062 -0.00117
F22 0.00053 -0.00416 -0.00104
F23 -0.01096 -0.00404 -0.00260
F24 -0.00034 0.00415 -0.00101
K1 0.00077 0.00135 0.00014
K2 0.00109 0.00156 -0.00035
K3 0.00035 -0.00152 0.00188
K4 -0.00122 -0.00295 0.00088
K5 -0.00034 0.00208 0.00016
K6 -0.00144 0.00205 -0.00025
K7 -0.00026 -0.00189 0.00198
K8 0.00094 -0.00266 0.00094
Mn1 -0.00035 0.00125 -0.00245
Co1 -0.00087 -0.00207 0.00128
Co2 0.00064 0.00242 -0.01200
Cu1 0.00033 -0.00058 0.00064
Cu2 0.00117 0.00169 0.00084
Zn1 -0.00025 -0.00147 -0.00134
Zn2 0.00081 -0.02348 0.00527
Pt1 0.00055 -0.04565 0.00699

F16 moved by 0.00001 0.00675 -0.01339; energy -78396.361282
F1 0.00028 0.00076 -0.00075
F2 0.00029 -0.00017 -0.00173
F3 -0.00006 0.00106 -0.00006
F4 -0.00011 -0.00241 0.00081
F5 0.00897 0.00008 0.00046
F6 -0.00044 -0.00033 -0.00006
F7 -0.00052 -0.00169 -0.00154
F8 -0.00024 -0.00076 -0.00070
F9 0.00045 -0.00204 0.00895
F10 -0.00077 0.00296 0.00333
F11 -0.01245 0.00375 0.00271
F12 -0.00018 -0.00066 0.00132
F13 -0.00059 0.00114 -0.00168
F14 0.00044 0.00004 -0.00162
F15 -0.00091 0.01135 -0.01499
F16 0.00027 -0.08920 0.02062
F17 -0.00946 0.00006 0.00099
F18 -0.00099 0.00379 -0.01105
F19 0.00023 0.00041 -0.00112
F20 0.00066 -0.00072 -0.00088
F21 0.00005 -0.00045 -0.00035
F22 0.00053 0.00130 0.00061
F23 0.01280 0.00460 0.00265
F24 -0.00040 -0.00401 0.00383
K1 -0.00066 -0.00110 0.00063
K2 -0.00097 -0.00179 -0.00014
K3 0.00031 0.00145 -0.00183
K4 0.00122 0.00157 -0.00030
K5 0.00122 -0.00054 0.00054
K6 0.00066 -0.00138 -0.00007
K7 -0.00033 0.00118 -0.00202
K8 -0.00133 0.00173 -0.00017
Mn1 -0.00031 -0.00126 0.00159
Co1 -0.00064 0.00061 0.00058
Co2 0.00001 -0.00008 0.00815
Cu1 -0.00004 -0.00041 -0.00146
Cu2 0.00116 0.00020 -0.00124
Zn1 -0.00031 0.00101 0.00057
Zn2 0.00087 0.02388 -0.00680
Pt1 0.00132 0.04605 -0.00775

F17 moved by 0.01500 -0.00001 -0.00001; energy -78396.359845
F1 0.00021 0.00220 0.00089
F2 0.00256 -0.00077 0.00009
F3 -0.00002 0.00144 0.00041
F4 0.00560 0.01847 0.00028
F5 0.01898 -0.00014 0.00040
F6 0.00446 -0.00084 0.01433
F7 -0.00051 -0.00120 0.00034
F8 -0.00202 -0.00012 -0.00031
F9 0.00240 0.00043 0.01398
F10 0.00100 0.01140 -0.00035
F11 -0.00087 -0.00029 -0.00005
F12 -0.00019 0.00086 0.00094
F13 -0.00069 -0.00134 -0.00064
F14 -0.00174 -0.00066 0.00013
F15 -0.00019 -0.00094 0.00063
F16 0.00154 -0.01120 -0.00053
F17 -0.24417 -0.00032 -0.00362
F18 -0.00004 0.00008 -0.01275
F19 0.00019 0.00085 -0.00029
F20 0.00265 -0.00009 -0.00062
F21 0.00748 -0.00014 -0.01561
F22 0.00652 -0.01780 0.00047
F23 0.00088 -0.00003 0.00004
F24 -0.00040 -0.00107 0.00120
K1 -0.00247 0.00003 0.00038
K2 -0.00244 -0.00013 -0.00023
K3 -0.00189 0.00009 0.00015
K4 -0.00283 -0.00058 0.00018
K5 0.00368 0.00100 0.00000
K6 0.00260 0.00095 0.00052
K7 0.00263 -0.00048 -0.00018
K8 0.00315 -0.00105 0.00096
Mn1 -0.00042 -0.00085 -0.00370
Co1 -0.00046 -0.00152 -0.00295
Co2 0.00018 0.00192 0.00180
Cu1 0.11149 0.00022 0.00542
Cu2 0.00133 -0.00698 -0.00056
Zn1 0.00001 0.00053 0.00390
Zn2 0.00102 0.00897 -0.00034
Pt1 0.08081 -0.00091 -0.00472

F17 moved by -0.01500 0.00001 0.00001; energy -78396.359914
F1 0.00033 -0.00132 -0.00086
F2 -0.00133 -0.00084 0.00005
F3 0.00004 -0.00083 -0.00004
F4 -0.00578 -0.01558 -0.00097
F5 -0.01462 -0.00037 -0.00107
F6 -0.00502 -0.00092 -0.01385
F7 -0.00055 -0.00124 0.00021
F8 0.00226 -0.00017 -0.00019
F9 -0.00175 0.00066 -0.01284
F10 -0.00256 -0.01669 0.00009
F11 -0.00180 0.00003 -0.00008
F12 -0.00012 -0.00131 -0.00022
F13 -0.00053 0.00280 0.00132
F14 0.00192 -0.00061 0.00028
F15 -0.00015 0.00141 0.00175
F16 -0.00149 0.01663 0.00018
F17 0.24445 0.00053 0.00490
F18 -0.00086 0.00042 0.01362
F19 0.00028 0.00027 0.00004
F20 -0.00204 -0.00007 -0.00029
F21 -0.00723 0.00031 0.01454
F22 -0.00543 0.01527 -0.00089
F23 0.00098 0.00057 0.00006
F24 -0.00034 0.00122 0.00148
K1 0.00261 0.00021 0.00043
K2 0.00256 -0.00015 -0.00030
K3 0.00242 -0.00015 0.00009
K4 0.00276 -0.00077 0.00025
K5 -0.00283 0.00061 0.00066
K6 -0.00340 -0.00025 -0.00081
K7 -0.00308 -0.00031 0.00025
K8 -0.00346 0.00007 -0.00027
Mn1 -0.00025 0.00085 0.00288
Co1 -0.00102 0.00008 0.00480
Co2 0.00048 0.00042 -0.00560
Cu1 -0.12552 -0.00135 -0.00726
Cu2 0.00100 0.00892 0.00014
Zn1 -0.00060 -0.00100 -0.00469
Zn2 0.00065 -0.00752 -0.00085
Pt1 -0.07096 0.00017 0.00302

F17 moved by -0.00667 0.01343 0.00001; energy -78396.361191
F1 0.00082 -0.00040 0.00019
F2 -0.00019 -0.00044 0.00040
F3 0.00061 0.00080 -0.00023
F4 0.00570 0.00074 -0.00009
F5 -0.00483 -0.00692 -0.00064
F6 -0.00239 -0.00316 -0.00578
F7 -0.00061 -0.00120 -0.00027
F8 0.00114 -0.00043 -0.00044
F9 -0.00060 -0.00023 -0.00556
F10 0.00089 -0.00885 -0.00019
F11 -0.00066 0.00178 -0.00013
F12 0.00025 0.00007 0.00044
F13 -0.00111 0.00160 0.00133
F14 0.00079 -0.00034 -0.00015
F15 -0.00078 0.00182 0.00169
F16 -0.00288 0.00943 0.00015
F17 0.10525 -0.02703 0.00169
F18 -0.00065 -0.00038 0.00645
F19 0.00037 0.00032 -0.00066
F20 -0.00081 0.00017 -0.00016
F21 -0.00323 -0.00209 0.00591
F22 -0.01060 0.01226 -0.00110
F23 -0.00004 0.00220 0.00016
F24 -0.00078 0.00138 0.00116
K1 0.00141 0.00000 0.00089
K2 0.00144 -0.00028 -0.00082
K3 0.00100 -0.00025 -0.00053
K4 0.00096 -0.00093 0.00071
K5 -0.00140 0.00078 0.00229
K6 -0.00189 0.00319 0.00083
K7 -0.00103 -0.00063 -0.00172
K8 -0.00137 0.00265 -0.00083
Mn1 -0.00098 0.00012 0.00113
Co1 -0.00129 -0.00028 0.00258
Co2 0.00108 0.00051 -0.00370
Cu1 -0.05241 0.01451 -0.00322
Cu2 -0.00002 0.00027 -0.00010
Zn1 0.00000 -0.00031 -0.00216
Zn2 0.00198 -0.00729 -0.00067
Pt1 -0.03314 0.00685 0.00115

F17 moved by 0.00667 -0.01343 -0.00001; energy -78396.361146
F1 -0.00027 0.00129 -0.00015
F2 0.00144 -0.00116 -0.00024
F3 -0.00059 -0.00019 0.00057
F4 -0.00594 0.00259 -0.00058
F5 0.00998 0.00640 -0.00001
F6 0.00179 0.00136 0.00669
F7 -0.00044 -0.00124 0.00082
F8 -0.00091 0.00016 -0.00005
F9 0.00129 0.00134 0.00650
F10 -0.00237 0.00336 -0.00006
F11 -0.00196 -0.00200 0.00000
F12 -0.00056 -0.00051 0.00031
F13 -0.00011 -0.00016 -0.00066
F14 -0.00062 -0.00095 0.00058
F15 0.00044 -0.00135 0.00070
F16 0.00310 -0.00388 -0.00050
F17 -0.11113 0.02713 -0.00206
F18 -0.00018 0.00089 -0.00540
F19 0.00008 0.00080 0.00042
F20 0.00144 -0.00034 -0.00077
F21 0.00352 0.00221 -0.00746
F22 0.01128 -0.01480 0.00066
F23 0.00185 -0.00167 -0.00006
F24 0.00003 -0.00124 0.00152
K1 -0.00128 0.00028 -0.00011
K2 -0.00133 0.00004 0.00032
K3 -0.00050 0.00015 0.00074
K4 -0.00106 -0.00046 -0.00026
K5 0.00226 0.00085 -0.00164
K6 0.00114 -0.00233 -0.00096
K7 0.00061 -0.00018 0.00179
K8 0.00109 -0.00382 0.00171
Mn1 0.00033 -0.00013 -0.00203
Co1 -0.00021 -0.00117 -0.00072
Co2 -0.00043 0.00183 -0.00013
Cu1 0.05080 -0.01606 0.00225
Cu2 0.00235 0.00160 -0.00032
Zn1 -0.00056 -0.00016 0.00146
Zn2 -0.00032 0.00876 -0.00051
Pt1 0.03597 -0.00725 -0.00238

F17 moved by -0.00001 -0.00675 0.01339; energy -78396.361471
F1 0.00047 0.00138 0.00073
F2 0.00095 -0.00070 0.00092
F3 -0.00022 -0.00016 0.00021
F4 -0.00402 -0.00059 -0.00284
F5 0.00353 0.00309 -0.00699
F6 0.00771 0.00018 0.00794
F7 -0.00040 -0.00189 0.00135
F8 0.00038 -0.00024 0.00164
F9 0.00330 0.00098 0.00022
F10 -0.00192 -0.00340 -0.00092
F11 -0.00167 -0.00101 -0.00066
F12 -0.00029 -0.00054 0.00047
F13 -0.00079 0.00169 0.00108
F14 -0.00016 -0.00122 0.00182
F15 0.00002 -0.00021 0.00095
F16 0.00124 0.00311 -0.00113
F17 -0.00708 0.01390 -0.02883
F18 -0.00283 0.00065 0.00166
F19 0.00003 -0.00058 0.00140
F20 -0.00001 0.00000 0.00040
F21 -0.00839 0.00127 0.00469
F22 0.00501 -0.00562 -0.00212
F23 0.00134 -0.00072 -0.00064
F24 -0.00021 -0.00040 0.00189
K1 -0.00026 0.00079 -0.00007
K2 0.00015 -0.00049 0.00017
K3 0.00014 -0.00059 0.00006
K4 0.00022 -0.00019 0.00017
K5 0.00103 0.00259 -0.00081
K6 -0.00042 -0.00012 0.00213
K7 0.00004 -0.00213 0.00068
K8 -0.00038 -0.00311 0.00367
Mn1 -0.00043 0.00021 -0.00402
Co1 -0.00126 -0.00083 -0.00102
Co2 0.00033 0.00122 -0.00398
Cu1 0.00757 -0.00832 0.01542
Cu2 0.00172 0.00291 0.00074
Zn1 0.00023 -0.00024 -0.00392
Zn2 0.00024 0.00309 0.00037
Pt1 -0.00489 -0.00373 0.00715

F17 moved by 0.00001 0.00675 -0.01339; energy -78396.361477
F1 0.00007 -0.00049 -0.00068
F2 0.00030 -0.00090 -0.00077
F3 0.00023 0.00077 0.00012
F4 0.00379 0.00397 0.00212
F5 0.00182 -0.00360 0.00637
F6 -0.00859 -0.00199 -0.00718
F7 -0.00063 -0.00056 -0.00079
F8 -0.00016 -0.00002 -0.00212
F9 -0.00251 0.00013 0.00068
F10 0.00045 -0.00211 0.00067
F11 -0.00097 0.00079 0.00054
F12 -0.00002 0.00011 0.00030
F13 -0.00044 -0.00025 -0.00041
F14 0.00033 -0.00008 -0.00139
F15 -0.00036 0.00066 0.00140
F16 -0.00111 0.00253 0.00077
F17 -0.00009 -0.01353 0.02810
F18 0.00211 -0.00017 -0.00058
F19 0.00040 0.00171 -0.00164
F20 0.00065 -0.00016 -0.00132
F21 0.00845 -0.00105 -0.00616
F22 -0.00398 0.00263 0.00176
F23 0.00050 0.00123 0.00073
F24 -0.00054 0.00055 0.00083
K1 0.00038 -0.00051 0.00083
K2 -0.00006 0.00026 -0.00065
K3 0.00037 0.00049 0.00013
K4 -0.00032 -0.00119 0.00030
K5 -0.00015 -0.00089 0.00135
K6 -0.00034 0.00079 -0.00245
K7 -0.00047 0.00140 -0.00058
K8 0.00013 0.00173 -0.00262
Mn1 -0.00020 -0.00020 0.00316
Co1 -0.00027 -0.00064 0.00286
Co2 0.00030 0.00114 0.00017
Cu1 -0.00629 0.00730 -0.01609
Cu2 0.00061 -0.00105 -0.00116
Zn1 -0.00077 -0.00024 0.00318
Zn2 0.00144 -0.00156 -0.00156
Pt1 0.00594 0.00304 -0.00821

F18 moved by 0.01500 -0.00001 -0.00001; energy -78396.361548
F1 0.00140 0.00058 0.00019
F2 0.00706 -0.00033 -0.00712
F3 0.00070 0.00035 0.00025
F4 0.00076 0.00164 -0.00050
F5 0.00475 -0.00019 0.00202
F6 0.00286 -0.00089 0.00026
F7 -0.00290 -0.00019 -0.00032
F8 0.00003 -0.00078 -0.00010
F9 -0.00322 0.00062 0.00055
F10 -0.00172 -0.00151 -0.00013
F11 -0.00138 -0.00077 -0.00027
F12 0.00016 -0.00007 0.00039
F13 -0.00304 -0.00091 -0.00045
F14 0.00447 -0.00037 0.00876
F15 -0.00207 -0.00074 0.00129
F16 -0.00106 0.00161 -0.00016
F17 -0.00310 -0.00006 -0.00287
F18 -0.02130 -0.00114 0.00074
F19 0.00133 0.00047 0.00004
F20 0.00025 0.00057 -0.00028
F21 0.00049 -0.00001 -0.00081
F22 0.00127 -0.00155 -0.00041
F23 0.00083 0.00082 -0.00002
F24 -0.00021 -0.00015 0.00140
K1 -0.00074 -0.00228 -0.00007
K2 0.00013 -0.00074 -0.00087
K3 -0.00045 0.00229 -0.00043
K4 -0.00022 -0.00079 0.00036
K5 0.00213 0.00121 0.00072
K6 -0.00045 0.00085 0.00056
K7 0.00220 -0.00017 0.00026
K8 0.00000 -0.00019 0.00014
Mn1 -0.00648 0.00001 -0.00102
Co1 -0.00086 -0.00105 0.00055
Co2 0.01094 0.00272 -0.00962
Cu1 -0.00366 -0.00048 0.00018
Cu2 0.00099 0.00063 -0.00006
Zn1 -0.00028 0.00042 -0.00059
Zn2 0.00091 0.00107 -0.00031
Pt1 0.00948 -0.00051 0.00777

F18 moved by -0.01500 0.00001 0.00001; energy -78396.361557
F1 -0.00086 0.00029 -0.00016
F2 -0.00576 -0.00127 0.00706
F3 -0.00068 0.00025 0.00009
F4 -0.00099 0.00162 -0.00016
F5 0.00048 -0.00031 -0.00256
F6 -0.00354 -0.00088 0.00060
F7 0.00184 -0.00236 0.00091
F8 0.00020 0.00051 -0.00039
F9 0.00390 0.00047 0.00038
F10 0.00022 -0.00407 -0.00013
F11 -0.00127 0.00054 0.00015
F12 -0.00047 -0.00039 0.00036
F13 0.00182 0.00245 0.00116
F14 -0.00430 -0.00092 -0.00854
F15 0.00173 0.00120 0.00110
F16 0.00117 0.00409 -0.00018
F17 -0.00392 0.00006 0.00272
F18 0.02101 0.00168 0.00058
F19 -0.00088 0.00067 -0.00030
F20 0.00038 -0.00074 -0.00067
F21 -0.00024 0.00019 -0.00070
F22 -0.00021 -0.00133 0.00001
F23 0.00102 -0.00030 0.00014
F24 -0.00054 0.00031 0.00130
K1 0.00094 0.00258 0.00085
K2 -0.00004 0.00050 0.00037
K3 0.00105 -0.00243 0.00065
K4 0.00015 -0.00060 0.00009
K5 -0.00143 0.00052 0.00001
K6 -0.00032 -0.00020 -0.00089
K7 -0.00282 -0.00076 -0.00011
K8 -0.00031 -0.00074 0.00051
Mn1 0.00582 -0.00002 0.00020
Co1 -0.00065 -0.00036 0.00133
Co2 -0.01049 -0.00036 0.00648
Cu1 0.00396 -0.00050 -0.00104
Cu2 0.00133 0.00128 -0.00037
Zn1 -0.00028 -0.00092 -0.00013
Zn2 0.00077 0.00040 -0.00090
Pt1 -0.00778 -0.00015 -0.00985

F18 moved by -0.00667 0.01343 0.00001; energy -78396.361547
F1 -0.00014 0.00060 0.00043
F2 -0.00287 -0.00304 0.00342
F3 -0.00032 0.00048 0.00050
F4 -0.00039 0.00166 -0.00074
F5 0.00174 -0.00096 -0.00135
F6 -0.00182 -0.00201 0.00045
F7 0.00137 0.00500 -0.00773
F8 -0.00102 0.00133 -0.00045
F9 0.00196 -0.00229 -0.00041
F10 -0.00008 -0.00216 0.00265
F11 -0.00207 0.00111 0.00015
F12 0.00000 0.00147 0.00060
F13 0.00013 0.00688 0.00768
F14 -0.00185 -0.00282 -0.00341
F15 -0.00013 -0.00082 0.00054
F16 0.00034 0.00430 -0.00314
F17 -0.00385 -0.00069 0.00118
F18 0.00796 -0.02104 0.00119
F19 -0.00043 0.00077 -0.00064
F20 0.00152 0.00087 -0.00045
F21 -0.00003 0.00055 -0.00014
F22 0.00008 -0.00141 0.00041
F23 0.00169 0.00086 -0.00005
F24 -0.00072 0.00216 0.00110
K1 -0.00180 0.00064 0.00021
K2 -0.00052 0.00015 -0.00070
K3 0.00273 -0.00174 0.00082
K4 -0.00013 -0.00060 0.00082
K5 -0.00038 0.00251 -0.00013
K6 0.00021 0.00002 -0.00127
K7 -0.00080 0.00187 0.00020
K8 -0.00001 -0.00057 0.00125
Mn1 0.00262 0.00104 -0.00026
Co1 -0.00099 -0.00437 0.00126
Co2 -0.00282 0.00931 0.00274
Cu1 0.00191 0.00026 -0.00089
Cu2 0.00107 -0.00095 -0.00054
Zn1 -0.00009 -0.00391 -0.00052
Zn2 0.00101 -0.00155 -0.00038
Pt1 -0.00307 0.00712 -0.00440

F18 moved by 0.00667 -0.01343 -0.00001; energy -78396.361537
F1 0.00069 0.00029 -0.00040
F2 0.00406 0.00147 -0.00327
F3 0.00034 0.00013 -0.00015
F4 0.00017 0.00161 0.00008
F5 0.00346 0.00047 0.00073
F6 0.00116 0.00024 0.00040
F7 -0.00236 -0.00740 0.00809
F8 0.00126 -0.00161 -0.00005
F9 -0.00127 0.00339 0.00133
F10 -0.00140 -0.00340 -0.00281
F11 -0.00058 -0.00133 -0.00026
F12 -0.00029 -0.00191 0.00015
F13 -0.00139 -0.00548 -0.00719
F14 0.00210 0.00150 0.00383
F15 -0.00021 0.00128 0.00187
F16 -0.00024 0.00138 0.00291
F17 -0.00316 0.00068 -0.00141
F18 -0.00834 0.02121 0.00013
F19 0.00087 0.00035 0.00039
F20 -0.00090 -0.00103 -0.00048
F21 0.00027 -0.00038 -0.00138
F22 0.00097 -0.00149 -0.00081
F23 0.00015 -0.00034 0.00016
F24 -0.00005 -0.00201 0.00161
K1 0.00193 -0.00035 0.00057
K2 0.00063 -0.00039 0.00020
K3 -0.00212 0.00153 -0.00060
K4 0.00004 -0.00078 -0.00037
K5 0.00091 -0.00058 0.00087
K6 -0.00099 0.00063 0.00094
K7 0.00032 -0.00264 -0.00006
K8 -0.00029 -0.00035 -0.00060
Mn1 -0.00327 -0.00105 -0.00059
Co1 -0.00053 0.00292 0.00063
Co2 0.00336 -0.00689 -0.00582
Cu1 -0.00162 -0.00124 0.00005
Cu2 0.00124 0.00284 0.00009
Zn1 -0.00046 0.00344 -0.00019
Zn2 0.00068 0.00304 -0.00085
Pt1 0.00485 -0.00773 0.00225

F18 moved by -0.00001 -0.00675 0.01339; energy -78396.360319
F1 0.00021 0.00298 0.00003
F2 -0.01425 -0.00057 0.00414
F3 0.00014 0.00079 0.00438
F4 -0.00017 -0.00062 -0.00020
F5 0.01401 0.00008 -0.00066
F6 -0.00012 -0.00026 -0.00434
F7 -0.00152 -0.02358 0.00929
F8 -0.00022 -0.00067 0.00034
F9 0.00111 0.00153 0.00808
F10 -0.00048 0.01784 -0.00056
F11 -0.00206 -0.00076 -0.00003
F12 -0.00034 -0.00093 -0.00266
F13 -0.00049 0.01500 0.00191
F14 0.01698 0.00041 0.00815
F15 0.00025 0.00000 0.01021
F16 0.00039 -0.01840 0.00255
F17 -0.01532 0.00042 0.00097
F18 -0.00032 0.01167 -0.20240
F19 0.00035 -0.00147 0.00016
F20 0.00065 -0.00073 -0.00020
F21 0.00006 0.00060 0.00341
F22 0.00056 0.00021 -0.00034
F23 0.00159 -0.00034 0.00040
F24 -0.00024 -0.00087 -0.00217
K1 0.00171 0.00111 0.00471
K2 -0.00181 -0.00248 -0.00368
K3 -0.00010 -0.00052 0.00405
K4 -0.00020 0.00150 -0.00366
K5 -0.00040 0.00093 0.00470
K6 0.00132 -0.00176 -0.00334
K7 -0.00144 -0.00266 0.00415
K8 0.00003 0.00192 -0.00388
Mn1 -0.00110 -0.00084 0.00002
Co1 -0.00053 0.00547 -0.00137
Co2 -0.00668 -0.00121 0.06480
Cu1 0.00029 -0.00089 0.00057
Cu2 0.00138 -0.00166 -0.00041
Zn1 -0.00044 -0.00294 -0.00058
Zn2 0.00067 0.00586 -0.00257
Pt1 0.00654 -0.00416 0.09603

F18 moved by 0.00001 0.00675 -0.01339; energy -78396.360306
F1 0.00033 -0.00210 0.00002
F2 0.01565 -0.00104 -0.00394
F3 -0.00013 -0.00018 -0.00402
F4 -0.00005 0.00386 -0.00050
F5 -0.00861 -0.00058 -0.00005
F6 -0.00051 -0.00151 0.00517
F7 0.00051 0.02162 -0.00894
F8 0.00044 0.00039 -0.00081
F9 -0.00040 -0.00033 -0.00737
F10 -0.00102 -0.02300 0.00023
F11 -0.00058 0.00052 -0.00012
F12 0.00003 0.00049 0.00339
F13 -0.00076 -0.01360 -0.00110
F14 -0.01704 -0.00174 -0.00778
F15 -0.00061 0.00042 -0.00782
F16 -0.00027 0.02358 -0.00289
F17 0.00808 -0.00041 -0.00127
F18 -0.00162 -0.01148 0.20372
F19 0.00011 0.00261 -0.00039
F20 -0.00001 0.00057 -0.00071
F21 0.00019 -0.00042 -0.00490
F22 0.00051 -0.00308 -0.00009
F23 0.00024 0.00086 -0.00032
F24 -0.00050 0.00101 0.00485
K1 -0.00154 -0.00078 -0.00393
K2 0.00191 0.00224 0.00318
K3 0.00068 0.00035 -0.00382
K4 0.00008 -0.00288 0.00410
K5 0.00120 0.00070 -0.00397
K6 -0.00209 0.00241 0.00300
K7 0.00089 0.00181 -0.00402
K8 -0.00030 -0.00284 0.00452
Mn1 0.00045 0.00083 -0.00092
Co1 -0.00098 -0.00697 0.00319
Co2 0.00802 0.00314 -0.07600
Cu1 0.00000 -0.00009 -0.00135
Cu2 0.00095 0.00354 0.00002
Zn1 -0.00013 0.00245 -0.00019
Zn2 0.00100 -0.00432 0.00143
Pt1 -0.00411 0.00393 -0.08963

F19 moved by 0.01500 -0.00001 -0.00001; energy -78396.361490
F1 0.00084 0.00053 0.00001
F2 0.00596 0.00577 -0.00008
F3 -0.00187 0.00048 0.00042
F4 -0.00084 0.00162 -0.00033
F5 0.00260 -0.00020 -0.00036
F6 -0.00272 -0.00126 0.00081
F7 0.00290 -0.00127 0.00028
F8 0.00808 0.00855 0.00014
F9 0.00170 0.00053 0.00050
F10 0.00004 -0.00271 -0.00014
F11 -0.00137 0.00058 0.00059
F12 0.00090 -0.00019 0.00034
F13 -0.00068 0.00075 0.00039
F14 0.00495 -0.00700 -0.00021
F15 0.00100 0.00029 0.00125
F16 0.00085 0.00278 -0.00019
F17 -0.00359 0.00014 -0.00027
F18 0.00070 0.00007 0.00058
F19 -0.02967 0.00080 -0.00007
F20 0.00809 -0.00814 -0.00112
F21 -0.00303 -0.00041 -0.00008
F22 -0.00015 -0.00146 -0.00019
F23 0.00089 -0.00042 -0.00066
F24 -0.00314 0.00003 0.00122
K1 0.00029 0.00019 0.00271
K2 0.00003 0.00087 -0.00014
K3 0.00028 -0.00101 -0.00014
K4 0.00053 -0.00084 -0.00145
K5 0.00098 0.00073 -0.00155
K6 -0.00036 -0.00065 -0.00023
K7 -0.00023 0.00061 0.00034
K8 0.00092 -0.00042 0.00185
Mn1 0.00680 0.00039 -0.00046
Co1 -0.00788 -0.00083 0.00088
Co2 -0.00569 0.00130 -0.00213
Cu1 0.00142 -0.00052 -0.00066
Cu2 0.00115 0.00096 -0.00026
Zn1 0.00876 -0.00106 -0.00040
Zn2 0.00088 0.00076 -0.00057
Pt1 -0.00030 -0.00033 -0.00063

F19 moved by -0.01500 0.00001 0.00001; energy -78396.361484
F1 -0.00030 0.00040 0.00004
F2 -0.00473 -0.00752 0.00023
F3 0.00189 0.00016 0.00001
F4 0.00062 0.00166 -0.00035
F5 0.00267 -0.00031 -0.00028
F6 0.00205 -0.00047 -0.00005
F7 -0.00395 -0.00117 0.00027
F8 -0.00781 -0.00862 -0.00061
F9 -0.00100 0.00058 0.00041
F10 -0.00154 -0.00275 -0.00011
F11 -0.00128 -0.00082 -0.00073
F12 -0.00121 -0.00024 0.00042
F13 -0.00054 0.00067 0.00028
F14 -0.00477 0.00558 0.00062
F15 -0.00135 0.00016 0.00111
F16 -0.00075 0.00281 -0.00017
F17 -0.00349 -0.00014 0.00000
F18 -0.00152 0.00043 0.00048
F19 0.03009 0.00023 -0.00011
F20 -0.00749 0.00816 0.00021
F21 0.00329 0.00050 -0.00129
F22 0.00122 -0.00145 -0.00022
F23 0.00096 0.00094 0.00076
F24 0.00239 0.00005 0.00135
K1 -0.00031 0.00007 -0.00181
K2 0.00007 -0.00111 -0.00036
K3 0.00023 0.00093 0.00035
K4 -0.00080 -0.00055 0.00175
K5 0.00004 0.00082 0.00239
K6 -0.00041 0.00130 -0.00010
K7 -0.00020 -0.00133 -0.00021
K8 -0.00103 -0.00051 -0.00135
Mn1 -0.00745 0.00011 -0.00040
Co1 0.00638 -0.00066 0.00097
Co2 0.00634 0.00108 -0.00168
Cu1 -0.00112 -0.00047 -0.00018
Cu2 0.00118 0.00092 -0.00019
Zn1 -0.00931 0.00010 -0.00035
Zn2 0.00079 0.00075 -0.00057
Pt1 0.00218 -0.00034 -0.00054

F19 moved by -0.00667 0.01343 0.00001; energy -78396.360594
F1 0.00015 0.01006 -0.00025
F2 0.01249 0.00108 -0.00026
F3 0.00098 0.00364 0.01291
F4 0.00026 0.00037 -0.00089
F5 0.00252 -0.00037 -0.00152
F6 0.00002 0.00389 -0.01366
F7 -0.00201 -0.00530 -0.00003
F8 0.01460 0.00215 0.00011
F9 -0.00020 0.00060 -0.00142
F10 -0.00113 -0.00182 0.00030
F11 0.00083 -0.00040 0.00097
F12 -0.00072 -0.00004 0.00310
F13 -0.00059 0.00605 0.00030
F14 -0.01572 0.00689 0.00131
F15 -0.00068 0.00052 0.00329
F16 -0.00031 0.00400 0.00059
F17 -0.00324 -0.00017 -0.00127
F18 -0.00099 0.00050 -0.00145
F19 0.01378 -0.16007 0.00004
F20 -0.02060 0.00947 0.00086
F21 0.00069 0.00797 -0.02175
F22 0.00088 -0.00156 -0.00080
F23 -0.00111 0.00062 0.00167
F24 0.00082 0.00611 0.02005
K1 -0.00010 0.00394 -0.00022
K2 0.00179 -0.00342 -0.00045
K3 -0.00145 -0.00235 0.00021
K4 -0.00082 0.00328 0.00050
K5 0.00035 0.00466 0.00162
K6 -0.00213 -0.00204 -0.00022
K7 0.00154 -0.00358 -0.00011
K8 -0.00010 0.00342 -0.00088
Mn1 -0.00346 0.04967 0.00016
Co1 0.00231 -0.00155 0.00088
Co2 0.00296 0.00011 -0.00170
Cu1 -0.00088 0.00051 0.00863
Cu2 0.00130 0.00129 -0.00587
Zn1 -0.00433 0.05223 0.00079
Zn2 0.00078 0.00077 -0.00645
Pt1 0.00152 -0.00113 0.00091

F19 moved by 0.00667 -0.01343 -0.00001; energy -78396.360585
F1 0.00038 -0.00918 0.00030
F2 -0.01131 -0.00260 0.00042
F3 -0.00099 -0.00302 -0.01268
F4 -0.00049 0.00287 0.00023
F5 0.00273 -0.00014 0.00087
F6 -0.00070 -0.00567 0.01469
F7 0.00096 0.00286 0.00058
F8 -0.01429 -0.00252 -0.00059
F9 0.00088 0.00048 0.00232
F10 -0.00037 -0.00365 -0.00057
F11 -0.00349 0.00017 -0.00110
F12 0.00040 -0.00041 -0.00236
F13 -0.00061 -0.00474 0.00038
F14 0.01621 -0.00833 -0.00091
F15 0.00035 -0.00005 -0.00092
F16 0.00042 0.00161 -0.00093
F17 -0.00381 0.00017 0.00101
F18 0.00017 0.00001 0.00251
F19 -0.01318 0.16052 -0.00042
F20 0.02074 -0.00942 -0.00175
F21 -0.00041 -0.00774 0.01988
F22 0.00018 -0.00131 0.00037
F23 0.00296 -0.00010 -0.00157
F24 -0.00153 -0.00594 -0.01707
K1 0.00015 -0.00366 0.00107
K2 -0.00169 0.00318 -0.00003
K3 0.00197 0.00227 -0.00001
K4 0.00066 -0.00465 -0.00012
K5 0.00058 -0.00312 -0.00084
K6 0.00136 0.00269 -0.00011
K7 -0.00198 0.00285 0.00022
K8 -0.00012 -0.00437 0.00146
Mn1 0.00246 -0.05514 -0.00103
Co1 -0.00373 0.00015 0.00098
Co2 -0.00238 0.00222 -0.00211
Cu1 0.00117 -0.00149 -0.00944
Cu2 0.00103 0.00059 0.00547
Zn1 0.00409 -0.04660 -0.00138
Zn2 0.00089 0.00074 0.00526
Pt1 0.00036 0.00047 -0.00208

F19 moved by -0.00001 -0.00675 0.01339; energy -78396.361246
F1 0.00020 -0.00433 -0.00034
F2 -0.00653 -0.00328 -0.00195
F3 0.00004 0.00365 -0.00169
F4 -0.00015 0.00210 0.00202
F5 0.00275 -0.00079 0.00147
F6 0.00031 -0.00953 0.01208
F7 -0.00057 0.00072 -0.00089
F8 -0.00839 -0.00300 -0.00314
F9 0.00039 -0.00002 0.00137
F10 -0.00075 -0.00294 0.00084
F11 -0.00117 0.00062 0.00068
F12 -0.00012 0.00019 -0.00035
F13 -0.00065 -0.00192 -0.00060
F14 0.00634 -0.00256 -0.00235
F15 -0.00012 0.00069 0.00031
F16 0.00005 0.00283 0.00077
F17 -0.00380 -0.00056 0.00168
F18 -0.00021 -0.00027 0.00156
F19 0.00015 0.08120 -0.02805
F20 0.00804 -0.00247 -0.00346
F21 0.00095 -0.01225 0.01640
F22 0.00047 -0.00217 0.00223
F23 0.00076 0.00098 0.00080
F24 -0.00036 0.00466 -0.00069
K1 0.00188 -0.00176 0.00053
K2 -0.00085 0.00142 -0.00037
K3 0.00088 0.00117 -0.00014
K4 -0.00143 -0.00274 0.00124
K5 -0.00140 -0.00116 0.00064
K6 0.00049 0.00181 -0.00029
K7 -0.00091 0.00091 -0.00015
K8 0.00092 -0.00244 0.00144
Mn1 -0.00044 -0.02720 0.00586
Co1 -0.00062 -0.00033 0.00218
Co2 0.00057 0.00161 -0.00062
Cu1 0.00053 0.00091 -0.01070
Cu2 0.00111 -0.00053 -0.00125
Zn1 -0.00019 -0.02354 0.00761
Zn2 0.00088 -0.00052 -0.00193
Pt1 0.00097 0.00082 -0.00276

F19 moved by 0.00001 0.00675 -0.01339; energy -78396.361256
F1 0.00034 0.00523 0.00038
F2 0.00779 0.00170 0.00207
F3 -0.00003 -0.00304 0.00211
F4 -0.00007 0.00111 -0.00270
F5 0.00249 0.00029 -0.00212
F6 -0.00095 0.00751 -0.01104
F7 -0.00048 -0.00316 0.00144
F8 0.00858 0.00268 0.00270
F9 0.00030 0.00112 -0.00043
F10 -0.00076 -0.00251 -0.00109
F11 -0.00150 -0.00085 -0.00082
F12 -0.00018 -0.00063 0.00108
F13 -0.00058 0.00333 0.00129
F14 -0.00620 0.00131 0.00275
F15 -0.00023 -0.00022 0.00208
F16 0.00006 0.00276 -0.00112
F17 -0.00324 0.00056 -0.00194
F18 -0.00061 0.00077 -0.00053
F19 0.00031 -0.08020 0.02794
F20 -0.00736 0.00226 0.00256
F21 -0.00073 0.01282 -0.01826
F22 0.00059 -0.00068 -0.00263
F23 0.00109 -0.00045 -0.00070
F24 -0.00039 -0.00451 0.00327
K1 -0.00186 0.00201 0.00038
K2 0.00096 -0.00168 -0.00014
K3 -0.00036 -0.00124 0.00036
K4 0.00121 0.00137 -0.00093
K5 0.00238 0.00269 0.00021
K6 -0.00127 -0.00117 -0.00006
K7 0.00046 -0.00163 0.00030
K8 -0.00107 0.00151 -0.00095
Mn1 -0.00021 0.02620 -0.00706
Co1 -0.00088 -0.00112 -0.00033
Co2 0.00008 0.00073 -0.00318
Cu1 -0.00023 -0.00189 0.00988
Cu2 0.00122 0.00243 0.00082
Zn1 -0.00038 0.02408 -0.00796
Zn2 0.00079 0.00200 0.00078
Pt1 0.00091 -0.00148 0.00159

F20 moved by 0.01500 -0.00001 -0.00001; energy -78396.360436
F1 0.00656 -0.01683 0.00020
F2 0.00078 -0.00070 0.00010
F3 -0.00003 -0.00073 -0.00101
F4 -0.00012 -0.00160 -0.00158
F5 0.00064 -0.00035 -0.00071
F6 -0.00041 -0.00232 0.00075
F7 0.00533 0.01684 0.00122
F8 0.01052 0.00019 -0.00037
F9 0.00555 0.00143 0.01890
F10 -0.00079 -0.00286 -0.00041
F11 0.00188 0.00003 0.00029
F12 0.00494 -0.00090 -0.01719
F13 0.00648 0.01973 -0.00046
F14 0.00022 -0.00059 0.00025
F15 -0.00024 0.00154 0.00153
F16 0.00000 0.00567 0.00089
F17 -0.00118 -0.00009 -0.00055
F18 -0.00048 0.00157 0.00156
F19 0.00804 -0.01882 -0.00118
F20 -0.17027 -0.00004 -0.00095
F21 0.00675 0.00000 -0.02135
F22 0.00047 -0.00071 -0.00014
F23 -0.00178 0.00041 0.00028
F24 0.00917 -0.00019 0.02356
K1 0.00472 0.00016 0.00058
K2 0.00426 -0.00038 -0.00017
K3 -0.00291 -0.00009 0.00027
K4 0.00382 -0.00059 0.00018
K5 -0.00305 0.00097 0.00043
K6 -0.00354 0.00019 -0.00019
K7 0.00403 -0.00038 0.00011
K8 -0.00296 -0.00050 0.00023
Mn1 -0.00009 0.00950 -0.00030
Co1 0.05642 -0.00219 0.00202
Co2 0.00081 -0.00868 -0.00257
Cu1 0.00016 0.00068 0.00462
Cu2 0.00134 0.00190 0.00595
Zn1 0.04286 0.00041 -0.00245
Zn2 0.00101 -0.00043 -0.00656
Pt1 0.00105 -0.00125 -0.00579

F20 moved by -0.01500 0.00001 0.00001; energy -78396.360421
F1 -0.00604 0.01800 -0.00014
F2 0.00047 -0.00087 0.00006
F3 0.00004 0.00135 0.00137
F4 -0.00011 0.00485 0.00091
F5 0.00462 -0.00015 0.00007
F6 -0.00025 0.00055 0.00011
F7 -0.00640 -0.01956 -0.00068
F8 -0.01043 -0.00047 -0.00011
F9 -0.00484 -0.00036 -0.01827
F10 -0.00070 -0.00261 0.00015
F11 -0.00453 -0.00026 -0.00041
F12 -0.00526 0.00047 0.01821
F13 -0.00766 -0.01795 0.00111
F14 -0.00005 -0.00071 0.00018
F15 -0.00011 -0.00108 0.00083
F16 0.00010 -0.00006 -0.00124
F17 -0.00588 0.00009 0.00028
F18 -0.00035 -0.00107 -0.00051
F19 -0.00753 0.01959 0.00092
F20 0.17204 -0.00010 0.00051
F21 -0.00647 0.00017 0.01948
F22 0.00057 -0.00217 -0.00027
F23 0.00362 0.00010 -0.00019
F24 -0.00982 0.00033 -0.02041
K1 -0.00460 0.00005 0.00025
K2 -0.00417 0.00019 -0.00039
K3 0.00343 -0.00001 -0.00007
K4 -0.00391 -0.00085 0.00020
K5 0.00393 0.00060 0.00027
K6 0.00277 0.00045 -0.00014
K7 -0.00447 -0.00030 0.00007
K8 0.00267 -0.00041 0.00043
Mn1 -0.00057 -0.00952 -0.00057
Co1 -0.06581 0.00069 -0.00028
Co2 -0.00016 0.01102 -0.00123
Cu1 0.00015 -0.00167 -0.00542
Cu2 0.00095 -0.00002 -0.00640
Zn1 -0.03675 -0.00080 0.00132
Zn2 0.00069 0.00193 0.00535
Pt1 0.00081 0.00059 0.00466

F20 moved by -0.00667 0.01343 0.00001; energy -78396.361253
F1 -0.00952 0.01303 -0.00009
F2 0.00066 0.00145 0.00013
F3 -0.00044 0.00168 0.00080
F4 -0.00071 0.00299 0.00089
F5 0.00351 -0.00008 -0.00052
F6 -0.00101 0.00107 0.00024
F7 0.00391 -0.00388 0.00041
F8 -0.00422 -0.00249 -0.00091
F9 -0.00205 -0.00215 -0.00814
F10 -0.00064 -0.00264 -0.00066
F11 -0.00275 0.00001 0.00000
F12 -0.00275 -0.00182 0.00825
F13 0.00297 -0.00175 0.00025
F14 0.00002 0.00158 0.00014
F15 0.00034 0.00068 0.00103
F16 0.00062 0.00149 -0.00002
F17 -0.00458 0.00029 0.00026
F18 0.00020 0.00091 0.00004
F19 -0.01037 0.01479 0.00089
F20 0.07647 -0.02990 -0.00094
F21 -0.00276 -0.00233 0.00803
F22 0.00046 -0.00178 -0.00097
F23 0.00214 -0.00015 -0.00034
F24 -0.00464 -0.00261 -0.00841
K1 -0.00195 0.00224 0.00086
K2 -0.00193 -0.00038 0.00247
K3 0.00162 -0.00012 -0.00067
K4 -0.00180 -0.00101 -0.00235
K5 0.00200 0.00054 0.00100
K6 0.00099 0.00018 0.00050
K7 -0.00202 0.00194 -0.00002
K8 0.00117 -0.00050 -0.00045
Mn1 0.00124 -0.01011 -0.00044
Co1 -0.02855 0.01038 0.00183
Co2 -0.00123 -0.00023 -0.00165
Cu1 0.00078 -0.00119 -0.00257
Cu2 0.00149 0.00065 -0.00309
Zn1 -0.01726 0.00792 0.00028
Zn2 0.00032 0.00148 0.00214
Pt1 0.00028 -0.00021 0.00182

F20 moved by 0.00667 -0.01343 -0.00001; energy -78396.361260
F1 0.00975 -0.01192 0.00014
F2 0.00055 -0.00305 0.00003
F3 0.00046 -0.00106 -0.00047
F4 0.00048 0.00027 -0.00157
F5 0.00174 -0.00043 -0.00012
F6 0.00036 -0.00284 0.00064
F7 -0.00496 0.00154 0.00015
F8 0.00443 0.00220 0.00040
F9 0.00279 0.00321 0.00909
F10 -0.00086 -0.00283 0.00040
F11 0.00009 -0.00025 -0.00014
F12 0.00246 0.00134 -0.00753
F13 -0.00420 0.00308 0.00043
F14 0.00019 -0.00286 0.00028
F15 -0.00069 -0.00021 0.00135
F16 -0.00052 0.00411 -0.00032
F17 -0.00248 -0.00029 -0.00052
F18 -0.00102 -0.00040 0.00101
F19 0.01115 -0.01394 -0.00116
F20 -0.07570 0.02983 -0.00020
F21 0.00297 0.00254 -0.00952
F22 0.00060 -0.00111 0.00057
F23 -0.00029 0.00067 0.00043
F24 0.00386 0.00281 0.01110
K1 0.00207 -0.00218 0.00012
K2 0.00201 0.00022 -0.00303
K3 -0.00110 0.00004 0.00088
K4 0.00172 -0.00047 0.00273
K5 -0.00114 0.00100 -0.00030
K6 -0.00174 0.00048 -0.00082
K7 0.00158 -0.00246 0.00034
K8 -0.00147 -0.00044 0.00110
Mn1 -0.00189 0.01010 -0.00042
Co1 0.02602 -0.01217 0.00005
Co2 0.00188 0.00257 -0.00215
Cu1 -0.00049 0.00021 0.00171
Cu2 0.00083 0.00124 0.00271
Zn1 0.01761 -0.00810 -0.00108
Zn2 0.00135 0.00002 -0.00330
Pt1 0.00160 -0.00046 -0.00301

F20 moved by -0.00001 -0.00675 0.01339; energy -78396.361441
F1 0.00416 -0.00262 -0.00231
F2 0.00050 -0.00204 -0.00069
F3 0.00013 -0.00011 0.00087
F4 -0.00037 0.00375 0.00064
F5 0.00270 -0.00068 0.00135
F6 -0.00008 -0.00146 0.00012
F7 -0.00378 -0.00403 -0.00212
F8 -0.00052 0.00032 -0.00223
F9 0.00750 0.00207 0.00674
F10 -0.00091 -0.00439 0.00129
F11 -0.00102 0.00002 0.00109
F12 -0.00654 0.00105 0.00569
F13 -0.00454 -0.00329 -0.00175
F14 0.00013 -0.00190 -0.00043
F15 -0.00028 -0.00027 0.00157
F16 0.00029 0.00423 0.00065
F17 -0.00368 0.00010 0.00074
F18 -0.00053 -0.00028 0.00084
F19 0.00329 -0.00129 -0.00292
F20 -0.00038 0.01440 -0.03270
F21 -0.00706 0.00126 0.00696
F22 0.00068 -0.00325 0.00161
F23 0.00074 0.00016 0.00234
F24 0.00811 0.00141 0.00722
K1 0.00000 -0.00092 0.00235
K2 0.00007 0.00291 -0.00270
K3 0.00024 -0.00068 0.00053
K4 -0.00015 -0.00310 0.00099
K5 0.00038 0.00152 0.00010
K6 -0.00023 0.00107 -0.00065
K7 -0.00027 -0.00179 0.00235
K8 -0.00009 -0.00114 0.00045
Mn1 -0.00119 0.00296 0.00081
Co1 0.00135 -0.00466 0.01104
Co2 0.00105 0.00433 -0.00084
Cu1 0.00030 -0.00049 -0.00418
Cu2 0.00159 0.00069 -0.00417
Zn1 -0.00261 -0.00461 0.00819
Zn2 0.00018 0.00081 -0.00458
Pt1 0.00085 -0.00008 -0.00425

F20 moved by 0.00001 0.00675 -0.01339; energy -78396.361455
F1 -0.00362 0.00344 0.00239
F2 0.00075 0.00043 0.00084
F3 -0.00012 0.00072 -0.00051
F4 0.00015 -0.00049 -0.00132
F5 0.00256 0.00015 -0.00198
F6 -0.00057 -0.00031 0.00071
F7 0.00273 0.00167 0.00264
F8 0.00076 -0.00059 0.00175
F9 -0.00697 -0.00102 -0.00585
F10 -0.00060 -0.00107 -0.00154
F11 -0.00164 -0.00025 -0.00122
F12 0.00610 -0.00146 -0.00494
F13 0.00333 0.00467 0.00245
F14 0.00004 0.00063 0.00086
F15 -0.00005 0.00074 0.00082
F16 -0.00019 0.00137 -0.00100
F17 -0.00338 -0.00010 -0.00100
F18 -0.00029 0.00077 0.00020
F19 -0.00286 0.00251 0.00265
F20 0.00082 -0.01428 0.03147
F21 0.00746 -0.00113 -0.00849
F22 0.00040 0.00036 -0.00202
F23 0.00111 0.00039 -0.00223
F24 -0.00870 -0.00123 -0.00454
K1 0.00012 0.00076 -0.00116
K2 0.00003 -0.00303 0.00204
K3 0.00027 0.00060 -0.00031
K4 0.00005 0.00170 -0.00058
K5 0.00049 0.00002 0.00063
K6 -0.00054 -0.00041 0.00031
K7 -0.00016 0.00110 -0.00219
K8 -0.00020 0.00021 0.00018
Mn1 0.00053 -0.00298 -0.00167
Co1 -0.00227 0.00319 -0.00914
Co2 -0.00040 -0.00200 -0.00297
Cu1 -0.00002 -0.00047 0.00336
Cu2 0.00075 0.00118 0.00376
Zn1 0.00164 0.00412 -0.00887
Zn2 0.00147 0.00067 0.00340
Pt1 0.00104 -0.00057 0.00308

F21 moved by 0.01500 -0.00001 -0.00001; energy -78396.361467
F1 0.00158 0.00047 -0.00006
F2 0.00058 -0.00013 0.00009
F3 0.00017 0.00034 0.00020
F4 -0.00217 0.00079 -0.00058
F5 0.00690 -0.00008 0.00760
F6 -0.00107 -0.00094 0.00054
F7 0.00077 -0.00120 0.00016
F8 0.00783 -0.00027 0.00699
F9 0.00331 0.00060 0.00056
F10 0.00018 -0.00264 -0.00003
F11 -0.00140 0.00051 0.00005
F12 0.00060 -0.00022 0.00029
F13 -0.00362 0.00161 0.00073
F14 0.00002 -0.00153 0.00002
F15 -0.00008 0.00051 0.00120
F16 0.00079 0.00277 -0.00010
F17 0.00387 -0.00011 -0.00974
F18 -0.00005 0.00026 0.00045
F19 -0.00294 -0.00032 0.00030
F20 0.00693 0.00000 -0.00846
F21 -0.03260 0.00072 0.00057
F22 -0.00173 -0.00076 -0.00037
F23 0.00087 -0.00046 0.00010
F24 -0.00128 0.00009 0.00134
K1 0.00013 -0.00001 0.00051
K2 0.00255 -0.00006 -0.00037
K3 0.00022 -0.00077 -0.00077
K4 0.00119 -0.00189 0.00001
K5 0.00037 0.00090 0.00025
K6 -0.00013 -0.00185 0.00003
K7 -0.00022 0.00037 0.00092
K8 -0.00052 0.00219 0.00056
Mn1 -0.00031 0.00021 -0.00032
Co1 -0.00755 -0.00077 0.00127
Co2 0.00025 0.00095 -0.00176
Cu1 0.01091 -0.00046 -0.00252
Cu2 0.00100 0.00116 -0.00028
Zn1 0.00847 -0.00025 0.00225
Zn2 0.00111 0.00059 -0.00074
Pt1 -0.00492 -0.00032 -0.00091

F21 moved by -0.01500 0.00001 0.00001; energy -78396.361463
F1 -0.00104 0.00043 0.00012
F2 0.00067 -0.00147 0.00007
F3 -0.00016 0.00029 0.00014
F4 0.00194 0.00269 -0.00005
F5 -0.00166 -0.00043 -0.00841
F6 0.00042 -0.00082 0.00022
F7 -0.00181 -0.00125 0.00040
F8 -0.00758 -0.00001 -0.00731
F9 -0.00263 0.00050 0.00035
F10 -0.00168 -0.00282 -0.00023
F11 -0.00125 -0.00075 -0.00019
F12 -0.00091 -0.00022 0.00048
F13 0.00239 -0.00030 -0.00012
F14 0.00016 0.00025 0.00041
F15 -0.00027 -0.00006 0.00117
F16 -0.00068 0.00283 -0.00025
F17 -0.01084 0.00011 0.00923
F18 -0.00078 0.00024 0.00059
F19 0.00338 0.00158 -0.00061
F20 -0.00630 -0.00017 0.00772
F21 0.03304 -0.00064 -0.00163
F22 0.00279 -0.00235 0.00001
F23 0.00097 0.00098 -0.00001
F24 0.00053 0.00004 0.00137
K1 -0.00002 0.00027 0.00027
K2 -0.00267 0.00004 -0.00013
K3 0.00030 0.00068 0.00098
K4 -0.00146 0.00034 0.00043
K5 0.00051 0.00065 0.00046
K6 -0.00048 0.00262 -0.00036
K7 -0.00022 -0.00109 -0.00079
K8 0.00035 -0.00320 0.00008
Mn1 -0.00035 -0.00026 -0.00055
Co1 0.00604 -0.00068 0.00054
Co2 0.00040 0.00143 -0.00205
Cu1 -0.01067 -0.00053 0.00203
Cu2 0.00133 0.00067 -0.00012
Zn1 -0.00912 -0.00022 -0.00359
Zn2 0.00056 0.00096 -0.00042
Pt1 0.00680 -0.00034 -0.00022

F21 moved by -0.00667 0.01343 0.00001; energy -78396.361456
F1 -0.00036 0.00053 0.00068
F2 0.00207 0.00018 -0.00002
F3 -0.00018 0.00243 0.00011
F4 0.00055 0.00829 0.00509
F5 0.00104 -0.00230 -0.00374
F6 -0.00003 -0.00133 -0.00056
F7 -0.00101 -0.00093 -0.00015
F8 -0.00330 -0.00232 -0.00346
F9 -0.00097 -0.00058 0.00050
F10 -0.00128 -0.00299 -0.00072
F11 0.00027 0.00078 -0.00011
F12 -0.00050 0.00011 0.00106
F13 0.00122 0.00801 0.00862
F14 -0.00127 0.00124 0.00042
F15 0.00004 0.00244 0.00100
F16 -0.00020 0.00280 0.00032
F17 -0.00704 -0.00218 0.00412
F18 -0.00066 0.00066 0.00129
F19 0.00121 0.00862 -0.00894
F20 -0.00266 -0.00261 0.00308
F21 0.01549 -0.03033 -0.00097
F22 0.00175 0.00305 -0.00585
F23 -0.00060 0.00186 -0.00011
F24 0.00005 -0.00039 0.00085
K1 -0.00005 0.00017 0.00137
K2 -0.00144 0.00242 -0.00005
K3 -0.00053 0.00031 -0.00052
K4 -0.00172 0.00096 0.00018
K5 0.00054 0.00068 0.00135
K6 -0.00239 0.00153 -0.00003
K7 0.00061 -0.00066 -0.00131
K8 0.00251 -0.00206 0.00004
Mn1 -0.00016 -0.00412 -0.00008
Co1 0.00231 0.00023 0.00047
Co2 0.00023 -0.00269 -0.00228
Cu1 -0.00469 0.00471 0.00152
Cu2 0.00134 -0.00264 -0.00061
Zn1 -0.00423 0.00794 -0.00194
Zn2 0.00055 -0.00247 0.00010
Pt1 0.00350 0.00064 -0.00074

F21 moved by 0.00667 -0.01343 -0.00001; energy -78396.361458
F1 0.00089 0.00034 -0.00062
F2 -0.00083 -0.00178 0.00017
F3 0.00017 -0.00182 0.00022
F4 -0.00080 -0.00493 -0.00588
F5 0.00427 0.00176 0.00310
F6 -0.00062 -0.00043 0.00133
F7 -0.00003 -0.00149 0.00072
F8 0.00344 0.00207 0.00297
F9 0.00166 0.00168 0.00042
F10 -0.00024 -0.00249 0.00045
F11 -0.00292 -0.00102 -0.00003
F12 0.00020 -0.00056 -0.00032
F13 -0.00239 -0.00657 -0.00779
F14 0.00144 -0.00252 0.00002
F15 -0.00037 -0.00197 0.00136
F16 0.00031 0.00281 -0.00068
F17 -0.00007 0.00223 -0.00438
F18 -0.00016 -0.00016 -0.00022
F19 -0.00079 -0.00751 0.00888
F20 0.00339 0.00241 -0.00403
F21 -0.01492 0.03019 -0.00040
F22 -0.00066 -0.00605 0.00533
F23 0.00244 -0.00134 0.00019
F24 -0.00080 0.00053 0.00185
K1 0.00016 0.00009 -0.00059
K2 0.00110 -0.00221 -0.00047
K3 0.00104 -0.00039 0.00073
K4 0.00159 -0.00239 0.00026
K5 0.00033 0.00087 -0.00064
K6 0.00164 -0.00085 -0.00030
K7 -0.00104 -0.00006 0.00144
K8 -0.00263 0.00094 0.00060
Mn1 -0.00047 0.00411 -0.00080
Co1 -0.00382 -0.00167 0.00137
Co2 0.00040 0.00503 -0.00155
Cu1 0.00495 -0.00567 -0.00191
Cu2 0.00100 0.00451 0.00022
Zn1 0.00363 -0.00838 0.00060
Zn2 0.00111 0.00398 -0.00125
Pt1 -0.00162 -0.00130 -0.00042

F21 moved by -0.00001 -0.00675 0.01339; energy -78396.360684
F1 0.00028 0.00186 -0.00037
F2 -0.00016 -0.00144 0.00000
F3 0.00013 -0.00043 -0.00392
F4 -0.00038 0.02801 0.00258
F5 0.01444 0.00088 0.00644
F6 0.00012 -0.00103 -0.00402
F7 -0.00065 -0.00318 0.00031
F8 0.01686 0.00069 0.00533
F9 0.00038 0.00103 -0.00474
F10 -0.00067 -0.00491 0.00024
F11 -0.00081 -0.00080 0.00043
F12 -0.00029 0.00050 0.00562
F13 -0.00018 0.01789 0.00289
F14 0.00087 -0.00132 -0.00031
F15 -0.00031 -0.00124 -0.00321
F16 0.00004 0.00417 -0.00016
F17 -0.01672 0.00109 0.00527
F18 -0.00041 0.00063 0.00460
F19 0.00098 -0.02407 0.01139
F20 -0.01800 0.00087 0.00715
F21 0.00054 0.01540 -0.14546
F22 0.00026 -0.03188 0.00874
F23 0.00050 -0.00055 0.00042
F24 -0.00031 -0.00054 0.00783
K1 0.00018 0.00158 -0.00419
K2 0.00009 -0.00168 0.00464
K3 -0.00081 -0.00139 -0.00331
K4 0.00047 -0.00089 0.00510
K5 0.00031 0.00196 -0.00397
K6 0.00057 -0.00010 0.00461
K7 0.00082 -0.00168 -0.00329
K8 -0.00128 -0.00003 0.00524
Mn1 -0.00032 0.00609 0.00032
Co1 -0.00035 -0.00095 0.00158
Co2 0.00041 -0.00119 -0.00114
Cu1 -0.00147 -0.00365 0.03123
Cu2 0.00093 -0.00310 -0.00057
Zn1 0.00203 -0.00417 0.05888
Zn2 0.00102 0.00830 -0.00249
Pt1 0.00090 -0.00075 0.00031

F21 moved by 0.00001 0.00675 -0.01339; energy -78396.360720
F1 0.00026 -0.00097 0.00041
F2 0.00140 -0.00018 0.00015
F3 -0.00011 0.00104 0.00431
F4 0.00016 -0.02527 -0.00322
F5 -0.00955 -0.00143 -0.00713
F6 -0.00080 -0.00080 0.00535
F7 -0.00040 0.00073 0.00023
F8 -0.01645 -0.00093 -0.00581
F9 0.00032 0.00007 0.00568
F10 -0.00083 -0.00054 -0.00048
F11 -0.00184 0.00058 -0.00055
F12 -0.00002 -0.00095 -0.00491
F13 -0.00104 -0.01641 -0.00234
F14 -0.00069 0.00002 0.00073
F15 -0.00004 0.00172 0.00564
F16 0.00007 0.00143 -0.00018
F17 0.01001 -0.00112 -0.00552
F18 -0.00041 -0.00014 -0.00358
F19 -0.00051 0.02462 -0.01136
F20 0.01839 -0.00100 -0.00804
F21 -0.00075 -0.01524 0.14067
F22 0.00081 0.02986 -0.00936
F23 0.00134 0.00108 -0.00030
F24 -0.00044 0.00072 -0.00532
K1 -0.00005 -0.00131 0.00499
K2 -0.00008 0.00154 -0.00518
K3 0.00133 0.00129 0.00355
K4 -0.00063 -0.00057 -0.00467
K5 0.00055 -0.00040 0.00471
K6 -0.00128 0.00083 -0.00499
K7 -0.00125 0.00094 0.00344
K8 0.00105 -0.00097 -0.00461
Mn1 -0.00034 -0.00606 -0.00122
Co1 -0.00115 -0.00051 0.00031
Co2 0.00024 0.00357 -0.00266
Cu1 0.00198 0.00244 -0.03599
Cu2 0.00139 0.00503 0.00013
Zn1 -0.00227 0.00411 -0.05267
Zn2 0.00064 -0.00693 0.00129
Pt1 0.00098 0.00008 -0.00152

F22 moved by 0.01500 -0.00001 -0.00001; energy -78396.361452
F1 0.00119 0.00039 0.00001
F2 0.00058 -0.00014 0.00072
F3 0.00127 0.00034 0.00018
F4 -0.00004 0.00168 -0.00030
F5 0.00827 0.00887 -0.00003
F6 -0.00263 -0.00136 -0.00026
F7 0.00043 -0.00118 0.00030
F8 0.00004 -0.00012 -0.00029
F9 0.00121 0.00064 0.00047
F10 0.00220 -0.00274 -0.00011
F11 0.00627 0.00855 -0.00032
F12 0.00116 -0.00023 0.00037
F13 -0.00140 0.00067 0.00033
F14 0.00002 -0.00136 -0.00046
F15 -0.00278 0.00061 0.00169
F16 -0.00047 0.00279 -0.00018
F17 0.00247 -0.00936 0.00025
F18 0.00033 0.00012 0.00049
F19 -0.00046 0.00062 -0.00016
F20 0.00028 -0.00019 -0.00036
F21 -0.00214 0.00033 -0.00105
F22 -0.03512 -0.00143 0.00012
F23 0.00831 -0.00854 -0.00004
F24 -0.00295 0.00012 0.00126
K1 0.00121 0.00003 -0.00082
K2 0.00187 -0.00022 0.00033
K3 0.00025 -0.00099 0.00010
K4 -0.00010 -0.00162 -0.00003
K5 0.00148 0.00102 0.00150
K6 0.00071 0.00041 -0.00144
K7 -0.00026 0.00057 0.00006
K8 -0.00015 0.00049 0.00058
Mn1 -0.00047 -0.00001 -0.00027
Co1 -0.00218 -0.00076 0.00098
Co2 0.00048 0.00118 -0.00198
Cu1 0.01131 -0.00074 -0.00008
Cu2 -0.00520 0.00097 -0.00029
Zn1 0.00110 -0.00023 -0.00025
Zn2 0.00868 0.00117 -0.00062
Pt1 -0.00480 -0.00037 -0.00040

F22 moved by -0.01500 0.00001 0.00001; energy -78396.361435
F1 -0.00064 0.00051 0.00005
F2 0.00067 -0.00147 -0.00057
F3 -0.00125 0.00028 0.00018
F4 -0.00019 0.00149 -0.00038
F5 -0.00305 -0.00959 -0.00062
F6 0.00195 -0.00036 0.00134
F7 -0.00147 -0.00127 0.00024
F8 0.00016 -0.00016 -0.00020
F9 -0.00052 0.00045 0.00045
F10 -0.00370 -0.00273 -0.00015
F11 -0.00891 -0.00859 0.00019
F12 -0.00147 -0.00021 0.00037
F13 0.00018 0.00075 0.00034
F14 0.00015 0.00008 0.00089
F15 0.00242 -0.00020 0.00058
F16 0.00058 0.00281 -0.00017
F17 -0.00949 0.00914 -0.00050
F18 -0.00115 0.00038 0.00056
F19 0.00091 0.00052 -0.00008
F20 0.00038 0.00002 -0.00057
F21 0.00239 -0.00012 -0.00067
F22 0.03625 -0.00110 -0.00056
F23 -0.00649 0.00926 0.00014
F24 0.00220 -0.00004 0.00153
K1 -0.00128 0.00024 0.00144
K2 -0.00198 -0.00002 -0.00063
K3 0.00026 0.00090 0.00012
K4 0.00000 0.00023 0.00048
K5 -0.00043 0.00054 -0.00094
K6 -0.00131 0.00025 0.00126
K7 -0.00018 -0.00130 0.00007
K8 -0.00014 -0.00142 0.00007
Mn1 -0.00019 -0.00001 -0.00065
Co1 0.00068 -0.00069 0.00087
Co2 0.00016 0.00117 -0.00179
Cu1 -0.01102 0.00016 -0.00075
Cu2 0.00753 0.00090 -0.00013
Zn1 -0.00166 -0.00023 -0.00047
Zn2 -0.00703 -0.00030 -0.00056
Pt1 0.00668 -0.00026 -0.00077

F22 moved by -0.00667 0.01343 0.00001; energy -78396.360622
F1 -0.00006 0.00178 0.00061
F2 0.00305 -0.00114 0.00133
F3 -0.00057 0.00012 0.00295
F4 -0.00018 -0.00093 -0.00035
F5 0.01473 0.00231 0.00042
F6 -0.00096 0.00526 0.03002
F7 -0.00092 -0.00031 0.00074
F8 -0.00044 -0.00017 -0.00188
F9 -0.00004 0.00074 -0.00080
F10 -0.00208 -0.00971 -0.00007
F11 0.01541 0.00356 -0.00037
F12 -0.00071 -0.00028 -0.00195
F13 -0.00036 -0.00082 -0.00062
F14 -0.00233 -0.00044 0.00214
F15 0.00169 0.00692 0.01933
F16 0.00033 0.00813 -0.00018
F17 -0.02067 0.01014 -0.00131
F18 -0.00084 0.00030 0.00217
F19 0.00052 0.00040 -0.00090
F20 0.00098 -0.00005 -0.00232
F21 0.00181 0.00490 -0.02881
F22 0.01600 -0.15292 -0.00055
F23 -0.02338 0.01252 0.00034
F24 0.00098 0.00615 -0.01656
K1 -0.00067 0.00425 0.00147
K2 -0.00089 0.00422 -0.00100
K3 -0.00119 -0.00272 0.00069
K4 -0.00167 -0.00349 -0.00019
K5 0.00029 0.00494 0.00044
K6 -0.00085 0.00449 0.00002
K7 0.00134 -0.00396 0.00072
K8 0.00137 -0.00403 -0.00034
Mn1 -0.00073 -0.00019 -0.00777
Co1 -0.00018 -0.00159 0.00259
Co2 0.00059 0.00176 -0.00760
Cu1 -0.00425 0.03753 -0.00107
Cu2 0.00401 0.00120 -0.00051
Zn1 -0.00057 0.00085 0.01132
Zn2 -0.00205 0.06051 -0.00127
Pt1 0.00347 -0.00021 -0.00089

F22 moved by 0.00667 -0.01343 -0.00001; energy -78396.360680
F1 0.00060 -0.00091 -0.00059
F2 -0.00182 -0.00046 -0.00119
F3 0.00057 0.00049 -0.00262
F4 -0.00009 0.00477 -0.00032
F5 -0.00980 -0.00265 -0.00109
F6 0.00031 -0.00707 -0.02990
F7 -0.00013 -0.00213 -0.00017
F8 0.00069 -0.00011 0.00141
F9 0.00073 0.00037 0.00175
F10 0.00057 0.00427 -0.00019
F11 -0.01799 -0.00389 0.00024
F12 0.00039 -0.00016 0.00271
F13 -0.00086 0.00229 0.00128
F14 0.00252 -0.00085 -0.00174
F15 -0.00198 -0.00644 -0.01676
F16 -0.00019 -0.00271 -0.00017
F17 0.01428 -0.01043 0.00110
F18 0.00002 0.00021 -0.00115
F19 -0.00007 0.00071 0.00068
F20 -0.00037 -0.00012 0.00141
F21 -0.00161 -0.00474 0.02796
F22 -0.01532 0.14722 0.00018
F23 0.02467 -0.01172 -0.00023
F24 -0.00168 -0.00600 0.01907
K1 0.00072 -0.00400 -0.00077
K2 0.00091 -0.00449 0.00059
K3 0.00171 0.00266 -0.00049
K4 0.00158 0.00214 0.00065
K5 0.00065 -0.00343 0.00018
K6 0.00016 -0.00387 -0.00026
K7 -0.00178 0.00326 -0.00059
K8 -0.00166 0.00313 0.00098
Mn1 0.00008 0.00018 0.00699
Co1 -0.00132 0.00015 -0.00076
Co2 0.00005 0.00058 0.00382
Cu1 0.00453 -0.04304 0.00031
Cu2 -0.00160 0.00063 0.00010
Zn1 0.00000 -0.00132 -0.01216
Zn2 0.00422 -0.05206 -0.00001
Pt1 -0.00166 -0.00047 -0.00027

F22 moved by -0.00001 -0.00675 0.01339; energy -78396.361277
F1 0.00025 0.00017 0.00101
F2 0.00054 -0.00010 0.00063
F3 0.00005 0.00096 -0.00135
F4 -0.00010 0.00313 -0.00169
F5 -0.00452 -0.00315 -0.00308
F6 0.00006 0.00237 -0.00888
F7 -0.00049 -0.00111 0.00137
F8 0.00039 -0.00085 0.00199
F9 0.00026 -0.00004 0.00103
F10 -0.00077 0.00095 -0.00138
F11 -0.01190 -0.00422 -0.00255
F12 -0.00017 -0.00065 0.00141
F13 -0.00054 0.00087 0.00300
F14 0.00018 0.00010 0.00071
F15 -0.00021 0.00413 -0.00191
F16 0.00005 0.00000 -0.00102
F17 0.00455 -0.00366 -0.00186
F18 -0.00055 0.00077 -0.00016
F19 0.00025 0.00003 0.00242
F20 0.00003 -0.00082 0.00189
F21 -0.00040 -0.00818 0.01989
F22 0.00095 0.07343 -0.02826
F23 0.01146 -0.00385 -0.00290
F24 -0.00056 -0.00975 0.01673
K1 -0.00089 -0.00196 0.00122
K2 0.00043 -0.00232 0.00198
K3 0.00091 0.00162 -0.00042
K4 0.00068 0.00095 0.00035
K5 0.00163 -0.00145 0.00104
K6 -0.00149 -0.00171 0.00117
K7 -0.00087 0.00129 -0.00047
K8 -0.00081 0.00114 0.00044
Mn1 -0.00013 -0.00141 -0.00055
Co1 -0.00068 0.00056 -0.00139
Co2 0.00020 -0.00042 -0.00288
Cu1 0.00011 -0.02106 0.00565
Cu2 0.00127 0.00075 0.00130
Zn1 -0.00054 0.00130 -0.01277
Zn2 0.00067 -0.02738 0.00747
Pt1 0.00069 -0.00042 0.00082

F22 moved by 0.00001 0.00675 -0.01339; energy -78396.361262
F1 0.00029 0.00073 -0.00096
F2 0.00070 -0.00150 -0.00048
F3 -0.00004 -0.00034 0.00169
F4 -0.00013 0.00019 0.00097
F5 0.00974 0.00269 0.00239
F6 -0.00072 -0.00416 0.00980
F7 -0.00056 -0.00134 -0.00083
F8 -0.00013 0.00057 -0.00247
F9 0.00044 0.00113 -0.00013
F10 -0.00073 -0.00640 0.00113
F11 0.00923 0.00395 0.00247
F12 -0.00014 0.00021 -0.00064
F13 -0.00068 0.00061 -0.00233
F14 0.00000 -0.00138 -0.00029
F15 -0.00014 -0.00368 0.00414
F16 0.00006 0.00556 0.00069
F17 -0.01154 0.00369 0.00156
F18 -0.00027 -0.00027 0.00122
F19 0.00020 0.00106 -0.00267
F20 0.00057 0.00065 -0.00282
F21 0.00064 0.00810 -0.02111
F22 0.00012 -0.07700 0.02768
F23 -0.00959 0.00433 0.00305
F24 -0.00018 0.01018 -0.01430
K1 0.00086 0.00224 -0.00060
K2 -0.00050 0.00206 -0.00229
K3 -0.00041 -0.00172 0.00062
K4 -0.00076 -0.00231 0.00011
K5 -0.00063 0.00301 -0.00048
K6 0.00085 0.00235 -0.00134
K7 0.00045 -0.00203 0.00058
K8 0.00051 -0.00205 0.00022
Mn1 -0.00053 0.00141 -0.00034
Co1 -0.00083 -0.00201 0.00323
Co2 0.00045 0.00274 -0.00089
Cu1 0.00020 0.01931 -0.00670
Cu2 0.00105 0.00113 -0.00172
Zn1 -0.00002 -0.00177 0.01203
Zn2 0.00102 0.03029 -0.00824
Pt1 0.00118 -0.00024 -0.00200

F23 moved by 0.01500 -0.00001 -0.00001; energy -78396.360547
F1 0.00036 0.00037 0.00019
F2 0.00324 -0.00074 0.00049
F3 0.00734 0.00056 -0.01213
F4 0.00639 -0.03129 -0.00074
F5 0.00316 -0.00115 -0.00028
F6 -0.00043 -0.00275 0.00076
F7 -0.00057 0.00089 0.00131
F8 0.00292 -0.00024 -0.00064
F9 0.00028 0.00138 0.00035
F10 0.00625 0.03226 -0.00003
F11 -0.00425 -0.00037 -0.00030
F12 0.00668 0.00010 0.01343
F13 -0.00076 0.00080 0.00026
F14 -0.00253 -0.00071 0.00035
F15 0.00762 0.00068 0.02160
F16 0.00811 0.02923 -0.00022
F17 -0.00358 -0.00109 -0.00020
F18 -0.00051 0.00105 0.00165
F19 0.00019 -0.00172 -0.00146
F20 -0.00238 -0.00006 -0.00065
F21 0.00007 -0.00163 -0.00205
F22 0.00795 -0.02475 -0.00008
F23 -0.15701 0.00199 0.00081
F24 0.00624 0.00037 -0.01894
K1 0.00410 0.00054 0.00036
K2 0.00442 0.00026 -0.00027
K3 -0.00310 -0.00068 -0.00014
K4 -0.00305 -0.00129 0.00050
K5 -0.00253 0.00145 0.00054
K6 -0.00367 0.00093 -0.00031
K7 0.00424 -0.00072 -0.00047
K8 0.00380 -0.00068 0.00096
Mn1 -0.00030 0.00088 0.00315
Co1 -0.00063 -0.00171 -0.00296
Co2 0.00097 0.00040 -0.00772
Cu1 0.00054 0.01213 -0.00013
Cu2 0.02911 0.00147 0.00044
Zn1 0.00006 0.00067 0.00557
Zn2 0.06961 -0.00228 -0.00210
Pt1 0.00168 -0.01455 -0.00088

F23 moved by -0.01500 0.00001 0.00001; energy -78396.360541
F1 0.00020 0.00052 -0.00015
F2 -0.00200 -0.00085 -0.00033
F3 -0.00738 0.00004 0.01284
F4 -0.00669 0.03556 0.00007
F5 0.00210 0.00067 -0.00037
F6 -0.00022 0.00100 0.00000
F7 -0.00048 -0.00334 -0.00076
F8 -0.00270 -0.00004 0.00016
F9 0.00041 -0.00029 0.00064
F10 -0.00782 -0.03867 -0.00022
F11 0.00196 0.00017 0.00018
F12 -0.00703 -0.00056 -0.01304
F13 -0.00048 0.00065 0.00041
F14 0.00271 -0.00058 0.00005
F15 -0.00790 -0.00021 -0.01892
F16 -0.00795 -0.02337 -0.00013
F17 -0.00348 0.00108 -0.00006
F18 -0.00032 -0.00056 -0.00067
F19 0.00026 0.00285 0.00122
F20 0.00302 -0.00010 -0.00025
F21 0.00017 0.00182 0.00063
F22 -0.00684 0.02155 -0.00033
F23 0.15436 -0.00134 -0.00046
F24 -0.00696 -0.00023 0.02136
K1 -0.00401 -0.00035 0.00037
K2 -0.00434 -0.00059 -0.00018
K3 0.00363 0.00061 0.00036
K4 0.00298 -0.00008 -0.00006
K5 0.00342 0.00009 0.00019
K6 0.00292 -0.00029 -0.00002
K7 -0.00470 0.00007 0.00055
K8 -0.00412 -0.00017 -0.00027
Mn1 -0.00038 -0.00090 -0.00402
Co1 -0.00090 0.00026 0.00482
Co2 -0.00029 0.00195 0.00395
Cu1 -0.00025 -0.01325 -0.00070
Cu2 -0.03137 0.00045 -0.00094
Zn1 -0.00060 -0.00114 -0.00634
Zn2 -0.05916 0.00352 0.00071
Pt1 0.00020 0.01404 -0.00029

F23 moved by -0.00667 0.01343 0.00001; energy -78396.361271
F1 0.00022 0.00051 -0.00074
F2 -0.00059 -0.00047 0.00022
F3 -0.00347 -0.00192 0.00617
F4 -0.00851 0.02288 -0.00009
F5 0.00254 0.00194 -0.00037
F6 -0.00091 0.00129 0.00043
F7 0.00008 -0.00224 0.00048
F8 -0.00127 0.00023 0.00026
F9 0.00092 0.00105 0.00068
F10 0.00253 -0.01274 -0.00011
F11 0.00026 -0.00165 0.00006
F12 -0.00340 -0.00249 -0.00605
F13 -0.00059 0.00062 -0.00034
F14 0.00133 -0.00108 -0.00013
F15 -0.00368 -0.00241 -0.00830
F16 0.00507 -0.00065 -0.00028
F17 -0.00375 0.00229 -0.00017
F18 0.00014 0.00074 -0.00016
F19 -0.00037 0.00164 0.00122
F20 0.00166 -0.00043 -0.00065
F21 -0.00050 0.00213 -0.00030
F22 -0.01055 0.01685 -0.00025
F23 0.07116 -0.02996 0.00020
F24 -0.00349 -0.00247 0.01085
K1 -0.00201 0.00082 -0.00116
K2 -0.00206 0.00074 0.00117
K3 0.00180 0.00011 0.00087
K4 0.00133 -0.00057 -0.00066
K5 0.00197 0.00034 -0.00049
K6 0.00131 -0.00016 0.00055
K7 -0.00223 0.00087 0.00175
K8 -0.00188 0.00036 -0.00150
Mn1 0.00023 -0.00042 -0.00218
Co1 -0.00137 -0.00021 0.00275
Co2 -0.00051 0.00159 0.00090
Cu1 0.00131 -0.01232 -0.00056
Cu2 -0.01381 0.00585 -0.00057
Zn1 0.00014 -0.00071 -0.00307
Zn2 -0.02851 0.01015 0.00006
Pt1 -0.00054 -0.00008 -0.00049

F23 moved by 0.00667 -0.01343 -0.00001; energy -78396.361274
F1 0.00032 0.00038 0.00079
F2 0.00183 -0.00113 -0.00008
F3 0.00352 0.00249 -0.00579
F4 0.00804 -0.01927 -0.00058
F5 0.00268 -0.00245 -0.00028
F6 0.00025 -0.00305 0.00036
F7 -0.00113 -0.00021 0.00007
F8 0.00150 -0.00050 -0.00073
F9 -0.00022 0.00005 0.00023
F10 -0.00403 0.00731 -0.00015
F11 -0.00287 0.00142 -0.00019
F12 0.00312 0.00201 0.00677
F13 -0.00063 0.00083 0.00102
F14 -0.00115 -0.00020 0.00054
F15 0.00330 0.00292 0.01064
F16 -0.00496 0.00608 -0.00006
F17 -0.00327 -0.00228 -0.00009
F18 -0.00096 -0.00024 0.00122
F19 0.00082 -0.00051 -0.00146
F20 -0.00103 0.00026 -0.00026
F21 0.00075 -0.00196 -0.00116
F22 0.01196 -0.02008 -0.00016
F23 -0.07019 0.03040 -0.00007
F24 0.00270 0.00265 -0.00811
K1 0.00213 -0.00070 0.00181
K2 0.00216 -0.00116 -0.00153
K3 -0.00127 -0.00019 -0.00066
K4 -0.00141 -0.00080 0.00111
K5 -0.00112 0.00120 0.00121
K6 -0.00209 0.00080 -0.00089
K7 0.00178 -0.00144 -0.00175
K8 0.00156 -0.00114 0.00227
Mn1 -0.00088 0.00040 0.00134
Co1 -0.00014 -0.00124 -0.00092
Co2 0.00115 0.00075 -0.00467
Cu1 -0.00101 0.01132 -0.00026
Cu2 0.01540 -0.00416 0.00014
Zn1 -0.00070 0.00024 0.00229
Zn2 0.03169 -0.00826 -0.00128
Pt1 0.00241 -0.00056 -0.00068

F23 moved by -0.00001 -0.00675 0.01339; energy -78396.361466
F1 0.00027 -0.00068 0.00159
F2 0.00094 -0.00063 0.00122
F3 -0.00680 0.00152 0.00316
F4 0.00253 -0.00146 -0.00253
F5 0.00254 -0.00110 -0.00096
F6 -0.00001 -0.00161 0.00057
F7 -0.00021 0.00016 0.00124
F8 -0.00011 -0.00003 0.00088
F9 0.00008 0.00013 0.00055
F10 -0.00391 -0.00553 -0.00242
F11 -0.00145 0.00073 -0.00162
F12 0.00694 0.00066 0.00455
F13 -0.00054 -0.00082 0.00213
F14 -0.00012 -0.00067 0.00263
F15 0.00707 0.00143 0.00742
F16 -0.00438 -0.00180 -0.00289
F17 -0.00341 -0.00080 -0.00073
F18 -0.00073 -0.00031 0.00092
F19 -0.00010 0.00184 0.00091
F20 0.00046 -0.00021 0.00182
F21 0.00050 -0.00069 -0.00040
F22 0.00445 -0.00524 -0.00308
F23 0.00097 0.01552 -0.02871
F24 -0.00727 0.00124 0.00801
K1 0.00000 -0.00184 0.00196
K2 0.00011 0.00054 0.00023
K3 0.00033 0.00068 -0.00021
K4 -0.00015 -0.00134 0.00046
K5 0.00049 0.00012 0.00062
K6 -0.00062 0.00108 -0.00050
K7 -0.00032 0.00089 -0.00007
K8 -0.00001 -0.00251 0.00184
Mn1 0.00048 -0.00005 -0.00387
Co1 -0.00127 -0.00090 -0.00244
Co2 -0.00038 0.00124 -0.00610
Cu1 -0.00045 0.00253 0.00072
Cu2 0.00251 -0.00175 0.00935
Zn1 0.00021 -0.00003 -0.00462
Zn2 -0.00007 -0.00316 0.00787
Pt1 0.00143 0.00282 0.00048

F23 moved by 0.00001 0.00675 -0.01339; energy -78396.361468
F1 0.00025 0.00156 -0.00155
F2 0.00031 -0.00097 -0.00107
F3 0.00669 -0.00087 -0.00281
F4 -0.00274 0.00452 0.00188
F5 0.00272 0.00059 0.00031
F6 -0.00066 -0.00015 0.00032
F7 -0.00084 -0.00260 -0.00069
F8 0.00034 -0.00025 -0.00136
F9 0.00061 0.00096 0.00034
F10 0.00242 0.00025 0.00213
F11 -0.00127 -0.00096 0.00149
F12 -0.00739 -0.00114 -0.00383
F13 -0.00066 0.00225 -0.00146
F14 0.00029 -0.00059 -0.00220
F15 -0.00729 -0.00093 -0.00506
F16 0.00449 0.00732 0.00259
F17 -0.00366 0.00080 0.00047
F18 -0.00008 0.00082 0.00017
F19 0.00055 -0.00071 -0.00115
F20 0.00017 0.00002 -0.00275
F21 -0.00024 0.00084 -0.00116
F22 -0.00339 0.00245 0.00263
F23 0.00120 -0.01496 0.02879
F24 0.00666 -0.00114 -0.00531
K1 0.00011 0.00208 -0.00122
K2 -0.00001 -0.00109 -0.00042
K3 0.00018 -0.00077 0.00040
K4 0.00005 -0.00004 0.00000
K5 0.00038 0.00143 0.00007
K6 -0.00016 -0.00043 0.00019
K7 -0.00011 -0.00134 -0.00010
K8 -0.00028 0.00159 -0.00116
Mn1 -0.00111 0.00001 0.00299
Co1 -0.00021 -0.00054 0.00430
Co2 0.00100 0.00108 0.00229
Cu1 0.00074 -0.00350 -0.00155
Cu2 0.00015 0.00364 -0.00974
Zn1 -0.00079 -0.00042 0.00389
Zn2 0.00115 0.00467 -0.00902
Pt1 0.00045 -0.00350 -0.00165

F24 moved by 0.01500 -0.00001 -0.00001; energy -78396.361424
F1 0.00175 0.00040 -0.00005
F2 0.00059 -0.00008 0.00017
F3 0.00098 0.00032 0.00026
F4 0.00114 0.00173 -0.00032
F5 0.00260 0.00042 -0.00025
F6 -0.00024 -0.00115 0.00045
F7 0.00084 -0.00115 0.00026
F8 0.00813 -0.00017 -0.00865
F9 0.00130 0.00059 0.00055
F10 0.00063 -0.00284 -0.00014
F11 0.00646 -0.00002 0.00916
F12 0.00285 -0.00020 0.00028
F13 -0.00324 0.00074 0.00031
F14 0.00005 -0.00117 0.00010
F15 -0.00099 0.00026 0.00127
F16 -0.00246 0.00259 -0.00025
F17 -0.00356 -0.00047 -0.00018
F18 -0.00025 -0.00005 0.00053
F19 -0.00254 0.00055 -0.00012
F20 0.00976 -0.00012 0.00881
F21 -0.00078 0.00011 -0.00068
F22 -0.00204 -0.00118 -0.00034
F23 0.00752 0.00009 -0.00775
F24 -0.03787 0.00012 -0.00157
K1 0.00111 -0.00131 0.00041
K2 0.00008 -0.00014 -0.00024
K3 0.00121 -0.00151 0.00002
K4 -0.00003 -0.00152 -0.00075
K5 0.00183 0.00198 0.00038
K6 -0.00033 0.00032 -0.00015
K7 0.00029 0.00156 0.00017
K8 -0.00017 0.00036 0.00130
Mn1 -0.00049 0.00000 -0.00045
Co1 -0.00821 -0.00076 0.00100
Co2 0.00043 0.00109 -0.00188
Cu1 0.00028 -0.00059 -0.00045
Cu2 -0.00520 0.00093 -0.00024
Zn1 0.00850 -0.00024 0.00046
Zn2 0.00934 0.00077 -0.00081
Pt1 0.00073 -0.00025 -0.00064

F24 moved by -0.01500 0.00001 0.00001; energy -78396.361436
F1 -0.00121 0.00050 0.00009
F2 0.00066 -0.00152 -0.00003
F3 -0.00096 0.00030 0.00010
F4 -0.00136 0.00154 -0.00034
F5 0.00266 -0.00092 -0.00038
F6 -0.00042 -0.00060 0.00041
F7 -0.00189 -0.00131 0.00028
F8 -0.00786 -0.00011 0.00797
F9 -0.00061 0.00050 0.00035
F10 -0.00213 -0.00263 -0.00011
F11 -0.00908 -0.00022 -0.00907
F12 -0.00315 -0.00024 0.00047
F13 0.00202 0.00058 0.00041
F14 0.00012 -0.00011 0.00031
F15 0.00064 0.00020 0.00110
F16 0.00256 0.00290 -0.00015
F17 -0.00350 0.00047 -0.00007
F18 -0.00057 0.00054 0.00053
F19 0.00299 0.00070 -0.00006
F20 -0.00921 -0.00005 -0.00999
F21 0.00103 0.00006 -0.00084
F22 0.00311 -0.00161 -0.00012
F23 -0.00569 0.00043 0.00802
F24 0.03710 0.00005 0.00423
K1 -0.00118 0.00141 0.00038
K2 0.00000 -0.00011 -0.00026
K3 -0.00052 0.00158 0.00019
K4 -0.00007 0.00014 0.00120
K5 -0.00077 -0.00060 0.00033
K6 -0.00043 0.00033 -0.00018
K7 -0.00089 -0.00214 -0.00004
K8 -0.00012 -0.00129 -0.00066
Mn1 -0.00017 -0.00005 -0.00041
Co1 0.00670 -0.00068 0.00087
Co2 0.00022 0.00129 -0.00191
Cu1 0.00001 -0.00042 -0.00039
Cu2 0.00752 0.00096 -0.00020
Zn1 -0.00905 -0.00024 -0.00065
Zn2 -0.00767 0.00074 -0.00084
Pt1 0.00115 -0.00038 -0.00054

F24 moved by -0.00667 0.01343 0.00001; energy -78396.361459
F1 -0.00035 0.00077 -0.00050
F2 0.00190 0.00013 0.00003
F3 -0.00042 0.00058 0.00064
F4 -0.00068 0.00137 0.00027
F5 0.00367 0.00044 -0.00034
F6 -0.00050 0.00166 0.00068
F7 -0.00113 -0.00113 0.00093
F8 -0.00330 -0.00266 0.00336
F9 -0.00007 0.00066 0.00098
F10 -0.00134 -0.00204 -0.00070
F11 -0.00517 -0.00288 -0.00420
F12 -0.00149 -0.00133 0.00053
F13 0.00056 0.00710 -0.00670
F14 -0.00115 0.00067 0.00024
F15 0.00021 0.00002 0.00048
F16 0.00116 0.00949 0.00735
F17 -0.00454 0.00101 -0.00017
F18 -0.00068 0.00236 0.00058
F19 0.00143 0.00663 0.00745
F20 -0.00408 -0.00292 -0.00474
F21 0.00055 -0.00038 -0.00165
F22 0.00173 0.00456 -0.00700
F23 -0.00172 -0.00211 0.00352
F24 0.01630 -0.02962 0.00307
K1 -0.00169 0.00183 0.00037
K2 0.00000 -0.00014 0.00077
K3 -0.00150 0.00152 -0.00001
K4 -0.00084 -0.00032 -0.00024
K5 0.00115 0.00118 0.00034
K6 -0.00041 0.00031 0.00086
K7 0.00102 -0.00048 -0.00013
K8 0.00063 -0.00082 -0.00103
Mn1 -0.00028 -0.00377 -0.00095
Co1 0.00261 0.00034 0.00061
Co2 0.00034 -0.00232 -0.00146
Cu1 0.00009 -0.00371 0.00004
Cu2 0.00402 0.00187 -0.00055
Zn1 -0.00416 0.00774 -0.00046
Zn2 -0.00292 0.00840 -0.00137
Pt1 0.00104 -0.00400 -0.00088

F24 moved by 0.00667 -0.01343 -0.00001; energy -78396.361452
F1 0.00088 0.00010 0.00054
F2 -0.00065 -0.00173 0.00012
F3 0.00043 0.00003 -0.00030
F4 0.00044 0.00186 -0.00094
F5 0.00158 -0.00095 -0.00030
F6 -0.00018 -0.00343 0.00018
F7 0.00009 -0.00129 -0.00038
F8 0.00343 0.00241 -0.00383
F9 0.00076 0.00044 -0.00005
F10 -0.00015 -0.00340 0.00045
F11 0.00242 0.00269 0.00406
F12 0.00118 0.00089 0.00021
F13 -0.00175 -0.00567 0.00724
F14 0.00132 -0.00195 0.00017
F15 -0.00056 0.00045 0.00188
F16 -0.00102 -0.00388 -0.00755
F17 -0.00252 -0.00101 -0.00008
F18 -0.00012 -0.00186 0.00048
F19 -0.00102 -0.00549 -0.00784
F20 0.00481 0.00270 0.00381
F21 -0.00030 0.00055 0.00014
F22 -0.00070 -0.00745 0.00672
F23 0.00365 0.00260 -0.00343
F24 -0.01711 0.02981 -0.00046
K1 0.00177 -0.00160 0.00042
K2 0.00010 -0.00011 -0.00126
K3 0.00205 -0.00157 0.00022
K4 0.00075 -0.00106 0.00068
K5 0.00004 0.00003 0.00038
K6 -0.00036 0.00035 -0.00119
K7 -0.00172 0.00004 0.00026
K8 -0.00092 -0.00011 0.00168
Mn1 -0.00036 0.00376 0.00011
Co1 -0.00411 -0.00179 0.00125
Co2 0.00030 0.00466 -0.00231
Cu1 0.00022 0.00273 -0.00089
Cu2 -0.00169 0.00002 0.00013
Zn1 0.00361 -0.00824 0.00026
Zn2 0.00458 -0.00688 -0.00026
Pt1 0.00082 0.00333 -0.00032

F24 moved by -0.00001 -0.00675 0.01339; energy -78396.360647
F1 0.00021 -0.00159 0.00021
F2 0.00020 -0.00141 0.00024
F3 0.00002 0.00063 0.00358
F4 -0.00007 0.00692 -0.00046
F5 0.00224 -0.00101 -0.00027
F6 -0.00019 -0.00207 -0.00413
F7 -0.00043 0.00088 0.00008
F8 -0.01797 0.00122 0.00581
F9 0.00028 0.00081 0.00539
F10 -0.00073 -0.00641 0.00004
F11 0.01877 0.00170 0.00714
F12 -0.00007 0.00025 -0.00434
F13 -0.00067 -0.02044 0.01032
F14 0.00053 -0.00124 0.00061
F15 -0.00019 -0.00009 0.00656
F16 0.00002 0.01733 0.00261
F17 -0.00313 -0.00064 0.00032
F18 -0.00027 -0.00097 -0.00312
F19 0.00018 0.01596 0.00341
F20 0.01991 0.00133 0.00547
F21 0.00010 -0.00021 0.00607
F22 0.00037 -0.02260 0.00991
F23 -0.01736 0.00202 0.00700
F24 -0.00299 0.01558 -0.15222
K1 0.00063 -0.00058 0.00508
K2 -0.00001 0.00160 -0.00433
K3 0.00107 -0.00030 0.00474
K4 -0.00104 -0.00238 -0.00273
K5 -0.00009 0.00012 0.00495
K6 -0.00027 0.00204 -0.00427
K7 -0.00111 -0.00044 0.00456
K8 0.00083 -0.00216 -0.00270
Mn1 -0.00024 -0.00184 -0.00017
Co1 -0.00081 -0.00137 0.00188
Co2 0.00017 0.00677 -0.00331
Cu1 0.00005 0.00443 -0.00199
Cu2 0.00083 -0.00051 0.00077
Zn1 -0.00029 -0.00521 0.04619
Zn2 0.00042 -0.00428 0.04174
Pt1 0.00107 -0.00186 -0.00068

F24 moved by 0.00001 0.00675 -0.01339; energy -78396.360609
F1 0.00033 0.00248 -0.00016
F2 0.00106 -0.00019 -0.00008
F3 -0.00001 -0.00002 -0.00321
F4 -0.00015 -0.00362 -0.00023
F5 0.00300 0.00049 -0.00038
F6 -0.00046 0.00030 0.00494
F7 -0.00062 -0.00333 0.00048
F8 0.01848 -0.00155 -0.00632
F9 0.00041 0.00028 -0.00448
F10 -0.00077 0.00091 -0.00031
F11 -0.02108 -0.00188 -0.00723
F12 -0.00024 -0.00070 0.00507
F13 -0.00055 0.02239 -0.00988
F14 -0.00038 -0.00003 -0.00018
F15 -0.00015 0.00058 -0.00431
F16 0.00008 -0.01164 -0.00304
F17 -0.00391 0.00064 -0.00058
F18 -0.00056 0.00148 0.00419
F19 0.00027 -0.01495 -0.00358
F20 -0.01958 -0.00155 -0.00641
F21 0.00015 0.00035 -0.00742
F22 0.00069 0.01921 -0.01009
F23 0.01890 -0.00145 -0.00685
F24 0.00229 -0.01535 0.15571
K1 -0.00058 0.00077 -0.00428
K2 0.00013 -0.00184 0.00383
K3 -0.00049 0.00028 -0.00454
K4 0.00094 0.00100 0.00317
K5 0.00103 0.00136 -0.00423
K6 -0.00052 -0.00138 0.00394
K7 0.00061 -0.00022 -0.00443
K8 -0.00112 0.00123 0.00334
Mn1 -0.00041 0.00180 -0.00072
Co1 -0.00070 -0.00008 -0.00006
Co2 0.00048 -0.00450 -0.00051
Cu1 0.00024 -0.00535 0.00119
Cu2 0.00150 0.00238 -0.00116
Zn1 -0.00033 0.00450 -0.05321
Zn2 0.00124 0.00595 -0.03751
Pt1 0.00081 0.00122 -0.00047

K1 moved by 0.01500 -0.00001 -0.00001; energy -78396.361484
F1 0.00027 0.00244 0.00011
F2 0.00439 -0.00084 0.00012
F3 -0.00003 0.00103 0.00206
F4 -0.00013 0.00298 -0.00026
F5 0.00586 0.00011 -0.00056
F6 -0.00101 0.00203 0.00023
F7 0.00038 -0.00156 -0.00081
F8 -0.00324 -0.00013 -0.00020
F9 0.00039 0.00073 0.00050
F10 0.00037 -0.00299 0.00060
F11 -0.00439 -0.00035 -0.00027
F12 0.00013 0.00152 0.00106
F13 -0.00062 -0.00110 0.00037
F14 -0.00242 -0.00064 0.00029
F15 -0.00012 -0.00062 -0.00056
F16 0.00005 0.00057 -0.00050
F17 -0.00607 0.00024 -0.00037
F18 -0.00130 -0.00227 0.00108
F19 0.00061 0.00057 0.00192
F20 0.00498 -0.00002 -0.00049
F21 0.00020 0.00000 -0.00067
F22 0.00188 -0.00160 -0.00117
F23 0.00498 -0.00003 -0.00015
F24 0.00088 -0.00121 0.00134
K1 -0.03036 -0.00019 -0.00056
K2 -0.00142 -0.00009 -0.00013
K3 0.00028 0.00002 0.00011
K4 -0.00149 -0.00071 0.00029
K5 0.00947 0.00076 0.00028
K6 0.00078 0.00036 -0.00005
K7 -0.00058 -0.00038 0.00007
K8 0.00103 -0.00046 0.00027
Mn1 0.00142 -0.00633 -0.00655
Co1 0.00140 -0.00709 0.00617
Co2 0.00178 0.00658 0.00312
Cu1 0.00167 -0.00602 0.00427
Cu2 0.00297 -0.00431 -0.00597
Zn1 0.00135 0.00587 -0.00586
Zn2 0.00309 0.00767 0.00619
Pt1 0.00257 0.00545 -0.00533

K1 moved by -0.01500 0.00001 0.00001; energy -78396.361482
F1 0.00027 -0.00155 -0.00006
F2 -0.00315 -0.00077 0.00002
F3 0.00004 -0.00042 -0.00171
F4 -0.00010 0.00028 -0.00042
F5 -0.00061 -0.00062 -0.00009
F6 0.00049 -0.00387 0.00062
F7 -0.00164 -0.00089 0.00119
F8 0.00347 -0.00017 -0.00027
F9 0.00030 0.00037 0.00041
F10 -0.00206 -0.00247 -0.00069
F11 0.00174 0.00011 0.00013
F12 -0.00059 -0.00185 -0.00031
F13 -0.00060 0.00253 0.00030
F14 0.00260 -0.00063 0.00014
F15 -0.00022 0.00109 0.00293
F16 0.00006 0.00504 0.00015
F17 -0.00099 -0.00024 0.00010
F18 0.00038 0.00273 -0.00003
F19 0.00001 0.00056 -0.00228
F20 -0.00435 -0.00015 -0.00043
F21 0.00005 0.00016 -0.00085
F22 -0.00061 -0.00129 0.00094
F23 -0.00313 0.00056 0.00027
F24 -0.00141 0.00152 0.00136
K1 0.03043 0.00025 0.00129
K2 0.00152 -0.00016 -0.00039
K3 0.00023 -0.00008 0.00010
K4 0.00140 -0.00067 0.00018
K5 -0.00860 0.00079 0.00044
K6 -0.00155 0.00030 -0.00028
K7 0.00015 -0.00037 0.00005
K8 -0.00133 -0.00047 0.00037
Mn1 -0.00212 0.00627 0.00564
Co1 -0.00287 0.00570 -0.00437
Co2 -0.00109 -0.00428 -0.00696
Cu1 -0.00142 0.00500 -0.00505
Cu2 -0.00061 0.00623 0.00560
Zn1 -0.00196 -0.00629 0.00508
Zn2 -0.00146 -0.00612 -0.00732
Pt1 -0.00066 -0.00617 0.00421

K1 moved by -0.00667 0.01343 0.00001; energy -78396.361472
F1 0.00113 -0.00330 0.00006
F2 -0.00143 -0.00027 -0.00167
F3 0.00067 0.00002 -0.00249
F4 0.00070 -0.00271 -0.00041
F5 0.00084 0.00113 0.00015
F6 0.00275 -0.00290 0.00117
F7 -0.00106 0.00291 0.00085
F8 0.00145 -0.00032 0.00037
F9 0.00044 0.00056 0.00277
F10 -0.00107 0.00160 -0.00061
F11 -0.00052 -0.00013 -0.00072
F12 0.00124 -0.00048 -0.00070
F13 -0.00151 -0.00135 0.00047
F14 0.00118 -0.00078 -0.00053
F15 -0.00091 0.00059 0.00014
F16 -0.00067 0.00084 -0.00030
F17 -0.00249 -0.00029 0.00053
F18 -0.00222 0.00076 0.00093
F19 0.00017 0.00438 -0.00104
F20 -0.00172 0.00223 -0.00026
F21 -0.00003 0.00009 0.00064
F22 -0.00009 0.00269 0.00024
F23 -0.00049 0.00143 -0.00127
F24 -0.00208 0.00182 0.00123
K1 0.01341 -0.02907 0.00336
K2 0.00075 -0.00072 -0.00075
K3 0.00031 0.00448 0.00012
K4 0.00054 -0.00126 -0.00013
K5 -0.00360 -0.00154 0.00045
K6 -0.00089 0.00060 0.00002
K7 -0.00009 0.00498 0.00017
K8 -0.00060 -0.00006 0.00063
Mn1 -0.00638 0.00488 0.00786
Co1 -0.00706 0.00370 -0.00707
Co2 0.00429 0.00014 0.00047
Cu1 -0.00514 0.00375 -0.00754
Cu2 -0.00421 0.00499 0.00783
Zn1 0.00420 -0.00126 -0.00369
Zn2 0.00542 -0.00090 0.00242
Pt1 0.00478 -0.00124 -0.00370

K1 moved by 0.00667 -0.01343 -0.00001; energy -78396.361470
F1 -0.00059 0.00419 0.00000
F2 0.00271 -0.00148 0.00170
F3 -0.00065 0.00059 0.00284
F4 -0.00092 0.00598 -0.00028
F5 0.00444 -0.00183 -0.00063
F6 -0.00326 0.00096 -0.00033
F7 -0.00004 -0.00532 -0.00034
F8 -0.00120 0.00005 -0.00084
F9 0.00025 0.00054 -0.00184
F10 -0.00049 -0.00706 0.00040
F11 -0.00212 -0.00010 0.00058
F12 -0.00177 0.00029 0.00145
F13 0.00028 0.00279 0.00020
F14 -0.00103 -0.00051 0.00096
F15 0.00056 -0.00012 0.00224
F16 0.00078 0.00477 -0.00005
F17 -0.00459 0.00029 -0.00080
F18 0.00138 -0.00030 0.00013
F19 0.00033 -0.00327 0.00076
F20 0.00233 -0.00218 -0.00087
F21 0.00028 0.00007 -0.00216
F22 0.00120 -0.00561 -0.00061
F23 0.00232 -0.00075 0.00150
F24 0.00138 -0.00162 0.00146
K1 -0.01323 0.02921 -0.00252
K2 -0.00065 0.00047 0.00023
K3 0.00018 -0.00461 0.00009
K4 -0.00063 -0.00012 0.00060
K5 0.00447 0.00310 0.00026
K6 0.00011 0.00005 -0.00035
K7 -0.00032 -0.00565 -0.00004
K8 0.00031 -0.00087 0.00003
Mn1 0.00579 -0.00490 -0.00885
Co1 0.00549 -0.00514 0.00880
Co2 -0.00363 0.00225 -0.00426
Cu1 0.00548 -0.00474 0.00683
Cu2 0.00648 -0.00311 -0.00814
Zn1 -0.00478 0.00074 0.00298
Zn2 -0.00376 0.00234 -0.00363
Pt1 -0.00289 0.00062 0.00250

K1 moved by -0.00001 -0.00675 0.01339; energy -78396.361435
F1 -0.00004 0.00197 -0.00009
F2 0.00048 -0.00286 0.00148
F3 0.00048 -0.00054 -0.00177
F4 -0.00030 0.00292 -0.00054
F5 0.00325 -0.00104 0.00121
F6 -0.00156 -0.00066 0.00476
F7 -0.00186 -0.00329 0.00121
F8 0.00015 0.00060 -0.00062
F9 0.00015 0.00123 -0.00454
F10 -0.00023 -0.00397 0.00134
F11 -0.00113 -0.00082 0.00029
F12 -0.00092 -0.00040 0.00482
F13 -0.00022 0.00211 -0.00005
F14 0.00009 -0.00131 0.00024
F15 -0.00063 -0.00069 -0.00151
F16 0.00011 0.00448 -0.00019
F17 -0.00351 0.00058 -0.00061
F18 0.00026 0.00014 0.00434
F19 0.00227 -0.00098 0.00004
F20 0.00043 -0.00055 0.00115
F21 0.00029 0.00113 -0.00555
F22 -0.00036 -0.00290 0.00112
F23 0.00072 -0.00169 0.00167
F24 0.00027 -0.00048 0.00607
K1 -0.00066 0.01730 -0.03276
K2 0.00000 -0.00026 0.00518
K3 0.00023 -0.00234 -0.00155
K4 0.00002 -0.00070 0.00526
K5 0.00055 0.00200 -0.00238
K6 -0.00034 0.00060 0.00164
K7 -0.00024 -0.00314 -0.00182
K8 -0.00025 -0.00037 0.00221
Mn1 -0.00293 0.00435 -0.00137
Co1 0.00686 -0.00684 0.00549
Co2 0.00258 0.00502 -0.00236
Cu1 0.00681 -0.00614 0.00380
Cu2 -0.00109 0.00461 -0.00172
Zn1 -0.00779 -0.00649 0.00441
Zn2 0.00372 0.00548 -0.00189
Pt1 -0.00565 -0.00609 0.00358

K1 moved by 0.00001 0.00675 -0.01339; energy -78396.361426
F1 0.00059 -0.00111 0.00013
F2 0.00076 0.00122 -0.00138
F3 -0.00047 0.00115 0.00212
F4 0.00007 0.00036 -0.00013
F5 0.00204 0.00018 -0.00153
F6 0.00094 -0.00115 -0.00388
F7 0.00068 0.00088 -0.00082
F8 0.00008 -0.00088 0.00013
F9 0.00056 -0.00013 0.00547
F10 -0.00140 -0.00151 -0.00145
F11 -0.00152 0.00059 -0.00042
F12 0.00058 -0.00001 -0.00410
F13 -0.00101 -0.00070 0.00072
F14 0.00008 0.00002 0.00017
F15 0.00028 0.00116 0.00388
F16 0.00001 0.00115 -0.00015
F17 -0.00355 -0.00058 0.00036
F18 -0.00111 0.00033 -0.00326
F19 -0.00171 0.00215 -0.00043
F20 0.00019 0.00083 -0.00251
F21 -0.00006 -0.00097 0.00403
F22 0.00157 -0.00002 -0.00136
F23 0.00113 0.00225 -0.00151
F24 -0.00098 0.00068 -0.00339
K1 0.00078 -0.01718 0.03360
K2 0.00010 0.00004 -0.00563
K3 0.00028 0.00225 0.00175
K4 -0.00012 -0.00071 -0.00486
K5 0.00032 -0.00045 0.00309
K6 -0.00043 0.00007 -0.00197
K7 -0.00019 0.00241 0.00196
K8 -0.00004 -0.00057 -0.00156
Mn1 0.00224 -0.00435 0.00056
Co1 -0.00849 0.00545 -0.00364
Co2 -0.00191 -0.00267 -0.00140
Cu1 -0.00641 0.00510 -0.00462
Cu2 0.00345 -0.00274 0.00125
Zn1 0.00735 0.00609 -0.00515
Zn2 -0.00208 -0.00399 0.00065
Pt1 0.00742 0.00537 -0.00475

K2 moved by 0.01500 -0.00001 -0.00001; energy -78396.361467
F1 -0.00055 0.00017 0.00271
F2 -0.00215 -0.00083 0.00000
F3 -0.00069 0.00291 -0.00039
F4 -0.00017 0.00308 -0.00017
F5 0.00559 0.00013 0.00013
F6 -0.00035 0.00000 0.00219
F7 -0.00055 -0.00294 0.00014
F8 -0.00313 -0.00004 -0.00041
F9 0.00087 -0.00073 -0.00035
F10 0.00009 -0.00331 -0.00104
F11 -0.00462 -0.00036 0.00006
F12 -0.00017 -0.00016 0.00006
F13 0.00035 0.00059 -0.00114
F14 0.00420 -0.00046 0.00034
F15 0.00002 -0.00210 0.00121
F16 0.00007 0.00064 -0.00011
F17 -0.00603 0.00031 0.00014
F18 -0.00032 -0.00035 -0.00185
F19 0.00020 0.00250 -0.00017
F20 0.00453 -0.00020 -0.00048
F21 0.00286 -0.00016 -0.00072
F22 0.00257 -0.00150 0.00018
F23 0.00530 0.00008 0.00003
F24 -0.00033 0.00004 0.00125
K1 -0.00141 0.00019 0.00037
K2 -0.03261 0.00142 0.00005
K3 0.00133 -0.00003 0.00018
K4 -0.00034 -0.00063 0.00018
K5 0.00164 0.00073 0.00027
K6 0.00864 0.00034 -0.00013
K7 -0.00148 -0.00035 0.00007
K8 -0.00026 -0.00064 0.00027
Mn1 0.00197 -0.00634 -0.00639
Co1 0.00103 0.00464 -0.00362
Co2 0.00184 0.00723 0.00437
Cu1 0.00207 -0.00657 -0.00624
Cu2 0.00295 -0.00418 0.00468
Zn1 0.00134 -0.00621 0.00524
Zn2 0.00261 0.00737 -0.00623
Pt1 0.00310 0.00573 0.00529

K2 moved by -0.01500 0.00001 0.00001; energy -78396.361467
F1 0.00096 0.00072 -0.00259
F2 0.00340 -0.00078 0.00014
F3 0.00058 -0.00222 0.00074
F4 -0.00006 0.00019 -0.00051
F5 -0.00034 -0.00065 -0.00079
F6 -0.00031 -0.00176 -0.00134
F7 -0.00050 0.00050 0.00042
F8 0.00335 -0.00023 -0.00008
F9 -0.00033 0.00169 0.00128
F10 -0.00177 -0.00215 0.00063
F11 0.00197 0.00012 -0.00019
F12 -0.00015 -0.00028 0.00068
F13 -0.00138 0.00084 0.00196
F14 -0.00402 -0.00082 0.00008
F15 -0.00020 0.00267 0.00116
F16 0.00004 0.00497 -0.00023
F17 -0.00102 -0.00030 -0.00039
F18 -0.00049 0.00085 0.00291
F19 0.00025 -0.00137 -0.00008
F20 -0.00390 0.00002 -0.00043
F21 -0.00237 0.00008 -0.00079
F22 -0.00127 -0.00139 -0.00080
F23 -0.00346 0.00045 0.00007
F24 -0.00041 0.00010 0.00144
K1 0.00153 0.00008 0.00043
K2 0.03248 -0.00146 -0.00043
K3 -0.00082 -0.00005 0.00004
K4 0.00025 -0.00072 0.00027
K5 -0.00077 0.00081 0.00043
K6 -0.00939 0.00031 -0.00020
K7 0.00105 -0.00038 0.00004
K8 -0.00003 -0.00032 0.00038
Mn1 -0.00258 0.00638 0.00557
Co1 -0.00250 -0.00612 0.00550
Co2 -0.00124 -0.00485 -0.00813
Cu1 -0.00181 0.00555 0.00538
Cu2 -0.00059 0.00610 -0.00514
Zn1 -0.00194 0.00570 -0.00594
Zn2 -0.00099 -0.00582 0.00500
Pt1 -0.00121 -0.00645 -0.00652

K2 moved by -0.00667 0.01343 0.00001; energy -78396.361450
F1 0.00059 0.00422 -0.00115
F2 0.00177 -0.00090 -0.00058
F3 0.00258 -0.00120 0.00136
F4 0.00074 -0.00300 -0.00050
F5 0.00100 -0.00020 -0.00200
F6 0.00028 -0.00131 -0.00171
F7 -0.00136 -0.00321 0.00018
F8 0.00168 -0.00036 0.00049
F9 -0.00113 0.00160 0.00003
F10 -0.00090 0.00183 0.00051
F11 -0.00038 -0.00019 0.00056
F12 -0.00007 -0.00021 0.00236
F13 -0.00096 0.00484 0.00114
F14 -0.00209 0.00237 0.00075
F15 -0.00233 0.00142 0.00136
F16 -0.00067 0.00079 -0.00002
F17 -0.00242 -0.00029 -0.00070
F18 -0.00101 0.00051 -0.00079
F19 0.00112 -0.00316 0.00000
F20 -0.00180 -0.00051 0.00234
F21 -0.00086 0.00219 -0.00122
F22 -0.00038 0.00288 -0.00047
F23 -0.00065 0.00157 0.00138
F24 -0.00040 0.00006 0.00310
K1 0.00074 -0.00047 -0.00002
K2 0.01565 -0.03089 -0.00425
K3 -0.00026 0.00027 0.00037
K4 0.00022 0.00424 0.00030
K5 -0.00012 0.00107 0.00078
K6 -0.00449 -0.00204 -0.00017
K7 0.00042 -0.00081 -0.00029
K8 -0.00022 0.00461 0.00029
Mn1 -0.00690 0.00476 0.00778
Co1 0.00287 -0.00156 -0.00201
Co2 0.00515 -0.00002 0.00126
Cu1 -0.00566 0.00412 0.00764
Cu2 -0.00407 0.00514 -0.00765
Zn1 -0.00586 0.00407 -0.00864
Zn2 0.00543 -0.00067 -0.00402
Pt1 0.00475 -0.00157 0.00223

K2 moved by 0.00667 -0.01343 -0.00001; energy -78396.361453
F1 -0.00010 -0.00332 0.00123
F2 -0.00050 -0.00070 0.00073
F3 -0.00271 0.00199 -0.00100
F4 -0.00096 0.00627 -0.00016
F5 0.00429 -0.00041 0.00128
F6 -0.00093 -0.00046 0.00255
F7 0.00031 0.00077 0.00038
F8 -0.00147 0.00007 -0.00098
F9 0.00178 -0.00056 0.00089
F10 -0.00065 -0.00727 -0.00081
F11 -0.00226 -0.00003 -0.00068
F12 -0.00023 -0.00023 -0.00160
F13 -0.00022 -0.00343 -0.00043
F14 0.00224 -0.00339 -0.00009
F15 0.00201 -0.00090 0.00102
F16 0.00078 0.00481 -0.00033
F17 -0.00466 0.00029 0.00044
F18 0.00018 -0.00001 0.00184
F19 -0.00067 0.00429 -0.00026
F20 0.00246 0.00025 -0.00321
F21 0.00156 -0.00251 -0.00027
F22 0.00150 -0.00579 0.00001
F23 0.00248 -0.00087 -0.00143
F24 -0.00034 0.00008 -0.00041
K1 -0.00062 0.00074 0.00083
K2 -0.01588 0.03074 0.00366
K3 0.00076 -0.00036 -0.00016
K4 -0.00034 -0.00567 0.00014
K5 0.00099 0.00048 -0.00006
K6 0.00372 0.00270 -0.00016
K7 -0.00085 0.00009 0.00040
K8 -0.00005 -0.00550 0.00036
Mn1 0.00618 -0.00477 -0.00853
Co1 -0.00436 0.00016 0.00383
Co2 -0.00451 0.00231 -0.00509
Cu1 0.00602 -0.00511 -0.00858
Cu2 0.00634 -0.00326 0.00713
Zn1 0.00535 -0.00454 0.00803
Zn2 -0.00377 0.00212 0.00287
Pt1 -0.00286 0.00095 -0.00338

K2 moved by -0.00001 -0.00675 0.01339; energy -78396.361484
F1 0.00267 -0.00097 -0.00040
F2 0.00054 -0.00144 0.00030
F3 -0.00126 0.00060 0.00335
F4 -0.00049 0.00425 -0.00043
F5 0.00243 -0.00184 0.00071
F6 0.00016 -0.00183 -0.00265
F7 -0.00021 0.00015 0.00002
F8 0.00007 0.00064 -0.00062
F9 0.00130 0.00067 0.00508
F10 -0.00177 -0.00570 0.00079
F11 -0.00096 0.00064 -0.00046
F12 -0.00026 0.00054 -0.00351
F13 -0.00203 -0.00104 0.00117
F14 0.00002 -0.00174 0.00278
F15 0.00091 0.00030 0.00564
F16 0.00049 0.00411 -0.00046
F17 -0.00350 -0.00047 0.00022
F18 -0.00068 -0.00047 -0.00207
F19 -0.00013 0.00185 -0.00037
F20 0.00054 0.00285 -0.00273
F21 0.00007 -0.00095 0.00446
F22 0.00109 -0.00418 0.00155
F23 0.00069 0.00117 0.00017
F24 -0.00036 0.00110 -0.00308
K1 0.00017 -0.00002 0.00577
K2 -0.00046 0.01114 -0.02811
K3 0.00028 0.00012 0.00186
K4 -0.00012 -0.00326 -0.00142
K5 0.00033 0.00089 0.00204
K6 -0.00034 0.00150 -0.00290
K7 -0.00025 -0.00043 0.00506
K8 -0.00006 -0.00287 -0.00142
Mn1 -0.00273 0.00427 -0.00108
Co1 -0.00733 -0.00631 0.00530
Co2 0.00277 0.00552 -0.00311
Cu1 -0.00211 0.00356 -0.00193
Cu2 0.00746 -0.00435 0.00370
Zn1 0.00690 -0.00652 0.00442
Zn2 -0.00704 -0.00540 0.00422
Pt1 0.00318 0.00388 -0.00187

K2 moved by 0.00001 0.00675 -0.01339; energy -78396.361487
F1 -0.00220 0.00182 0.00056
F2 0.00071 -0.00015 -0.00014
F3 0.00125 0.00006 -0.00303
F4 0.00027 -0.00102 -0.00026
F5 0.00283 0.00130 -0.00140
F6 -0.00082 0.00006 0.00351
F7 -0.00083 -0.00257 0.00054
F8 0.00015 -0.00092 0.00015
F9 -0.00065 0.00038 -0.00414
F10 0.00014 0.00027 -0.00119
F11 -0.00170 -0.00087 0.00032
F12 -0.00004 -0.00099 0.00425
F13 0.00093 0.00245 -0.00034
F14 0.00016 0.00050 -0.00231
F15 -0.00123 0.00020 -0.00330
F16 -0.00039 0.00147 0.00011
F17 -0.00356 0.00047 -0.00049
F18 -0.00014 0.00097 0.00313
F19 0.00057 -0.00070 0.00014
F20 0.00010 -0.00316 0.00197
F21 0.00024 0.00105 -0.00597
F22 0.00014 0.00132 -0.00215
F23 0.00116 -0.00033 -0.00041
F24 -0.00040 -0.00096 0.00577
K1 -0.00005 0.00026 -0.00504
K2 0.00039 -0.01155 0.02788
K3 0.00023 -0.00020 -0.00165
K4 0.00002 0.00187 0.00186
K5 0.00054 0.00066 -0.00132
K6 -0.00044 -0.00085 0.00257
K7 -0.00019 -0.00027 -0.00489
K8 -0.00023 0.00194 0.00208
Mn1 0.00212 -0.00430 0.00016
Co1 0.00572 0.00481 -0.00345
Co2 -0.00216 -0.00319 -0.00076
Cu1 0.00237 -0.00453 0.00116
Cu2 -0.00524 0.00628 -0.00411
Zn1 -0.00734 0.00600 -0.00516
Zn2 0.00884 0.00696 -0.00541
Pt1 -0.00127 -0.00454 0.00075

K3 moved by 0.01500 -0.00001 -0.00001; energy -78396.361484
F1 0.00141 0.00080 0.00122
F2 0.00479 -0.00077 0.00006
F3 0.00006 0.00049 -0.00026
F4 0.00044 0.00176 -0.00196
F5 0.00555 -0.00060 -0.00062
F6 -0.00146 -0.00412 0.00003
F7 -0.00055 0.00054 0.00044
F8 0.00432 -0.00025 -0.00026
F9 0.00042 0.00114 0.00285
F10 -0.00075 -0.00081 -0.00020
F11 0.00322 -0.00012 0.00008
F12 0.00145 0.00043 0.00014
F13 -0.00023 0.00069 -0.00143
F14 -0.00285 -0.00062 0.00019
F15 -0.00010 0.00023 0.00105
F16 0.00127 0.00391 0.00050
F17 -0.00568 -0.00024 -0.00038
F18 -0.00122 0.00262 0.00126
F19 0.00025 -0.00134 -0.00038
F20 -0.00285 -0.00014 -0.00050
F21 0.00008 -0.00081 -0.00241
F22 0.00052 -0.00307 -0.00028
F23 -0.00245 0.00030 0.00015
F24 0.00039 -0.00156 0.00143
K1 0.00008 0.00020 0.00041
K2 0.00112 -0.00016 -0.00025
K3 -0.03056 0.00144 0.00231
K4 -0.00146 -0.00069 0.00027
K5 0.00008 0.00089 0.00039
K6 -0.00174 0.00029 -0.00018
K7 0.00882 -0.00039 0.00000
K8 0.00098 -0.00041 0.00035
Mn1 0.00155 0.00603 -0.00553
Co1 0.00143 -0.00716 -0.00538
Co2 0.00192 -0.00442 0.00272
Cu1 0.00168 0.00505 0.00487
Cu2 0.00310 -0.00531 0.00565
Zn1 0.00180 0.00603 0.00588
Zn2 0.00275 0.00659 -0.00595
Pt1 0.00240 -0.00642 -0.00627

K3 moved by -0.01500 0.00001 0.00001; energy -78396.361476
F1 -0.00066 0.00008 -0.00135
F2 -0.00354 -0.00082 0.00007
F3 -0.00004 0.00012 0.00061
F4 -0.00049 0.00151 0.00142
F5 -0.00029 0.00010 -0.00002
F6 0.00091 0.00240 0.00082
F7 -0.00050 -0.00298 0.00011
F8 -0.00409 -0.00004 -0.00022
F9 0.00027 -0.00004 -0.00194
F10 -0.00075 -0.00466 -0.00006
F11 -0.00587 -0.00012 -0.00021
F12 -0.00154 -0.00106 0.00061
F13 -0.00117 0.00075 0.00196
F14 0.00302 -0.00067 0.00024
F15 -0.00025 0.00024 0.00133
F16 -0.00136 0.00169 -0.00067
F17 -0.00137 0.00023 0.00012
F18 0.00029 -0.00206 -0.00021
F19 0.00020 0.00247 0.00014
F20 0.00348 -0.00002 -0.00042
F21 0.00016 0.00098 0.00089
F22 0.00054 0.00018 -0.00013
F23 0.00429 0.00023 -0.00005
F24 -0.00134 0.00154 0.00126
K1 0.00003 0.00004 0.00038
K2 -0.00102 -0.00009 -0.00026
K3 0.03104 -0.00126 -0.00208
K4 0.00137 -0.00070 0.00016
K5 0.00079 0.00069 0.00033
K6 0.00097 0.00037 -0.00013
K7 -0.00925 -0.00034 0.00013
K8 -0.00127 -0.00051 0.00030
Mn1 -0.00225 -0.00600 0.00462
Co1 -0.00298 0.00566 0.00718
Co2 -0.00123 0.00680 -0.00656
Cu1 -0.00143 -0.00600 -0.00566
Cu2 -0.00081 0.00715 -0.00601
Zn1 -0.00233 -0.00654 -0.00667
Zn2 -0.00104 -0.00513 0.00481
Pt1 -0.00049 0.00580 0.00515

K3 moved by -0.00667 0.01343 0.00001; energy -78396.361459
F1 -0.00024 0.00413 -0.00057
F2 -0.00093 -0.00074 0.00223
F3 0.00009 0.00017 0.00224
F4 -0.00039 0.00634 0.00036
F5 0.00168 0.00180 -0.00015
F6 -0.00275 -0.00041 -0.00004
F7 0.00039 -0.00483 0.00000
F8 -0.00168 0.00109 -0.00147
F9 0.00083 0.00027 -0.00285
F10 -0.00003 -0.00730 0.00009
F11 -0.00290 0.00151 0.00084
F12 -0.00008 0.00079 0.00109
F13 -0.00082 0.00467 0.00103
F14 0.00137 -0.00081 0.00087
F15 -0.00025 0.00029 0.00314
F16 -0.00081 0.00594 -0.00008
F17 -0.00245 -0.00004 -0.00064
F18 0.00197 -0.00130 -0.00054
F19 -0.00065 -0.00133 -0.00018
F20 0.00168 -0.00016 -0.00113
F21 -0.00051 0.00051 -0.00136
F22 -0.00031 -0.00384 -0.00007
F23 0.00183 0.00010 0.00066
F24 -0.00216 0.00159 0.00146
K1 0.00011 0.00469 0.00039
K2 -0.00042 0.00022 0.00008
K3 0.01504 -0.02978 -0.00200
K4 0.00063 -0.00125 -0.00006
K5 0.00059 0.00602 0.00030
K6 0.00020 -0.00013 -0.00049
K7 -0.00418 -0.00269 0.00007
K8 -0.00072 -0.00020 0.00078
Mn1 0.00387 -0.00065 -0.00363
Co1 -0.00709 0.00378 0.00920
Co2 -0.00519 0.00538 -0.00909
Cu1 0.00413 -0.00146 0.00216
Cu2 -0.00470 0.00485 -0.00864
Zn1 0.00403 -0.00167 0.00256
Zn2 0.00526 0.00004 -0.00394
Pt1 -0.00443 0.00440 0.00734

K3 moved by 0.00667 -0.01343 -0.00001; energy -78396.361462
F1 0.00083 -0.00327 0.00057
F2 0.00216 -0.00073 -0.00218
F3 -0.00008 0.00044 -0.00190
F4 0.00021 -0.00311 -0.00100
F5 0.00358 -0.00213 -0.00034
F6 0.00211 -0.00131 0.00089
F7 -0.00144 0.00239 0.00057
F8 0.00193 -0.00154 0.00084
F9 -0.00013 0.00082 0.00377
F10 -0.00147 0.00183 -0.00036
F11 0.00025 -0.00193 -0.00080
F12 0.00013 -0.00158 -0.00034
F13 -0.00045 -0.00321 -0.00041
F14 -0.00119 -0.00046 -0.00045
F15 -0.00010 0.00017 -0.00076
F16 0.00088 -0.00031 -0.00022
F17 -0.00459 0.00005 0.00037
F18 -0.00292 0.00194 0.00158
F19 0.00110 0.00246 -0.00006
F20 -0.00107 -0.00002 0.00021
F21 0.00076 -0.00034 -0.00016
F22 0.00138 0.00094 -0.00035
F23 0.00000 0.00041 -0.00056
F24 0.00137 -0.00151 0.00124
K1 0.00004 -0.00438 0.00040
K2 0.00052 -0.00046 -0.00057
K3 -0.01477 0.02997 0.00211
K4 -0.00072 -0.00014 0.00048
K5 0.00025 -0.00452 0.00041
K6 -0.00098 0.00078 0.00019
K7 0.00375 0.00196 0.00006
K8 0.00043 -0.00073 -0.00014
Mn1 -0.00454 0.00058 0.00279
Co1 0.00565 -0.00523 -0.00747
Co2 0.00579 -0.00304 0.00517
Cu1 -0.00385 0.00043 -0.00300
Cu2 0.00709 -0.00297 0.00835
Zn1 -0.00458 0.00126 -0.00327
Zn2 -0.00358 0.00151 0.00272
Pt1 0.00624 -0.00505 -0.00839

K3 moved by -0.00001 -0.00675 0.01339; energy -78396.361461
F1 0.00168 -0.00169 0.00103
F2 0.00023 0.00151 -0.00123
F3 -0.00016 0.00123 -0.00376
F4 -0.00160 -0.00138 0.00037
F5 0.00284 -0.00106 0.00153
F6 0.00126 -0.00026 0.00518
F7 -0.00087 0.00016 0.00020
F8 0.00001 -0.00213 0.00140
F9 0.00067 -0.00017 -0.00218
F10 -0.00119 -0.00109 -0.00039
F11 -0.00113 -0.00030 0.00121
F12 -0.00048 -0.00093 0.00439
F13 -0.00232 -0.00125 0.00067
F14 0.00012 0.00012 -0.00031
F15 -0.00009 0.00112 -0.00328
F16 0.00072 0.00006 0.00114
F17 -0.00356 -0.00054 -0.00016
F18 -0.00196 0.00103 0.00505
F19 0.00044 0.00193 -0.00029
F20 0.00049 -0.00074 -0.00005
F21 -0.00033 -0.00094 -0.00403
F22 0.00096 0.00072 -0.00047
F23 0.00099 0.00098 -0.00025
F24 0.00023 -0.00054 0.00585
K1 0.00004 -0.00215 -0.00125
K2 0.00011 0.00001 0.00149
K3 0.00161 0.01371 -0.03054
K4 -0.00012 -0.00059 0.00534
K5 0.00042 -0.00186 -0.00147
K6 -0.00039 0.00018 0.00507
K7 -0.00022 0.00076 -0.00261
K8 -0.00007 -0.00026 0.00204
Mn1 -0.00758 -0.00631 0.00421
Co1 -0.00336 0.00368 -0.00030
Co2 0.00724 -0.00462 0.00267
Cu1 0.00220 0.00331 -0.00137
Cu2 0.00865 -0.00455 0.00434
Zn1 0.00246 0.00449 -0.00130
Zn2 -0.00676 -0.00525 0.00378
Pt1 -0.00118 0.00362 -0.00172

K3 moved by 0.00001 0.00675 -0.01339; energy -78396.361459
F1 -0.00100 0.00260 -0.00115
F2 0.00102 -0.00289 0.00114
F3 0.00016 -0.00062 0.00412
F4 0.00148 0.00460 -0.00091
F5 0.00242 0.00059 -0.00214
F6 -0.00189 -0.00147 -0.00436
F7 -0.00016 -0.00263 0.00035
F8 0.00021 0.00181 -0.00194
F9 0.00002 0.00127 0.00310
F10 -0.00031 -0.00435 0.00014
F11 -0.00154 -0.00032 -0.00096
F12 0.00021 0.00043 -0.00362
F13 0.00098 0.00273 -0.00015
F14 0.00005 -0.00140 0.00073
F15 -0.00024 -0.00065 0.00565
F16 -0.00075 0.00552 -0.00132
F17 -0.00350 0.00055 -0.00009
F18 0.00112 -0.00049 -0.00402
F19 0.00001 -0.00083 0.00003
F20 0.00015 0.00057 -0.00088
F21 0.00058 0.00111 0.00251
F22 0.00012 -0.00359 0.00007
F23 0.00086 -0.00046 0.00036
F24 -0.00101 0.00064 -0.00313
K1 0.00008 0.00242 0.00204
K2 -0.00001 -0.00026 -0.00199
K3 -0.00111 -0.01360 0.03064
K4 0.00002 -0.00076 -0.00485
K5 0.00045 0.00341 0.00216
K6 -0.00038 0.00045 -0.00545
K7 -0.00021 -0.00149 0.00274
K8 -0.00022 -0.00066 -0.00140
Mn1 0.00704 0.00636 -0.00508
Co1 0.00181 -0.00512 0.00220
Co2 -0.00670 0.00702 -0.00648
Cu1 -0.00194 -0.00431 0.00049
Cu2 -0.00620 0.00638 -0.00476
Zn1 -0.00299 -0.00495 0.00063
Zn2 0.00831 0.00669 -0.00497
Pt1 0.00309 -0.00430 0.00050

K4 moved by 0.01500 -0.00001 -0.00001; energy -78396.361446
F1 0.00021 0.00221 0.00017
F2 0.00508 -0.00080 0.00011
F3 0.00151 0.00115 0.00087
F4 0.00081 0.00241 0.00099
F5 0.00595 -0.00071 0.00018
F6 -0.00045 -0.00092 0.00013
F7 -0.00047 -0.00066 0.00247
F8 -0.00284 -0.00021 -0.00040
F9 0.00249 0.00051 -0.00026
F10 -0.00077 -0.00065 0.00011
F11 0.00266 -0.00015 -0.00026
F12 -0.00008 0.00057 0.00254
F13 -0.00066 -0.00145 0.00016
F14 -0.00326 -0.00067 0.00022
F15 0.00117 -0.00086 0.00086
F16 0.00083 0.00327 -0.00137
F17 -0.00632 -0.00026 0.00005
F18 -0.00060 0.00006 0.00028
F19 0.00100 0.00007 -0.00177
F20 0.00418 -0.00012 -0.00059
F21 0.00155 -0.00102 -0.00074
F22 0.00048 -0.00328 -0.00033
F23 -0.00210 0.00030 -0.00004
F24 -0.00036 -0.00081 -0.00020
K1 -0.00138 0.00007 0.00042
K2 -0.00024 0.00003 -0.00025
K3 -0.00116 0.00001 0.00006
K4 -0.03536 0.00140 -0.00117
K5 0.00166 0.00068 0.00047
K6 -0.00061 0.00047 -0.00018
K7 0.00099 -0.00027 0.00002
K8 0.00888 -0.00051 0.00036
Mn1 0.00192 -0.00661 0.00526
Co1 0.00095 -0.00634 -0.00472
Co2 0.00230 0.00706 -0.00700
Cu1 0.00214 0.00523 -0.00540
Cu2 0.00299 -0.00540 -0.00670
Zn1 0.00150 0.00611 0.00572
Zn2 0.00257 0.00647 0.00522
Pt1 0.00285 -0.00639 0.00473

K4 moved by -0.01500 0.00001 0.00001; energy -78396.361447
F1 0.00033 -0.00133 -0.00013
F2 -0.00384 -0.00082 0.00005
F3 -0.00129 -0.00072 -0.00053
F4 -0.00083 0.00086 -0.00182
F5 -0.00069 0.00022 -0.00084
F6 -0.00019 -0.00084 0.00072
F7 -0.00073 -0.00179 -0.00180
F8 0.00307 -0.00009 -0.00009
F9 -0.00202 0.00081 0.00120
F10 -0.00073 -0.00482 -0.00037
F11 -0.00531 -0.00010 0.00011
F12 -0.00023 -0.00101 -0.00179
F13 -0.00056 0.00289 0.00051
F14 0.00344 -0.00060 0.00019
F15 -0.00171 0.00114 0.00152
F16 -0.00090 0.00232 0.00088
F17 -0.00074 0.00025 -0.00030
F18 -0.00023 0.00044 0.00078
F19 -0.00034 0.00106 0.00168
F20 -0.00355 -0.00003 -0.00032
F21 -0.00110 0.00136 -0.00077
F22 0.00058 0.00039 -0.00008
F23 0.00394 0.00023 0.00016
F24 -0.00039 0.00095 0.00290
K1 0.00150 0.00019 0.00034
K2 0.00034 -0.00030 -0.00026
K3 0.00167 -0.00009 0.00017
K4 0.03523 -0.00281 0.00165
K5 -0.00080 0.00087 0.00026
K6 -0.00016 0.00021 -0.00015
K7 -0.00142 -0.00046 0.00010
K8 -0.00917 -0.00042 0.00029
Mn1 -0.00262 0.00655 -0.00608
Co1 -0.00242 0.00492 0.00660
Co2 -0.00161 -0.00476 0.00323
Cu1 -0.00189 -0.00617 0.00454
Cu2 -0.00070 0.00724 0.00625
Zn1 -0.00210 -0.00653 -0.00641
Zn2 -0.00086 -0.00501 -0.00644
Pt1 -0.00094 0.00578 -0.00595

K4 moved by -0.00667 0.01343 0.00001; energy -78396.361438
F1 0.00117 -0.00300 -0.00007
F2 -0.00168 -0.00048 0.00223
F3 0.00037 0.00102 -0.00106
F4 -0.00031 0.00618 -0.00096
F5 0.00137 0.00049 0.00080
F6 -0.00019 -0.00086 0.00176
F7 -0.00052 0.00241 -0.00053
F8 0.00147 -0.00024 -0.00088
F9 -0.00107 0.00294 0.00178
F10 -0.00005 -0.00734 -0.00037
F11 -0.00276 -0.00031 -0.00246
F12 0.00045 -0.00063 -0.00255
F13 -0.00144 -0.00139 0.00036
F14 0.00160 -0.00091 0.00077
F15 -0.00183 0.00182 0.00110
F16 -0.00082 0.00627 -0.00011
F17 -0.00219 -0.00008 0.00020
F18 -0.00041 0.00038 0.00286
F19 -0.00018 0.00468 0.00057
F20 -0.00130 -0.00023 -0.00288
F21 -0.00144 0.00183 -0.00033
F22 -0.00028 -0.00386 -0.00014
F23 0.00172 0.00009 -0.00063
F24 -0.00113 0.00046 0.00034
K1 0.00068 -0.00042 0.00007
K2 0.00023 0.00480 -0.00032
K3 0.00089 -0.00062 -0.00005
K4 0.01756 -0.03135 0.00344
K5 -0.00013 0.00123 0.00063
K6 -0.00021 0.00522 -0.00014
K7 -0.00081 -0.00011 0.00042
K8 -0.00409 -0.00279 0.00032
Mn1 -0.00679 0.00490 -0.00863
Co1 -0.00613 0.00295 0.00858
Co2 0.00456 0.00041 -0.00538
Cu1 0.00387 -0.00165 -0.00336
Cu2 -0.00452 0.00500 0.00848
Zn1 0.00387 -0.00126 0.00244
Zn2 0.00508 0.00018 0.00238
Pt1 -0.00461 0.00424 -0.00871

K4 moved by 0.00667 -0.01343 -0.00001; energy -78396.361456
F1 -0.00063 0.00389 0.00010
F2 0.00295 -0.00125 -0.00198
F3 -0.00001 -0.00077 0.00140
F4 0.00013 -0.00295 0.00024
F5 0.00387 -0.00090 -0.00153
F6 -0.00046 -0.00091 -0.00093
F7 -0.00057 -0.00483 0.00112
F8 -0.00122 -0.00004 0.00039
F9 0.00136 -0.00143 -0.00082
F10 -0.00145 0.00188 0.00013
F11 0.00012 -0.00004 0.00225
F12 -0.00076 0.00018 0.00330
F13 0.00022 0.00283 0.00031
F14 -0.00145 -0.00038 -0.00035
F15 0.00143 -0.00142 0.00127
F16 0.00089 -0.00064 -0.00027
F17 -0.00485 0.00009 -0.00045
F18 -0.00041 0.00012 -0.00179
F19 0.00068 -0.00357 -0.00078
F20 0.00190 0.00015 0.00202
F21 0.00174 -0.00159 -0.00119
F22 0.00134 0.00097 -0.00027
F23 0.00011 0.00042 0.00073
F24 0.00038 -0.00032 0.00236
K1 -0.00056 0.00068 0.00068
K2 -0.00011 -0.00500 -0.00019
K3 -0.00038 0.00053 0.00028
K4 -0.01761 0.02996 -0.00301
K5 0.00099 0.00032 0.00008
K6 -0.00058 -0.00461 -0.00019
K7 0.00038 -0.00062 -0.00028
K8 0.00379 0.00186 0.00033
Mn1 0.00620 -0.00492 0.00789
Co1 0.00457 -0.00441 -0.00664
Co2 -0.00390 0.00198 0.00154
Cu1 -0.00359 0.00062 0.00256
Cu2 0.00691 -0.00312 -0.00901
Zn1 -0.00444 0.00074 -0.00320
Zn2 -0.00340 0.00137 -0.00354
Pt1 0.00642 -0.00489 0.00741

K4 moved by -0.00001 -0.00675 0.01339; energy -78396.361476
F1 -0.00002 0.00185 -0.00026
F2 0.00110 0.00096 -0.00063
F3 -0.00033 -0.00047 0.00454
F4 0.00099 -0.00039 0.00061
F5 0.00224 0.00105 -0.00085
F6 -0.00039 0.00002 -0.00372
F7 0.00135 -0.00337 0.00043
F8 0.00020 -0.00082 0.00001
F9 0.00071 -0.00081 0.00423
F10 -0.00082 -0.00057 -0.00028
F11 -0.00202 -0.00234 0.00096
F12 0.00023 -0.00102 -0.00182
F13 -0.00039 0.00244 0.00029
F14 -0.00001 0.00005 0.00006
F15 0.00022 -0.00038 0.00566
F16 -0.00067 0.00173 0.00095
F17 -0.00360 0.00057 -0.00016
F18 -0.00025 0.00088 -0.00414
F19 -0.00107 -0.00181 0.00088
F20 0.00025 -0.00251 0.00033
F21 0.00046 -0.00062 0.00383
F22 0.00072 -0.00036 -0.00036
F23 0.00144 -0.00043 0.00026
F24 -0.00087 -0.00082 -0.00120
K1 0.00012 0.00009 0.00544
K2 -0.00002 -0.00257 -0.00182
K3 0.00031 -0.00003 0.00515
K4 -0.00226 0.01688 -0.02723
K5 0.00046 0.00087 0.00213
K6 -0.00035 -0.00219 -0.00189
K7 -0.00020 -0.00003 0.00175
K8 -0.00024 0.00072 -0.00236
Mn1 0.00760 -0.00658 0.00435
Co1 -0.00308 0.00346 0.00022
Co2 -0.00692 -0.00473 0.00235
Cu1 -0.00651 -0.00593 0.00339
Cu2 -0.00107 0.00506 -0.00137
Zn1 0.00198 0.00400 -0.00161
Zn2 0.00296 0.00447 -0.00189
Pt1 0.00774 -0.00633 0.00375

K4 moved by 0.00001 0.00675 -0.01339; energy -78396.361461
F1 0.00055 -0.00094 0.00031
F2 0.00015 -0.00280 0.00105
F3 0.00038 0.00104 -0.00418
F4 -0.00108 0.00367 -0.00144
F5 0.00304 -0.00135 -0.00002
F6 -0.00028 -0.00179 0.00457
F7 -0.00249 0.00089 0.00025
F8 0.00003 0.00054 -0.00049
F9 -0.00006 0.00194 -0.00333
F10 -0.00068 -0.00492 0.00002
F11 -0.00064 0.00207 -0.00115
F12 -0.00054 0.00058 0.00256
F13 -0.00083 -0.00098 0.00039
F14 0.00018 -0.00134 0.00038
F15 -0.00061 0.00080 -0.00326
F16 0.00066 0.00388 -0.00143
F17 -0.00346 -0.00057 -0.00011
F18 -0.00057 -0.00038 0.00519
F19 0.00165 0.00292 -0.00098
F20 0.00038 0.00236 -0.00120
F21 -0.00017 0.00084 -0.00536
F22 0.00034 -0.00255 -0.00006
F23 0.00040 0.00094 -0.00016
F24 0.00012 0.00096 0.00389
K1 0.00000 0.00020 -0.00462
K2 0.00011 0.00232 0.00133
K3 0.00020 -0.00009 -0.00499
K4 0.00213 -0.01821 0.02766
K5 0.00041 0.00069 -0.00141
K6 -0.00042 0.00285 0.00155
K7 -0.00024 -0.00070 -0.00162
K8 -0.00005 -0.00165 0.00301
Mn1 -0.00813 0.00650 -0.00521
Co1 0.00160 -0.00491 0.00158
Co2 0.00746 0.00701 -0.00615
Cu1 0.00691 0.00500 -0.00421
Cu2 0.00337 -0.00316 0.00101
Zn1 -0.00258 -0.00448 0.00082
Zn2 -0.00126 -0.00295 0.00076
Pt1 -0.00599 0.00574 -0.00493

K5 moved by 0.01500 -0.00001 -0.00001; energy -78396.361456
F1 0.00028 -0.00153 -0.00004
F2 -0.00220 -0.00083 0.00001
F3 0.00004 -0.00043 -0.00174
F4 -0.00015 0.00019 -0.00037
F5 -0.00012 -0.00052 -0.00013
F6 0.00204 -0.00114 0.00071
F7 0.00003 -0.00099 0.00174
F8 0.00472 -0.00027 -0.00016
F9 0.00028 0.00032 0.00020
F10 0.00012 -0.00257 -0.00111
F11 0.00285 0.00014 0.00012
F12 -0.00013 -0.00216 -0.00030
F13 -0.00055 0.00265 0.00031
F14 0.00358 -0.00058 0.00021
F15 -0.00022 0.00111 0.00284
F16 0.00002 0.00512 0.00012
F17 -0.00027 -0.00043 0.00033
F18 0.00146 0.00032 -0.00029
F19 0.00061 0.00067 -0.00225
F20 -0.00318 -0.00008 -0.00052
F21 0.00005 0.00017 -0.00085
F22 0.00139 -0.00117 0.00129
F23 -0.00206 0.00050 0.00023
F24 0.00082 0.00142 0.00135
K1 0.00909 0.00012 0.00051
K2 0.00125 -0.00015 -0.00037
K3 -0.00010 -0.00005 0.00009
K4 0.00118 -0.00070 0.00025
K5 -0.03450 0.00078 0.00107
K6 -0.00181 0.00033 -0.00031
K7 -0.00041 -0.00041 0.00008
K8 -0.00155 -0.00046 0.00029
Mn1 0.00171 0.00629 0.00589
Co1 0.00172 0.00601 -0.00460
Co2 0.00203 -0.00431 -0.00708
Cu1 0.00193 0.00510 -0.00537
Cu2 0.00275 0.00637 0.00559
Zn1 0.00144 -0.00630 0.00499
Zn2 0.00299 -0.00630 -0.00732
Pt1 0.00284 -0.00627 0.00459

K5 moved by -0.01500 0.00001 0.00001; energy -78396.361442
F1 0.00026 0.00241 0.00009
F2 0.00344 -0.00076 0.00016
F3 -0.00003 0.00104 0.00209
F4 -0.00007 0.00307 -0.00031
F5 0.00537 0.00003 -0.00052
F6 -0.00293 -0.00087 0.00014
F7 -0.00089 -0.00146 -0.00133
F8 -0.00449 0.00001 -0.00033
F9 0.00042 0.00078 0.00071
F10 -0.00143 -0.00290 0.00100
F11 -0.00551 -0.00037 -0.00024
F12 -0.00003 0.00182 0.00105
F13 -0.00067 -0.00121 0.00036
F14 -0.00340 -0.00073 0.00020
F15 -0.00013 -0.00065 -0.00046
F16 0.00008 0.00049 -0.00047
F17 -0.00678 0.00042 -0.00057
F18 -0.00210 -0.00001 0.00133
F19 -0.00033 0.00046 0.00187
F20 0.00381 -0.00011 -0.00040
F21 0.00019 -0.00001 -0.00067
F22 -0.00053 -0.00172 -0.00153
F23 0.00390 0.00001 -0.00014
F24 -0.00178 -0.00110 0.00134
K1 -0.00898 0.00015 0.00027
K2 -0.00116 -0.00010 -0.00012
K3 0.00061 -0.00007 0.00012
K4 -0.00128 -0.00068 0.00019
K5 0.03547 0.00092 -0.00036
K6 0.00104 0.00032 -0.00004
K7 -0.00002 -0.00029 0.00005
K8 0.00126 -0.00046 0.00037
Mn1 -0.00233 -0.00635 -0.00680
Co1 -0.00328 -0.00741 0.00640
Co2 -0.00142 0.00661 0.00324
Cu1 -0.00159 -0.00613 0.00458
Cu2 -0.00047 -0.00445 -0.00596
Zn1 -0.00196 0.00587 -0.00577
Zn2 -0.00127 0.00785 0.00618
Pt1 -0.00099 0.00556 -0.00571

K5 moved by -0.00667 0.01343 0.00001; energy -78396.361457
F1 -0.00060 -0.00142 0.00018
F2 0.00184 -0.00087 -0.00051
F3 -0.00066 0.00067 -0.00081
F4 -0.00093 -0.00172 -0.00030
F5 0.00388 -0.00036 0.00002
F6 -0.00160 0.00135 0.00115
F7 -0.00072 0.00256 -0.00028
F8 -0.00206 0.00091 0.00114
F9 0.00019 0.00066 0.00271
F10 -0.00144 0.00155 0.00009
F11 -0.00375 0.00188 -0.00047
F12 -0.00196 0.00068 0.00002
F13 0.00015 -0.00308 0.00053
F14 -0.00112 -0.00158 -0.00290
F15 0.00057 -0.00024 -0.00130
F16 0.00083 -0.00133 -0.00056
F17 -0.00479 0.00020 0.00148
F18 -0.00071 0.00167 0.00184
F19 -0.00005 0.00440 0.00079
F20 0.00204 -0.00023 0.00024
F21 0.00027 0.00000 0.00044
F22 0.00030 0.00274 -0.00089
F23 0.00287 0.00003 -0.00076
F24 0.00003 0.00084 0.00130
K1 -0.00398 -0.00219 0.00039
K2 -0.00052 0.00016 0.00006
K3 0.00052 0.00530 0.00014
K4 -0.00068 -0.00027 0.00051
K5 0.01594 -0.03048 -0.00010
K6 0.00024 -0.00027 -0.00047
K7 -0.00025 0.00435 0.00006
K8 0.00056 -0.00098 0.00000
Mn1 0.00401 -0.00076 0.00271
Co1 0.00371 -0.00208 -0.00235
Co2 -0.00481 0.00508 0.00510
Cu1 0.00399 -0.00116 -0.00362
Cu2 0.00531 0.00036 0.00262
Zn1 -0.00607 0.00418 -0.00849
Zn2 -0.00602 0.00553 0.00865
Pt1 -0.00451 0.00393 -0.00837

K5 moved by 0.00667 -0.01343 -0.00001; energy -78396.361443
F1 0.00114 0.00231 -0.00013
F2 -0.00061 -0.00074 0.00067
F3 0.00068 -0.00005 0.00117
F4 0.00071 0.00497 -0.00038
F5 0.00136 -0.00015 -0.00066
F6 0.00087 -0.00320 -0.00030
F7 -0.00028 -0.00503 0.00079
F8 0.00227 -0.00103 -0.00175
F9 0.00051 0.00044 -0.00180
F10 -0.00001 -0.00704 -0.00031
F11 0.00107 -0.00190 0.00052
F12 0.00168 -0.00107 0.00073
F13 -0.00137 0.00452 0.00016
F14 0.00132 0.00023 0.00330
F15 -0.00092 0.00070 0.00368
F16 -0.00072 0.00693 0.00020
F17 -0.00225 -0.00028 -0.00167
F18 0.00026 -0.00158 -0.00083
F19 0.00045 -0.00324 -0.00108
F20 -0.00139 0.00007 -0.00116
F21 -0.00002 0.00017 -0.00195
F22 0.00072 -0.00560 0.00052
F23 -0.00100 0.00050 0.00085
F24 -0.00112 -0.00033 0.00140
K1 0.00410 0.00245 0.00039
K2 0.00062 -0.00041 -0.00057
K3 0.00002 -0.00533 0.00007
K4 0.00059 -0.00111 -0.00006
K5 -0.01505 0.03189 0.00070
K6 -0.00101 0.00093 0.00011
K7 -0.00021 -0.00512 0.00008
K8 -0.00085 0.00005 0.00067
Mn1 -0.00466 0.00080 -0.00355
Co1 -0.00523 0.00057 0.00424
Co2 0.00551 -0.00274 -0.00900
Cu1 -0.00369 0.00023 0.00276
Cu2 -0.00299 0.00147 -0.00306
Zn1 0.00545 -0.00465 0.00763
Zn2 0.00762 -0.00403 -0.00970
Pt1 0.00646 -0.00461 0.00733

K5 moved by -0.00001 -0.00675 0.01339; energy -78396.361471
F1 0.00068 0.00189 -0.00017
F2 0.00064 -0.00150 0.00026
F3 -0.00042 -0.00052 -0.00170
F4 0.00006 0.00295 -0.00055
F5 0.00261 0.00034 -0.00044
F6 -0.00051 -0.00217 0.00478
F7 0.00086 -0.00327 0.00085
F8 0.00009 0.00110 -0.00046
F9 0.00064 0.00129 -0.00414
F10 -0.00144 -0.00402 0.00111
F11 -0.00110 -0.00137 0.00232
F12 0.00072 -0.00016 0.00458
F13 -0.00092 0.00215 0.00000
F14 0.00030 -0.00318 0.00046
F15 0.00033 -0.00068 -0.00134
F16 -0.00001 0.00448 -0.00018
F17 -0.00392 0.00171 -0.00109
F18 -0.00023 -0.00097 0.00421
F19 -0.00157 -0.00101 0.00019
F20 0.00031 0.00067 -0.00073
F21 -0.00002 0.00105 -0.00520
F22 0.00144 -0.00294 0.00101
F23 0.00077 -0.00044 0.00031
F24 -0.00095 -0.00049 0.00595
K1 -0.00001 0.00137 -0.00234
K2 -0.00001 0.00012 0.00149
K3 0.00024 -0.00275 -0.00174
K4 0.00009 -0.00058 0.00201
K5 0.00112 0.01631 -0.02761
K6 -0.00036 0.00023 0.00506
K7 -0.00017 -0.00272 -0.00146
K8 -0.00024 -0.00058 0.00531
Mn1 0.00212 0.00450 -0.00151
Co1 -0.00878 -0.00702 0.00560
Co2 -0.00181 0.00498 -0.00263
Cu1 -0.00634 -0.00614 0.00370
Cu2 0.00323 0.00447 -0.00169
Zn1 0.00697 -0.00639 0.00422
Zn2 -0.00183 0.00537 -0.00199
Pt1 0.00744 -0.00609 0.00357

K5 moved by 0.00001 0.00675 -0.01339; energy -78396.361471
F1 -0.00015 -0.00103 0.00021
F2 0.00061 -0.00011 -0.00012
F3 0.00044 0.00113 0.00206
F4 -0.00028 0.00033 -0.00012
F5 0.00265 -0.00084 -0.00020
F6 -0.00020 0.00034 -0.00392
F7 -0.00179 0.00086 -0.00043
F8 0.00014 -0.00108 -0.00034
F9 0.00004 -0.00019 0.00507
F10 0.00006 -0.00146 -0.00123
F11 -0.00155 0.00118 -0.00240
F12 -0.00100 -0.00025 -0.00386
F13 -0.00030 -0.00073 0.00066
F14 -0.00012 0.00189 -0.00009
F15 -0.00068 0.00114 0.00372
F16 0.00011 0.00115 -0.00016
F17 -0.00315 -0.00186 0.00102
F18 -0.00055 0.00143 -0.00314
F19 0.00191 0.00217 -0.00058
F20 0.00032 -0.00084 -0.00021
F21 0.00028 -0.00088 0.00369
F22 -0.00052 0.00003 -0.00126
F23 0.00107 0.00097 -0.00020
F24 0.00016 0.00068 -0.00328
K1 0.00013 -0.00110 0.00312
K2 0.00011 -0.00036 -0.00199
K3 0.00028 0.00267 0.00197
K4 -0.00018 -0.00081 -0.00156
K5 -0.00024 -0.01493 0.02846
K6 -0.00041 0.00045 -0.00534
K7 -0.00026 0.00200 0.00158
K8 -0.00005 -0.00037 -0.00470
Mn1 -0.00275 -0.00451 0.00071
Co1 0.00741 0.00563 -0.00376
Co2 0.00244 -0.00263 -0.00112
Cu1 0.00654 0.00510 -0.00453
Cu2 -0.00093 -0.00261 0.00122
Zn1 -0.00766 0.00598 -0.00495
Zn2 0.00354 -0.00388 0.00075
Pt1 -0.00544 0.00536 -0.00474

K6 moved by 0.01500 -0.00001 -0.00001; energy -78396.361466
F1 0.00061 0.00080 -0.00180
F2 0.00463 -0.00095 0.00002
F3 0.00059 -0.00132 0.00083
F4 -0.00014 0.00024 -0.00048
F5 0.00038 -0.00053 -0.00063
F6 -0.00036 -0.00177 -0.00135
F7 -0.00046 0.00075 0.00047
F8 0.00442 -0.00011 -0.00018
F9 -0.00001 0.00262 0.00126
F10 -0.00049 -0.00218 0.00134
F11 0.00300 0.00008 -0.00013
F12 -0.00019 -0.00028 0.00060
F13 0.00088 0.00073 0.00137
F14 -0.00301 -0.00066 0.00029
F15 0.00191 0.00072 0.00111
F16 0.00003 0.00496 -0.00026
F17 -0.00052 -0.00019 -0.00027
F18 -0.00047 0.00089 0.00277
F19 0.00025 -0.00137 -0.00011
F20 -0.00284 -0.00012 -0.00032
F21 0.00021 -0.00214 -0.00081
F22 0.00144 -0.00151 -0.00163
F23 -0.00237 0.00052 -0.00007
F24 -0.00033 0.00007 0.00149
K1 0.00122 0.00015 0.00045
K2 0.00906 -0.00023 -0.00024
K3 -0.00110 -0.00006 0.00009
K4 -0.00027 -0.00061 0.00031
K5 -0.00099 0.00077 0.00038
K6 -0.03224 0.00100 -0.00039
K7 0.00091 -0.00038 -0.00003
K8 -0.00038 -0.00049 0.00037
Mn1 0.00223 0.00658 0.00567
Co1 0.00075 -0.00618 0.00523
Co2 0.00242 -0.00516 -0.00813
Cu1 0.00172 0.00540 0.00523
Cu2 0.00280 0.00589 -0.00516
Zn1 0.00135 0.00592 -0.00584
Zn2 0.00267 -0.00558 0.00502
Pt1 0.00269 -0.00630 -0.00646

K6 moved by -0.01500 0.00001 0.00001; energy -78396.361477
F1 0.00010 0.00009 0.00197
F2 -0.00339 -0.00064 0.00015
F3 -0.00042 0.00206 -0.00048
F4 -0.00009 0.00303 -0.00019
F5 0.00487 0.00003 -0.00001
F6 -0.00030 0.00000 0.00219
F7 -0.00059 -0.00319 0.00009
F8 -0.00419 -0.00018 -0.00028
F9 0.00082 -0.00159 -0.00033
F10 -0.00086 -0.00328 -0.00170
F11 -0.00565 -0.00030 -0.00002
F12 -0.00011 -0.00017 0.00015
F13 -0.00233 0.00071 -0.00051
F14 0.00318 -0.00064 0.00012
F15 -0.00248 -0.00003 0.00126
F16 0.00007 0.00065 -0.00008
F17 -0.00653 0.00020 0.00001
F18 -0.00035 -0.00039 -0.00171
F19 0.00020 0.00250 -0.00014
F20 0.00347 -0.00004 -0.00062
F21 -0.00014 0.00219 -0.00070
F22 -0.00058 -0.00139 0.00105
F23 0.00421 -0.00001 0.00018
F24 -0.00043 0.00007 0.00120
K1 -0.00111 0.00011 0.00032
K2 -0.00897 -0.00002 -0.00027
K3 0.00161 -0.00003 0.00011
K4 0.00018 -0.00080 0.00014
K5 0.00186 0.00079 0.00035
K6 0.03169 -0.00056 -0.00001
K7 -0.00134 -0.00034 0.00017
K8 0.00009 -0.00041 0.00027
Mn1 -0.00292 -0.00654 -0.00648
Co1 -0.00230 0.00469 -0.00335
Co2 -0.00174 0.00755 0.00437
Cu1 -0.00138 -0.00642 -0.00609
Cu2 -0.00051 -0.00396 0.00471
Zn1 -0.00187 -0.00643 0.00515
Zn2 -0.00096 0.00713 -0.00625
Pt1 -0.00084 0.00558 0.00524

K6 moved by -0.00667 0.01343 0.00001; energy -78396.361466
F1 0.00015 0.00398 0.00080
F2 -0.00098 -0.00054 -0.00211
F3 -0.00173 0.00151 0.00088
F4 -0.00092 -0.00165 -0.00033
F5 0.00367 -0.00026 -0.00078
F6 -0.00097 -0.00051 -0.00018
F7 0.00019 -0.00508 -0.00001
F8 -0.00158 0.00019 0.00182
F9 0.00265 -0.00073 -0.00059
F10 -0.00111 0.00125 -0.00049
F11 -0.00373 0.00006 0.00217
F12 -0.00027 -0.00012 0.00217
F13 -0.00137 0.00482 -0.00008
F14 0.00164 -0.00068 -0.00040
F15 -0.00098 0.00219 0.00139
F16 0.00077 -0.00114 0.00009
F17 -0.00433 0.00301 0.00089
F18 0.00008 -0.00010 -0.00259
F19 -0.00066 -0.00138 -0.00005
F20 0.00160 -0.00027 0.00011
F21 -0.00197 0.00122 -0.00110
F22 0.00013 0.00281 0.00046
F23 0.00294 -0.00007 0.00076
F24 -0.00040 0.00005 0.00299
K1 -0.00043 0.00041 0.00078
K2 -0.00395 -0.00244 -0.00027
K3 0.00082 -0.00051 -0.00027
K4 0.00018 0.00427 0.00017
K5 0.00107 0.00018 -0.00004
K6 0.01470 -0.02978 -0.00420
K7 -0.00069 -0.00003 0.00044
K8 -0.00016 0.00452 0.00031
Mn1 0.00400 -0.00101 0.00239
Co1 -0.00568 0.00323 -0.00562
Co2 -0.00616 0.00588 0.00689
Cu1 0.00455 -0.00129 0.00238
Cu2 0.00483 0.00057 -0.00333
Zn1 0.00398 -0.00137 -0.00354
Zn2 -0.00525 0.00513 -0.00923
Pt1 -0.00463 0.00369 0.00731

K6 moved by 0.00667 -0.01343 -0.00001; energy -78396.361454
F1 0.00044 -0.00313 -0.00071
F2 0.00219 -0.00094 0.00235
F3 0.00178 -0.00083 -0.00054
F4 0.00070 0.00490 -0.00034
F5 0.00157 -0.00025 0.00013
F6 0.00032 -0.00126 0.00103
F7 -0.00124 0.00263 0.00055
F8 0.00184 -0.00061 -0.00219
F9 -0.00181 0.00166 0.00153
F10 -0.00035 -0.00674 0.00020
F11 0.00104 -0.00017 -0.00239
F12 -0.00004 -0.00032 -0.00144
F13 0.00010 -0.00335 0.00079
F14 -0.00144 -0.00059 0.00082
F15 0.00022 -0.00127 0.00098
F16 -0.00066 0.00674 -0.00042
F17 -0.00274 -0.00322 -0.00137
F18 -0.00091 0.00060 0.00365
F19 0.00111 0.00251 -0.00020
F20 -0.00098 0.00010 -0.00104
F21 0.00219 -0.00110 -0.00042
F22 0.00089 -0.00568 -0.00091
F23 -0.00108 0.00059 -0.00065
F24 -0.00035 0.00009 -0.00028
K1 0.00055 -0.00014 0.00001
K2 0.00404 0.00219 -0.00023
K3 -0.00031 0.00042 0.00046
K4 -0.00025 -0.00560 0.00028
K5 -0.00021 0.00137 0.00078
K6 -0.01513 0.03024 0.00400
K7 0.00025 -0.00070 -0.00032
K8 -0.00016 -0.00549 0.00034
Mn1 -0.00467 0.00094 -0.00329
Co1 0.00421 -0.00467 0.00757
Co2 0.00673 -0.00352 -0.01057
Cu1 -0.00424 0.00036 -0.00319
Cu2 -0.00251 0.00127 0.00294
Zn1 -0.00454 0.00096 0.00277
Zn2 0.00685 -0.00363 0.00792
Pt1 0.00657 -0.00437 -0.00860

K6 moved by -0.00001 -0.00675 0.01339; energy -78396.361486
F1 -0.00151 -0.00105 0.00048
F2 0.00073 -0.00296 0.00140
F3 0.00083 0.00014 0.00338
F4 0.00024 0.00407 -0.00049
F5 0.00257 -0.00081 -0.00028
F6 -0.00071 -0.00184 -0.00261
F7 -0.00074 0.00029 0.00019
F8 -0.00008 0.00160 -0.00102
F9 -0.00107 0.00105 0.00501
F10 0.00081 -0.00555 0.00014
F11 -0.00108 0.00210 -0.00140
F12 0.00000 0.00047 -0.00366
F13 0.00010 -0.00115 0.00192
F14 0.00011 -0.00131 0.00061
F15 -0.00039 -0.00063 0.00570
F16 -0.00035 0.00404 -0.00050
F17 -0.00320 -0.00036 0.00221
F18 0.00000 -0.00049 -0.00197
F19 0.00061 0.00190 -0.00032
F20 0.00035 0.00067 -0.00093
F21 0.00129 0.00018 0.00435
F22 -0.00078 -0.00401 0.00069
F23 0.00052 0.00102 -0.00030
F24 -0.00036 0.00111 -0.00310
K1 0.00015 0.00022 0.00211
K2 0.00007 0.00108 -0.00297
K3 0.00025 -0.00015 0.00540
K4 -0.00012 -0.00317 -0.00146
K5 0.00031 0.00071 0.00556
K6 -0.00082 0.01109 -0.02774
K7 -0.00021 -0.00017 0.00178
K8 -0.00011 -0.00297 -0.00143
Mn1 0.00218 0.00439 -0.00135
Co1 0.00563 -0.00620 0.00496
Co2 -0.00204 0.00549 -0.00358
Cu1 0.00235 0.00353 -0.00157
Cu2 -0.00501 -0.00425 0.00391
Zn1 -0.00776 -0.00654 0.00423
Zn2 0.00840 -0.00533 0.00436
Pt1 -0.00116 0.00379 -0.00169

K6 moved by 0.00001 0.00675 -0.01339; energy -78396.361495
F1 0.00216 0.00190 -0.00030
F2 0.00051 0.00139 -0.00119
F3 -0.00077 0.00053 -0.00306
F4 -0.00048 -0.00084 -0.00019
F5 0.00269 0.00030 -0.00037
F6 0.00006 0.00008 0.00347
F7 -0.00032 -0.00270 0.00037
F8 0.00031 -0.00211 0.00081
F9 0.00178 0.00001 -0.00407
F10 -0.00221 0.00012 -0.00052
F11 -0.00158 -0.00211 0.00102
F12 -0.00032 -0.00091 0.00440
F13 -0.00148 0.00256 -0.00106
F14 0.00006 0.00003 -0.00018
F15 -0.00001 0.00115 -0.00335
F16 0.00047 0.00154 0.00015
F17 -0.00386 0.00032 -0.00250
F18 -0.00082 0.00099 0.00302
F19 -0.00015 -0.00075 0.00008
F20 0.00028 -0.00084 0.00001
F21 -0.00107 -0.00006 -0.00584
F22 0.00171 0.00115 -0.00126
F23 0.00133 -0.00050 0.00039
F24 -0.00038 -0.00097 0.00579
K1 -0.00003 0.00004 -0.00133
K2 0.00003 -0.00132 0.00247
K3 0.00026 0.00008 -0.00514
K4 0.00002 0.00179 0.00193
K5 0.00056 0.00082 -0.00489
K6 0.00020 -0.01042 0.02734
K7 -0.00022 -0.00055 -0.00165
K8 -0.00018 0.00204 0.00206
Mn1 -0.00287 -0.00442 0.00043
Co1 -0.00703 0.00470 -0.00311
Co2 0.00272 -0.00317 -0.00028
Cu1 -0.00202 -0.00450 0.00080
Cu2 0.00743 0.00618 -0.00431
Zn1 0.00707 0.00601 -0.00496
Zn2 -0.00686 0.00688 -0.00555
Pt1 0.00300 -0.00444 0.00057

K7 moved by 0.01500 -0.00001 -0.00001; energy -78396.361443
F1 0.00054 0.00000 -0.00205
F2 -0.00247 -0.00086 0.00011
F3 -0.00006 0.00011 0.00058
F4 0.00047 0.00139 0.00130
F5 0.00019 -0.00001 -0.00009
F6 0.00096 0.00047 0.00091
F7 -0.00048 -0.00325 0.00013
F8 -0.00293 -0.00006 -0.00024
F9 0.00029 -0.00009 -0.00188
F10 -0.00079 -0.00478 -0.00007
F11 -0.00479 -0.00016 -0.00017
F12 0.00137 -0.00084 0.00051
F13 -0.00034 0.00083 0.00232
F14 0.00410 -0.00063 0.00018
F15 -0.00024 0.00028 0.00141
F16 0.00164 0.00178 -0.00056
F17 -0.00067 0.00051 0.00042
F18 0.00220 0.00098 -0.00047
F19 0.00021 0.00252 0.00010
F20 0.00457 0.00001 -0.00048
F21 0.00012 0.00100 0.00086
F22 0.00049 0.00028 -0.00008
F23 0.00539 0.00024 -0.00007
F24 0.00031 0.00182 0.00131
K1 -0.00031 0.00009 0.00034
K2 -0.00122 -0.00004 -0.00024
K3 0.00929 0.00002 0.00014
K4 0.00115 -0.00075 0.00022
K5 0.00024 0.00064 0.00034
K6 0.00074 0.00036 -0.00014
K7 -0.03547 -0.00296 -0.00201
K8 -0.00157 -0.00050 0.00024
Mn1 0.00171 -0.00605 0.00486
Co1 0.00126 0.00584 0.00706
Co2 0.00175 0.00653 -0.00652
Cu1 0.00205 -0.00606 -0.00591
Cu2 0.00331 0.00723 -0.00591
Zn1 0.00158 -0.00660 -0.00659
Zn2 0.00271 -0.00517 0.00469
Pt1 0.00272 0.00587 0.00545

K7 moved by -0.01500 0.00001 0.00001; energy -78396.361450
F1 -0.00018 0.00088 0.00196
F2 0.00371 -0.00076 0.00005
F3 0.00006 0.00051 -0.00023
F4 -0.00088 0.00188 -0.00183
F5 0.00507 -0.00051 -0.00056
F6 -0.00180 -0.00206 -0.00006
F7 -0.00057 0.00081 0.00042
F8 0.00315 -0.00021 -0.00023
F9 0.00040 0.00119 0.00280
F10 -0.00071 -0.00070 -0.00019
F11 0.00214 -0.00006 0.00003
F12 -0.00191 0.00020 0.00024
F13 -0.00072 0.00061 -0.00176
F14 -0.00392 -0.00063 0.00022
F15 -0.00009 0.00018 0.00097
F16 -0.00132 0.00382 0.00039
F17 -0.00639 -0.00049 -0.00066
F18 -0.00281 -0.00026 0.00151
F19 0.00024 -0.00139 -0.00034
F20 -0.00394 -0.00019 -0.00045
F21 0.00013 -0.00083 -0.00238
F22 0.00057 -0.00317 -0.00033
F23 -0.00355 0.00027 0.00018
F24 -0.00087 -0.00183 0.00139
K1 0.00043 0.00020 0.00045
K2 0.00132 -0.00020 -0.00024
K3 -0.00878 -0.00010 0.00008
K4 -0.00125 -0.00062 0.00024
K5 0.00063 0.00089 0.00037
K6 -0.00151 0.00029 -0.00020
K7 0.03506 0.00219 0.00207
K8 0.00128 -0.00044 0.00038
Mn1 -0.00232 0.00608 -0.00577
Co1 -0.00272 -0.00734 -0.00525
Co2 -0.00114 -0.00415 0.00268
Cu1 -0.00172 0.00511 0.00512
Cu2 -0.00095 -0.00540 0.00554
Zn1 -0.00219 0.00609 0.00581
Zn2 -0.00109 0.00662 -0.00583
Pt1 -0.00087 -0.00649 -0.00658

K7 moved by -0.00667 0.01343 0.00001; energy -78396.361460
F1 0.00009 0.00452 0.00090
F2 0.00207 -0.00106 0.00063
F3 -0.00007 0.00033 0.00177
F4 -0.00038 0.00660 -0.00108
F5 0.00363 -0.00051 -0.00090
F6 0.00003 -0.00018 -0.00055
F7 -0.00133 -0.00338 0.00016
F8 0.00149 -0.00022 -0.00090
F9 -0.00015 0.00075 -0.00079
F10 -0.00144 -0.00557 0.00002
F11 0.00079 -0.00027 0.00065
F12 -0.00141 0.00158 0.00096
F13 -0.00055 0.00460 -0.00067
F14 -0.00197 -0.00135 0.00330
F15 -0.00006 0.00029 0.00282
F16 -0.00032 0.00693 0.00038
F17 -0.00489 -0.00044 -0.00224
F18 -0.00123 0.00240 -0.00007
F19 0.00110 -0.00309 -0.00034
F20 -0.00160 0.00195 -0.00090
F21 0.00078 -0.00030 -0.00278
F22 0.00138 -0.00541 -0.00022
F23 -0.00141 0.00116 0.00179
F24 0.00115 -0.00033 0.00154
K1 0.00021 0.00545 0.00031
K2 0.00062 -0.00060 -0.00054
K3 -0.00379 -0.00241 0.00004
K4 -0.00050 -0.00037 0.00071
K5 0.00048 0.00556 0.00037
K6 -0.00090 0.00064 0.00019
K7 0.01318 -0.03056 -0.00083
K8 0.00042 -0.00103 0.00010
Mn1 -0.00626 0.00473 -0.00855
Co1 0.00382 -0.00168 0.00370
Co2 0.00395 0.00032 -0.00487
Cu1 -0.00531 0.00346 0.00729
Cu2 0.00505 -0.00065 -0.00352
Zn1 -0.00644 0.00399 0.00806
Zn2 -0.00515 0.00527 -0.00847
Pt1 0.00491 -0.00111 0.00252

K7 moved by 0.00667 -0.01343 -0.00001; energy -78396.361467
F1 0.00041 -0.00361 -0.00089
F2 -0.00080 -0.00053 -0.00047
F3 0.00008 0.00028 -0.00140
F4 0.00011 -0.00331 0.00044
F5 0.00165 0.00001 0.00024
F6 -0.00103 -0.00120 0.00139
F7 0.00028 0.00094 0.00040
F8 -0.00129 -0.00007 0.00043
F9 0.00085 0.00035 0.00171
F10 -0.00006 0.00011 -0.00028
F11 -0.00347 0.00003 -0.00079
F12 0.00106 -0.00207 -0.00021
F13 -0.00062 -0.00318 0.00130
F14 0.00211 0.00013 -0.00291
F15 -0.00029 0.00017 -0.00046
F16 0.00048 -0.00134 -0.00068
F17 -0.00220 0.00052 0.00203
F18 0.00047 -0.00182 0.00113
F19 -0.00065 0.00422 0.00011
F20 0.00225 -0.00233 -0.00022
F21 -0.00053 0.00046 0.00127
F22 -0.00032 0.00251 -0.00021
F23 0.00328 -0.00080 -0.00155
F24 -0.00163 0.00017 0.00115
K1 -0.00012 -0.00523 0.00047
K2 -0.00053 0.00036 0.00006
K3 0.00430 0.00232 0.00017
K4 0.00040 -0.00102 -0.00027
K5 0.00041 -0.00396 0.00034
K6 0.00013 0.00002 -0.00051
K7 -0.01357 0.02993 0.00102
K8 -0.00071 0.00010 0.00052
Mn1 0.00554 -0.00473 0.00756
Co1 -0.00532 0.00028 -0.00183
Co2 -0.00331 0.00198 0.00109
Cu1 0.00555 -0.00443 -0.00800
Cu2 -0.00271 0.00259 0.00307
Zn1 0.00593 -0.00445 -0.00891
Zn2 0.00688 -0.00378 0.00741
Pt1 -0.00304 0.00039 -0.00372

K7 moved by -0.00001 -0.00675 0.01339; energy -78396.361487
F1 -0.00139 -0.00164 0.00063
F2 0.00057 -0.00006 -0.00027
F3 0.00021 0.00118 -0.00355
F4 0.00104 -0.00141 0.00061
F5 0.00263 -0.00073 -0.00008
F6 -0.00104 -0.00133 0.00541
F7 -0.00036 0.00017 0.00027
F8 -0.00004 -0.00090 -0.00004
F9 -0.00003 -0.00018 -0.00197
F10 -0.00033 -0.00103 -0.00037
F11 -0.00134 0.00061 -0.00030
F12 0.00011 -0.00094 0.00426
F13 0.00124 -0.00123 0.00056
F14 0.00048 0.00292 -0.00275
F15 -0.00030 0.00096 -0.00305
F16 -0.00038 0.00003 0.00129
F17 -0.00369 -0.00171 0.00055
F18 -0.00035 -0.00070 0.00524
F19 0.00004 0.00191 -0.00031
F20 0.00035 -0.00138 0.00187
F21 0.00056 -0.00092 -0.00397
F22 0.00011 0.00082 -0.00042
F23 0.00065 0.00114 0.00018
F24 -0.00110 -0.00039 0.00569
K1 0.00007 -0.00243 -0.00140
K2 0.00006 -0.00025 0.00468
K3 0.00020 0.00111 -0.00256
K4 -0.00013 -0.00051 0.00183
K5 0.00047 -0.00159 -0.00116
K6 -0.00047 0.00049 0.00153
K7 -0.00087 0.01370 -0.02685
K8 -0.00005 -0.00040 0.00550
Mn1 0.00671 -0.00631 0.00420
Co1 0.00164 0.00347 -0.00045
Co2 -0.00578 -0.00420 0.00236
Cu1 -0.00172 0.00335 -0.00164
Cu2 -0.00614 -0.00452 0.00420
Zn1 -0.00281 0.00440 -0.00125
Zn2 0.00829 -0.00517 0.00358
Pt1 0.00284 0.00366 -0.00205

K7 moved by 0.00001 0.00675 -0.01339; energy -78396.361482
F1 0.00182 0.00255 -0.00073
F2 0.00068 -0.00154 0.00041
F3 -0.00018 -0.00057 0.00391
F4 -0.00139 0.00463 -0.00113
F5 0.00262 0.00023 -0.00056
F6 0.00034 -0.00038 -0.00457
F7 -0.00070 -0.00264 0.00028
F8 0.00026 0.00061 -0.00045
F9 0.00072 0.00128 0.00289
F10 -0.00116 -0.00441 0.00012
F11 -0.00132 -0.00084 0.00017
F12 -0.00046 0.00045 -0.00349
F13 -0.00237 0.00271 -0.00002
F14 -0.00031 -0.00411 0.00305
F15 -0.00007 -0.00049 0.00543
F16 0.00063 0.00555 -0.00147
F17 -0.00337 0.00173 -0.00076
F18 -0.00041 0.00127 -0.00419
F19 0.00042 -0.00080 0.00005
F20 0.00028 0.00116 -0.00284
F21 -0.00031 0.00109 0.00245
F22 0.00095 -0.00369 0.00002
F23 0.00120 -0.00092 0.00024
F24 0.00038 0.00048 -0.00297
K1 0.00005 0.00270 0.00217
K2 0.00004 -0.00002 -0.00522
K3 0.00031 -0.00119 0.00277
K4 0.00003 -0.00087 -0.00138
K5 0.00040 0.00315 0.00189
K6 -0.00030 0.00016 -0.00186
K7 0.00043 -0.01423 0.02674
K8 -0.00024 -0.00050 -0.00481
Mn1 -0.00749 0.00635 -0.00507
Co1 -0.00311 -0.00490 0.00235
Co2 0.00653 0.00659 -0.00616
Cu1 0.00204 -0.00434 0.00077
Cu2 0.00834 0.00635 -0.00462
Zn1 0.00221 -0.00485 0.00057
Zn2 -0.00650 0.00661 -0.00477
Pt1 -0.00099 -0.00435 0.00083

K8 moved by 0.01500 -0.00001 -0.00001; energy -78396.361488
F1 0.00036 -0.00135 -0.00010
F2 -0.00252 -0.00079 0.00006
F3 0.00007 -0.00179 -0.00048
F4 0.00107 0.00091 -0.00132
F5 0.00001 -0.00002 -0.00055
F6 -0.00024 -0.00085 0.00064
F7 -0.00057 -0.00169 -0.00188
F8 0.00399 -0.00010 -0.00013
F9 0.00093 -0.00075 0.00107
F10 -0.00077 -0.00473 -0.00035
F11 -0.00423 -0.00016 0.00004
F12 -0.00021 -0.00102 -0.00165
F13 -0.00056 0.00265 0.00048
F14 0.00459 -0.00059 0.00016
F15 -0.00081 0.00290 0.00150
F16 0.00096 0.00236 0.00081
F17 -0.00022 0.00027 -0.00028
F18 -0.00025 0.00049 0.00084
F19 0.00110 0.00106 0.00133
F20 -0.00250 -0.00001 -0.00036
F21 -0.00038 0.00278 -0.00072
F22 0.00052 0.00024 -0.00009
F23 0.00488 0.00030 0.00023
F24 -0.00040 0.00092 0.00287
K1 0.00124 0.00021 0.00032
K2 -0.00007 -0.00026 -0.00023
K3 0.00138 -0.00013 0.00015
K4 0.00898 -0.00061 0.00016
K5 -0.00097 0.00086 0.00029
K6 -0.00062 0.00019 -0.00019
K7 -0.00165 -0.00044 0.00014
K8 -0.02955 -0.00265 0.00129
Mn1 0.00177 0.00651 -0.00595
Co1 0.00078 0.00484 0.00633
Co2 0.00241 -0.00509 0.00340
Cu1 0.00204 -0.00621 0.00448
Cu2 0.00293 0.00718 0.00600
Zn1 0.00139 -0.00635 -0.00619
Zn2 0.00243 -0.00487 -0.00616
Pt1 0.00271 0.00577 -0.00596

K8 moved by -0.01500 0.00001 0.00001; energy -78396.361492
F1 0.00018 0.00224 0.00015
F2 0.00377 -0.00080 0.00009
F3 -0.00022 0.00229 0.00082
F4 -0.00151 0.00235 0.00046
F5 0.00524 -0.00049 -0.00009
F6 -0.00043 -0.00092 0.00021
F7 -0.00033 -0.00075 0.00253
F8 -0.00377 -0.00017 -0.00034
F9 -0.00007 0.00198 -0.00014
F10 -0.00074 -0.00075 0.00010
F11 0.00158 -0.00006 -0.00016
F12 -0.00010 0.00058 0.00239
F13 -0.00066 -0.00121 0.00019
F14 -0.00441 -0.00069 0.00026
F15 0.00059 -0.00252 0.00087
F16 -0.00068 0.00323 -0.00130
F17 -0.00683 -0.00027 0.00002
F18 -0.00056 0.00002 0.00022
F19 -0.00085 0.00007 -0.00140
F20 0.00313 -0.00017 -0.00057
F21 0.00049 -0.00253 -0.00079
F22 0.00054 -0.00314 -0.00032
F23 -0.00304 0.00021 -0.00014
F24 -0.00035 -0.00078 -0.00018
K1 -0.00112 0.00006 0.00047
K2 0.00017 0.00005 -0.00027
K3 -0.00087 0.00004 0.00006
K4 -0.00907 -0.00077 0.00028
K5 0.00184 0.00068 0.00041
K6 -0.00015 0.00043 -0.00014
K7 0.00121 -0.00028 0.00001
K8 0.02935 0.00171 -0.00060
Mn1 -0.00238 -0.00657 0.00513
Co1 -0.00232 -0.00625 -0.00445
Co2 -0.00181 0.00739 -0.00716
Cu1 -0.00170 0.00526 -0.00535
Cu2 -0.00057 -0.00534 -0.00647
Zn1 -0.00191 0.00592 0.00550
Zn2 -0.00079 0.00633 0.00493
Pt1 -0.00086 -0.00638 0.00473

K8 moved by -0.00667 0.01343 0.00001; energy -78396.361473
F1 -0.00060 -0.00153 0.00012
F2 0.00196 -0.00097 0.00074
F3 -0.00199 0.00135 -0.00045
F4 -0.00079 0.00686 0.00006
F5 0.00370 -0.00049 0.00030
F6 -0.00038 -0.00087 0.00186
F7 -0.00041 0.00276 0.00154
F8 -0.00170 0.00041 -0.00217
F9 -0.00115 0.00179 0.00100
F10 -0.00145 -0.00554 -0.00018
F11 0.00046 -0.00023 -0.00084
F12 -0.00074 0.00003 -0.00058
F13 0.00027 -0.00306 0.00027
F14 -0.00151 0.00142 0.00059
F15 0.00277 -0.00169 0.00076
F16 0.00016 0.00660 -0.00104
F17 -0.00552 0.00299 -0.00109
F18 -0.00023 0.00016 0.00277
F19 -0.00019 0.00428 -0.00072
F20 0.00154 -0.00016 -0.00121
F21 0.00265 -0.00130 -0.00045
F22 0.00139 -0.00535 -0.00024
F23 -0.00105 0.00080 -0.00183
F24 0.00038 -0.00030 -0.00102
K1 -0.00046 0.00050 0.00072
K2 -0.00005 0.00491 -0.00016
K3 -0.00020 0.00028 0.00043
K4 -0.00410 -0.00307 0.00025
K5 0.00106 0.00022 0.00001
K6 -0.00030 0.00539 -0.00015
K7 0.00039 -0.00091 -0.00019
K8 0.01101 -0.02961 0.00608
Mn1 0.00445 -0.00080 -0.00387
Co1 0.00311 -0.00195 0.00331
Co2 -0.00626 0.00604 -0.01018
Cu1 -0.00572 0.00350 -0.00787
Cu2 0.00517 -0.00054 0.00275
Zn1 -0.00592 0.00416 0.00757
Zn2 -0.00482 0.00515 0.00706
Pt1 0.00507 -0.00121 -0.00394

K8 moved by 0.00667 -0.01343 -0.00001; energy -78396.361483
F1 0.00114 0.00242 -0.00007
F2 -0.00073 -0.00064 -0.00059
F3 0.00197 -0.00079 0.00080
F4 0.00052 -0.00358 -0.00078
F5 0.00158 0.00000 -0.00094
F6 -0.00028 -0.00090 -0.00101
F7 -0.00060 -0.00524 -0.00095
F8 0.00190 -0.00055 0.00179
F9 0.00188 -0.00065 -0.00008
F10 -0.00005 0.00008 -0.00008
F11 -0.00314 -0.00001 0.00071
F12 0.00044 -0.00048 0.00132
F13 -0.00149 0.00450 0.00038
F14 0.00170 -0.00295 0.00005
F15 -0.00296 0.00198 0.00161
F16 -0.00001 -0.00101 0.00065
F17 -0.00157 -0.00274 0.00060
F18 -0.00059 0.00034 -0.00173
F19 0.00059 -0.00312 0.00052
F20 -0.00088 0.00000 0.00028
F21 -0.00257 0.00167 -0.00106
F22 -0.00033 0.00246 -0.00015
F23 0.00293 -0.00043 0.00181
F24 -0.00113 0.00044 0.00372
K1 0.00058 -0.00024 0.00005
K2 0.00012 -0.00520 -0.00034
K3 0.00071 -0.00036 -0.00021
K4 0.00401 0.00169 0.00020
K5 -0.00019 0.00133 0.00068
K6 -0.00045 -0.00470 -0.00017
K7 -0.00083 0.00019 0.00035
K8 -0.01128 0.02869 -0.00541
Mn1 -0.00509 0.00084 0.00298
Co1 -0.00463 0.00046 -0.00148
Co2 0.00698 -0.00372 0.00651
Cu1 0.00595 -0.00448 0.00693
Cu2 -0.00284 0.00247 -0.00313
Zn1 0.00530 -0.00463 -0.00819
Zn2 0.00654 -0.00365 -0.00835
Pt1 -0.00321 0.00050 0.00280

K8 moved by -0.00001 -0.00675 0.01339; energy -78396.361413
F1 0.00052 0.00179 -0.00027
F2 0.00070 -0.00005 -0.00028
F3 0.00087 0.00011 0.00463
F4 -0.00108 -0.00042 0.00091
F5 0.00269 0.00031 -0.00071
F6 -0.00024 0.00015 -0.00420
F7 -0.00257 -0.00328 0.00011
F8 0.00012 -0.00222 0.00105
F9 0.00059 -0.00014 0.00436
F10 -0.00066 -0.00055 -0.00027
F11 -0.00191 -0.00084 0.00008
F12 -0.00063 -0.00107 -0.00184
F13 -0.00097 0.00224 0.00017
F14 -0.00043 -0.00175 0.00228
F15 -0.00149 0.00061 0.00566
F16 0.00089 0.00174 0.00088
F17 -0.00275 -0.00226 0.00276
F18 -0.00071 0.00109 -0.00445
F19 0.00157 -0.00187 0.00093
F20 0.00025 -0.00088 -0.00038
F21 -0.00089 0.00008 0.00390
F22 0.00033 -0.00042 -0.00038
F23 0.00159 -0.00168 0.00159
F24 0.00013 -0.00085 -0.00128
K1 0.00001 0.00021 0.00226
K2 0.00007 -0.00269 -0.00209
K3 0.00026 0.00028 0.00189
K4 0.00000 0.00050 -0.00245
K5 0.00040 0.00070 0.00539
K6 -0.00032 -0.00217 -0.00190
K7 -0.00026 -0.00032 0.00520
K8 0.00173 0.02084 -0.03457
Mn1 -0.00841 -0.00675 0.00476
Co1 0.00174 0.00346 0.00024
Co2 0.00835 -0.00524 0.00292
Cu1 0.00714 -0.00610 0.00368
Cu2 0.00358 0.00513 -0.00140
Zn1 -0.00279 0.00418 -0.00142
Zn2 -0.00142 0.00445 -0.00176
Pt1 -0.00599 -0.00632 0.00404

K8 moved by 0.00001 0.00675 -0.01339; energy -78396.361398
F1 0.00003 -0.00088 0.00032
F2 0.00055 -0.00155 0.00045
F3 -0.00088 0.00047 -0.00426
F4 0.00071 0.00371 -0.00175
F5 0.00256 -0.00082 0.00006
F6 -0.00040 -0.00192 0.00505
F7 0.00161 0.00080 0.00057
F8 0.00010 0.00198 -0.00148
F9 0.00014 0.00127 -0.00346
F10 -0.00084 -0.00494 0.00001
F11 -0.00075 0.00060 -0.00022
F12 0.00032 0.00063 0.00258
F13 -0.00026 -0.00078 0.00050
F14 0.00060 0.00001 -0.00144
F15 0.00117 -0.00019 -0.00325
F16 -0.00066 0.00388 -0.00136
F17 -0.00435 0.00274 -0.00345
F18 -0.00013 -0.00058 0.00550
F19 -0.00125 0.00297 -0.00101
F20 0.00038 0.00071 -0.00053
F21 0.00111 0.00013 -0.00544
F22 0.00074 -0.00249 -0.00003
F23 0.00026 0.00217 -0.00154
F24 -0.00088 0.00099 0.00398
K1 0.00011 0.00007 -0.00148
K2 0.00003 0.00244 0.00158
K3 0.00025 -0.00037 -0.00168
K4 -0.00010 -0.00188 0.00290
K5 0.00046 0.00088 -0.00463
K6 -0.00045 0.00283 0.00158
K7 -0.00017 -0.00043 -0.00512
K8 -0.00193 -0.02177 0.03526
Mn1 0.00763 0.00667 -0.00561
Co1 -0.00327 -0.00492 0.00156
Co2 -0.00758 0.00751 -0.00672
Cu1 -0.00695 0.00517 -0.00451
Cu2 -0.00122 -0.00324 0.00104
Zn1 0.00225 -0.00466 0.00063
Zn2 0.00305 -0.00293 0.00063
Pt1 0.00799 0.00572 -0.00522

Mn1 moved by 0.01500 -0.00001 -0.00001; energy -78396.360178
F1 0.00719 0.00133 -0.00010
F2 0.06529 -0.00172 -0.00207
F3 0.00712 0.00033 0.00091
F4 0.00134 0.00229 -0.00045
F5 0.00286 0.00029 0.00059
F6 0.00693 -0.00084 0.00408
F7 -0.00662 -0.00097 -0.00010
F8 0.00020 -0.00196 -0.00031
F9 0.00020 0.00062 0.00022
F10 -0.00064 -0.00298 -0.00011
F11 -0.00143 -0.00086 -0.00094
F12 0.00005 -0.00023 0.00047
F13 -0.00672 0.00074 -0.00006
F14 0.07435 -0.00194 -0.00684
F15 -0.00679 0.00043 0.00084
F16 -0.00129 0.00288 -0.00015
F17 -0.00360 -0.00077 -0.00064
F18 -0.00656 0.00049 -0.00027
F19 0.00735 0.00056 -0.00013
F20 0.00056 0.00178 -0.00048
F21 0.00014 0.00028 -0.00068
F22 0.00039 -0.00194 -0.00023
F23 0.00098 0.00090 0.00127
F24 -0.00053 0.00005 0.00144
K1 0.00186 -0.00576 -0.00547
K2 0.00230 -0.00632 -0.00610
K3 0.00218 0.00557 -0.00521
K4 0.00225 -0.00678 0.00592
K5 0.00243 0.00664 0.00605
K6 0.00221 0.00641 0.00572
K7 0.00177 -0.00598 0.00522
K8 0.00190 0.00593 -0.00547
Mn1 -0.20419 0.00034 0.00260
Co1 -0.00054 -0.00046 0.00108
Co2 0.04389 0.00113 0.00006
Cu1 -0.00131 -0.00059 0.00046
Cu2 -0.00048 0.00083 0.00027
Zn1 -0.00019 -0.00033 -0.00032
Zn2 0.00275 0.00087 -0.00068
Pt1 0.00242 -0.00027 -0.00036

Mn1 moved by -0.01500 0.00001 0.00001; energy -78396.360188
F1 -0.00662 -0.00003 0.00014
F2 -0.07180 0.00020 0.00246
F3 -0.00707 0.00028 -0.00026
F4 -0.00156 0.00094 -0.00022
F5 0.00236 -0.00079 -0.00123
F6 -0.00770 -0.00093 -0.00371
F7 0.00558 -0.00157 0.00065
F8 0.00003 0.00168 -0.00017
F9 0.00050 0.00045 0.00067
F10 -0.00086 -0.00252 -0.00016
F11 -0.00126 0.00063 0.00080
F12 -0.00036 -0.00024 0.00028
F13 0.00550 0.00079 0.00074
F14 -0.06635 0.00054 0.00653
F15 0.00645 0.00004 0.00162
F16 0.00139 0.00272 -0.00019
F17 -0.00343 0.00077 0.00039
F18 0.00573 0.00001 0.00123
F19 -0.00690 0.00015 -0.00011
F20 0.00008 -0.00195 -0.00044
F21 0.00010 -0.00008 -0.00087
F22 0.00067 -0.00090 -0.00015
F23 0.00090 -0.00038 -0.00116
F24 -0.00022 0.00011 0.00128
K1 -0.00169 0.00608 0.00630
K2 -0.00224 0.00602 0.00555
K3 -0.00162 -0.00571 0.00547
K4 -0.00229 0.00546 -0.00553
K5 -0.00161 -0.00504 -0.00528
K6 -0.00293 -0.00581 -0.00611
K7 -0.00226 0.00520 -0.00504
K8 -0.00224 -0.00680 0.00607
Mn1 0.20351 -0.00031 -0.00275
Co1 -0.00097 -0.00081 0.00077
Co2 -0.04324 0.00120 -0.00387
Cu1 0.00161 -0.00041 -0.00140
Cu2 0.00280 0.00107 -0.00057
Zn1 -0.00037 -0.00032 -0.00042
Zn2 -0.00107 0.00061 -0.00056
Pt1 -0.00054 -0.00038 -0.00075

Mn1 moved by -0.00667 0.01343 0.00001; energy -78396.360344
F1 -0.00194 0.04933 -0.00092
F2 -0.03096 0.00506 0.00095
F3 -0.00316 0.00652 0.00003
F4 -0.00075 0.00250 0.00191
F5 0.00321 -0.00034 -0.00055
F6 -0.00358 0.00567 -0.00115
F7 0.00223 -0.00264 0.00047
F8 -0.00872 -0.00545 -0.00045
F9 0.00033 -0.00287 -0.00324
F10 -0.00079 -0.00250 -0.00144
F11 -0.00214 0.00005 0.00024
F12 -0.00015 -0.00312 0.00398
F13 0.00205 -0.00031 0.00049
F14 -0.03123 0.00569 0.00302
F15 0.00280 0.00123 0.00116
F16 0.00066 0.00191 0.00065
F17 -0.00425 0.00009 0.00019
F18 0.00233 0.00119 0.00056
F19 -0.00260 0.05566 -0.00047
F20 0.00873 -0.00678 -0.00043
F21 0.00032 -0.00402 0.00328
F22 0.00059 -0.00138 -0.00170
F23 0.00171 -0.00004 -0.00054
F24 -0.00029 -0.00368 -0.00242
K1 -0.00640 0.00485 0.00848
K2 -0.00662 0.00456 0.00756
K3 0.00479 -0.00047 -0.00283
K4 -0.00698 0.00402 -0.00794
K5 0.00520 0.00018 0.00338
K6 0.00435 -0.00042 0.00261
K7 -0.00651 0.00415 -0.00749
K8 0.00478 -0.00124 -0.00277
Mn1 0.09053 -0.15871 0.00007
Co1 -0.00089 0.01971 0.00033
Co2 -0.01931 -0.00065 -0.00236
Cu1 0.00087 -0.00086 -0.00252
Cu2 0.00192 0.00046 -0.00253
Zn1 -0.00044 0.02119 0.00007
Zn2 0.00000 0.00129 0.00129
Pt1 0.00032 0.00016 0.00104

Mn1 moved by 0.00667 -0.01343 -0.00001; energy -78396.360341
F1 0.00201 -0.05376 0.00115
F2 0.03104 -0.00711 -0.00076
F3 0.00320 -0.00592 0.00061
F4 0.00053 0.00074 -0.00258
F5 0.00203 -0.00016 -0.00007
F6 0.00287 -0.00742 0.00148
F7 -0.00325 0.00025 0.00009
F8 0.00895 0.00517 -0.00003
F9 0.00038 0.00398 0.00420
F10 -0.00070 -0.00299 0.00118
F11 -0.00053 -0.00028 -0.00039
F12 -0.00014 0.00269 -0.00329
F13 -0.00330 0.00169 0.00018
F14 0.03260 -0.00651 -0.00270
F15 -0.00314 -0.00077 0.00118
F16 -0.00055 0.00369 -0.00100
F17 -0.00279 -0.00009 -0.00043
F18 -0.00316 -0.00069 0.00052
F19 0.00344 -0.04910 0.00022
F20 -0.00810 0.00661 -0.00050
F21 -0.00009 0.00417 -0.00477
F22 0.00046 -0.00147 0.00130
F23 0.00015 0.00056 0.00062
F24 -0.00047 0.00380 0.00509
K1 0.00646 -0.00458 -0.00758
K2 0.00679 -0.00481 -0.00817
K3 -0.00428 0.00044 0.00304
K4 0.00682 -0.00540 0.00827
K5 -0.00434 0.00131 -0.00267
K6 -0.00512 0.00113 -0.00293
K7 0.00614 -0.00488 0.00772
K8 -0.00508 0.00024 0.00343
Mn1 -0.09110 0.15858 -0.00083
Co1 -0.00066 -0.02128 0.00153
Co2 0.01996 0.00299 -0.00145
Cu1 -0.00056 -0.00012 0.00155
Cu2 0.00039 0.00143 0.00227
Zn1 -0.00008 -0.02151 -0.00081
Zn2 0.00168 0.00020 -0.00244
Pt1 0.00155 -0.00082 -0.00224

Mn1 moved by -0.00001 -0.00675 0.01339; energy -78396.360380
F1 -0.00045 -0.02795 0.00684
F2 -0.00072 -0.00379 0.00612
F3 0.00136 -0.00276 0.03480
F4 0.00004 0.01262 -0.00719
F5 0.00560 -0.00016 -0.00379
F6 0.00447 -0.00316 0.06591
F7 -0.00040 -0.00049 0.00166
F8 0.00443 0.00297 0.00117
F9 0.00030 0.00209 0.00188
F10 -0.00070 -0.00864 -0.00295
F11 -0.00405 -0.00026 -0.00360
F12 -0.00016 0.00172 -0.00435
F13 -0.00041 0.00088 0.00187
F14 -0.00409 -0.00354 0.00647
F15 -0.00035 -0.00061 0.00115
F16 0.00003 0.00449 -0.00198
F17 -0.00609 0.00024 -0.00371
F18 -0.00096 -0.00038 0.00114
F19 0.00013 -0.02469 0.00698
F20 -0.00385 0.00292 0.00079
F21 0.00012 0.00250 -0.00186
F22 0.00070 -0.00862 -0.00322
F23 0.00370 0.00011 -0.00343
F24 -0.00040 0.00143 0.00324
K1 -0.00255 0.00471 -0.00049
K2 -0.00243 0.00439 -0.00073
K3 -0.00703 -0.00657 0.00467
K4 0.00791 -0.00738 0.00492
K5 0.00325 0.00569 -0.00058
K6 0.00209 0.00488 -0.00095
K7 0.00731 -0.00709 0.00451
K8 -0.00798 -0.00736 0.00540
Mn1 0.00180 0.08127 -0.15770
Co1 -0.00065 -0.01146 -0.00010
Co2 -0.00147 0.00241 -0.00542
Cu1 -0.00076 -0.00231 0.01982
Cu2 0.00069 -0.00109 0.02270
Zn1 -0.00019 -0.01094 -0.00308
Zn2 0.00085 0.00269 0.00162
Pt1 0.00089 0.00125 0.00143

Mn1 moved by 0.00001 0.00675 -0.01339; energy -78396.360399
F1 0.00097 0.02760 -0.00714
F2 0.00251 0.00220 -0.00600
F3 -0.00148 0.00316 -0.03893
F4 -0.00027 -0.00939 0.00652
F5 -0.00033 -0.00036 0.00312
F6 -0.00470 0.00188 -0.05893
F7 -0.00065 -0.00190 -0.00111
F8 -0.00420 -0.00325 -0.00165
F9 0.00040 -0.00101 -0.00100
F10 -0.00080 0.00320 0.00271
F11 0.00142 0.00004 0.00348
F12 -0.00015 -0.00214 0.00512
F13 -0.00082 0.00050 -0.00119
F14 0.00374 0.00223 -0.00593
F15 0.00001 0.00108 0.00114
F16 0.00008 0.00112 0.00163
F17 -0.00098 -0.00025 0.00343
F18 0.00013 0.00088 -0.00001
F19 0.00033 0.02685 -0.00687
F20 0.00448 -0.00308 -0.00172
F21 0.00013 -0.00235 0.00028
F22 0.00036 0.00574 0.00280
F23 -0.00189 0.00043 0.00356
F24 -0.00035 -0.00127 -0.00050
K1 0.00267 -0.00445 0.00120
K2 0.00252 -0.00463 0.00030
K3 0.00744 0.00642 -0.00447
K4 -0.00813 0.00606 -0.00446
K5 -0.00239 -0.00414 0.00123
K6 -0.00285 -0.00422 0.00069
K7 -0.00764 0.00630 -0.00438
K8 0.00781 0.00650 -0.00475
Mn1 -0.00277 -0.08134 0.15512
Co1 -0.00086 0.01004 0.00193
Co2 0.00212 -0.00007 0.00161
Cu1 0.00106 0.00138 -0.02054
Cu2 0.00163 0.00291 -0.02325
Zn1 -0.00038 0.01043 0.00236
Zn2 0.00082 -0.00121 -0.00279
Pt1 0.00098 -0.00191 -0.00261

Co1 moved by 0.01500 -0.00001 -0.00001; energy -78396.360235
F1 0.01188 -0.00199 0.00180
F2 0.00085 0.00068 0.00008
F3 -0.00002 0.00038 0.00017
F4 -0.00005 0.00180 -0.00034
F5 0.00257 0.00043 0.00023
F6 -0.00054 -0.00109 0.00052
F7 0.01064 -0.00367 0.00182
F8 0.05276 -0.00103 0.00210
F9 0.01035 -0.00095 0.00055
F10 0.00042 -0.00326 0.00000
F11 -0.00134 0.00046 0.00095
F12 0.01031 -0.00149 0.00252
F13 -0.00738 0.00072 0.00041
F14 0.00029 -0.00227 0.00017
F15 -0.00038 0.00040 0.00120
F16 -0.00021 0.00309 -0.00015
F17 -0.00327 -0.00046 -0.00091
F18 -0.00052 -0.00007 0.00062
F19 -0.00690 0.00045 -0.00006
F20 0.06536 -0.00020 0.00156
F21 -0.00667 0.00013 -0.00024
F22 -0.00090 -0.00152 -0.00016
F23 0.00108 -0.00036 -0.00086
F24 -0.00783 0.00012 0.00125
K1 0.00217 -0.00586 0.00604
K2 0.00179 0.00483 -0.00510
K3 0.00249 -0.00603 -0.00579
K4 0.00160 -0.00586 -0.00502
K5 0.00297 0.00697 -0.00553
K6 0.00116 -0.00441 0.00449
K7 0.00175 0.00576 0.00582
K8 0.00143 0.00459 0.00566
Mn1 -0.00011 -0.00014 -0.00033
Co1 -0.19615 0.00800 -0.00781
Co2 0.00087 0.00160 -0.00183
Cu1 0.00154 -0.00053 -0.00060
Cu2 0.00017 0.00087 -0.00045
Zn1 0.04500 -0.00046 -0.00105
Zn2 0.00279 0.00070 -0.00054
Pt1 0.00001 -0.00034 -0.00120

Co1 moved by -0.01500 0.00001 0.00001; energy -78396.360260
F1 -0.01129 0.00255 -0.00170
F2 0.00040 -0.00228 0.00008
F3 0.00003 0.00026 0.00019
F4 -0.00017 0.00151 -0.00030
F5 0.00273 -0.00093 -0.00087
F6 -0.00012 -0.00064 0.00034
F7 -0.01177 0.00153 -0.00132
F8 -0.06005 0.00083 -0.00286
F9 -0.00961 0.00200 0.00070
F10 -0.00192 -0.00220 -0.00025
F11 -0.00137 -0.00070 -0.00109
F12 -0.01065 0.00108 -0.00190
F13 0.00616 0.00061 0.00027
F14 -0.00012 0.00099 0.00024
F15 0.00003 0.00003 0.00115
F16 0.00032 0.00245 -0.00022
F17 -0.00383 0.00047 0.00066
F18 -0.00031 0.00054 0.00044
F19 0.00736 0.00079 -0.00017
F20 -0.05686 0.00013 -0.00238
F21 0.00692 0.00004 -0.00117
F22 0.00196 -0.00138 -0.00025
F23 0.00081 0.00088 0.00095
F24 0.00708 0.00002 0.00134
K1 -0.00210 0.00603 -0.00516
K2 -0.00175 -0.00501 0.00454
K3 -0.00192 0.00601 0.00607
K4 -0.00176 0.00442 0.00540
K5 -0.00203 -0.00550 0.00632
K6 -0.00188 0.00513 -0.00489
K7 -0.00224 -0.00641 -0.00562
K8 -0.00167 -0.00558 -0.00508
Mn1 -0.00054 -0.00008 -0.00054
Co1 0.19430 -0.00957 0.00954
Co2 -0.00023 0.00095 -0.00197
Cu1 -0.00125 -0.00048 -0.00029
Cu2 0.00215 0.00100 -0.00013
Zn1 -0.04556 0.00000 0.00030
Zn2 -0.00112 0.00083 -0.00056
Pt1 0.00187 -0.00030 0.00017

Co1 moved by -0.00667 0.01343 0.00001; energy -78396.360077
F1 -0.00620 0.06850 -0.00156
F2 0.00907 -0.00732 0.00010
F3 0.00007 -0.00243 0.00312
F4 -0.00014 0.00188 -0.00170
F5 0.00338 -0.00080 -0.00065
F6 -0.00056 -0.00448 -0.00311
F7 -0.00655 0.05563 0.00021
F8 -0.02744 0.01092 0.00006
F9 -0.00540 0.01042 0.00341
F10 -0.00124 -0.00130 0.00163
F11 -0.00051 -0.00014 -0.00060
F12 -0.00602 0.01004 0.00272
F13 0.00246 -0.00040 0.00035
F14 -0.00826 -0.00558 0.00038
F15 0.00028 -0.00287 -0.00238
F16 0.00019 0.00265 -0.00153
F17 -0.00439 0.00030 0.00016
F18 -0.00067 -0.00340 0.00476
F19 0.00331 -0.00029 -0.00020
F20 -0.02748 0.01087 0.00012
F21 0.00311 0.00099 -0.00073
F22 0.00114 -0.00230 0.00061
F23 0.00000 0.00061 0.00032
F24 0.00291 0.00109 0.00127
K1 -0.00658 0.00435 -0.00740
K2 0.00407 -0.00082 -0.00292
K3 -0.00651 0.00429 0.00806
K4 -0.00580 0.00278 0.00727
K5 0.00533 -0.00029 -0.00249
K6 -0.00595 0.00397 -0.00700
K7 0.00480 -0.00115 0.00272
K8 0.00414 -0.00143 0.00276
Mn1 -0.00024 0.02068 -0.00090
Co1 0.09389 -0.19647 -0.00468
Co2 -0.00021 0.02147 -0.00105
Cu1 -0.00052 0.00010 0.00110
Cu2 0.00150 0.00074 -0.00124
Zn1 -0.02014 -0.00162 0.00020
Zn2 0.00005 0.00113 0.00100
Pt1 0.00113 -0.00032 -0.00219

Co1 moved by 0.00667 -0.01343 -0.00001; energy -78396.360089
F1 0.00710 -0.06077 0.00137
F2 -0.00782 0.00572 0.00005
F3 -0.00007 0.00302 -0.00268
F4 -0.00010 0.00142 0.00104
F5 0.00192 0.00030 -0.00002
F6 -0.00011 0.00269 0.00390
F7 0.00507 -0.06454 0.00018
F8 0.02630 -0.01159 -0.00063
F9 0.00600 -0.00926 -0.00227
F10 -0.00026 -0.00415 -0.00188
F11 -0.00218 -0.00009 0.00050
F12 0.00577 -0.01051 -0.00197
F13 -0.00366 0.00192 0.00032
F14 0.00843 0.00430 0.00005
F15 -0.00061 0.00335 0.00481
F16 -0.00007 0.00290 0.00118
F17 -0.00270 -0.00029 -0.00043
F18 -0.00015 0.00393 -0.00380
F19 -0.00288 0.00134 -0.00004
F20 0.02937 -0.01054 -0.00099
F21 -0.00286 -0.00083 -0.00081
F22 -0.00007 -0.00059 -0.00102
F23 0.00189 -0.00009 -0.00019
F24 -0.00365 -0.00096 0.00146
K1 0.00677 -0.00409 0.00832
K2 -0.00398 0.00051 0.00239
K3 0.00693 -0.00438 -0.00770
K4 0.00578 -0.00415 -0.00694
K5 -0.00446 0.00193 0.00323
K6 0.00513 -0.00333 0.00656
K7 -0.00524 0.00036 -0.00256
K8 -0.00443 0.00057 -0.00214
Mn1 -0.00038 -0.02049 0.00002
Co1 -0.09519 0.19446 0.00668
Co2 0.00083 -0.01930 -0.00276
Cu1 0.00082 -0.00109 -0.00188
Cu2 0.00084 0.00113 0.00059
Zn1 0.01958 0.00115 -0.00093
Zn2 0.00161 0.00038 -0.00223
Pt1 0.00075 -0.00034 0.00124

Co1 moved by -0.00001 -0.00675 0.01339; energy -78396.360206
F1 0.00249 -0.03098 0.01144
F2 -0.00308 0.00212 0.00099
F3 0.00010 0.00210 -0.00460
F4 -0.00013 -0.00476 -0.00317
F5 0.00553 -0.00026 -0.00228
F6 -0.00004 0.00071 0.00229
F7 0.00139 -0.02750 0.01029
F8 0.00557 -0.00430 0.01035
F9 -0.00077 -0.00264 0.06356
F10 -0.00083 0.00721 -0.00559
F11 0.00197 -0.00018 -0.00345
F12 0.00139 -0.00254 0.04556
F13 -0.00063 0.00101 0.00144
F14 0.00376 0.00234 0.00102
F15 -0.00040 0.00139 0.00253
F16 0.00004 -0.00273 -0.00193
F17 -0.00662 -0.00011 -0.00208
F18 -0.00061 0.00231 -0.00382
F19 0.00023 0.00091 0.00113
F20 0.00179 -0.00405 0.00957
F21 0.00047 -0.00067 -0.00044
F22 0.00060 0.00070 -0.00208
F23 -0.00212 0.00032 -0.00320
F24 -0.00029 -0.00075 0.00228
K1 0.00770 -0.00627 0.00483
K2 -0.00640 -0.00580 0.00405
K3 -0.00248 0.00466 -0.00103
K4 -0.00257 0.00379 -0.00027
K5 -0.00756 -0.00583 0.00490
K6 0.00584 -0.00509 0.00388
K7 0.00232 0.00415 -0.00120
K8 0.00216 0.00367 -0.00033
Mn1 -0.00028 -0.01090 -0.00150
Co1 -0.01253 0.08586 -0.18251
Co2 0.00038 -0.00904 -0.00304
Cu1 0.00030 0.00103 0.00125
Cu2 0.00124 -0.00020 0.02297
Zn1 -0.00002 0.00094 -0.00317
Zn2 0.00065 0.00203 0.00121
Pt1 0.00143 -0.00266 0.02016

Co1 moved by 0.00001 0.00675 -0.01339; energy -78396.360161
F1 -0.00201 0.03363 -0.01105
F2 0.00433 -0.00372 -0.00084
F3 -0.00008 -0.00151 0.00491
F4 -0.00009 0.00798 0.00247
F5 -0.00029 -0.00024 0.00164
F6 -0.00061 -0.00246 -0.00139
F7 -0.00241 0.02374 -0.01019
F8 -0.00504 0.00398 -0.01071
F9 0.00176 0.00316 -0.06978
F10 -0.00067 -0.01263 0.00531
F11 -0.00459 -0.00006 0.00330
F12 -0.00166 0.00264 -0.03960
F13 -0.00059 0.00048 -0.00078
F14 -0.00359 -0.00362 -0.00060
F15 0.00006 -0.00094 -0.00021
F16 0.00007 0.00834 0.00159
F17 -0.00042 0.00012 0.00183
F18 -0.00022 -0.00179 0.00494
F19 0.00023 0.00016 -0.00137
F20 -0.00150 0.00387 -0.01057
F21 -0.00023 0.00084 -0.00117
F22 0.00046 -0.00359 0.00167
F23 0.00394 0.00019 0.00329
F24 -0.00045 0.00088 0.00052
K1 -0.00747 0.00646 -0.00407
K2 0.00659 0.00562 -0.00455
K3 0.00298 -0.00473 0.00117
K4 0.00248 -0.00518 0.00078
K5 0.00831 0.00730 -0.00421
K6 -0.00671 0.00580 -0.00420
K7 -0.00274 -0.00487 0.00127
K8 -0.00247 -0.00462 0.00104
Mn1 -0.00039 0.01084 0.00064
Co1 0.01075 -0.08766 0.18636
Co2 0.00027 0.01146 -0.00077
Cu1 -0.00001 -0.00201 -0.00206
Cu2 0.00109 0.00213 -0.02321
Zn1 -0.00054 -0.00141 0.00245
Zn2 0.00102 -0.00053 -0.00241
Pt1 0.00045 0.00193 -0.02145

Co2 moved by 0.01500 -0.00001 -0.00001; energy -78396.359934
F1 -0.00585 0.00076 0.00024
F2 0.08199 0.00108 0.00398
F3 -0.00573 0.00033 0.00023
F4 -0.00149 0.00152 -0.00044
F5 0.00297 -0.00078 -0.00126
F6 -0.00644 -0.00085 0.00083
F7 0.01121 0.00108 -0.00096
F8 0.00030 0.00147 -0.00008
F9 0.00038 0.00048 0.00051
F10 -0.00094 -0.00223 -0.00015
F11 -0.00127 0.00053 0.00063
F12 -0.00040 -0.00020 0.00026
F13 0.01123 0.00207 -0.00102
F14 0.07539 0.00065 0.00471
F15 0.01096 0.00201 -0.00348
F16 0.00123 0.00220 -0.00012
F17 -0.00370 0.00077 0.00028
F18 0.01040 0.00215 -0.00694
F19 -0.00579 0.00049 0.00014
F20 0.00080 -0.00158 -0.00040
F21 0.00004 -0.00007 -0.00075
F22 0.00069 -0.00109 -0.00016
F23 0.00152 -0.00035 -0.00103
F24 -0.00027 0.00013 0.00122
K1 0.00147 0.00529 0.00552
K2 0.00162 0.00599 0.00558
K3 0.00180 -0.00543 0.00525
K4 0.00188 0.00505 -0.00499
K5 0.00219 -0.00410 -0.00447
K6 0.00166 -0.00587 -0.00597
K7 0.00125 0.00438 -0.00439
K8 0.00200 -0.00677 0.00602
Mn1 0.04325 -0.00029 -0.00256
Co1 -0.00021 -0.00115 0.00083
Co2 -0.23733 -0.00828 0.00688
Cu1 0.00153 -0.00057 -0.00033
Cu2 0.00270 0.00084 0.00001
Zn1 -0.00009 -0.00040 -0.00059
Zn2 -0.00082 0.00094 -0.00130
Pt1 -0.00014 -0.00019 -0.00170

Co2 moved by -0.01500 0.00001 0.00001; energy -78396.359923
F1 0.00639 0.00026 -0.00020
F2 -0.07177 -0.00253 -0.00330
F3 0.00575 0.00028 0.00024
F4 0.00127 0.00175 -0.00023
F5 0.00232 0.00027 0.00061
F6 0.00579 -0.00092 -0.00010
F7 -0.01232 -0.00364 0.00155
F8 -0.00007 -0.00175 -0.00040
F9 0.00031 0.00065 0.00039
F10 -0.00056 -0.00318 -0.00009
F11 -0.00132 -0.00076 -0.00077
F12 0.00009 -0.00021 0.00052
F13 -0.01241 -0.00052 0.00163
F14 -0.08445 -0.00202 -0.00496
F15 -0.01149 -0.00160 0.00622
F16 -0.00112 0.00340 -0.00024
F17 -0.00340 -0.00077 -0.00054
F18 -0.01103 -0.00160 0.00765
F19 0.00624 0.00051 -0.00039
F20 -0.00017 0.00141 -0.00052
F21 0.00020 0.00019 -0.00081
F22 0.00037 -0.00186 -0.00028
F23 0.00026 0.00088 0.00114
F24 -0.00048 -0.00002 0.00150
K1 -0.00140 -0.00496 -0.00468
K2 -0.00146 -0.00631 -0.00615
K3 -0.00136 0.00527 -0.00497
K4 -0.00203 -0.00635 0.00536
K5 -0.00127 0.00571 0.00523
K6 -0.00250 0.00645 0.00557
K7 -0.00163 -0.00518 0.00458
K8 -0.00222 0.00592 -0.00544
Mn1 -0.04389 0.00028 0.00170
Co1 -0.00131 -0.00052 0.00102
Co2 0.23823 0.01057 -0.01045
Cu1 -0.00123 -0.00039 -0.00042
Cu2 -0.00038 0.00102 -0.00051
Zn1 -0.00047 0.00017 -0.00014
Zn2 0.00250 0.00059 0.00026
Pt1 0.00200 -0.00050 0.00041

Co2 moved by -0.00667 0.01343 0.00001; energy -78396.360392
F1 0.00310 -0.00103 -0.00005
F2 -0.03029 0.00865 0.00018
F3 0.00261 0.00119 -0.00006
F4 0.00056 0.00069 0.00044
F5 0.00193 0.00003 0.00001
F6 0.00242 0.00007 0.00031
F7 -0.00454 0.04353 0.00393
F8 0.00897 -0.00675 0.00011
F9 0.00020 -0.00296 0.00461
F10 -0.00067 -0.00267 -0.00141
F11 -0.00050 -0.00051 -0.00036
F12 -0.00024 -0.00289 -0.00296
F13 -0.00577 0.04179 0.00072
F14 -0.03378 0.00834 -0.00031
F15 -0.00384 0.00901 0.00579
F16 -0.00054 0.00404 0.00154
F17 -0.00280 -0.00067 -0.00043
F18 -0.00377 0.00814 0.00582
F19 0.00301 -0.00040 -0.00030
F20 -0.00872 -0.00520 -0.00023
F21 -0.00006 -0.00381 -0.00514
F22 0.00047 -0.00104 -0.00152
F23 -0.00007 0.00061 0.00064
F24 -0.00050 -0.00349 0.00526
K1 0.00430 -0.00081 0.00268
K2 0.00477 -0.00131 0.00226
K3 -0.00544 0.00405 -0.00709
K4 0.00437 -0.00142 -0.00244
K5 -0.00525 0.00443 0.00711
K6 -0.00696 0.00494 0.00763
K7 0.00392 -0.00091 -0.00256
K8 -0.00671 0.00446 -0.00762
Mn1 -0.01974 -0.00172 0.00083
Co1 -0.00068 0.02003 0.00104
Co2 0.09749 -0.14892 -0.01631
Cu1 -0.00058 0.00011 0.00128
Cu2 0.00038 0.00134 0.00132
Zn1 -0.00014 0.02128 -0.00056
Zn2 0.00169 0.00031 -0.00192
Pt1 0.00144 -0.00055 -0.00225

Co2 moved by 0.00667 -0.01343 -0.00001; energy -78396.360364
F1 -0.00258 0.00184 0.00010
F2 0.03295 -0.00978 0.00002
F3 -0.00259 -0.00057 0.00037
F4 -0.00078 0.00258 -0.00112
F5 0.00336 -0.00054 -0.00065
F6 -0.00307 -0.00183 0.00058
F7 0.00387 -0.04068 -0.00297
F8 -0.00874 0.00646 -0.00059
F9 0.00048 0.00403 -0.00362
F10 -0.00084 -0.00276 0.00115
F11 -0.00212 0.00028 0.00019
F12 -0.00008 0.00244 0.00366
F13 0.00426 -0.04580 0.00014
F14 0.03248 -0.01015 0.00066
F15 0.00343 -0.00845 -0.00293
F16 0.00065 0.00156 -0.00189
F17 -0.00428 0.00067 0.00019
F18 0.00301 -0.00776 -0.00522
F19 -0.00254 0.00161 0.00006
F20 0.00935 0.00503 -0.00070
F21 0.00032 0.00400 0.00366
F22 0.00061 -0.00188 0.00110
F23 0.00188 -0.00009 -0.00056
F24 -0.00024 0.00365 -0.00261
K1 -0.00416 0.00103 -0.00187
K2 -0.00469 0.00112 -0.00279
K3 0.00602 -0.00413 0.00741
K4 -0.00446 -0.00003 0.00287
K5 0.00606 -0.00289 -0.00631
K6 0.00627 -0.00429 -0.00807
K7 -0.00436 0.00025 0.00270
K8 0.00634 -0.00539 0.00815
Mn1 0.01909 0.00170 -0.00170
Co1 -0.00079 -0.02131 0.00081
Co2 -0.09687 0.15151 0.01197
Cu1 0.00087 -0.00109 -0.00214
Cu2 0.00195 0.00053 -0.00169
Zn1 -0.00045 -0.02193 -0.00017
Zn2 -0.00002 0.00121 0.00091
Pt1 0.00043 -0.00013 0.00091

Co2 moved by -0.00001 -0.00675 0.01339; energy -78396.360052
F1 -0.00002 0.00062 0.00120
F2 0.00073 -0.00408 0.00978
F3 0.00011 -0.00040 0.00014
F4 -0.00013 0.00492 -0.00211
F5 -0.00045 -0.00040 -0.00231
F6 0.00009 -0.00163 0.00047
F7 -0.00233 -0.01791 0.00970
F8 -0.00396 0.00284 0.00060
F9 0.00026 0.00261 -0.00366
F10 -0.00087 -0.00947 -0.00184
F11 0.00356 0.00011 -0.00433
F12 -0.00001 0.00088 0.00136
F13 -0.00177 -0.02158 0.01083
F14 0.00078 -0.00370 0.00980
F15 -0.00521 -0.00442 0.06597
F16 -0.00003 0.01242 -0.00602
F17 -0.00056 0.00003 -0.00221
F18 -0.00861 -0.00324 0.07384
F19 -0.00002 0.00120 0.00124
F20 0.00415 0.00277 0.00045
F21 0.00037 0.00177 0.00203
F22 0.00044 -0.00747 -0.00344
F23 -0.00393 0.00042 -0.00410
F24 -0.00032 0.00228 -0.00174
K1 0.00212 0.00405 -0.00009
K2 0.00291 0.00505 -0.00098
K3 0.00697 -0.00599 0.00463
K4 -0.00723 -0.00730 0.00409
K5 -0.00173 0.00478 -0.00032
K6 -0.00310 0.00531 -0.00145
K7 -0.00678 -0.00620 0.00412
K8 0.00732 -0.00747 0.00482
Mn1 0.00142 0.00134 -0.00390
Co1 -0.00084 -0.01020 0.00021
Co2 0.01253 0.06886 -0.21073
Cu1 0.00023 0.00073 0.00114
Cu2 0.00108 0.00190 0.00181
Zn1 -0.00043 -0.01149 -0.00189
Zn2 0.00135 -0.00030 0.02245
Pt1 0.00189 -0.00166 0.02044

Co2 moved by 0.00001 0.00675 -0.01339; energy -78396.360122
F1 0.00056 0.00022 -0.00114
F2 0.00000 0.00249 -0.00965
F3 -0.00010 0.00102 0.00015
F4 -0.00010 -0.00167 0.00143
F5 0.00569 -0.00011 0.00165
F6 -0.00073 -0.00014 0.00046
F7 0.00129 0.01634 -0.00879
F8 0.00419 -0.00311 -0.00108
F9 0.00044 -0.00153 0.00452
F10 -0.00063 0.00399 0.00157
F11 -0.00623 -0.00033 0.00422
F12 -0.00030 -0.00131 -0.00057
F13 0.00053 0.02161 -0.01039
F14 -0.00009 0.00241 -0.00936
F15 0.00526 0.00434 -0.07066
F16 0.00014 -0.00684 0.00569
F17 -0.00649 -0.00003 0.00194
F18 0.00714 0.00423 -0.06537
F19 0.00047 -0.00002 -0.00149
F20 -0.00352 -0.00294 -0.00137
F21 -0.00012 -0.00162 -0.00361
F22 0.00062 0.00460 0.00305
F23 0.00580 0.00012 0.00423
F24 -0.00043 -0.00213 0.00451
K1 -0.00200 -0.00378 0.00080
K2 -0.00282 -0.00529 0.00055
K3 -0.00636 0.00583 -0.00443
K4 0.00723 0.00599 -0.00363
K5 0.00258 -0.00322 0.00099
K6 0.00234 -0.00467 0.00118
K7 0.00625 0.00540 -0.00400
K8 -0.00772 0.00661 -0.00415
Mn1 -0.00208 -0.00135 0.00302
Co1 -0.00067 0.00867 0.00165
Co2 -0.01163 -0.06594 0.20641
Cu1 0.00006 -0.00172 -0.00197
Cu2 0.00124 -0.00002 -0.00222
Zn1 -0.00014 0.01109 0.00114
Zn2 0.00033 0.00175 -0.02381
Pt1 -0.00003 0.00106 -0.02149

Cu1 moved by 0.01500 -0.00001 -0.00001; energy -78396.359278
F1 0.00026 0.00071 0.00003
F2 0.00094 -0.00141 -0.00082
F3 0.00010 0.00019 0.00038
F4 0.01143 0.00067 -0.00002
F5 0.11245 0.00060 0.00720
F6 0.01061 -0.00084 -0.00123
F7 -0.00178 -0.00122 0.00022
F8 0.00054 -0.00076 -0.00113
F9 -0.00360 0.00055 0.00044
F10 -0.00472 -0.00264 0.00004
F11 -0.00076 -0.00164 -0.00004
F12 -0.00021 -0.00023 0.00030
F13 -0.00055 0.00099 0.00034
F14 -0.00010 0.00019 0.00075
F15 -0.00028 0.00015 0.00133
F16 -0.00379 0.00273 0.00000
F17 0.12221 0.00122 0.00883
F18 -0.00423 0.00033 0.00071
F19 0.00150 0.00005 0.00005
F20 0.00031 0.00063 0.00008
F21 0.01095 0.00006 -0.00291
F22 0.01169 -0.00098 0.00007
F23 0.00132 0.00176 0.00014
F24 -0.00024 0.00007 0.00123
K1 0.00161 -0.00501 0.00517
K2 0.00199 -0.00566 -0.00554
K3 0.00182 0.00516 0.00504
K4 0.00197 0.00446 -0.00466
K5 0.00219 0.00597 -0.00427
K6 0.00116 0.00602 0.00517
K7 0.00166 -0.00551 -0.00464
K8 0.00172 -0.00608 0.00542
Mn1 -0.00178 0.00007 -0.00141
Co1 0.00065 -0.00078 0.00107
Co2 0.00170 0.00104 -0.00188
Cu1 -0.32471 -0.00166 -0.01111
Cu2 0.00123 0.00107 -0.00034
Zn1 -0.00163 -0.00012 -0.00095
Zn2 0.00083 0.00046 -0.00068
Pt1 0.04555 -0.00061 -0.00240

Cu1 moved by -0.01500 0.00001 0.00001; energy -78396.359274
F1 0.00028 0.00016 0.00001
F2 0.00030 -0.00020 0.00098
F3 -0.00009 0.00041 -0.00001
F4 -0.01168 0.00293 -0.00066
F5 -0.12154 -0.00121 -0.00889
F6 -0.01133 -0.00094 0.00258
F7 0.00074 -0.00123 0.00033
F8 -0.00030 0.00048 0.00065
F9 0.00430 0.00054 0.00050
F10 0.00322 -0.00279 -0.00030
F11 -0.00190 0.00140 -0.00010
F12 -0.00010 -0.00023 0.00042
F13 -0.00067 0.00047 0.00034
F14 0.00029 -0.00147 -0.00033
F15 -0.00007 0.00033 0.00107
F16 0.00390 0.00285 -0.00034
F17 -0.11479 -0.00107 -0.00800
F18 0.00340 0.00018 0.00032
F19 -0.00104 0.00108 -0.00029
F20 0.00031 -0.00080 -0.00100
F21 -0.01063 0.00010 0.00099
F22 -0.01064 -0.00224 -0.00048
F23 0.00053 -0.00123 -0.00004
F24 -0.00051 0.00009 0.00145
K1 -0.00148 0.00532 -0.00443
K2 -0.00189 0.00546 0.00508
K3 -0.00130 -0.00529 -0.00487
K4 -0.00206 -0.00589 0.00515
K5 -0.00133 -0.00437 0.00494
K6 -0.00194 -0.00532 -0.00546
K7 -0.00210 0.00474 0.00473
K8 -0.00202 0.00510 -0.00473
Mn1 0.00114 -0.00008 0.00057
Co1 -0.00215 -0.00066 0.00079
Co2 -0.00106 0.00129 -0.00194
Cu1 0.32491 0.00062 0.01014
Cu2 0.00109 0.00090 -0.00007
Zn1 0.00106 -0.00036 0.00017
Zn2 0.00084 0.00096 -0.00051
Pt1 -0.04367 -0.00006 0.00123

Cu1 moved by -0.00667 0.01343 0.00001; energy -78396.360200
F1 0.00028 0.00046 -0.00132
F2 -0.00037 -0.00053 0.00055
F3 -0.00020 -0.00305 0.00415
F4 -0.00556 0.03990 -0.00073
F5 -0.04985 0.01460 -0.00390
F6 -0.00517 0.00434 0.00174
F7 0.00004 -0.00193 0.00101
F8 -0.00104 0.00013 0.00011
F9 0.00209 0.00134 0.00014
F10 0.00105 -0.00056 -0.00024
F11 -0.01292 -0.00554 -0.00020
F12 -0.00014 -0.00348 -0.00379
F13 -0.00063 0.00066 -0.00093
F14 0.00110 -0.00135 0.00000
F15 -0.00032 -0.00328 -0.00227
F16 0.00176 0.00293 -0.00025
F17 -0.05431 0.01548 -0.00372
F18 0.00129 0.00097 0.00039
F19 -0.00036 0.00178 0.00171
F20 0.00134 -0.00058 -0.00078
F21 -0.00464 0.00529 -0.00005
F22 -0.00473 0.04052 -0.00042
F23 0.01211 -0.00658 -0.00006
F24 -0.00052 -0.00320 0.00471
K1 -0.00559 0.00421 -0.00654
K2 -0.00627 0.00426 0.00720
K3 0.00450 -0.00082 0.00246
K4 0.00415 -0.00155 -0.00234
K5 0.00468 0.00024 -0.00234
K6 0.00423 -0.00043 0.00243
K7 -0.00603 0.00339 0.00668
K8 -0.00608 0.00347 -0.00679
Mn1 0.00025 -0.00044 -0.00191
Co1 -0.00140 -0.00011 0.00265
Co2 -0.00037 0.00178 -0.00037
Cu1 0.14341 -0.15321 0.00449
Cu2 0.00146 0.02155 0.00031
Zn1 0.00032 -0.00078 -0.00137
Zn2 0.00106 0.02202 -0.00076
Pt1 -0.01863 -0.00191 0.00036

Cu1 moved by 0.00667 -0.01343 -0.00001; energy -78396.360214
F1 0.00027 0.00039 0.00135
F2 0.00157 -0.00107 -0.00043
F3 0.00022 0.00371 -0.00389
F4 0.00515 -0.04124 0.00008
F5 0.05281 -0.01580 0.00309
F6 0.00451 -0.00606 -0.00135
F7 -0.00109 -0.00052 -0.00046
F8 0.00133 -0.00041 -0.00055
F9 -0.00139 -0.00025 0.00084
F10 -0.00253 -0.00478 -0.00002
F11 0.01026 0.00530 0.00007
F12 -0.00016 0.00307 0.00461
F13 -0.00059 0.00085 0.00163
F14 -0.00088 0.00006 0.00038
F15 -0.00004 0.00371 0.00454
F16 -0.00167 0.00254 -0.00010
F17 0.04954 -0.01478 0.00363
F18 -0.00212 -0.00047 0.00061
F19 0.00081 -0.00067 -0.00194
F20 -0.00077 0.00041 -0.00010
F21 0.00489 -0.00513 -0.00095
F22 0.00597 -0.03909 -0.00004
F23 -0.01027 0.00709 0.00017
F24 -0.00024 0.00331 -0.00190
K1 0.00565 -0.00397 0.00719
K2 0.00631 -0.00453 -0.00756
K3 -0.00401 0.00080 -0.00230
K4 -0.00425 0.00025 0.00283
K5 -0.00381 0.00123 0.00301
K6 -0.00499 0.00101 -0.00271
K7 0.00565 -0.00409 -0.00667
K8 0.00585 -0.00437 0.00757
Mn1 -0.00089 0.00044 0.00131
Co1 -0.00011 -0.00132 -0.00086
Co2 0.00102 0.00054 -0.00337
Cu1 -0.14309 0.15244 -0.00537
Cu2 0.00084 -0.01993 -0.00072
Zn1 -0.00089 0.00030 0.00034
Zn2 0.00064 -0.02022 -0.00043
Pt1 0.02050 0.00125 -0.00153

Cu1 moved by -0.00001 -0.00675 0.01339; energy -78396.360465
F1 0.00015 -0.00435 -0.00257
F2 -0.00288 -0.00075 -0.00315
F3 0.00000 0.00234 -0.00309
F4 0.00036 -0.01885 0.00492
F5 0.00805 -0.00806 0.01578
F6 -0.00339 -0.00404 0.04154
F7 -0.00051 0.00039 -0.00128
F8 -0.00381 -0.00001 -0.00377
F9 0.00050 -0.00004 0.00164
F10 -0.00090 -0.00399 0.00092
F11 0.00410 0.00299 0.00111
F12 -0.00010 0.00103 0.00217
F13 -0.00076 -0.00496 -0.00274
F14 0.00335 -0.00053 -0.00324
F15 0.00002 0.00163 0.00279
F16 -0.00010 0.00263 0.00085
F17 0.00140 -0.00778 0.01556
F18 0.00012 -0.00032 0.00135
F19 0.00002 0.00898 -0.00688
F20 0.00430 0.00009 -0.00415
F21 -0.00202 -0.00159 0.03539
F22 0.00101 -0.02126 0.00596
F23 -0.00453 0.00334 0.00121
F24 -0.00036 0.00216 -0.00170
K1 0.00665 -0.00583 0.00442
K2 -0.00241 0.00444 -0.00158
K3 0.00247 0.00410 -0.00062
K4 -0.00710 -0.00660 0.00381
K5 -0.00649 -0.00548 0.00414
K6 0.00201 0.00472 -0.00120
K7 -0.00263 0.00407 -0.00080
K8 0.00688 -0.00642 0.00426
Mn1 0.00055 -0.00146 0.01985
Co1 -0.00088 0.00040 0.00238
Co2 0.00040 0.00261 -0.00024
Cu1 -0.00872 0.07678 -0.14702
Cu2 0.00095 -0.00938 -0.00180
Zn1 0.00038 -0.00155 0.02102
Zn2 0.00077 -0.01006 -0.00201
Pt1 0.00314 0.00064 -0.00321

Cu1 moved by 0.00001 0.00675 -0.01339; energy -78396.360466
F1 0.00040 0.00527 0.00263
F2 0.00417 -0.00083 0.00333
F3 0.00001 -0.00172 0.00356
F4 -0.00056 0.02040 -0.00610
F5 -0.00221 0.00752 -0.01630
F6 0.00308 0.00182 -0.04538
F7 -0.00054 -0.00283 0.00184
F8 0.00398 -0.00028 0.00326
F9 0.00020 0.00113 -0.00061
F10 -0.00060 -0.00139 -0.00119
F11 -0.00678 -0.00322 -0.00124
F12 -0.00020 -0.00149 -0.00152
F13 -0.00047 0.00635 0.00338
F14 -0.00322 -0.00074 0.00369
F15 -0.00036 -0.00114 -0.00032
F16 0.00021 0.00292 -0.00119
F17 -0.00907 0.00781 -0.01596
F18 -0.00096 0.00083 -0.00040
F19 0.00043 -0.00784 0.00663
F20 -0.00361 -0.00027 0.00319
F21 0.00207 0.00225 -0.03296
F22 0.00003 0.02007 -0.00589
F23 0.00639 -0.00281 -0.00111
F24 -0.00038 -0.00203 0.00429
K1 -0.00662 0.00617 -0.00361
K2 0.00251 -0.00466 0.00100
K3 -0.00196 -0.00420 0.00091
K4 0.00691 0.00513 -0.00339
K5 0.00745 0.00712 -0.00340
K6 -0.00278 -0.00405 0.00079
K7 0.00220 -0.00482 0.00101
K8 -0.00707 0.00541 -0.00365
Mn1 -0.00121 0.00138 -0.02095
Co1 -0.00062 -0.00185 -0.00053
Co2 0.00025 -0.00026 -0.00357
Cu1 0.00889 -0.07783 0.14699
Cu2 0.00138 0.01140 0.00137
Zn1 -0.00094 0.00114 -0.02150
Zn2 0.00090 0.01142 0.00086
Pt1 -0.00126 -0.00131 0.00204

Cu2 moved by 0.01500 -0.00001 -0.00001; energy -78396.360636
F1 0.00142 0.00020 0.00010
F2 0.00067 -0.00021 0.00070
F3 0.01867 0.00036 -0.00239
F4 0.00556 0.00089 -0.00051
F5 0.00278 0.00093 -0.00026
F6 -0.00021 -0.00114 0.00062
F7 -0.00049 -0.00110 0.00030
F8 0.00045 -0.00070 -0.00099
F9 0.00028 0.00071 0.00033
F10 0.00458 -0.00225 -0.00023
F11 0.03078 0.00171 0.00082
F12 0.01755 -0.00007 -0.00050
F13 -0.00189 0.00069 0.00031
F14 0.00049 -0.00107 -0.00065
F15 -0.00659 0.00031 0.00170
F16 -0.00654 0.00285 -0.00007
F17 -0.00335 -0.00122 -0.00013
F18 -0.00058 0.00006 0.00064
F19 0.00021 0.00073 -0.00010
F20 0.00054 0.00038 0.00025
F21 -0.00004 0.00022 -0.00091
F22 -0.00583 -0.00138 -0.00010
F23 0.03332 -0.00116 0.00075
F24 -0.00673 0.00010 0.00107
K1 0.00182 -0.00499 -0.00474
K2 0.00179 -0.00511 0.00440
K3 0.00224 -0.00560 0.00557
K4 0.00184 -0.00610 -0.00499
K5 0.00208 0.00616 0.00540
K6 0.00130 0.00520 -0.00462
K7 0.00188 0.00508 -0.00535
K8 0.00157 0.00492 0.00572
Mn1 -0.00197 0.00003 -0.00098
Co1 -0.00174 -0.00084 0.00098
Co2 0.00186 0.00107 -0.00199
Cu1 0.00022 -0.00030 -0.00046
Cu2 -0.14457 0.00102 0.00243
Zn1 0.00117 -0.00028 -0.00019
Zn2 0.04380 0.00057 -0.00134
Pt1 0.00169 -0.00070 -0.00061

Cu2 moved by -0.01500 0.00001 0.00001; energy -78396.360599
F1 -0.00088 0.00069 -0.00006
F2 0.00053 -0.00139 -0.00056
F3 -0.01862 0.00024 0.00208
F4 -0.00575 0.00297 -0.00016
F5 0.00246 -0.00141 -0.00039
F6 -0.00043 -0.00057 0.00014
F7 -0.00056 -0.00139 0.00023
F8 -0.00028 0.00042 0.00052
F9 0.00041 0.00037 0.00065
F10 -0.00606 -0.00399 -0.00003
F11 -0.03813 -0.00221 -0.00109
F12 -0.01791 -0.00041 0.00182
F13 0.00067 0.00075 0.00036
F14 -0.00027 -0.00021 0.00105
F15 0.00625 0.00015 0.00050
F16 0.00664 0.00245 -0.00028
F17 -0.00369 0.00126 -0.00012
F18 -0.00025 0.00042 0.00033
F19 0.00024 0.00044 -0.00012
F20 0.00015 -0.00055 -0.00116
F21 0.00029 0.00000 -0.00050
F22 0.00690 -0.00132 -0.00031
F23 -0.02715 0.00148 -0.00059
F24 0.00599 0.00004 0.00180
K1 -0.00176 0.00516 0.00546
K2 -0.00176 0.00476 -0.00485
K3 -0.00166 0.00562 -0.00541
K4 -0.00186 0.00482 0.00549
K5 -0.00115 -0.00471 -0.00474
K6 -0.00201 -0.00464 0.00435
K7 -0.00238 -0.00570 0.00542
K8 -0.00192 -0.00575 -0.00503
Mn1 0.00131 -0.00006 0.00004
Co1 0.00024 -0.00059 0.00095
Co2 -0.00122 0.00129 -0.00170
Cu1 0.00008 -0.00105 -0.00037
Cu2 0.14721 0.00140 -0.00267
Zn1 -0.00174 -0.00021 -0.00067
Zn2 -0.04214 0.00093 0.00016
Pt1 0.00021 0.00050 -0.00056

Cu2 moved by -0.00667 0.01343 0.00001; energy -78396.360241
F1 -0.00029 0.00175 0.00160
F2 0.00145 -0.00115 -0.00008
F3 -0.00821 0.01825 -0.00020
F4 -0.00164 0.06103 0.00033
F5 0.00978 -0.00503 -0.00017
F6 -0.00076 -0.00434 0.00629
F7 -0.00052 -0.00091 -0.00086
F8 -0.00089 0.00012 -0.00008
F9 0.00048 -0.00149 0.00414
F10 -0.00437 0.04652 0.00025
F11 -0.01736 0.00350 -0.00059
F12 -0.00790 0.01678 0.00140
F13 -0.00007 -0.00026 0.00097
F14 -0.00093 -0.00023 0.00075
F15 0.00270 0.00112 0.00162
F16 0.00298 0.00126 -0.00025
F17 -0.01073 -0.00366 -0.00026
F18 -0.00062 -0.00170 -0.00314
F19 0.00025 0.00087 -0.00143
F20 0.00111 -0.00016 -0.00097
F21 0.00041 -0.00344 -0.00653
F22 0.00338 -0.00122 -0.00029
F23 -0.01122 0.00622 -0.00030
F24 0.00244 0.00098 0.00047
K1 -0.00541 0.00411 0.00716
K2 -0.00530 0.00400 -0.00663
K3 -0.00624 0.00357 -0.00729
K4 -0.00657 0.00298 0.00735
K5 0.00455 0.00025 0.00258
K6 0.00327 0.00002 -0.00246
K7 0.00450 -0.00161 -0.00239
K8 0.00470 -0.00160 0.00278
Mn1 0.00029 -0.00057 -0.00255
Co1 -0.00038 -0.00089 -0.00026
Co2 -0.00044 0.00159 -0.00072
Cu1 0.00022 0.02025 -0.00033
Cu2 0.06550 -0.18667 -0.00096
Zn1 -0.00087 0.00027 0.00197
Zn2 -0.01817 -0.00058 -0.00012
Pt1 0.00089 0.02006 -0.00079

Cu2 moved by 0.00667 -0.01343 -0.00001; energy -78396.360229
F1 0.00083 -0.00085 -0.00156
F2 -0.00023 -0.00045 0.00027
F3 0.00825 -0.01762 0.00013
F4 0.00211 -0.05206 -0.00092
F5 -0.00452 0.00450 -0.00047
F6 0.00009 0.00253 -0.00536
F7 -0.00052 -0.00156 0.00141
F8 0.00109 -0.00040 -0.00043
F9 0.00023 0.00261 -0.00329
F10 0.00240 -0.05754 -0.00053
F11 0.01335 -0.00425 0.00041
F12 0.00759 -0.01722 -0.00035
F13 -0.00116 0.00170 -0.00030
F14 0.00113 -0.00106 -0.00030
F15 -0.00305 -0.00065 0.00086
F16 -0.00285 0.00453 -0.00010
F17 0.00367 0.00364 0.00000
F18 -0.00019 0.00221 0.00426
F19 0.00020 0.00029 0.00119
F20 -0.00044 -0.00001 0.00001
F21 -0.00017 0.00358 0.00494
F22 -0.00234 -0.00184 -0.00012
F23 0.01471 -0.00541 0.00041
F24 -0.00319 -0.00084 0.00212
K1 0.00562 -0.00382 -0.00647
K2 0.00548 -0.00422 0.00622
K3 0.00666 -0.00369 0.00740
K4 0.00639 -0.00439 -0.00680
K5 -0.00371 0.00138 -0.00188
K6 -0.00407 0.00071 0.00214
K7 -0.00491 0.00080 0.00251
K8 -0.00497 0.00059 -0.00212
Mn1 -0.00095 0.00055 0.00153
Co1 -0.00114 -0.00055 0.00228
Co2 0.00109 0.00076 -0.00315
Cu1 0.00011 -0.02098 -0.00049
Cu2 -0.06370 0.18872 0.00063
Zn1 0.00032 -0.00075 -0.00263
Zn2 0.01986 0.00207 -0.00106
Pt1 0.00094 -0.02101 -0.00037

Cu2 moved by -0.00001 -0.00675 0.01339; energy -78396.359700
F1 0.00021 0.00984 -0.00729
F2 0.00485 -0.00069 -0.00383
F3 -0.00275 -0.00969 0.10309
F4 -0.00054 -0.02626 0.01161
F5 -0.00066 0.00184 0.00054
F6 -0.00041 0.00126 -0.00455
F7 -0.00030 -0.00762 -0.00300
F8 -0.00453 0.00002 -0.00393
F9 0.00048 0.00172 -0.00345
F10 -0.00031 -0.02827 0.00802
F11 -0.00102 -0.00252 0.00943
F12 -0.00126 -0.00926 0.08221
F13 -0.00062 0.00302 -0.00152
F14 -0.00467 -0.00060 -0.00361
F15 0.00012 -0.00032 0.00191
F16 0.00000 0.00364 0.00089
F17 -0.00026 0.00207 0.00086
F18 -0.00013 0.00103 0.00201
F19 0.00018 -0.00529 -0.00336
F20 0.00540 -0.00029 -0.00441
F21 -0.00006 0.00138 0.00161
F22 0.00045 -0.00197 0.00116
F23 0.00117 -0.00242 0.00960
F24 -0.00038 -0.00074 0.00261
K1 -0.00273 0.00468 -0.00064
K2 0.00679 -0.00630 0.00324
K3 0.00821 -0.00647 0.00415
K4 -0.00299 0.00453 -0.00042
K5 0.00315 0.00524 -0.00062
K6 -0.00705 -0.00595 0.00343
K7 -0.00813 -0.00677 0.00397
K8 0.00261 0.00459 -0.00047
Mn1 0.00010 -0.00194 0.02260
Co1 -0.00086 -0.00163 0.02414
Co2 0.00060 0.00261 0.00034
Cu1 -0.00001 -0.01049 -0.00179
Cu2 0.00364 0.09577 -0.25152
Zn1 -0.00048 0.00138 0.00153
Zn2 0.00134 0.00162 -0.00397
Pt1 0.00084 -0.01076 -0.00057

Cu2 moved by 0.00001 0.00675 -0.01339; energy -78396.359723
F1 0.00033 -0.00895 0.00734
F2 -0.00361 -0.00092 0.00398
F3 0.00241 0.01064 -0.09218
F4 0.00033 0.03069 -0.01197
F5 0.00591 -0.00235 -0.00119
F6 -0.00025 -0.00305 0.00536
F7 -0.00074 0.00518 0.00355
F8 0.00476 -0.00028 0.00345
F9 0.00022 -0.00061 0.00438
F10 -0.00118 0.02167 -0.00863
F11 -0.00131 0.00230 -0.00954
F12 0.00104 0.00824 -0.09118
F13 -0.00060 -0.00158 0.00219
F14 0.00484 -0.00070 0.00402
F15 -0.00046 0.00078 0.00051
F16 0.00011 0.00201 -0.00125
F17 -0.00679 -0.00206 -0.00112
F18 -0.00070 -0.00053 -0.00097
F19 0.00027 0.00642 0.00311
F20 -0.00477 0.00013 0.00349
F21 0.00030 -0.00120 -0.00309
F22 0.00062 -0.00099 -0.00156
F23 0.00042 0.00296 -0.00950
F24 -0.00037 0.00089 0.00004
K1 0.00286 -0.00441 0.00146
K2 -0.00661 0.00601 -0.00373
K3 -0.00780 0.00644 -0.00395
K4 0.00289 -0.00591 0.00084
K5 -0.00229 -0.00368 0.00136
K6 0.00620 0.00656 -0.00375
K7 0.00779 0.00609 -0.00386
K8 -0.00289 -0.00552 0.00108
Mn1 -0.00076 0.00196 -0.02340
Co1 -0.00065 0.00015 -0.02231
Co2 0.00005 -0.00026 -0.00416
Cu1 0.00031 0.00949 0.00098
Cu2 -0.00113 -0.09376 0.25026
Zn1 -0.00008 -0.00186 -0.00226
Zn2 0.00033 -0.00011 0.00278
Pt1 0.00104 0.01013 -0.00058

Zn1 moved by 0.01500 -0.00001 -0.00001; energy -78396.360605
F1 -0.00651 0.00017 0.00017
F2 0.00081 -0.00244 0.00001
F3 -0.00010 0.00021 0.00030
F4 -0.00019 0.00127 -0.00039
F5 0.00261 -0.00092 -0.00087
F6 -0.00019 -0.00063 0.00045
F7 -0.00695 -0.00131 0.00040
F8 0.03907 -0.00027 -0.00074
F9 -0.00594 0.00033 0.00031
F10 -0.00200 -0.00271 -0.00010
F11 -0.00114 -0.00068 -0.00095
F12 -0.00565 -0.00040 0.00062
F13 0.00834 0.00070 0.00045
F14 0.00026 0.00102 0.00022
F15 0.00003 0.00008 0.00122
F16 0.00023 0.00274 -0.00017
F17 -0.00320 0.00046 0.00066
F18 -0.00041 0.00047 0.00047
F19 0.00925 0.00051 -0.00012
F20 0.03695 0.00014 -0.00250
F21 0.00895 0.00005 0.00183
F22 0.00191 -0.00108 -0.00031
F23 0.00122 0.00090 0.00094
F24 0.00839 0.00009 0.00119
K1 0.00174 0.00595 -0.00511
K2 0.00172 -0.00554 0.00495
K3 0.00230 0.00581 0.00613
K4 0.00178 0.00481 0.00553
K5 0.00211 -0.00484 0.00576
K6 0.00119 0.00592 -0.00569
K7 0.00169 -0.00630 -0.00572
K8 0.00148 -0.00594 -0.00527
Mn1 -0.00024 -0.00008 -0.00040
Co1 0.04453 -0.00041 0.00141
Co2 0.00052 0.00134 -0.00193
Cu1 -0.00120 -0.00048 0.00039
Cu2 0.00261 0.00101 -0.00037
Zn1 -0.14727 -0.00029 -0.00166
Zn2 -0.00096 0.00066 -0.00051
Pt1 0.00227 -0.00032 -0.00058

Zn1 moved by -0.01500 0.00001 0.00001; energy -78396.360612
F1 0.00704 0.00061 -0.00013
F2 0.00044 0.00084 0.00014
F3 0.00011 0.00039 0.00003
F4 -0.00003 0.00194 -0.00031
F5 0.00261 0.00041 0.00021
F6 -0.00046 -0.00116 0.00043
F7 0.00591 -0.00102 0.00016
F8 -0.03279 -0.00008 0.00032
F9 0.00663 0.00078 0.00072
F10 0.00050 -0.00276 -0.00016
F11 -0.00147 0.00044 0.00083
F12 0.00534 -0.00005 0.00003
F13 -0.00957 0.00041 0.00022
F14 -0.00010 -0.00230 0.00020
F15 -0.00037 0.00041 0.00114
F16 -0.00012 0.00291 -0.00015
F17 -0.00382 -0.00046 -0.00092
F18 -0.00042 0.00005 0.00061
F19 -0.00881 0.00099 -0.00012
F20 -0.04266 -0.00038 0.00197
F21 -0.00863 0.00011 -0.00293
F22 -0.00085 -0.00180 -0.00010
F23 0.00057 -0.00037 -0.00083
F24 -0.00915 0.00006 0.00116
K1 -0.00157 -0.00574 0.00595
K2 -0.00156 0.00535 -0.00551
K3 -0.00184 -0.00584 -0.00585
K4 -0.00182 -0.00624 -0.00514
K5 -0.00129 0.00634 -0.00499
K6 -0.00202 -0.00521 0.00530
K7 -0.00208 0.00563 0.00591
K8 -0.00182 0.00495 0.00586
Mn1 -0.00042 0.00025 -0.00046
Co1 -0.04603 -0.00105 0.00045
Co2 0.00013 0.00082 -0.00188
Cu1 0.00149 -0.00049 -0.00108
Cu2 -0.00029 0.00089 0.00002
Zn1 0.14696 -0.00008 0.00036
Zn2 0.00263 0.00082 -0.00081
Pt1 -0.00039 -0.00036 -0.00065

Zn1 moved by -0.00667 0.01343 0.00001; energy -78396.360453
F1 0.00321 -0.00064 -0.00006
F2 -0.00840 -0.00605 0.00032
F3 -0.00001 -0.00264 -0.00319
F4 -0.00009 0.00170 -0.00172
F5 0.00190 -0.00007 -0.00001
F6 -0.00012 -0.00454 0.00414
F7 0.00228 -0.00254 0.00014
F8 -0.01578 0.00857 -0.00015
F9 0.00313 0.00167 0.00000
F10 -0.00019 -0.00362 0.00067
F11 -0.00221 0.00021 0.00054
F12 0.00229 0.00078 -0.00007
F13 -0.00407 0.04756 -0.00005
F14 0.00882 -0.00741 0.00021
F15 -0.00044 -0.00308 0.00520
F16 -0.00002 0.00308 -0.00129
F17 -0.00297 0.00006 -0.00036
F18 0.00018 -0.00323 -0.00387
F19 -0.00446 0.04688 0.00067
F20 -0.01728 0.00791 0.00036
F21 -0.00378 0.00824 -0.00164
F22 -0.00008 -0.00051 0.00192
F23 0.00158 -0.00009 -0.00016
F24 -0.00428 0.00806 0.00034
K1 0.00476 -0.00073 -0.00259
K2 -0.00604 0.00395 -0.00808
K3 0.00497 -0.00133 0.00285
K4 0.00482 -0.00131 0.00301
K5 -0.00574 0.00497 -0.00732
K6 0.00442 -0.00060 -0.00321
K7 -0.00677 0.00369 0.00805
K8 -0.00634 0.00362 0.00802
Mn1 -0.00038 0.02134 -0.00040
Co1 -0.02110 -0.00236 0.00114
Co2 0.00001 0.02260 -0.00239
Cu1 0.00084 -0.00097 -0.00224
Cu2 0.00048 0.00142 0.00173
Zn1 0.06483 -0.15500 0.00111
Zn2 0.00157 0.00029 -0.00310
Pt1 0.00048 0.00012 0.00149

Zn1 moved by 0.00667 -0.01343 -0.00001; energy -78396.360453
F1 -0.00264 0.00159 0.00010
F2 0.00964 0.00445 -0.00017
F3 0.00004 0.00326 0.00359
F4 -0.00012 0.00152 0.00103
F5 0.00333 -0.00043 -0.00065
F6 -0.00052 0.00279 -0.00332
F7 -0.00335 0.00004 0.00041
F8 0.01706 -0.00855 -0.00031
F9 -0.00244 -0.00057 0.00089
F10 -0.00131 -0.00185 -0.00092
F11 -0.00041 -0.00045 -0.00065
F12 -0.00260 -0.00122 0.00084
F13 0.00328 -0.04060 0.00062
F14 -0.00865 0.00613 0.00022
F15 0.00009 0.00354 -0.00278
F16 0.00012 0.00256 0.00096
F17 -0.00407 -0.00006 0.00008
F18 -0.00101 0.00371 0.00487
F19 0.00456 -0.05164 -0.00106
F20 0.01697 -0.00842 -0.00123
F21 0.00406 -0.00809 0.00052
F22 0.00114 -0.00237 -0.00233
F23 0.00023 0.00061 0.00030
F24 0.00352 -0.00790 0.00200
K1 -0.00464 0.00106 0.00337
K2 0.00609 -0.00420 0.00747
K3 -0.00446 0.00118 -0.00263
K4 -0.00491 -0.00001 -0.00257
K5 0.00666 -0.00342 0.00814
K6 -0.00520 0.00119 0.00288
K7 0.00627 -0.00442 -0.00781
K8 0.00611 -0.00455 -0.00747
Mn1 -0.00031 -0.02150 -0.00047
Co1 0.01960 0.00091 0.00072
Co2 0.00067 -0.02013 -0.00142
Cu1 -0.00056 0.00000 0.00158
Cu2 0.00183 0.00048 -0.00218
Zn1 -0.06559 0.15498 -0.00172
Zn2 0.00011 0.00120 0.00174
Pt1 0.00140 -0.00080 -0.00262

Zn1 moved by -0.00001 -0.00675 0.01339; energy -78396.360306
F1 0.00038 0.00070 0.00148
F2 0.00502 0.00218 0.00121
F3 0.00008 0.00133 0.00141
F4 -0.00001 -0.00738 -0.00346
F5 -0.00041 -0.00015 -0.00400
F6 -0.00037 0.00128 -0.00036
F7 -0.00038 -0.00032 0.00168
F8 0.00055 -0.00456 0.00840
F9 0.00010 -0.00002 0.00122
F10 -0.00079 0.00011 -0.00189
F11 -0.00661 -0.00023 -0.00452
F12 -0.00011 -0.00091 0.00014
F13 -0.00065 -0.02165 0.00886
F14 -0.00421 0.00240 0.00145
F15 -0.00021 0.00242 -0.00194
F16 0.00005 -0.00314 -0.00350
F17 -0.00005 -0.00002 -0.00369
F18 -0.00092 0.00168 0.00243
F19 0.00046 -0.02356 0.00755
F20 -0.00151 -0.00439 0.00806
F21 0.00260 -0.00424 0.05174
F22 0.00063 0.00978 -0.00772
F23 0.00584 0.00026 -0.00430
F24 0.00016 -0.00391 0.05444
K1 -0.00761 -0.00651 0.00500
K2 0.00767 -0.00675 0.00433
K3 0.00303 0.00497 -0.00074
K4 0.00252 0.00390 -0.00078
K5 0.00803 -0.00576 0.00477
K6 -0.00802 -0.00602 0.00438
K7 -0.00290 0.00464 -0.00068
K8 -0.00261 0.00397 -0.00067
Mn1 -0.00028 -0.01026 -0.00295
Co1 -0.00127 0.00029 -0.00197
Co2 0.00024 -0.00994 -0.00330
Cu1 -0.00040 -0.00138 0.02104
Cu2 0.00139 0.00309 0.00195
Zn1 -0.00098 0.07861 -0.16983
Zn2 0.00084 -0.00153 0.02368
Pt1 0.00073 0.00105 0.00109

Zn1 moved by 0.00001 0.00675 -0.01339; energy -78396.360310
F1 0.00016 0.00025 -0.00144
F2 -0.00377 -0.00378 -0.00106
F3 -0.00006 -0.00073 -0.00109
F4 -0.00021 0.01062 0.00280
F5 0.00567 -0.00034 0.00337
F6 -0.00029 -0.00302 0.00127
F7 -0.00067 -0.00218 -0.00112
F8 -0.00061 0.00429 -0.00888
F9 0.00060 0.00113 -0.00038
F10 -0.00071 -0.00557 0.00163
F11 0.00393 -0.00002 0.00437
F12 -0.00020 0.00046 0.00068
F13 -0.00056 0.02437 -0.00781
F14 0.00439 -0.00369 -0.00103
F15 -0.00013 -0.00197 0.00427
F16 0.00006 0.00873 0.00314
F17 -0.00703 0.00004 0.00345
F18 0.00010 -0.00117 -0.00134
F19 0.00000 0.02365 -0.00823
F20 0.00242 0.00425 -0.00904
F21 -0.00267 0.00393 -0.05986
F22 0.00043 -0.01265 0.00731
F23 -0.00397 0.00025 0.00439
F24 -0.00086 0.00438 -0.04566
K1 0.00762 0.00672 -0.00423
K2 -0.00768 0.00658 -0.00484
K3 -0.00252 -0.00506 0.00089
K4 -0.00261 -0.00528 0.00129
K5 -0.00705 0.00725 -0.00407
K6 0.00736 0.00674 -0.00471
K7 0.00246 -0.00537 0.00075
K8 0.00231 -0.00489 0.00137
Mn1 -0.00037 0.01028 0.00206
Co1 -0.00023 -0.00174 0.00382
Co2 0.00041 0.01224 -0.00048
Cu1 0.00069 0.00035 -0.02196
Cu2 0.00094 -0.00120 -0.00238
Zn1 0.00068 -0.07917 0.16971
Zn2 0.00083 0.00307 -0.02471
Pt1 0.00114 -0.00172 -0.00225

Zn2 moved by 0.01500 -0.00001 -0.00001; energy -78396.360263
F1 -0.00120 0.00046 0.00006
F2 0.00063 -0.00151 -0.00078
F3 -0.00683 0.00028 -0.00007
F4 -0.00664 0.00163 -0.00043
F5 0.00274 -0.00165 -0.00037
F6 -0.00036 -0.00067 0.00028
F7 -0.00074 -0.00141 0.00023
F8 0.00034 0.00044 0.00070
F9 0.00021 0.00042 0.00054
F10 -0.00763 -0.00271 -0.00022
F11 0.06913 0.00108 -0.00164
F12 -0.00702 -0.00027 0.00042
F13 0.00085 0.00093 0.00028
F14 0.00046 -0.00009 0.00135
F15 0.00800 0.00015 0.00312
F16 0.00680 0.00265 -0.00018
F17 -0.00334 0.00137 -0.00011
F18 -0.00034 0.00048 0.00045
F19 0.00027 0.00051 -0.00010
F20 0.00045 -0.00058 -0.00143
F21 0.00040 -0.00010 -0.00062
F22 0.00839 -0.00086 -0.00021
F23 0.06111 -0.00128 -0.00135
F24 0.00813 0.00010 0.00105
K1 0.00236 0.00635 0.00676
K2 0.00187 0.00588 -0.00607
K3 0.00213 0.00587 -0.00539
K4 0.00165 0.00492 0.00543
K5 0.00254 -0.00582 -0.00599
K6 0.00140 -0.00556 0.00545
K7 0.00170 -0.00611 0.00541
K8 0.00148 -0.00598 -0.00495
Mn1 0.00158 0.00001 -0.00038
Co1 0.00120 -0.00063 0.00075
Co2 -0.00133 0.00129 -0.00134
Cu1 0.00014 -0.00019 -0.00037
Cu2 0.04413 0.00106 0.00044
Zn1 -0.00208 -0.00030 -0.00035
Zn2 -0.19399 0.00030 0.00015
Pt1 0.00141 -0.00053 -0.00055

Zn2 moved by -0.01500 0.00001 0.00001; energy -78396.360239
F1 0.00174 0.00042 -0.00001
F2 0.00066 -0.00010 0.00094
F3 0.00684 0.00033 0.00036
F4 0.00642 0.00161 -0.00025
F5 0.00251 0.00113 -0.00027
F6 -0.00029 -0.00112 0.00053
F7 -0.00030 -0.00100 0.00034
F8 -0.00007 -0.00072 -0.00119
F9 0.00048 0.00069 0.00040
F10 0.00613 -0.00271 -0.00004
F11 -0.06326 -0.00109 0.00132
F12 0.00671 -0.00017 0.00039
F13 -0.00207 0.00051 0.00039
F14 -0.00033 -0.00120 -0.00093
F15 -0.00841 0.00031 -0.00110
F16 -0.00669 0.00259 -0.00016
F17 -0.00371 -0.00138 -0.00015
F18 -0.00048 0.00003 0.00060
F19 0.00018 0.00058 -0.00017
F20 0.00013 0.00041 0.00050
F21 -0.00015 0.00025 -0.00087
F22 -0.00731 -0.00158 -0.00020
F23 -0.06765 0.00210 0.00165
F24 -0.00887 0.00003 0.00196
K1 -0.00220 -0.00615 -0.00604
K2 -0.00172 -0.00619 0.00563
K3 -0.00166 -0.00590 0.00554
K4 -0.00178 -0.00625 -0.00493
K5 -0.00172 0.00730 0.00664
K6 -0.00223 0.00615 -0.00573
K7 -0.00209 0.00544 -0.00534
K8 -0.00174 0.00510 0.00564
Mn1 -0.00224 -0.00001 -0.00043
Co1 -0.00271 -0.00084 0.00105
Co2 0.00199 0.00103 -0.00259
Cu1 0.00015 -0.00063 -0.00045
Cu2 -0.04180 0.00083 -0.00086
Zn1 0.00152 -0.00015 -0.00026
Zn2 0.19557 0.00065 -0.00128
Pt1 0.00047 -0.00030 -0.00062

Zn2 moved by -0.00667 0.01343 0.00001; energy -78396.360284
F1 0.00094 -0.00044 0.00075
F2 -0.00032 -0.00058 0.00032
F3 0.00307 0.00120 -0.00032
F4 0.00283 0.00278 -0.00030
F5 -0.00488 -0.00407 -0.00047
F6 0.00011 -0.00479 -0.00560
F7 -0.00046 -0.00116 -0.00102
F8 0.00108 -0.00036 -0.00052
F9 0.00030 -0.00153 -0.00364
F10 0.00224 -0.00517 -0.00009
F11 -0.02791 0.00738 0.00057
F12 0.00291 0.00070 0.00055
F13 -0.00121 0.00184 0.00236
F14 0.00084 -0.00058 -0.00034
F15 -0.00386 0.00763 0.00187
F16 -0.00288 0.05296 -0.00014
F17 0.00378 -0.00496 0.00000
F18 -0.00015 -0.00200 0.00460
F19 0.00021 0.00058 -0.00140
F20 -0.00083 0.00034 0.00013
F21 -0.00016 -0.00315 0.00515
F22 -0.00256 0.05172 -0.00058
F23 -0.03106 0.00870 0.00081
F24 -0.00413 0.00769 0.00045
K1 0.00523 -0.00117 0.00302
K2 0.00515 -0.00124 -0.00306
K3 0.00466 -0.00082 -0.00250
K4 0.00434 -0.00124 0.00264
K5 -0.00681 0.00532 0.00857
K6 -0.00685 0.00448 -0.00793
K7 -0.00637 0.00411 -0.00733
K8 -0.00591 0.00391 0.00739
Mn1 -0.00107 0.00059 0.00180
Co1 -0.00167 -0.00043 0.00246
Co2 0.00123 0.00074 -0.00346
Cu1 -0.00009 0.02036 -0.00061
Cu2 -0.01813 -0.00052 -0.00034
Zn1 0.00044 -0.00068 -0.00281
Zn2 0.08743 -0.16946 -0.00061
Pt1 0.00055 0.02130 -0.00036

Zn2 moved by 0.00667 -0.01343 -0.00001; energy -78396.360274
F1 -0.00040 0.00132 -0.00070
F2 0.00159 -0.00102 -0.00015
F3 -0.00305 -0.00059 0.00069
F4 -0.00303 0.00059 -0.00038
F5 0.01012 0.00357 -0.00018
F6 -0.00075 0.00304 0.00645
F7 -0.00060 -0.00126 0.00159
F8 -0.00082 0.00008 0.00002
F9 0.00038 0.00262 0.00453
F10 -0.00376 -0.00040 -0.00017
F11 0.02644 -0.00708 -0.00073
F12 -0.00322 -0.00114 0.00017
F13 -0.00001 -0.00040 -0.00169
F14 -0.00070 -0.00070 0.00079
F15 0.00350 -0.00717 0.00014
F16 0.00341 -0.04143 -0.00018
F17 -0.01082 0.00498 -0.00026
F18 -0.00068 0.00249 -0.00351
F19 0.00025 0.00052 0.00114
F20 0.00143 -0.00051 -0.00107
F21 0.00042 0.00333 -0.00667
F22 0.00304 -0.06118 0.00026
F23 0.03131 -0.00863 -0.00067
F24 0.00340 -0.00756 0.00256
K1 -0.00510 0.00150 -0.00224
K2 -0.00505 0.00105 0.00256
K3 -0.00414 0.00068 0.00271
K4 -0.00442 -0.00019 -0.00218
K5 0.00776 -0.00378 -0.00797
K6 0.00614 -0.00383 0.00772
K7 0.00587 -0.00483 0.00735
K8 0.00556 -0.00483 -0.00664
Mn1 0.00040 -0.00060 -0.00269
Co1 0.00018 -0.00103 -0.00059
Co2 -0.00056 0.00160 -0.00050
Cu1 0.00034 -0.02146 -0.00021
Cu2 0.02044 0.00239 -0.00008
Zn1 -0.00101 0.00022 0.00222
Zn2 -0.08520 0.17145 -0.00063
Pt1 0.00136 -0.02182 -0.00081

Zn2 moved by -0.00001 -0.00675 0.01339; energy -78396.360443
F1 0.00028 0.00248 -0.00186
F2 -0.00359 -0.00087 -0.00392
F3 -0.00017 -0.00040 0.00161
F4 -0.00004 0.00095 0.00097
F5 0.00617 0.00200 0.00075
F6 -0.00070 0.00050 0.00333
F7 -0.00066 -0.00675 -0.00269
F8 0.00456 -0.00004 -0.00422
F9 0.00049 0.00113 0.00200
F10 -0.00063 -0.00183 0.00106
F11 -0.00343 -0.00400 0.00828
F12 -0.00017 -0.00078 0.00135
F13 -0.00050 0.01020 -0.00701
F14 0.00466 -0.00053 -0.00343
F15 0.00242 -0.00169 0.04773
F16 0.00011 -0.01983 0.00631
F17 -0.00701 0.00223 0.00079
F18 -0.00030 0.00169 -0.00334
F19 0.00022 -0.00527 -0.00378
F20 -0.00446 -0.00011 -0.00450
F21 0.00007 0.00237 -0.00530
F22 0.00016 -0.03123 0.00729
F23 0.00115 -0.00368 0.00847
F24 -0.00035 -0.00444 0.03872
K1 0.00299 0.00541 -0.00056
K2 -0.00799 -0.00686 0.00429
K3 -0.00713 -0.00667 0.00414
K4 0.00258 0.00386 -0.00071
K5 -0.00241 0.00611 -0.00062
K6 0.00756 -0.00654 0.00442
K7 0.00708 -0.00687 0.00392
K8 -0.00257 0.00380 -0.00061
Mn1 -0.00044 0.00153 0.00156
Co1 -0.00071 0.00071 0.00282
Co2 -0.00044 -0.00039 0.02101
Cu1 0.00018 -0.01123 -0.00187
Cu2 0.00055 0.00178 -0.00359
Zn1 -0.00011 -0.00237 0.02382
Zn2 0.00148 0.08673 -0.14476
Pt1 0.00113 -0.01110 -0.00188

Zn2 moved by 0.00001 0.00675 -0.01339; energy -78396.360469
F1 0.00026 -0.00159 0.00190
F2 0.00481 -0.00074 0.00406
F3 0.00018 0.00101 -0.00118
F4 -0.00019 0.00243 -0.00165
F5 -0.00092 -0.00251 -0.00139
F6 0.00005 -0.00228 -0.00255
F7 -0.00039 0.00428 0.00323
F8 -0.00437 -0.00023 0.00376
F9 0.00020 -0.00002 -0.00103
F10 -0.00087 -0.00374 -0.00131
F11 0.00037 0.00375 -0.00837
F12 -0.00014 0.00035 -0.00069
F13 -0.00072 -0.00876 0.00768
F14 -0.00445 -0.00077 0.00384
F15 -0.00250 0.00271 -0.04007
F16 0.00000 0.02662 -0.00622
F17 -0.00004 -0.00222 -0.00104
F18 -0.00052 -0.00120 0.00433
F19 0.00023 0.00643 0.00356
F20 0.00512 -0.00005 0.00359
F21 0.00018 -0.00218 0.00387
F22 0.00089 0.02689 -0.00819
F23 0.00111 0.00420 -0.00839
F24 -0.00038 0.00437 -0.04125
K1 -0.00287 -0.00515 0.00142
K2 0.00798 0.00655 -0.00480
K3 0.00776 0.00665 -0.00392
K4 -0.00267 -0.00524 0.00109
K5 0.00328 -0.00456 0.00141
K6 -0.00822 0.00713 -0.00475
K7 -0.00762 0.00621 -0.00377
K8 0.00228 -0.00474 0.00120
Mn1 -0.00022 -0.00154 -0.00243
Co1 -0.00079 -0.00217 -0.00096
Co2 0.00109 0.00278 -0.02468
Cu1 0.00012 0.01029 0.00102
Cu2 0.00177 0.00009 0.00318
Zn1 -0.00046 0.00186 -0.02475
Zn2 -0.00007 -0.08531 0.14354
Pt1 0.00075 0.01040 0.00073

Pt1 moved by 0.01500 -0.00001 -0.00001; energy -78396.360075
F1 0.00021 0.00026 0.00006
F2 0.00141 -0.00021 0.00089
F3 -0.00017 0.00035 -0.00001
F4 -0.00607 0.00177 -0.00060
F5 0.07944 -0.00098 -0.00568
F6 -0.00655 -0.00093 0.00029
F7 0.00055 -0.00057 0.00010
F8 0.00057 0.00042 0.00056
F9 0.00871 0.00056 0.00403
F10 0.00635 -0.00310 -0.00012
F11 -0.00021 0.00125 -0.00008
F12 -0.00024 -0.00020 0.00048
F13 -0.00074 0.00024 0.00027
F14 -0.00005 -0.00141 -0.00024
F15 -0.00019 0.00036 0.00099
F16 0.00779 0.00385 -0.00014
F17 0.06838 -0.00089 -0.00631
F18 0.00828 0.00010 0.00656
F19 -0.00101 0.00060 -0.00008
F20 0.00046 -0.00076 -0.00091
F21 -0.00574 0.00003 -0.00085
F22 -0.00521 -0.00146 -0.00047
F23 0.00169 -0.00102 -0.00004
F24 -0.00058 0.00008 0.00149
K1 0.00167 0.00526 -0.00440
K2 0.00220 0.00523 0.00496
K3 0.00170 -0.00532 -0.00496
K4 0.00184 -0.00595 0.00532
K5 0.00236 -0.00437 0.00493
K6 0.00139 -0.00502 -0.00517
K7 0.00159 0.00493 0.00486
K8 0.00165 0.00501 -0.00469
Mn1 0.00116 0.00003 -0.00049
Co1 -0.00168 -0.00098 0.00129
Co2 -0.00075 0.00121 -0.00078
Cu1 0.04476 -0.00017 0.00224
Cu2 0.00191 0.00118 -0.00015
Zn1 0.00105 -0.00008 -0.00050
Zn2 0.00131 0.00061 -0.00048
Pt1 -0.21920 0.00007 -0.00219

Pt1 moved by -0.01500 0.00001 0.00001; energy -78396.360046
F1 0.00033 0.00066 0.00000
F2 -0.00013 -0.00139 -0.00073
F3 0.00018 0.00029 0.00040
F4 0.00584 0.00151 -0.00007
F5 -0.06644 0.00041 0.00459
F6 0.00590 -0.00084 0.00060
F7 -0.00160 -0.00188 0.00045
F8 -0.00038 -0.00070 -0.00105
F9 -0.00814 0.00055 -0.00350
F10 -0.00786 -0.00265 -0.00013
F11 -0.00248 -0.00149 -0.00006
F12 -0.00007 -0.00022 0.00024
F13 -0.00048 0.00117 0.00038
F14 0.00018 0.00013 0.00065
F15 -0.00015 0.00008 0.00141
F16 -0.00766 0.00210 -0.00020
F17 -0.08340 0.00098 0.00670
F18 -0.00897 0.00039 -0.00514
F19 0.00146 0.00053 -0.00017
F20 0.00021 0.00059 -0.00002
F21 0.00598 0.00013 -0.00071
F22 0.00627 -0.00149 0.00006
F23 0.00019 0.00153 0.00015
F24 -0.00017 0.00004 0.00117
K1 -0.00156 -0.00492 0.00511
K2 -0.00211 -0.00540 -0.00539
K3 -0.00120 0.00516 0.00511
K4 -0.00195 0.00449 -0.00480
K5 -0.00147 0.00599 -0.00428
K6 -0.00215 0.00574 0.00491
K7 -0.00200 -0.00572 -0.00480
K8 -0.00192 -0.00602 0.00540
Mn1 -0.00181 -0.00006 -0.00043
Co1 0.00018 -0.00048 0.00047
Co2 0.00138 0.00115 -0.00294
Cu1 -0.04446 -0.00081 -0.00306
Cu2 0.00043 0.00053 -0.00027
Zn1 -0.00161 -0.00037 -0.00019
Zn2 0.00036 0.00106 -0.00070
Pt1 0.22126 -0.00075 0.00082

Pt1 moved by -0.00667 0.01343 0.00001; energy -78396.359723
F1 0.00029 0.00098 -0.00124
F2 0.00116 -0.00104 -0.00030
F3 0.00027 -0.00332 -0.00375
F4 0.00256 0.00474 -0.00017
F5 -0.02943 0.00734 0.00193
F6 0.00248 0.00017 0.00004
F7 -0.00095 -0.00022 0.00220
F8 0.00067 -0.00052 -0.00051
F9 -0.00341 0.00785 -0.00172
F10 -0.00220 0.09120 -0.00078
F11 0.01094 -0.00676 0.00008
F12 -0.00009 -0.00363 0.00442
F13 -0.00060 0.00120 -0.00099
F14 -0.00084 -0.00070 0.00030
F15 0.00003 -0.00348 0.00474
F16 -0.00399 0.09158 0.00065
F17 -0.03850 0.00694 0.00286
F18 -0.00438 0.00762 -0.00235
F19 0.00078 -0.00025 0.00061
F20 -0.00054 -0.00007 -0.00015
F21 0.00274 0.00108 -0.00065
F22 0.00304 -0.00132 -0.00013
F23 -0.01220 -0.00529 0.00017
F24 -0.00022 -0.00357 -0.00209
K1 0.00455 -0.00049 -0.00242
K2 0.00456 -0.00106 0.00242
K3 -0.00583 0.00428 0.00727
K4 -0.00630 0.00348 -0.00709
K5 -0.00574 0.00473 -0.00666
K6 -0.00653 0.00411 0.00695
K7 0.00451 -0.00071 0.00292
K8 0.00449 -0.00105 -0.00251
Mn1 -0.00094 0.00048 0.00144
Co1 -0.00035 -0.00062 -0.00163
Co2 0.00093 0.00102 -0.00372
Cu1 -0.01995 -0.00233 -0.00147
Cu2 0.00031 0.02111 -0.00050
Zn1 -0.00086 0.00018 0.00131
Zn2 0.00053 0.02229 -0.00057
Pt1 0.09903 -0.24596 0.00108

Pt1 moved by 0.00667 -0.01343 -0.00001; energy -78396.359744
F1 0.00024 -0.00006 0.00130
F2 0.00012 -0.00057 0.00043
F3 -0.00026 0.00390 0.00410
F4 -0.00280 -0.00156 -0.00050
F5 0.03619 -0.00731 -0.00264
F6 -0.00313 -0.00194 0.00080
F7 -0.00009 -0.00222 -0.00165
F8 -0.00048 0.00024 0.00005
F9 0.00406 -0.00671 0.00257
F10 0.00155 -0.08888 0.00047
F11 -0.01362 0.00653 -0.00021
F12 -0.00022 0.00317 -0.00366
F13 -0.00061 0.00021 0.00165
F14 0.00097 -0.00058 0.00010
F15 -0.00037 0.00396 -0.00240
F16 0.00339 -0.09375 -0.00110
F17 0.02990 -0.00749 -0.00300
F18 0.00361 -0.00718 0.00349
F19 -0.00033 0.00138 -0.00085
F20 0.00122 -0.00010 -0.00075
F21 -0.00249 -0.00091 -0.00086
F22 -0.00197 -0.00152 -0.00028
F23 0.01407 0.00582 -0.00007
F24 -0.00052 0.00372 0.00481
K1 -0.00441 0.00073 0.00316
K2 -0.00444 0.00078 -0.00288
K3 0.00641 -0.00439 -0.00717
K4 0.00628 -0.00488 0.00765
K5 0.00654 -0.00316 0.00726
K6 0.00568 -0.00345 -0.00718
K7 -0.00496 0.00002 -0.00284
K8 -0.00479 0.00016 0.00320
Mn1 0.00029 -0.00051 -0.00229
Co1 -0.00114 -0.00084 0.00332
Co2 -0.00030 0.00132 0.00008
Cu1 0.02025 0.00135 0.00065
Cu2 0.00203 -0.01913 0.00008
Zn1 0.00029 -0.00063 -0.00207
Zn2 0.00113 -0.02093 -0.00061
Pt1 -0.09725 0.24541 -0.00216

Pt1 moved by -0.00001 -0.00675 0.01339; energy -78396.359671
F1 0.00057 -0.00525 -0.00292
F2 0.00467 -0.00049 -0.00340
F3 -0.00022 0.00215 0.00217
F4 0.00004 -0.00007 0.00088
F5 -0.00057 -0.00378 0.00700
F6 -0.00094 -0.00165 0.00172
F7 -0.00031 0.00837 -0.00642
F8 0.00437 -0.00014 -0.00390
F9 0.00337 -0.00461 0.09499
F10 -0.00141 -0.04678 0.00689
F11 -0.00750 0.00295 0.00091
F12 -0.00016 0.00139 -0.00302
F13 -0.00064 -0.00514 -0.00247
F14 -0.00402 -0.00047 -0.00375
F15 -0.00011 0.00231 -0.00193
F16 0.00017 -0.04423 0.00667
F17 -0.00671 -0.00337 0.00752
F18 0.00724 -0.00328 0.09003
F19 0.00019 0.00244 -0.00193
F20 -0.00394 0.00015 -0.00414
F21 -0.00019 -0.00072 -0.00001
F22 0.00073 -0.00172 0.00111
F23 0.00711 0.00330 0.00105
F24 -0.00044 0.00159 0.00276
K1 -0.00677 -0.00587 0.00439
K2 0.00259 0.00458 -0.00134
K3 -0.00208 0.00425 -0.00081
K4 0.00750 -0.00734 0.00429
K5 0.00765 -0.00555 0.00418
K6 -0.00295 0.00498 -0.00106
K7 0.00236 0.00440 -0.00097
K8 -0.00770 -0.00718 0.00463
Mn1 -0.00017 0.00146 0.00152
Co1 -0.00135 -0.00273 0.02193
Co2 -0.00068 -0.00083 0.01868
Cu1 -0.00137 0.00050 -0.00303
Cu2 0.00141 -0.00952 -0.00019
Zn1 -0.00026 0.00159 0.00153
Zn2 0.00091 -0.00978 -0.00182
Pt1 -0.00038 0.12408 -0.24176

Pt1 moved by 0.00001 0.00675 -0.01339; energy -78396.359683
F1 -0.00003 0.00612 0.00294
F2 -0.00343 -0.00111 0.00357
F3 0.00023 -0.00153 -0.00176
F4 -0.00027 0.00327 -0.00155
F5 0.00571 0.00325 -0.00756
F6 0.00029 -0.00012 -0.00092
F7 -0.00074 -0.01082 0.00698
F8 -0.00412 -0.00015 0.00340
F9 -0.00240 0.00626 -0.08638
F10 -0.00006 0.04340 -0.00638
F11 0.00480 -0.00319 -0.00104
F12 -0.00015 -0.00184 0.00369
F13 -0.00059 0.00659 0.00315
F14 0.00420 -0.00081 0.00419
F15 -0.00023 -0.00184 0.00437
F16 -0.00006 0.04797 -0.00781
F17 -0.00023 0.00340 -0.00785
F18 -0.00874 0.00297 -0.09655
F19 0.00026 -0.00131 0.00169
F20 0.00456 -0.00032 0.00320
F21 0.00043 0.00088 -0.00146
F22 0.00034 -0.00116 -0.00152
F23 -0.00523 -0.00278 -0.00095
F24 -0.00030 -0.00146 -0.00012
K1 0.00698 0.00622 -0.00361
K2 -0.00247 -0.00480 0.00080
K3 0.00261 -0.00435 0.00107
K4 -0.00750 0.00587 -0.00382
K5 -0.00687 0.00718 -0.00348
K6 0.00215 -0.00430 0.00068
K7 -0.00281 -0.00515 0.00114
K8 0.00731 0.00616 -0.00397
Mn1 -0.00048 -0.00147 -0.00240
Co1 -0.00016 0.00132 -0.01995
Co2 0.00133 0.00313 -0.02262
Cu1 0.00167 -0.00148 0.00220
Cu2 0.00093 0.01130 -0.00023
Zn1 -0.00031 -0.00206 -0.00226
Zn2 0.00076 0.01137 0.00062
Pt1 0.00262 -0.12464 0.24049
```

The force constants are Φ(iα, jβ) = −ΔF(jβ)/Δu(iα), with the forces at rest taken off. In the first cell the force on F1 changes by -0.02927 eV/Å along its shift, so its spring that way is 0.02927/0.015 = 1.951 eV/Å² from this one sense. The two senses are averaged, and symmetry supplies the other atoms.

An exact Φ is symmetric, and each row sums to zero over the atoms, since moving the whole crystal costs nothing. The raw one is asymmetric by 0.00063 eV/Å² in root mean square and 0.014 at most, and its sums miss zero by up to 0.00048. Both faults were taken out. That repair, weighted by the masses and applied to a mode's eigenvector, measures the mode's noise, which is taken as no less than the root-mean-square asymmetry divided by the mode's mean mass, weighted by the squared displacements. For the lowest mode its size is 7.65e-05 eV/Å²/amu, which is worth 521.47 × √7.65e-05 = 4.6 cm⁻¹. A mode whose frequency is under its own noise can't be told from zero.

Each site's own block of Φ gives the springs that hold it when all other atoms stand still, and the frequencies at which it would rattle alone:

| Site | Atoms | Principal springs (eV/Å²) | Lone frequencies (cm⁻¹) |
| --- | --- | --- | --- |
| F1 | 1 | 1.85 1.98 12.60 | 163 169 425 |
| F2 | 1 | 1.71 1.89 13.88 | 156 164 446 |
| F3 | 1 | 2.29 2.40 14.17 | 181 185 450 |
| F4 | 1 | 1.99 2.15 10.13 | 169 175 381 |
| F5 | 1 | 1.86 2.00 16.03 | 163 169 479 |
| F6 | 1 | 1.76 1.91 11.45 | 159 165 405 |
| F7 | 1 | 2.10 2.14 11.78 | 173 175 411 |
| F8 | 1 | 2.12 2.36 10.84 | 174 184 394 |
| F9 | 1 | 1.39 1.60 14.75 | 141 151 460 |
| F10 | 1 | 1.28 1.45 12.64 | 135 144 425 |
| F11 | 1 | 2.02 2.39 10.90 | 170 185 395 |
| F12 | 1 | 2.53 2.59 14.13 | 190 192 450 |
| F13 | 1 | 2.16 2.31 11.11 | 176 182 399 |
| F14 | 1 | 1.82 2.14 14.16 | 162 175 450 |
| F15 | 1 | 2.02 2.32 13.13 | 170 182 434 |
| F16 | 1 | 1.57 1.62 13.70 | 150 152 443 |
| F17 | 1 | 2.03 2.12 16.29 | 170 174 483 |
| F18 | 1 | 1.37 1.66 15.13 | 140 154 465 |
| F19 | 1 | 1.99 2.08 11.93 | 169 173 413 |
| F20 | 1 | 2.21 2.43 11.41 | 178 187 404 |
| F21 | 1 | 2.16 2.26 10.67 | 176 180 391 |
| F22 | 1 | 2.09 2.38 11.18 | 173 185 400 |
| F23 | 1 | 2.12 2.21 10.38 | 174 178 385 |
| F24 | 1 | 2.21 2.49 11.48 | 178 189 405 |
| K1 | 1 | 1.99 2.09 2.50 | 118 121 132 |
| K2 | 1 | 1.94 2.17 2.54 | 116 123 133 |
| K3 | 1 | 1.98 2.15 2.43 | 117 122 130 |
| K4 | 1 | 1.85 2.17 2.50 | 113 123 132 |
| K5 | 1 | 2.09 2.32 2.34 | 120 127 128 |
| K6 | 1 | 1.89 2.14 2.52 | 115 122 132 |
| K7 | 1 | 2.00 2.17 2.59 | 118 123 134 |
| K8 | 1 | 1.81 1.97 2.80 | 112 117 139 |
| Mn1 | 1 | 11.54 11.86 13.60 | 239 242 259 |
| Co1 | 1 | 12.40 14.10 14.90 | 239 255 262 |
| Co2 | 1 | 11.26 15.57 16.48 | 228 268 276 |
| Cu1 | 1 | 10.92 11.42 21.70 | 216 221 305 |
| Cu2 | 1 | 9.72 13.98 18.72 | 204 245 283 |
| Zn1 | 1 | 9.81 11.54 12.64 | 202 219 229 |
| Zn2 | 1 | 10.75 12.70 12.99 | 211 230 232 |
| Pt1 | 1 | 14.68 17.95 18.30 | 143 158 160 |

### The modes

Dividing Φ by the square roots of the two masses gives the dynamical matrix, whose eigenvalues are the squared frequencies. Three are the crystal's rigid translations, which leaves 117 optical modes. The matrix was first split by the point group's representations, so that each mode has a label however close two frequencies lie. By symmetry the optical modes are 117A, allowed in both Raman and infrared spectra.

For the highest mode the eigenvalue is 1.1216 eV/Å²/amu, and 521.47 × √1.1216 = 552.3 cm⁻¹. These are transverse frequencies, without the field of a long polar wave. The number of atoms that take part is the inverse of the sum of the squares of their shares of the kinetic energy.

| Mode | cm⁻¹ | THz | Symmetry | Allowed in | Atoms taking part | Kinetic energy and motion |
| --- | --- | --- | --- | --- | --- | --- |
| 1 | 31.1 | 0.93 | A | Raman and infrared | 10.3 | F 95% |
| 2 | 50.0 | 1.50 | A | Raman and infrared | 14.6 | F 94% |
| 3 | 68.5 | 2.05 | A | Raman and infrared | 7.3 | F 90% |
| 4 | 74.8 | 2.24 | A | Raman and infrared | 12.5 | F 81% |
| 5 | 75.7 | 2.27 | A | Raman and infrared | 10.3 | F 48%, Pt 27% |
| 6 | 78.4 | 2.35 | A | Raman and infrared | 11.6 | F 78% |
| 7 | 79.9 | 2.40 | A | Raman and infrared | 20.8 | F 62% |
| 8 | 80.2 | 2.40 | A | Raman and infrared | 12.7 | F 85% |
| 9 | 81.0 | 2.43 | A | Raman and infrared | 15.4 | F 63% |
| 10 | 85.5 | 2.56 | A | Raman and infrared | 10.7 | F 81%, K 15% |
| 11 | 86.5 | 2.59 | A | Raman and infrared | 21.2 | F 68% |
| 12 | 88.8 | 2.66 | A | Raman and infrared | 20.8 | F 65%, K 24% |
| 13 | 91.0 | 2.73 | A | Raman and infrared | 17.8 | F 68%, K 19% |
| 14 | 92.0 | 2.76 | A | Raman and infrared | 24.3 | F 52%, K 33% |
| 15 | 94.8 | 2.84 | A | Raman and infrared | 17.1 | K 36%, F 30% |
| 16 | 96.1 | 2.88 | A | Raman and infrared | 18.1 | F 39%, K 24% |
| 17 | 97.9 | 2.94 | A | Raman and infrared | 4.2 | K 82% |
| 18 | 98.2 | 2.95 | A | Raman and infrared | 9.0 | K 78%, F 18% |
| 19 | 101.0 | 3.03 | A | Raman and infrared | 5.7 | K 78% |
| 20 | 102.6 | 3.08 | A | Raman and infrared | 5.6 | K 80%, F 16% |
| 21 | 103.8 | 3.11 | A | Raman and infrared | 13.7 | K 59%, F 26% |
| 22 | 104.0 | 3.12 | A | Raman and infrared | 6.8 | K 64%, F 26% |
| 23 | 106.5 | 3.19 | A | Raman and infrared | 5.8 | K 77%, F 17% |
| 24 | 108.7 | 3.26 | A | Raman and infrared | 12.2 | K 55%, F 29% |
| 25 | 109.7 | 3.29 | A | Raman and infrared | 8.1 | K 75% |
| 26 | 110.7 | 3.32 | A | Raman and infrared | 8.2 | K 72%, F 19% |
| 27 | 111.9 | 3.36 | A | Raman and infrared | 4.2 | K 85% |
| 28 | 112.4 | 3.37 | A | Raman and infrared | 14.0 | K 51%, F 34% |
| 29 | 115.5 | 3.46 | A | Raman and infrared | 14.5 | K 56%, F 26% |
| 30 | 115.6 | 3.47 | A | Raman and infrared | 8.9 | K 78% |
| 31 | 117.2 | 3.51 | A | Raman and infrared | 8.8 | K 77% |
| 32 | 118.6 | 3.56 | A | Raman and infrared | 7.8 | K 73%, F 16% |
| 33 | 119.6 | 3.58 | A | Raman and infrared | 11.0 | K 62%, F 29% |
| 34 | 119.8 | 3.59 | A | Raman and infrared | 13.2 | K 56%, F 21% |
| 35 | 121.9 | 3.65 | A | Raman and infrared | 11.1 | K 71%, F 17% |
| 36 | 124.2 | 3.72 | A | Raman and infrared | 10.8 | K 63%, F 29% |
| 37 | 125.2 | 3.75 | A | Raman and infrared | 9.6 | K 72%, F 22% |
| 38 | 125.9 | 3.77 | A | Raman and infrared | 9.4 | K 62%, F 27% |
| 39 | 127.3 | 3.82 | A | Raman and infrared | 18.0 | F 44%, K 44% |
| 40 | 129.8 | 3.89 | A | Raman and infrared | 6.1 | F 72%, K 22% |
| 41 | 131.3 | 3.94 | A | Raman and infrared | 10.9 | K 56%, F 33% |
| 42 | 133.6 | 4.00 | A | Raman and infrared | 15.7 | F 52%, K 35% |
| 43 | 138.3 | 4.15 | A | Raman and infrared | 16.6 | K 45%, F 44% |
| 44 | 140.1 | 4.20 | A | Raman and infrared | 15.4 | F 51%, K 36% |
| 45 | 143.0 | 4.29 | A | Raman and infrared | 17.1 | F 61%, K 29% |
| 46 | 144.4 | 4.33 | A | Raman and infrared | 18.8 | F 53%, K 35% |
| 47 | 146.6 | 4.40 | A | Raman and infrared | 18.7 | F 47%, K 27%, Pt 15% |
| 48 | 148.7 | 4.46 | A | Raman and infrared | 20.5 | F 70%, K 18% |
| 49 | 150.6 | 4.52 | A | Raman and infrared | 18.0 | F 86% |
| 50 | 151.9 | 4.55 | A | Raman and infrared | 25.4 | F 74%, K 15% |
| 51 | 155.5 | 4.66 | A | Raman and infrared | 20.9 | F 63%, K 25% |
| 52 | 156.3 | 4.69 | A | Raman and infrared | 18.3 | F 85% |
| 53 | 158.8 | 4.76 | A | Raman and infrared | 16.4 | K 51%, F 44% |
| 54 | 159.6 | 4.79 | A | Raman and infrared | 22.9 | F 80% |
| 55 | 160.5 | 4.81 | A | Raman and infrared | 13.2 | F 94% |
| 56 | 160.9 | 4.82 | A | Raman and infrared | 15.3 | F 82% |
| 57 | 166.0 | 4.98 | A | Raman and infrared | 9.8 | F 78% |
| 58 | 169.8 | 5.09 | A | Raman and infrared | 14.9 | F 80% |
| 59 | 174.4 | 5.23 | A | Raman and infrared | 17.0 | F 77% |
| 60 | 177.5 | 5.32 | A | Raman and infrared | 14.7 | F 72%, Zn 16% |
| 61 | 178.7 | 5.36 | A | Raman and infrared | 17.4 | F 68% |
| 62 | 182.0 | 5.45 | A | Raman and infrared | 20.4 | F 64% |
| 63 | 184.7 | 5.54 | A | Raman and infrared | 18.2 | F 74% |
| 64 | 187.6 | 5.63 | A | Raman and infrared | 15.5 | F 68% |
| 65 | 189.2 | 5.67 | A | Raman and infrared | 16.1 | F 64%, Zn 21% |
| 66 | 192.6 | 5.77 | A | Raman and infrared | 18.0 | F 82% |
| 67 | 193.4 | 5.80 | A | Raman and infrared | 16.6 | F 81% |
| 68 | 195.7 | 5.87 | A | Raman and infrared | 12.8 | F 71% |
| 69 | 199.6 | 5.98 | A | Raman and infrared | 8.3 | F 64%, Zn 28% |
| 70 | 202.5 | 6.07 | A | Raman and infrared | 14.4 | F 57%, Zn 21% |
| 71 | 204.8 | 6.14 | A | Raman and infrared | 20.1 | F 66% |
| 72 | 205.3 | 6.16 | A | Raman and infrared | 15.0 | F 82% |
| 73 | 208.4 | 6.25 | A | Raman and infrared | 14.5 | F 81% |
| 74 | 211.2 | 6.33 | A | Raman and infrared | 16.5 | F 49% |
| 75 | 216.5 | 6.49 | A | Raman and infrared | 10.2 | F 80% |
| 76 | 219.2 | 6.57 | A | Raman and infrared | 19.5 | F 76% |
| 77 | 219.9 | 6.59 | A | Raman and infrared | 14.0 | F 78% |
| 78 | 221.7 | 6.65 | A | Raman and infrared | 13.2 | F 79% |
| 79 | 221.9 | 6.65 | A | Raman and infrared | 22.3 | F 63% |
| 80 | 225.3 | 6.75 | A | Raman and infrared | 18.7 | F 69% |
| 81 | 228.3 | 6.84 | A | Raman and infrared | 23.6 | F 58%, Co 15% |
| 82 | 236.2 | 7.08 | A | Raman and infrared | 19.9 | F 49%, Zn 16% |
| 83 | 238.1 | 7.14 | A | Raman and infrared | 16.5 | F 46%, Zn 17% |
| 84 | 242.0 | 7.26 | A | Raman and infrared | 13.4 | F 77% |
| 85 | 251.3 | 7.53 | A | Raman and infrared | 8.3 | F 28%, Cu 26%, Co 25% |
| 86 | 257.9 | 7.73 | A | Raman and infrared | 11.2 | F 33%, Co 32% |
| 87 | 259.3 | 7.77 | A | Raman and infrared | 9.7 | F 67%; stretches Cu–F |
| 88 | 264.6 | 7.93 | A | Raman and infrared | 12.5 | F 35%, Cu 22%, Zn 22% |
| 89 | 268.4 | 8.05 | A | Raman and infrared | 9.2 | F 43%, Cu 37% |
| 90 | 284.1 | 8.52 | A | Raman and infrared | 11.4 | F 42%, Zn 23%, Co 19% |
| 91 | 288.0 | 8.63 | A | Raman and infrared | 9.8 | F 46%, Cu 39% |
| 92 | 297.2 | 8.91 | A | Raman and infrared | 9.0 | Co 34%, F 32%, Mn 16% |
| 93 | 302.4 | 9.07 | A | Raman and infrared | 18.4 | F 44%, Co 20%, Zn 17% |
| 94 | 307.9 | 9.23 | A | Raman and infrared | 4.1 | Co 36%, Mn 34%, F 24% |
| 95 | 311.5 | 9.34 | A | Raman and infrared | 11.8 | F 75%; stretches Zn–F and Cu–F |
| 96 | 341.8 | 10.25 | A | Raman and infrared | 7.5 | F 93%; stretches Zn–F |
| 97 | 359.2 | 10.77 | A | Raman and infrared | 6.4 | F 91%; stretches Zn–F |
| 98 | 382.9 | 11.48 | A | Raman and infrared | 10.0 | F 95% |
| 99 | 388.0 | 11.63 | A | Raman and infrared | 8.0 | F 92% |
| 100 | 398.7 | 11.95 | A | Raman and infrared | 11.1 | F 90% |
| 101 | 417.7 | 12.52 | A | Raman and infrared | 11.1 | F 90%; stretches Zn–F and Cu–F |
| 102 | 418.4 | 12.54 | A | Raman and infrared | 7.7 | F 89%; stretches Zn–F |
| 103 | 423.0 | 12.68 | A | Raman and infrared | 9.1 | F 89%; stretches Zn–F and Cu–F |
| 104 | 425.2 | 12.75 | A | Raman and infrared | 2.8 | F 87%; stretches Zn–F and Cu–F |
| 105 | 433.4 | 12.99 | A | Raman and infrared | 9.9 | F 87% |
| 106 | 443.2 | 13.29 | A | Raman and infrared | 10.8 | F 87% |
| 107 | 448.6 | 13.45 | A | Raman and infrared | 6.9 | F 89%; stretches Cu–F |
| 108 | 467.1 | 14.00 | A | Raman and infrared | 8.2 | F 86%; stretches Cu–F |
| 109 | 477.4 | 14.31 | A | Raman and infrared | 3.0 | F 82% |
| 110 | 482.1 | 14.45 | A | Raman and infrared | 7.3 | F 97% |
| 111 | 505.5 | 15.15 | A | Raman and infrared | 9.9 | F 95%; stretches Zn–F |
| 112 | 513.2 | 15.39 | A | Raman and infrared | 2.9 | F 79%, Cu 20%; stretches Cu–F |
| 113 | 518.3 | 15.54 | A | Raman and infrared | 13.3 | F 94%; stretches Cu–F |
| 114 | 522.7 | 15.67 | A | Raman and infrared | 12.9 | F 93% |
| 115 | 527.1 | 15.80 | A | Raman and infrared | 10.2 | F 94% |
| 116 | 537.3 | 16.11 | A | Raman and infrared | 14.6 | F 97% |
| 117 | 552.3 | 16.56 | A | Raman and infrared | 7.9 | F 97% |

The eigenvectors of the lowest and highest modes follow, weighted by mass and of unit length, with one partner of any degenerate set:

| Atom | 31 cm⁻¹ (A) | 50 cm⁻¹ (A) | 69 cm⁻¹ (A) | 537 cm⁻¹ (A) | 552 cm⁻¹ (A) |
| --- | --- | --- | --- | --- | --- |
| F1 | -0.051 -0.003 0.011 | -0.056 0.003 0.003 | -0.041 0.024 -0.100 | 0.001 0.044 -0.004 | -0.001 0.111 -0.001 |
| F2 | -0.002 0.014 0.341 | -0.003 -0.011 -0.184 | -0.015 0.092 -0.021 | 0.304 0.000 0.004 | 0.124 0.001 0.000 |
| F3 | -0.169 -0.011 0.015 | 0.253 -0.002 0.000 | 0.003 -0.333 -0.028 | 0.002 -0.001 0.309 | 0.001 0.002 0.097 |
| F4 | 0.025 -0.006 0.014 | 0.033 -0.003 -0.005 | -0.002 -0.009 0.330 | 0.001 0.177 0.000 | 0.000 -0.131 0.001 |
| F5 | 0.019 -0.033 -0.335 | 0.001 -0.017 -0.171 | 0.019 -0.038 0.006 | 0.100 -0.003 0.003 | -0.411 0.000 -0.005 |
| F6 | 0.376 -0.011 0.009 | 0.054 0.015 0.017 | 0.000 -0.191 -0.006 | -0.004 -0.003 -0.061 | 0.002 -0.001 -0.166 |
| F7 | -0.017 0.001 0.002 | 0.022 -0.003 0.010 | -0.031 0.032 0.057 | 0.001 0.252 0.001 | -0.001 0.029 0.001 |
| F8 | -0.006 -0.019 -0.117 | 0.001 -0.042 -0.290 | -0.022 -0.001 0.006 | 0.103 0.002 0.000 | -0.063 0.000 0.000 |
| F9 | 0.218 0.024 -0.021 | 0.290 -0.003 0.005 | 0.015 0.053 -0.004 | 0.001 -0.002 0.190 | -0.006 0.001 -0.331 |
| F10 | 0.048 0.007 -0.011 | -0.034 0.002 -0.001 | 0.081 -0.020 -0.541 | 0.001 -0.142 -0.001 | -0.001 -0.289 0.000 |
| F11 | -0.003 -0.011 -0.092 | -0.003 0.034 0.293 | 0.009 -0.074 -0.004 | -0.258 0.000 0.004 | -0.009 -0.002 -0.001 |
| F12 | 0.008 0.004 0.003 | -0.274 0.001 -0.011 | -0.015 0.317 -0.017 | 0.004 0.001 -0.214 | -0.001 0.003 0.010 |
| F13 | 0.032 -0.004 0.006 | 0.017 -0.001 -0.003 | -0.022 0.028 0.031 | 0.002 -0.108 0.000 | 0.000 -0.096 -0.002 |
| F14 | 0.001 -0.029 -0.305 | -0.006 -0.007 0.176 | -0.015 0.107 0.000 | -0.328 0.000 -0.003 | -0.148 0.000 -0.005 |
| F15 | 0.235 0.012 0.023 | -0.276 0.017 -0.005 | 0.000 -0.159 0.014 | 0.009 0.000 -0.351 | 0.001 -0.004 -0.016 |
| F16 | -0.006 0.004 0.005 | -0.041 -0.002 -0.014 | 0.052 -0.024 0.294 | 0.001 -0.258 0.003 | 0.000 0.287 0.001 |
| F17 | 0.004 0.037 0.311 | -0.007 0.012 0.177 | 0.019 0.004 -0.012 | -0.111 -0.004 -0.001 | 0.457 0.001 0.008 |
| F18 | -0.388 0.008 -0.004 | 0.085 0.001 0.020 | 0.024 -0.127 0.002 | -0.003 -0.004 0.177 | 0.002 -0.001 0.398 |
| F19 | -0.002 -0.003 0.005 | -0.052 -0.003 -0.012 | -0.031 0.013 -0.014 | 0.001 -0.178 -0.003 | 0.000 -0.020 -0.001 |
| F20 | -0.009 0.006 0.095 | 0.001 0.042 0.277 | -0.019 0.010 0.029 | -0.121 0.001 -0.001 | 0.067 0.000 0.001 |
| F21 | -0.225 -0.009 -0.010 | -0.252 0.003 -0.010 | 0.002 0.121 0.027 | 0.002 0.000 -0.073 | -0.005 0.001 0.130 |
| F22 | -0.032 0.002 0.006 | 0.012 0.006 0.000 | -0.027 -0.032 -0.159 | 0.002 0.115 0.002 | -0.001 0.126 -0.001 |
| F23 | 0.011 0.016 0.110 | -0.005 -0.035 -0.304 | 0.006 0.029 -0.005 | 0.228 0.000 0.001 | 0.007 -0.002 0.000 |
| F24 | 0.004 0.001 0.000 | 0.296 -0.006 -0.021 | 0.000 0.109 0.018 | 0.004 0.003 0.164 | -0.001 -0.003 -0.038 |
| K1 | 0.008 0.062 0.010 | 0.009 -0.006 -0.013 | -0.016 0.040 -0.053 | -0.017 -0.003 0.000 | 0.003 0.005 -0.003 |
| K2 | -0.024 -0.018 -0.046 | -0.041 0.088 -0.022 | -0.041 0.074 -0.064 | 0.004 0.001 0.001 | 0.014 0.004 0.003 |
| K3 | -0.019 -0.068 -0.036 | -0.035 -0.034 -0.025 | -0.014 0.057 0.041 | -0.008 0.003 0.000 | 0.009 -0.005 -0.003 |
| K4 | 0.013 0.000 0.001 | 0.012 -0.089 -0.049 | 0.005 -0.018 0.077 | 0.000 -0.002 0.000 | 0.003 -0.004 0.003 |
| K5 | 0.009 0.068 0.008 | 0.045 0.011 0.019 | -0.013 -0.055 -0.083 | 0.018 -0.004 0.000 | -0.003 0.005 -0.002 |
| K6 | 0.014 0.019 0.055 | -0.046 0.075 0.008 | -0.030 -0.046 -0.024 | -0.005 0.002 0.001 | -0.014 0.004 0.002 |
| K7 | -0.016 -0.064 0.043 | -0.014 0.028 0.007 | 0.014 -0.003 0.101 | 0.008 0.004 0.000 | -0.009 -0.005 -0.003 |
| K8 | 0.009 -0.013 0.012 | 0.036 -0.065 0.015 | 0.012 0.052 0.056 | 0.000 -0.002 0.000 | -0.003 -0.004 0.003 |
| Mn1 | 0.029 -0.005 0.047 | -0.001 0.002 0.034 | -0.031 -0.007 -0.024 | 0.005 0.029 -0.034 | 0.006 -0.016 0.025 |
| Co1 | 0.009 -0.003 -0.028 | 0.000 0.002 -0.020 | -0.039 0.087 0.000 | 0.007 -0.071 -0.004 | 0.000 -0.029 0.077 |
| Co2 | -0.017 -0.007 0.035 | -0.021 -0.005 0.022 | -0.029 0.019 0.016 | 0.003 -0.022 0.046 | 0.014 0.010 -0.091 |
| Cu1 | 0.027 0.000 -0.022 | -0.016 0.000 0.023 | 0.023 -0.035 0.025 | 0.003 -0.048 0.025 | -0.015 0.001 0.007 |
| Cu2 | -0.042 0.002 0.024 | 0.002 0.003 -0.017 | -0.007 -0.029 -0.035 | 0.006 -0.011 -0.034 | 0.001 0.079 -0.038 |
| Zn1 | -0.042 -0.005 -0.024 | -0.021 -0.008 -0.045 | -0.047 0.078 0.032 | 0.003 0.055 -0.019 | -0.002 0.021 -0.020 |
| Zn2 | 0.016 0.004 0.040 | -0.008 0.000 -0.047 | 0.019 -0.046 0.024 | 0.007 0.024 0.030 | 0.000 -0.073 0.015 |
| Pt1 | -0.006 0.014 -0.080 | 0.035 0.000 0.074 | 0.102 -0.060 -0.016 | -0.001 0.057 -0.052 | -0.006 0.000 -0.009 |

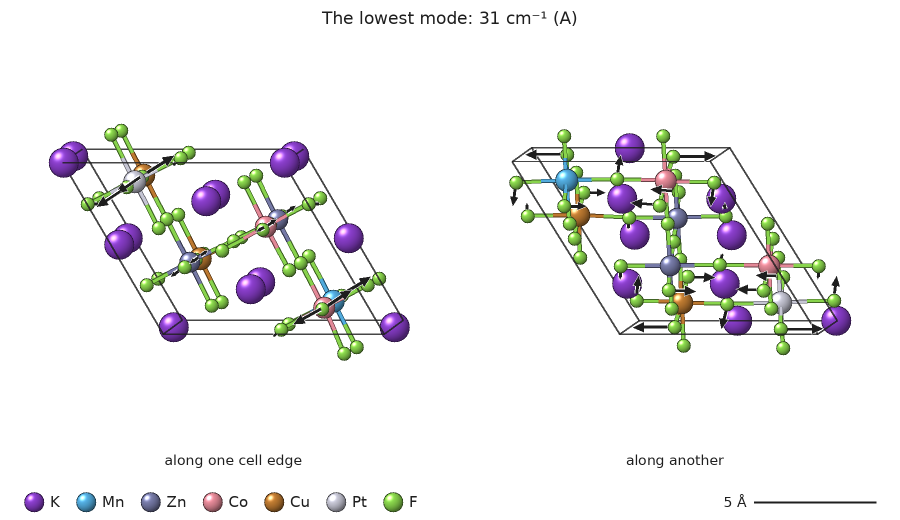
The lowest mode of polymorph S1179 of K8MnZn2Co2Cu2PtF24, at 31 cm⁻¹ (A). Its kinetic energy and motion: F 95%. The arrows give the atoms' displacements, much enlarged and seen along two edges of the cell. Those under 15% of the largest are left out.

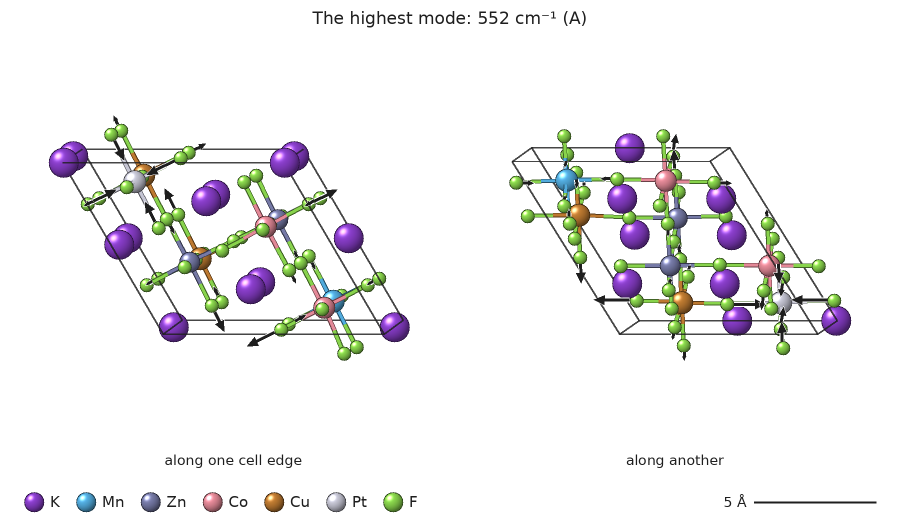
The highest mode of polymorph S1179 of K8MnZn2Co2Cu2PtF24, at 552 cm⁻¹ (A). Its kinetic energy and motion: F 97%. The arrows give the atoms' displacements, much enlarged and seen along two edges of the cell. Those under 15% of the largest are left out.

### Convergence and error bars

To test the settings, a mode was frozen in, by 0.03 Å for the atom that moves most, in both senses. The table has its normal coordinate Q in Å √amu, and the returned forces projected on it, in eV/(Å √amu). The frequency is 521.47 times the root of (F₋ − F₊)/2Q.

| Mode | k-mesh | Cutoff (eV) | Q | F₊ | F₋ | cm⁻¹ |
| --- | --- | --- | --- | --- | --- | --- |
| 126 cm⁻¹ (A) | 4×4×4 | 500 | 0.36950 | -0.021468 | 0.021669 | 125.99 |
| 126 cm⁻¹ (A) | 5×5×4 | 500 | 0.36950 | -0.021468 | 0.021669 | 125.99 |
| 126 cm⁻¹ (A) | 4×4×4 | 650 | 0.36950 | -0.021517 | 0.021866 | 126.35 |
| 552 cm⁻¹ (A) | 4×4×4 | 500 | 0.28635 | -0.316123 | 0.325763 | 552.07 |
| 552 cm⁻¹ (A) | 5×5×4 | 500 | 0.28635 | -0.316096 | 0.325764 | 552.06 |
| 552 cm⁻¹ (A) | 4×4×4 | 650 | 0.28635 | -0.316461 | 0.325582 | 552.13 |

So the mode at 126 cm⁻¹ (A) moves by 0.00 for the finer mesh, 0.36 for the higher cutoff, 0.09 for freezing the mode in place of single atoms and 0.05 for the noise in the force constants, which add in quadrature to ±0.4 cm⁻¹.

So the mode at 552 cm⁻¹ (A) moves by 0.01 for the finer mesh, 0.07 for the higher cutoff, 0.21 for freezing the mode in place of single atoms and 0.04 for the noise in the force constants, which add in quadrature to ±0.3 cm⁻¹.

The error bars are numerical, and rounded up. They leave out the functional's own error, which is usually the larger, and all effects of temperature.

### Against the learned potential

The search for structures calculated the same modes in its learned interatomic potential, which is neither PET-MAD nor PET-OMat, and returned the frequencies in the last column.

| Place | DFT (cm⁻¹) | Potential (cm⁻¹) |
| --- | --- | --- |
| 1 | 31 | 18i |
| 2 | 50 | 51 |
| 3 | 69 | 70 |
| 4 | 75 | 75 |
| 5 | 76 | 77 |
| 6 | 78 | 78 |
| 7 | 80 | 80 |
| 8 | 80 | 82 |
| 9 | 81 | 84 |
| 10 | 85 | 87 |
| 11 | 87 | 90 |
| 12 | 89 | 92 |
| 13 | 91 | 93 |
| 14 | 92 | 94 |
| 15 | 95 | 95 |
| 16 | 96 | 97 |
| 17 | 98 | 99 |
| 18 | 98 | 100 |
| 19 | 101 | 101 |
| 20 | 103 | 103 |
| 21 | 104 | 104 |
| 22 | 104 | 105 |
| 23 | 107 | 107 |
| 24 | 109 | 109 |
| 25 | 110 | 109 |
| 26 | 111 | 109 |
| 27 | 112 | 111 |
| 28 | 112 | 112 |
| 29 | 115 | 113 |
| 30 | 116 | 113 |
| 31 | 117 | 117 |
| 32 | 119 | 118 |
| 33 | 120 | 118 |
| 34 | 120 | 119 |
| 35 | 122 | 120 |
| 36 | 124 | 120 |
| 37 | 125 | 123 |
| 38 | 126 | 123 |
| 39 | 127 | 125 |
| 40 | 130 | 127 |
| 41 | 131 | 132 |
| 42 | 134 | 133 |
| 43 | 138 | 136 |
| 44 | 140 | 138 |
| 45 | 143 | 140 |
| 46 | 144 | 140 |
| 47 | 147 | 150 |
| 48 | 149 | 151 |
| 49 | 151 | 152 |
| 50 | 152 | 152 |
| 51 | 155 | 154 |
| 52 | 156 | 158 |
| 53 | 159 | 158 |
| 54 | 160 | 164 |
| 55 | 161 | 166 |
| 56 | 161 | 167 |
| 57 | 166 | 167 |
| 58 | 170 | 171 |
| 59 | 174 | 172 |
| 60 | 178 | 175 |
| 61 | 179 | 183 |
| 62 | 182 | 185 |
| 63 | 185 | 188 |
| 64 | 188 | 190 |
| 65 | 189 | 192 |
| 66 | 193 | 194 |
| 67 | 193 | 195 |
| 68 | 196 | 197 |
| 69 | 200 | 202 |
| 70 | 202 | 205 |
| 71 | 205 | 205 |
| 72 | 205 | 208 |
| 73 | 208 | 213 |
| 74 | 211 | 213 |
| 75 | 217 | 221 |
| 76 | 219 | 224 |
| 77 | 220 | 227 |
| 78 | 222 | 230 |
| 79 | 222 | 232 |
| 80 | 225 | 234 |
| 81 | 228 | 235 |
| 82 | 236 | 237 |
| 83 | 238 | 239 |
| 84 | 242 | 242 |
| 85 | 251 | 247 |
| 86 | 258 | 264 |
| 87 | 259 | 270 |
| 88 | 265 | 273 |
| 89 | 268 | 277 |
| 90 | 284 | 282 |
| 91 | 288 | 293 |
| 92 | 297 | 296 |
| 93 | 302 | 306 |
| 94 | 308 | 308 |
| 95 | 311 | 316 |
| 96 | 342 | 333 |
| 97 | 359 | 356 |
| 98 | 383 | 369 |
| 99 | 388 | 380 |
| 100 | 399 | 393 |
| 101 | 418 | 408 |
| 102 | 418 | 416 |
| 103 | 423 | 423 |
| 104 | 425 | 428 |
| 105 | 433 | 429 |
| 106 | 443 | 431 |
| 107 | 449 | 454 |
| 108 | 467 | 458 |
| 109 | 477 | 468 |
| 110 | 482 | 484 |
| 111 | 505 | 505 |
| 112 | 513 | 507 |
| 113 | 518 | 520 |
| 114 | 523 | 525 |
| 115 | 527 | 529 |
| 116 | 537 | 543 |
| 117 | 552 | 548 |

Paired in order of frequency, the learned potential's 117 optical modes differ from DFT's by 6 cm⁻¹ in root mean square, and by 49 at most. Above 100 cm⁻¹ the potential is 0.2% higher at the median. Its lowest is 18i cm⁻¹ and its highest 548. Each method is on its own relaxed cell.

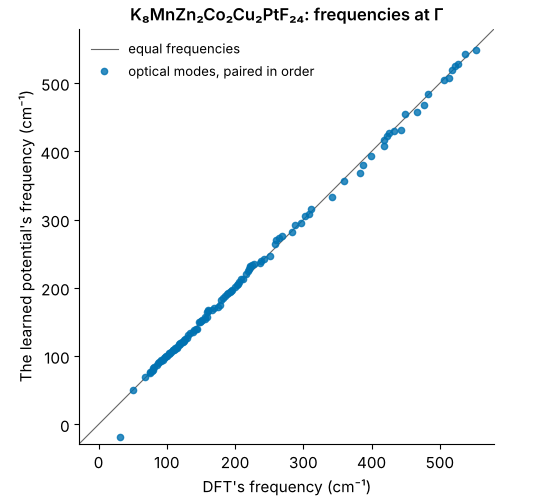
The optical frequencies at Γ of polymorph S1179 of K8MnZn2Co2Cu2PtF24, in the learned potential against DFT, paired in order of frequency and not by symmetry. An imaginary frequency is drawn as negative.

```
Our DFT code, r²SCAN+rVV10+U with spin, the search for a lower electronic state: 40 atoms (P1 at rest), 3×3×2 k-points, 500 eV, 114 s on one NVIDIA H100 GPU
Our DFT code, r²SCAN+rVV10+U with spin, a relaxation of the cell and the atoms: 40 atoms (P1 at rest), 4×4×4 k-points, 500 eV, 38 s on one NVIDIA H100 GPU
Our DFT code, r²SCAN+rVV10+U with spin, the forces and stress at rest: 40 atoms (P1 at rest), 4×4×4 k-points, 500 eV, 9 s on one NVIDIA H100 GPU
Our DFT code, r²SCAN+rVV10+U with spin, the forces of a displaced cell: 40 atoms (P1 at rest), 4×4×4 k-points, 500 eV, 10 s (median of 240 runs) on one NVIDIA H100 GPU
Our DFT code, r²SCAN+rVV10+U with spin, the forces of a frozen mode: 40 atoms (P1 at rest), 4×4×4 k-points, 500 eV, 10 s (median of 4 runs) on one NVIDIA H100 GPU
Our DFT code, r²SCAN+rVV10+U with spin, the forces of a frozen mode: 40 atoms (P1 at rest), 5×5×4 k-points, 500 eV, 13 s (median of 4 runs) on one NVIDIA H100 GPU
Our DFT code, r²SCAN+rVV10+U with spin, the forces of a frozen mode: 40 atoms (P1 at rest), 4×4×4 k-points, 650 eV, 13 s (median of 4 runs) on one NVIDIA H100 GPU
```

### Limits

Only Γ was calculated, so these modes say nothing of distortions that enlarge the cell. They are harmonic, at 0 K.

## Permittivity and Born charges: polymorph S1179 of K8MnZn2Co2Cu2PtF24

The state of this polymorph that was run is S1200.

### The electrons' response

A steady field polarises the electrons while the nuclei stay where they are. Density-functional perturbation theory gives that response, local fields included, here in HSE06 in our DFT code, starting from a mesh of 3×3×3 k-points. The cell is the one that was relaxed for the vibrations, in r²SCAN+rVV10 with a Hubbard U of 4.62 eV on Co, 3.99 eV on Cu, 6.9 eV on Mn and 3.58 eV on Pt, and the axes are its Cartesian ones. The gap in this run is 2.94 eV.

It printed the following, with the sites numbered from 0 in the order F1, F2, F3, F4, F5, F6, F7, F8, F9, F10, F11, F12, F13, F14, F15, F16, F17, F18, F19, F20, F21, F22, F23, F24, K1, K2, K3, K4, K5, K6, K7, K8, Mn1, Co1, Co2, Cu1, Cu2, Zn1, Zn2, Pt1.

```
  ε∞ (high-frequency dielectric tensor):
        2.419124    -0.000071     0.001498
       -0.000070     2.304291    -0.000930
        0.001498    -0.000931     2.381872
  Born effective charges Z* (e; rows j = field, columns β = displacement):
    site 0:
        -0.86726   -0.00418    0.01387
         0.00402   -1.76699    0.03850
         0.01459    0.03793   -0.90002
    site 1:
        -1.76691   -0.00621   -0.00570
         0.01472   -0.85991    0.01407
         0.12697    0.01613   -0.87969
    site 2:
        -0.81727    0.00043    0.00144
         0.00131   -0.83179   -0.02282
         0.01722    0.02224   -1.68723
    site 3:
        -0.88731   -0.01266   -0.00297
        -0.00027   -1.69099   -0.01467
         0.00339    0.01694   -0.84207
    site 4:
        -2.22842   -0.00688   -0.05295
         0.01556   -0.67862   -0.00040
         0.00948   -0.00009   -0.66575
    site 5:
        -0.89326   -0.00220    0.00387
        -0.00372   -0.91111    0.02019
        -0.01104    0.00169   -1.79581
    site 6:
        -0.83910    0.01125   -0.00126
        -0.00097   -1.77191   -0.05538
         0.00605    0.09992   -0.88619
    site 7:
        -1.73068    0.01616   -0.03146
         0.00915   -0.88317    0.01443
         0.02909    0.01279   -0.91176
    site 8:
        -0.71478   -0.00997   -0.01809
        -0.01045   -0.70868    0.01996
        -0.00445    0.01527   -2.06094
    site 9:
        -0.75534    0.00301   -0.00146
        -0.00643   -2.09862    0.00988
        -0.00196   -0.02021   -0.69951
    site 10:
        -1.66367   -0.02800   -0.00260
         0.10345   -0.97746    0.00006
        -0.01048   -0.00067   -0.88714
    site 11:
        -0.79551   -0.01170    0.01035
        -0.01226   -0.80548    0.02561
         0.00192   -0.02922   -1.94604
    site 12:
        -0.87861   -0.00103   -0.01366
        -0.00345   -1.72462    0.01748
        -0.01136   -0.06441   -0.91349
    site 13:
        -1.76649   -0.00327    0.01157
        -0.00676   -0.86002    0.01432
        -0.14769    0.01377   -0.89168
    site 14:
        -0.87289    0.01608    0.01039
         0.01672   -0.89803    0.03238
         0.00698   -0.01664   -1.77238
    site 15:
        -0.76306   -0.00097    0.00201
         0.00298   -2.02845   -0.01752
        -0.00191   -0.00372   -0.74705
    site 16:
        -2.21692   -0.00358   -0.03981
        -0.01265   -0.67635    0.00015
         0.00945    0.00126   -0.67217
    site 17:
        -0.70627    0.01552   -0.02270
         0.01236   -0.71292    0.00513
        -0.01888    0.00256   -2.04379
    site 18:
        -0.90914   -0.00060    0.00263
         0.00309   -1.71813   -0.01277
        -0.00265   -0.04734   -0.92340
    site 19:
        -1.73238   -0.01202    0.02137
        -0.01757   -0.87914    0.01283
        -0.02067    0.01340   -0.91799
    site 20:
        -0.90892    0.00035    0.00045
         0.00286   -0.92452   -0.02932
        -0.00387   -0.01071   -1.66184
    site 21:
        -0.90332    0.00545    0.00274
        -0.00086   -1.69684    0.01624
         0.00621   -0.00215   -0.91006
    site 22:
        -1.65386    0.02888    0.00579
        -0.10204   -0.98223    0.00260
         0.01324    0.00038   -0.88539
    site 23:
        -0.92570   -0.00116   -0.01052
        -0.00011   -0.94044   -0.02706
        -0.00047    0.01690   -1.69346
    site 24:
         1.18987    0.01191    0.00153
         0.02269    1.19532   -0.02841
        -0.02140   -0.02047    1.22179
    site 25:
         1.19553    0.01344    0.01822
         0.02369    1.20104    0.02142
         0.04603    0.02681    1.18997
    site 26:
         1.19251   -0.01308   -0.01426
        -0.03226    1.19219    0.02571
        -0.02433    0.01528    1.21665
    site 27:
         1.21157   -0.00638    0.00197
        -0.02478    1.19858   -0.01554
        -0.00058   -0.01760    1.17683
    site 28:
         1.20378   -0.01705    0.00190
        -0.02823    1.20314   -0.01503
         0.03094   -0.00903    1.19066
    site 29:
         1.19367   -0.02172   -0.01350
        -0.03326    1.20237    0.01891
        -0.04121    0.02221    1.19398
    site 30:
         1.20754    0.02041    0.00931
         0.04063    1.20489    0.02702
         0.02332    0.02082    1.19076
    site 31:
         1.18680    0.01101   -0.00429
         0.03123    1.19883   -0.02495
        -0.00258   -0.03015    1.19664
    site 32:
         2.41692   -0.00467   -0.02738
         0.00210    2.38211   -0.01482
         0.01263   -0.00710    2.37075
    site 33:
         2.24703    0.01872   -0.01694
         0.01831    2.25289   -0.03544
        -0.04331   -0.05092    2.39990
    site 34:
         2.22514   -0.02436    0.04270
        -0.02554    2.22004   -0.02393
        -0.00101   -0.04039    2.38406
    site 35:
         2.78892    0.01689    0.11951
        -0.00067    2.14479    0.00130
        -0.00874   -0.00501    2.10356
    site 36:
         2.10242    0.00396    0.00215
        -0.00519    2.31079    0.00242
        -0.01569   -0.00388    2.39610
    site 37:
         2.33417    0.00383   -0.00699
         0.00112    2.32271    0.01388
         0.00897    0.03274    2.34415
    site 38:
         2.30441   -0.00187   -0.00848
         0.00064    2.45867   -0.00552
         0.00693   -0.00071    2.30850
    site 39:
         2.19680   -0.00374    0.01125
         0.00084    2.33806   -0.01090
         0.02087   -0.00861    2.31054
  Z* charge neutrality: 8.046e-4 e pre-enforcement
```

The principal values of the electronic permittivity ε∞ are 2.304, 2.382 and 2.419, with a mean of 2.368. Their square roots, 1.518, 1.543 and 1.555, are the refractive indices well below the gap and above the vibrations.

The log of the vibrations tells of the spins and the U.

With spin, this code has no perturbation theory for an electric field in r²SCAN, so that is in the hybrid HSE06, without a U, on the same structure and in the same spin order.

### Born charges

A Born charge Z*(αβ) is the dipole along α that appears for each Å that the atom moves along β, which is also the force along β in a field along α. The charges have to sum to zero over the cell. Our DFT code's raw ones missed that by 0.0008 e, which it took off itself. The printed tensors come to the following in e, for one atom of each site:

| Site | Atoms | Mean | Principal values of the symmetric part |
| --- | --- | --- | --- |
| F1 | 1 | -1.178 | -1.77 -0.90 -0.86 |
| F2 | 1 | -1.169 | -1.77 -0.88 -0.85 |
| F3 | 1 | -1.112 | -1.69 -0.83 -0.82 |
| F4 | 1 | -1.140 | -1.69 -0.89 -0.84 |
| F5 | 1 | -1.191 | -2.23 -0.68 -0.67 |
| F6 | 1 | -1.200 | -1.80 -0.91 -0.89 |
| F7 | 1 | -1.166 | -1.77 -0.89 -0.84 |
| F8 | 1 | -1.175 | -1.73 -0.92 -0.88 |
| F9 | 1 | -1.161 | -2.06 -0.72 -0.70 |
| F10 | 1 | -1.184 | -2.10 -0.76 -0.70 |
| F11 | 1 | -1.176 | -1.67 -0.98 -0.89 |
| F12 | 1 | -1.182 | -1.95 -0.81 -0.79 |
| F13 | 1 | -1.172 | -1.73 -0.92 -0.87 |
| F14 | 1 | -1.173 | -1.77 -0.89 -0.85 |
| F15 | 1 | -1.181 | -1.77 -0.91 -0.86 |
| F16 | 1 | -1.180 | -2.03 -0.76 -0.75 |
| F17 | 1 | -1.188 | -2.22 -0.68 -0.67 |
| F18 | 1 | -1.154 | -2.04 -0.72 -0.70 |
| F19 | 1 | -1.184 | -1.72 -0.92 -0.91 |
| F20 | 1 | -1.177 | -1.73 -0.92 -0.87 |
| F21 | 1 | -1.165 | -1.66 -0.92 -0.91 |
| F22 | 1 | -1.170 | -1.70 -0.91 -0.90 |
| F23 | 1 | -1.174 | -1.66 -0.98 -0.89 |
| F24 | 1 | -1.187 | -1.69 -0.94 -0.93 |
| K1 | 1 | 1.202 | 1.17 1.19 1.24 |
| K2 | 1 | 1.196 | 1.16 1.18 1.25 |
| K3 | 1 | 1.200 | 1.17 1.19 1.24 |
| K4 | 1 | 1.196 | 1.17 1.20 1.22 |
| K5 | 1 | 1.199 | 1.18 1.18 1.24 |
| K6 | 1 | 1.197 | 1.16 1.18 1.25 |
| K7 | 1 | 1.201 | 1.17 1.18 1.25 |
| K8 | 1 | 1.194 | 1.16 1.19 1.23 |
| Mn1 | 1 | 2.390 | 2.36 2.39 2.42 |
| Co1 | 1 | 2.300 | 2.23 2.25 2.42 |
| Co2 | 1 | 2.276 | 2.20 2.24 2.39 |
| Cu1 | 1 | 2.346 | 2.10 2.14 2.79 |
| Cu2 | 1 | 2.270 | 2.10 2.31 2.40 |
| Zn1 | 1 | 2.334 | 2.31 2.33 2.36 |
| Zn2 | 1 | 2.357 | 2.30 2.31 2.46 |
| Pt1 | 1 | 2.282 | 2.19 2.31 2.34 |

The mean Born charges are -1.17 on F (nominally -1), +1.20 on K (nominally +1), +2.39 on Mn (nominally +2), +2.29 on Co (nominally +2), +2.31 on Cu (nominally +2), +2.35 on Zn (nominally +2) and +2.28 on Pt (nominally +2). A Born charge differs from the ion's own charge because electrons shift along the bonds as their lengths change. The nominal charges are only those assumed for the formula, and needn't be the ions' own.

### The lattice's part

In a slow field the ions move too, along the modes that were calculated for the vibrations at Γ. A mode with the mass-weighted eigenvector e has the dipole p(α) = Σ Z*(αβ) e(β)/√m, summed over the atoms, and adds 4π(e²/4πε₀) p(α) p(β)/(V ω²) to the permittivity, where e²/4πε₀ = 14.400 eV Å.

For the mode that adds most, at 126 cm⁻¹ (A), |p|² is 0.18959 e²/amu, ω² is 0.05829 eV/Å²/amu and V is 548.61 Å³. So it adds 4π × 14.400 × 0.18959/(548.61 × 0.05829) = 1.073 to the trace, or 0.358 to the mean. All the real modes that carry a dipole follow.

| cm⁻¹ | Symmetry | Dipole p (e/√amu) | Δε xx | yy | zz | yz | xz | xy | Mean |
| --- | --- | --- | --- | --- | --- | --- | --- | --- | --- |
| 31.1 | A | -0.0307 -0.0046 0.0024 | 0.088 | 0.002 | 0.001 | -0.001 | -0.007 | 0.013 | 0.030 |
| 50.0 | A | -0.0145 -0.0017 -0.0039 | 0.008 | 0.000 | 0.001 | 0.000 | 0.002 | 0.001 | 0.003 |
| 68.5 | A | -0.0261 0.0360 0.0237 | 0.013 | 0.025 | 0.011 | 0.016 | -0.012 | -0.018 | 0.016 |
| 74.8 | A | -0.0747 0.0075 0.0093 | 0.090 | 0.001 | 0.001 | 0.001 | -0.011 | -0.009 | 0.031 |
| 75.7 | A | 0.0134 0.0225 0.0115 | 0.003 | 0.008 | 0.002 | 0.004 | 0.002 | 0.005 | 0.004 |
| 78.4 | A | 0.0243 -0.0114 -0.0069 | 0.009 | 0.002 | 0.001 | 0.001 | -0.002 | -0.004 | 0.004 |
| 79.9 | A | -0.0151 -0.0440 0.0075 | 0.003 | 0.027 | 0.001 | -0.005 | -0.002 | 0.009 | 0.010 |
| 80.2 | A | 0.0001 0.0412 -0.0002 | 0.000 | 0.024 | 0.000 | 0.000 | 0.000 | 0.000 | 0.008 |
| 81.0 | A | 0.0167 0.0201 -0.0029 | 0.004 | 0.006 | 0.000 | -0.001 | -0.001 | 0.005 | 0.003 |
| 85.5 | A | -0.0166 0.0277 0.0224 | 0.003 | 0.009 | 0.006 | 0.008 | -0.005 | -0.006 | 0.006 |
| 86.5 | A | 0.0233 -0.0648 0.0004 | 0.006 | 0.050 | 0.000 | 0.000 | 0.000 | -0.018 | 0.019 |
| 88.8 | A | 0.0268 -0.0709 -0.0032 | 0.008 | 0.057 | 0.000 | 0.003 | -0.001 | -0.022 | 0.022 |
| 91.0 | A | -0.0697 -0.0271 -0.0083 | 0.053 | 0.008 | 0.001 | 0.002 | 0.006 | 0.020 | 0.020 |
| 92.0 | A | 0.0238 -0.0539 -0.0338 | 0.006 | 0.031 | 0.012 | 0.019 | -0.009 | -0.014 | 0.016 |
| 94.8 | A | -0.0481 -0.0704 -0.0948 | 0.023 | 0.050 | 0.090 | 0.067 | 0.046 | 0.034 | 0.054 |
| 96.1 | A | 0.0704 -0.0061 -0.0942 | 0.048 | 0.000 | 0.086 | 0.006 | -0.065 | -0.004 | 0.045 |
| 97.9 | A | -0.0037 -0.0047 -0.0498 | 0.000 | 0.000 | 0.023 | 0.002 | 0.002 | 0.000 | 0.008 |
| 98.2 | A | 0.0518 0.0956 -0.0104 | 0.025 | 0.085 | 0.001 | -0.009 | -0.005 | 0.046 | 0.037 |
| 101.0 | A | 0.0302 -0.0037 0.0533 | 0.008 | 0.000 | 0.025 | -0.002 | 0.014 | -0.001 | 0.011 |
| 102.6 | A | -0.0395 0.0170 0.0149 | 0.013 | 0.002 | 0.002 | 0.002 | -0.005 | -0.006 | 0.006 |
| 103.8 | A | 0.0347 0.0354 -0.0053 | 0.010 | 0.010 | 0.000 | -0.002 | -0.002 | 0.010 | 0.007 |
| 104.0 | A | -0.0187 0.0319 -0.0360 | 0.003 | 0.008 | 0.011 | -0.010 | 0.006 | -0.005 | 0.007 |
| 106.5 | A | -0.0150 0.1150 -0.0381 | 0.002 | 0.105 | 0.011 | -0.035 | 0.005 | -0.014 | 0.039 |
| 108.7 | A | -0.0495 0.1439 0.0238 | 0.019 | 0.157 | 0.004 | 0.026 | -0.009 | -0.054 | 0.060 |
| 109.7 | A | -0.1348 -0.0033 0.1113 | 0.135 | 0.000 | 0.092 | -0.003 | -0.112 | 0.003 | 0.076 |
| 110.7 | A | 0.0347 -0.0821 -0.0184 | 0.009 | 0.049 | 0.002 | 0.011 | -0.005 | -0.021 | 0.020 |
| 111.9 | A | 0.0541 0.0938 0.0523 | 0.021 | 0.063 | 0.020 | 0.035 | 0.020 | 0.036 | 0.035 |
| 112.4 | A | -0.0411 0.1267 -0.2556 | 0.012 | 0.114 | 0.463 | -0.230 | 0.075 | -0.037 | 0.196 |
| 115.5 | A | -0.1031 -0.0786 0.0650 | 0.072 | 0.042 | 0.028 | -0.034 | -0.045 | 0.055 | 0.047 |
| 115.6 | A | -0.2803 -0.0029 -0.0991 | 0.527 | 0.000 | 0.066 | 0.002 | 0.186 | 0.006 | 0.198 |
| 117.2 | A | 0.0367 0.0965 -0.0958 | 0.009 | 0.061 | 0.060 | -0.060 | -0.023 | 0.023 | 0.043 |
| 118.6 | A | 0.1691 0.1969 -0.0202 | 0.182 | 0.247 | 0.003 | -0.025 | -0.022 | 0.212 | 0.144 |
| 119.6 | A | 0.0992 -0.1633 -0.0762 | 0.062 | 0.167 | 0.036 | 0.078 | -0.047 | -0.102 | 0.089 |
| 119.8 | A | -0.0811 0.0536 0.0991 | 0.041 | 0.018 | 0.061 | 0.033 | -0.050 | -0.027 | 0.040 |
| 121.9 | A | 0.0057 0.0673 -0.1391 | 0.000 | 0.027 | 0.117 | -0.057 | -0.005 | 0.002 | 0.048 |
| 124.2 | A | -0.2683 0.0001 -0.3134 | 0.418 | 0.000 | 0.571 | 0.000 | 0.489 | 0.000 | 0.330 |
| 125.2 | A | 0.3082 -0.0074 -0.0354 | 0.544 | 0.000 | 0.007 | 0.002 | -0.063 | -0.013 | 0.184 |
| 125.9 | A | -0.2067 0.1586 0.3489 | 0.242 | 0.142 | 0.689 | 0.313 | -0.408 | -0.185 | 0.358 |
| 127.3 | A | 0.0169 0.0704 -0.0507 | 0.002 | 0.027 | 0.014 | -0.020 | -0.005 | 0.007 | 0.014 |
| 129.8 | A | 0.0558 -0.2182 -0.0523 | 0.017 | 0.253 | 0.015 | 0.061 | -0.016 | -0.065 | 0.095 |
| 131.3 | A | 0.0353 0.3787 -0.1739 | 0.006 | 0.746 | 0.157 | -0.342 | -0.032 | 0.070 | 0.303 |
| 133.6 | A | 0.1024 0.1181 0.1726 | 0.053 | 0.070 | 0.150 | 0.103 | 0.089 | 0.061 | 0.091 |
| 138.3 | A | 0.0363 -0.0652 -0.1038 | 0.006 | 0.020 | 0.051 | 0.032 | -0.018 | -0.011 | 0.026 |
| 140.1 | A | -0.0004 -0.0568 -0.1945 | 0.000 | 0.015 | 0.173 | 0.051 | 0.000 | 0.000 | 0.063 |
| 143.0 | A | -0.0264 -0.0830 0.0913 | 0.003 | 0.030 | 0.037 | -0.033 | -0.011 | 0.010 | 0.023 |
| 144.4 | A | 0.0297 -0.0450 0.0243 | 0.004 | 0.009 | 0.003 | -0.005 | 0.003 | -0.006 | 0.005 |
| 146.6 | A | 0.0058 0.2298 -0.0282 | 0.000 | 0.220 | 0.003 | -0.027 | -0.001 | 0.006 | 0.075 |
| 148.7 | A | -0.0946 -0.1015 0.0710 | 0.036 | 0.042 | 0.020 | -0.029 | -0.027 | 0.039 | 0.033 |
| 150.6 | A | -0.0880 -0.0737 -0.0038 | 0.031 | 0.021 | 0.000 | 0.001 | 0.001 | 0.026 | 0.017 |
| 151.9 | A | 0.0782 -0.0423 -0.1377 | 0.024 | 0.007 | 0.074 | 0.023 | -0.042 | -0.013 | 0.035 |
| 155.5 | A | 0.0012 0.0889 0.0021 | 0.000 | 0.029 | 0.000 | 0.001 | 0.000 | 0.000 | 0.010 |
| 156.3 | A | 0.0020 -0.0262 -0.0968 | 0.000 | 0.003 | 0.034 | 0.009 | -0.001 | 0.000 | 0.012 |
| 158.8 | A | 0.0187 -0.0440 0.0352 | 0.001 | 0.007 | 0.004 | -0.006 | 0.002 | -0.003 | 0.004 |
| 159.6 | A | 0.3106 -0.0435 -0.0019 | 0.340 | 0.007 | 0.000 | 0.000 | -0.002 | -0.048 | 0.115 |
| 160.5 | A | -0.1506 -0.0233 -0.0651 | 0.079 | 0.002 | 0.015 | 0.005 | 0.034 | 0.012 | 0.032 |
| 160.9 | A | 0.2647 -0.0180 0.0878 | 0.243 | 0.001 | 0.027 | -0.005 | 0.081 | -0.017 | 0.090 |
| 166.0 | A | -0.0015 0.0816 -0.0415 | 0.000 | 0.022 | 0.006 | -0.011 | 0.000 | 0.000 | 0.009 |
| 169.8 | A | -0.0113 0.2402 -0.0077 | 0.000 | 0.179 | 0.000 | -0.006 | 0.000 | -0.008 | 0.060 |
| 174.4 | A | 0.0099 0.0860 0.1577 | 0.000 | 0.022 | 0.073 | 0.040 | 0.005 | 0.003 | 0.032 |
| 177.5 | A | -0.1122 0.0264 -0.0517 | 0.036 | 0.002 | 0.008 | -0.004 | 0.017 | -0.008 | 0.015 |
| 178.7 | A | -0.1059 0.0695 -0.0716 | 0.032 | 0.014 | 0.014 | -0.014 | 0.021 | -0.021 | 0.020 |
| 182.0 | A | 0.1124 0.0461 -0.1799 | 0.034 | 0.006 | 0.088 | -0.022 | -0.055 | 0.014 | 0.043 |
| 184.7 | A | 0.1469 -0.0109 0.1356 | 0.057 | 0.000 | 0.048 | -0.004 | 0.052 | -0.004 | 0.035 |
| 187.6 | A | 0.0127 -0.2767 0.1629 | 0.000 | 0.195 | 0.068 | -0.115 | 0.005 | -0.009 | 0.088 |
| 189.2 | A | -0.0538 -0.2828 0.1063 | 0.007 | 0.201 | 0.028 | -0.075 | -0.014 | 0.038 | 0.079 |
| 192.6 | A | 0.2406 -0.0116 -0.2652 | 0.140 | 0.000 | 0.170 | 0.007 | -0.154 | -0.007 | 0.103 |
| 193.4 | A | 0.0559 -0.1046 -0.3089 | 0.007 | 0.026 | 0.229 | 0.077 | -0.041 | -0.014 | 0.087 |
| 195.7 | A | -0.3198 0.0052 -0.5360 | 0.240 | 0.000 | 0.673 | -0.007 | 0.402 | -0.004 | 0.304 |
| 199.6 | A | 0.5961 -0.0211 -0.2164 | 0.800 | 0.001 | 0.105 | 0.010 | -0.290 | -0.028 | 0.302 |
| 202.5 | A | 0.1024 0.5412 -0.0954 | 0.023 | 0.641 | 0.020 | -0.113 | -0.021 | 0.121 | 0.228 |
| 204.8 | A | 0.0387 -0.0417 -0.1306 | 0.003 | 0.004 | 0.036 | 0.012 | -0.011 | -0.003 | 0.014 |
| 205.3 | A | 0.1248 0.1032 -0.0229 | 0.033 | 0.023 | 0.001 | -0.005 | -0.006 | 0.027 | 0.019 |
| 208.4 | A | 0.2899 -0.1773 0.0711 | 0.174 | 0.065 | 0.010 | -0.026 | 0.043 | -0.106 | 0.083 |
| 211.2 | A | 0.0259 0.4718 0.1534 | 0.001 | 0.448 | 0.047 | 0.146 | 0.008 | 0.025 | 0.165 |
| 216.5 | A | 0.0046 -0.0391 0.1696 | 0.000 | 0.003 | 0.055 | -0.013 | 0.001 | 0.000 | 0.019 |
| 219.2 | A | 0.0260 -0.0443 -0.0005 | 0.001 | 0.004 | 0.000 | 0.000 | 0.000 | -0.002 | 0.002 |
| 219.9 | A | -0.0182 0.1886 0.0624 | 0.001 | 0.066 | 0.007 | 0.022 | -0.002 | -0.006 | 0.025 |
| 221.7 | A | 0.0002 -0.0850 -0.0714 | 0.000 | 0.013 | 0.009 | 0.011 | 0.000 | 0.000 | 0.008 |
| 221.9 | A | 0.0708 0.0228 0.1322 | 0.009 | 0.001 | 0.032 | 0.005 | 0.017 | 0.003 | 0.014 |
| 225.3 | A | 0.0073 -0.0581 -0.0520 | 0.000 | 0.006 | 0.005 | 0.005 | -0.001 | -0.001 | 0.004 |
| 228.3 | A | -0.0007 0.0309 -0.1205 | 0.000 | 0.002 | 0.025 | -0.006 | 0.000 | 0.000 | 0.009 |
| 236.2 | A | 0.0181 0.0502 0.0398 | 0.001 | 0.004 | 0.003 | 0.003 | 0.001 | 0.001 | 0.002 |
| 238.1 | A | -0.0617 0.0899 0.0041 | 0.006 | 0.013 | 0.000 | 0.001 | 0.000 | -0.009 | 0.006 |
| 242.0 | A | -0.0443 -0.0217 0.0919 | 0.003 | 0.001 | 0.013 | -0.003 | -0.006 | 0.001 | 0.006 |
| 251.3 | A | -0.0414 -0.0155 0.1546 | 0.002 | 0.000 | 0.034 | -0.003 | -0.009 | 0.001 | 0.012 |
| 257.9 | A | 0.0327 0.0512 -0.0118 | 0.001 | 0.004 | 0.000 | -0.001 | -0.001 | 0.002 | 0.002 |
| 259.3 | A | -0.0384 0.1169 0.0704 | 0.002 | 0.018 | 0.007 | 0.011 | -0.004 | -0.006 | 0.009 |
| 264.6 | A | 0.0290 0.0166 0.0548 | 0.001 | 0.000 | 0.004 | 0.001 | 0.002 | 0.001 | 0.002 |
| 268.4 | A | 0.1281 0.0413 0.0815 | 0.020 | 0.002 | 0.008 | 0.004 | 0.013 | 0.007 | 0.010 |
| 284.1 | A | -0.0542 -0.0060 0.0028 | 0.003 | 0.000 | 0.000 | 0.000 | 0.000 | 0.000 | 0.001 |
| 288.0 | A | 0.0024 0.1239 -0.0093 | 0.000 | 0.017 | 0.000 | -0.001 | 0.000 | 0.000 | 0.006 |
| 297.2 | A | 0.0085 -0.0284 -0.0071 | 0.000 | 0.001 | 0.000 | 0.000 | 0.000 | 0.000 | 0.000 |
| 302.4 | A | -0.0063 0.0130 0.0916 | 0.000 | 0.000 | 0.008 | 0.001 | -0.001 | 0.000 | 0.003 |
| 307.9 | A | 0.0212 -0.0008 -0.0612 | 0.000 | 0.000 | 0.004 | 0.000 | -0.001 | 0.000 | 0.001 |
| 311.5 | A | -0.0221 0.0255 -0.0474 | 0.000 | 0.001 | 0.002 | -0.001 | 0.001 | -0.001 | 0.001 |
| 341.8 | A | -0.0062 0.0415 0.0224 | 0.000 | 0.001 | 0.000 | 0.001 | 0.000 | 0.000 | 0.001 |
| 359.2 | A | -0.0468 0.0392 0.0759 | 0.002 | 0.001 | 0.004 | 0.002 | -0.002 | -0.001 | 0.002 |
| 382.9 | A | 0.0529 -0.0305 0.0719 | 0.002 | 0.001 | 0.003 | -0.001 | 0.002 | -0.001 | 0.002 |
| 388.0 | A | -0.0186 -0.0338 -0.0819 | 0.000 | 0.001 | 0.004 | 0.002 | 0.001 | 0.000 | 0.002 |
| 398.7 | A | -0.0191 0.1090 -0.1604 | 0.000 | 0.007 | 0.015 | -0.010 | 0.002 | -0.001 | 0.007 |
| 417.7 | A | 0.3185 0.1731 0.0496 | 0.052 | 0.015 | 0.001 | 0.004 | 0.008 | 0.028 | 0.023 |
| 418.4 | A | -0.3364 0.0094 -0.0666 | 0.058 | 0.000 | 0.002 | 0.000 | 0.011 | -0.002 | 0.020 |
| 423.0 | A | 0.1208 0.0559 -0.4300 | 0.007 | 0.002 | 0.093 | -0.012 | -0.026 | 0.003 | 0.034 |
| 425.2 | A | -0.5644 -0.0457 0.0200 | 0.158 | 0.001 | 0.000 | 0.000 | -0.006 | 0.013 | 0.053 |
| 433.4 | A | 0.1247 -0.6185 0.0863 | 0.007 | 0.183 | 0.004 | -0.025 | 0.005 | -0.037 | 0.065 |
| 443.2 | A | 0.0241 -0.6660 -0.1997 | 0.000 | 0.203 | 0.018 | 0.061 | -0.002 | -0.007 | 0.074 |
| 448.6 | A | 0.0146 -0.7661 -0.0545 | 0.000 | 0.262 | 0.001 | 0.019 | 0.000 | -0.005 | 0.088 |
| 467.1 | A | 0.0640 -0.1077 1.0967 | 0.002 | 0.005 | 0.494 | -0.049 | 0.029 | -0.003 | 0.167 |
| 477.4 | A | -0.6567 -0.0488 0.0627 | 0.170 | 0.001 | 0.002 | -0.001 | -0.016 | 0.013 | 0.057 |
| 482.1 | A | -0.0484 0.0387 0.2236 | 0.001 | 0.001 | 0.019 | 0.003 | -0.004 | -0.001 | 0.007 |
| 505.5 | A | -0.0097 0.0011 0.0862 | 0.000 | 0.000 | 0.003 | 0.000 | 0.000 | 0.000 | 0.001 |
| 513.2 | A | 0.7831 0.0063 0.0308 | 0.209 | 0.000 | 0.000 | 0.000 | 0.008 | 0.002 | 0.070 |
| 518.3 | A | 0.1363 -0.0046 -0.0691 | 0.006 | 0.000 | 0.002 | 0.000 | -0.003 | 0.000 | 0.003 |
| 522.7 | A | 0.0088 -0.0673 -0.1647 | 0.000 | 0.001 | 0.009 | 0.004 | 0.000 | 0.000 | 0.003 |
| 527.1 | A | 0.0284 -0.1131 -0.1414 | 0.000 | 0.004 | 0.006 | 0.005 | -0.001 | -0.001 | 0.004 |
| 537.3 | A | 0.0367 0.0536 -0.0375 | 0.000 | 0.001 | 0.000 | -0.001 | 0.000 | 0.001 | 0.001 |
| 552.3 | A | -0.0131 -0.0120 -0.0270 | 0.000 | 0.000 | 0.000 | 0.000 | 0.000 | 0.000 | 0.000 |

With ε∞, the static permittivity is:

```
 8.296  -0.004  -0.027
-0.004   8.103  -0.097
-0.027  -0.097   8.187
```

Its principal values are 8.04, 8.24 and 8.30, with a mean of 8.20, of which the lattice gives 71%. It is the value at fixed cell shape, harmonic and at 0 K.

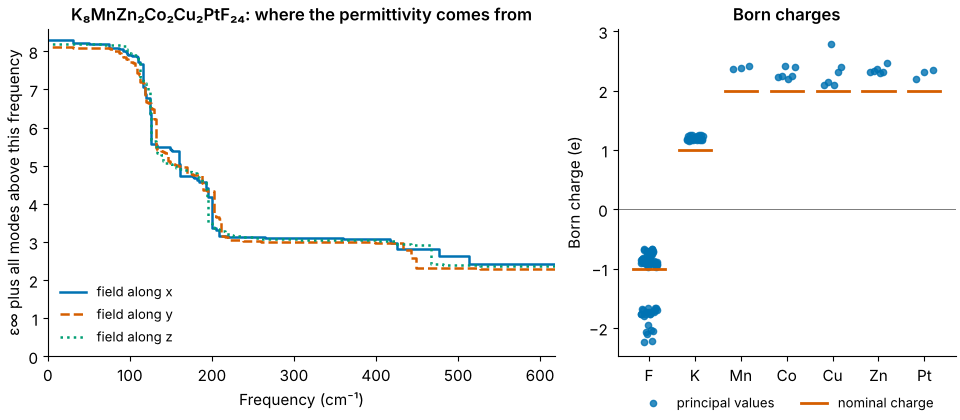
Left: the diagonal entries of the permittivity of polymorph S1179 of K8MnZn2Co2Cu2PtF24, as ε∞ plus what each real polar mode adds, summed from the highest mode down, so that they reach the static values at zero frequency. Right: the three principal values of the Born charge of each site, by element.

### Longitudinal modes

A long longitudinal wave of polarisation carries its own field, which stiffens it. For a wave along the unit vector q, the dynamical matrix gains 4π(e²/4πε₀) (q·p)(q·p)′/(V q·ε∞·q) between any two polar modes. The table has the polar modes' frequencies in cm⁻¹, in order, without that field and for waves along each axis. A row needn't be one mode throughout, since the field mixes them.

| No field | q along x | q along y | q along z |
| --- | --- | --- | --- |
| 31.1 | 31.2 | 31.1 | 31.1 |
| 50.0 | 50.0 | 50.0 | 50.0 |
| 68.5 | 68.6 | 68.6 | 68.6 |
| 74.8 | 75.1 | 74.8 | 74.8 |
| 75.7 | 75.7 | 75.7 | 75.7 |
| 78.4 | 78.5 | 78.4 | 78.4 |
| 79.9 | 80.0 | 80.0 | 80.0 |
| 80.2 | 80.2 | 80.3 | 80.2 |
| 81.0 | 81.0 | 81.1 | 81.0 |
| 85.5 | 85.5 | 85.5 | 85.5 |
| 86.5 | 86.6 | 86.7 | 86.5 |
| 88.8 | 88.8 | 89.0 | 88.8 |
| 91.0 | 91.2 | 91.1 | 91.0 |
| 92.0 | 92.0 | 92.1 | 92.0 |
| 94.8 | 94.8 | 94.9 | 95.0 |
| 96.1 | 96.3 | 96.1 | 96.4 |
| 97.9 | 97.9 | 97.9 | 98.0 |
| 98.2 | 98.3 | 98.6 | 98.2 |
| 101.0 | 101.0 | 101.0 | 101.1 |
| 102.6 | 102.6 | 102.6 | 102.6 |
| 103.8 | 103.8 | 103.8 | 103.8 |
| 104.0 | 104.0 | 104.1 | 104.1 |
| 106.5 | 106.5 | 106.8 | 106.6 |
| 108.7 | 108.8 | 109.2 | 108.7 |
| 109.7 | 110.0 | 109.7 | 109.9 |
| 110.7 | 110.7 | 110.9 | 110.7 |
| 111.9 | 112.0 | 112.0 | 111.9 |
| 112.4 | 112.5 | 113.0 | 113.8 |
| 115.5 | 115.5 | 115.6 | 115.5 |
| 115.6 | 116.9 | 115.6 | 116.0 |
| 117.2 | 117.3 | 117.4 | 117.5 |
| 118.6 | 119.1 | 119.1 | 118.6 |
| 119.6 | 119.7 | 119.8 | 119.6 |
| 119.8 | 120.3 | 120.9 | 120.0 |
| 121.9 | 121.9 | 122.1 | 122.1 |
| 124.2 | 124.6 | 124.2 | 124.9 |
| 125.2 | 125.7 | 125.2 | 125.2 |
| 125.9 | 127.3 | 126.4 | 127.3 |
| 127.3 | 129.7 | 127.4 | 129.7 |
| 129.8 | 131.3 | 130.2 | 130.3 |
| 131.3 | 132.9 | 133.4 | 132.7 |
| 133.6 | 137.3 | 137.9 | 136.8 |
| 138.3 | 138.8 | 139.5 | 138.8 |
| 140.1 | 140.1 | 140.8 | 142.5 |
| 143.0 | 143.0 | 143.4 | 144.3 |
| 144.4 | 144.4 | 144.5 | 146.2 |
| 146.6 | 146.6 | 148.3 | 147.0 |
| 148.7 | 149.0 | 150.2 | 149.3 |
| 150.6 | 150.9 | 151.6 | 150.6 |
| 151.9 | 152.1 | 153.0 | 153.6 |
| 155.5 | 155.5 | 156.1 | 155.5 |
| 156.3 | 156.3 | 156.6 | 157.2 |
| 158.8 | 158.8 | 159.0 | 158.9 |
| 159.6 | 160.2 | 159.8 | 159.6 |
| 160.5 | 160.6 | 160.6 | 160.6 |
| 160.9 | 166.0 | 160.9 | 161.7 |
| 166.0 | 168.3 | 166.2 | 166.1 |
| 169.8 | 169.8 | 172.0 | 169.8 |
| 174.4 | 174.4 | 174.8 | 175.0 |
| 177.5 | 177.8 | 177.6 | 177.6 |
| 178.7 | 179.2 | 178.9 | 178.8 |
| 182.0 | 182.3 | 182.0 | 182.5 |
| 184.7 | 185.3 | 184.7 | 185.0 |
| 187.6 | 187.6 | 188.3 | 188.0 |
| 189.2 | 189.2 | 191.8 | 189.3 |
| 192.6 | 193.1 | 192.6 | 192.9 |
| 193.4 | 193.5 | 193.9 | 194.1 |
| 195.7 | 196.6 | 195.7 | 199.1 |
| 199.6 | 202.4 | 199.6 | 202.3 |
| 202.5 | 204.8 | 204.8 | 204.5 |
| 204.8 | 205.1 | 205.2 | 205.3 |
| 205.3 | 207.2 | 207.0 | 208.3 |
| 208.4 | 211.2 | 209.0 | 210.4 |
| 211.2 | 216.5 | 216.5 | 215.4 |
| 216.5 | 219.1 | 218.9 | 219.2 |
| 219.2 | 219.9 | 219.3 | 219.6 |
| 219.9 | 221.7 | 221.6 | 221.0 |
| 221.7 | 221.7 | 221.9 | 221.8 |
| 221.9 | 225.3 | 225.2 | 225.1 |
| 225.3 | 228.3 | 228.3 | 227.6 |
| 228.3 | 236.2 | 236.1 | 236.1 |
| 236.2 | 237.7 | 237.6 | 238.1 |
| 238.1 | 241.8 | 242.0 | 240.7 |
| 242.0 | 250.6 | 251.2 | 247.2 |
| 251.3 | 255.5 | 255.6 | 257.7 |
| 257.9 | 258.3 | 258.2 | 258.1 |
| 259.3 | 260.3 | 264.6 | 262.8 |
| 264.6 | 264.8 | 267.4 | 266.0 |
| 268.4 | 272.8 | 271.4 | 272.0 |
| 284.1 | 284.6 | 284.1 | 284.1 |
| 288.0 | 288.0 | 290.5 | 288.0 |
| 297.2 | 297.2 | 297.3 | 297.2 |
| 302.4 | 302.4 | 302.4 | 303.1 |
| 307.9 | 308.0 | 307.9 | 308.3 |
| 311.5 | 311.5 | 311.5 | 311.7 |
| 341.8 | 341.8 | 341.9 | 341.8 |
| 359.2 | 359.3 | 359.3 | 359.5 |
| 382.9 | 383.0 | 382.9 | 383.1 |
| 388.0 | 388.0 | 388.1 | 388.2 |
| 398.7 | 398.7 | 399.0 | 399.4 |
| 417.7 | 417.9 | 418.1 | 417.7 |
| 418.4 | 420.3 | 418.4 | 418.4 |
| 423.0 | 423.1 | 423.0 | 425.2 |
| 425.2 | 432.8 | 425.2 | 427.0 |
| 433.4 | 439.8 | 436.5 | 433.6 |
| 443.2 | 443.2 | 445.7 | 443.9 |
| 448.6 | 448.6 | 466.9 | 448.7 |
| 467.1 | 467.2 | 477.3 | 477.4 |
| 477.4 | 482.1 | 482.1 | 481.4 |
| 482.1 | 489.5 | 505.5 | 505.0 |
| 505.5 | 505.5 | 513.2 | 513.1 |
| 513.2 | 518.1 | 515.5 | 516.8 |
| 518.3 | 522.7 | 518.3 | 519.6 |
| 522.7 | 527.0 | 523.6 | 525.7 |
| 527.1 | 537.2 | 531.4 | 537.0 |
| 537.3 | 552.2 | 538.2 | 544.5 |
| 552.3 | 559.7 | 552.3 | 552.5 |

The Lyddane–Sachs–Teller relation checks the bookkeeping: the product of the squared frequencies with the field, over that without it, has to equal ε(0)/ε∞ along q. Along x the product is 3.429, and 8.296/2.419 = 3.429. Along y the product is 3.516, and 8.103/2.304 = 3.516. Along z the product is 3.437, and 8.187/2.382 = 3.437.

Over all directions the highest polar vibration reaches 560 cm⁻¹, against 552 without the field.

### Error bars

The response was calculated again on the same structure on a mesh of 2×2×2, to see how much rests on the k-points. That run printed:

```
  ε∞ (high-frequency dielectric tensor):
        2.406944    -0.000061     0.001504
       -0.000061     2.300811    -0.000831
        0.001504    -0.000832     2.378071
  Born effective charges Z* (e; rows j = field, columns β = displacement):
    site 0:
        -0.86726   -0.00419    0.01386
         0.00401   -1.76711    0.03844
         0.01457    0.03768   -0.89995
    site 1:
        -1.76696   -0.00623   -0.00569
         0.01456   -0.85990    0.01408
         0.12559    0.01611   -0.87981
    site 2:
        -0.81731    0.00042    0.00144
         0.00130   -0.83185   -0.02287
         0.01718    0.02229   -1.68879
    site 3:
        -0.88713   -0.01273   -0.00294
        -0.00030   -1.69192   -0.01460
         0.00340    0.01627   -0.84212
    site 4:
        -2.22978   -0.00680   -0.05271
         0.01615   -0.67952   -0.00034
         0.00941   -0.00004   -0.66666
    site 5:
        -0.89304   -0.00219    0.00389
        -0.00371   -0.91101    0.02037
        -0.01093    0.00166   -1.79535
    site 6:
        -0.83911    0.01123   -0.00125
        -0.00097   -1.77207   -0.05546
         0.00606    0.09902   -0.88615
    site 7:
        -1.73072    0.01616   -0.03148
         0.00913   -0.88315    0.01447
         0.02879    0.01277   -0.91175
    site 8:
        -0.71491   -0.00998   -0.01803
        -0.01045   -0.70884    0.02009
        -0.00441    0.01516   -2.06165
    site 9:
        -0.75563    0.00301   -0.00151
        -0.00642   -2.09799    0.00983
        -0.00194   -0.01957   -0.69963
    site 10:
        -1.66365   -0.02811   -0.00256
         0.10230   -0.97735    0.00003
        -0.01032   -0.00061   -0.88713
    site 11:
        -0.79552   -0.01171    0.01033
        -0.01226   -0.80564    0.02559
         0.00188   -0.02919   -1.94497
    site 12:
        -0.87861   -0.00102   -0.01365
        -0.00346   -1.72454    0.01746
        -0.01140   -0.06378   -0.91350
    site 13:
        -1.76650   -0.00327    0.01161
        -0.00661   -0.86001    0.01434
        -0.14625    0.01378   -0.89174
    site 14:
        -0.87287    0.01608    0.01040
         0.01669   -0.89801    0.03211
         0.00698   -0.01670   -1.77200
    site 15:
        -0.76347   -0.00093    0.00197
         0.00300   -2.02957   -0.01748
        -0.00190   -0.00368   -0.74723
    site 16:
        -2.21800   -0.00357   -0.03961
        -0.01330   -0.67726    0.00027
         0.00926    0.00131   -0.67299
    site 17:
        -0.70642    0.01551   -0.02253
         0.01236   -0.71305    0.00500
        -0.01864    0.00249   -2.04492
    site 18:
        -0.90913   -0.00058    0.00262
         0.00309   -1.71796   -0.01271
        -0.00265   -0.04684   -0.92344
    site 19:
        -1.73240   -0.01202    0.02136
        -0.01753   -0.87912    0.01287
        -0.02037    0.01340   -0.91798
    site 20:
        -0.90873    0.00036    0.00045
         0.00286   -0.92446   -0.02931
        -0.00385   -0.01068   -1.66229
    site 21:
        -0.90321    0.00550    0.00277
        -0.00086   -1.69665    0.01625
         0.00620   -0.00180   -0.91001
    site 22:
        -1.65385    0.02899    0.00576
        -0.10090   -0.98212    0.00258
         0.01307    0.00044   -0.88540
    site 23:
        -0.92568   -0.00115   -0.01053
        -0.00012   -0.94040   -0.02675
        -0.00046    0.01697   -1.69336
    site 24:
         1.18990    0.01191    0.00154
         0.02265    1.19528   -0.02840
        -0.02132   -0.02050    1.22186
    site 25:
         1.19554    0.01344    0.01822
         0.02361    1.20098    0.02140
         0.04599    0.02670    1.19017
    site 26:
         1.19255   -0.01307   -0.01425
        -0.03222    1.19220    0.02566
        -0.02430    0.01531    1.21670
    site 27:
         1.21158   -0.00638    0.00196
        -0.02476    1.19862   -0.01550
        -0.00056   -0.01749    1.17706
    site 28:
         1.20377   -0.01705    0.00191
        -0.02820    1.20310   -0.01502
         0.03085   -0.00907    1.19074
    site 29:
         1.19368   -0.02171   -0.01350
        -0.03318    1.20231    0.01889
        -0.04116    0.02209    1.19418
    site 30:
         1.20753    0.02042    0.00933
         0.04059    1.20491    0.02698
         0.02328    0.02085    1.19082
    site 31:
         1.18681    0.01100   -0.00429
         0.03121    1.19886   -0.02492
        -0.00259   -0.03004    1.19687
    site 32:
         2.41689   -0.00466   -0.02739
         0.00210    2.38207   -0.01488
         0.01259   -0.00720    2.37101
    site 33:
         2.24704    0.01873   -0.01692
         0.01830    2.25302   -0.03542
        -0.04331   -0.05056    2.40008
    site 34:
         2.22517   -0.02434    0.04261
        -0.02552    2.22008   -0.02375
        -0.00120   -0.04025    2.38436
    site 35:
         2.79022    0.01685    0.11927
        -0.00062    2.14708    0.00111
        -0.00872   -0.00501    2.10559
    site 36:
         2.10239    0.00398    0.00215
        -0.00513    2.31111    0.00242
        -0.01566   -0.00391    2.39609
    site 37:
         2.33425    0.00383   -0.00697
         0.00112    2.32265    0.01374
         0.00897    0.03243    2.34413
    site 38:
         2.30441   -0.00190   -0.00848
         0.00064    2.45897   -0.00551
         0.00692   -0.00085    2.30822
    site 39:
         2.19814   -0.00384    0.01084
         0.00085    2.33825   -0.01106
         0.02095   -0.00896    2.31092
  Z* charge neutrality: 5.650e-4 e pre-enforcement
```

Its mean ε∞ is 2.3619, and its Born charges differ from the first run's by at most 0.003 e. Our DFT code warns that this run's mesh is coarse for a field.

The mean of ε∞ is 2.37 ± 0.01. Worked out again, it changes by 0.006 with the field's response from the other k-mesh.

The mean static permittivity is 8.20 ± 0.04. Worked out again, it changes by 0.040 with every frequency raised by 0.29%, as the tests moved the first frozen mode, with its noise added in quadrature; by 0.006 with the field's response from the other k-mesh. In quadrature those give 0.040.

The error bars are numerical, and rounded up. They leave out the functional's own error, which is usually the larger, and all effects of temperature.

```
Our DFT code, HSE06 with spin, ε∞ and the Born charges: 40 atoms (P1 at rest), 2×2×2 k-points, 500 eV, 4.2 min on one NVIDIA H100 GPU
Our DFT code, HSE06 with spin, ε∞ and the Born charges on the finer mesh: 40 atoms (P1 at rest), 3×3×3 k-points, 500 eV, 15.5 min on one NVIDIA H100 GPU
```

### Limits

The static value is harmonic, at 0 K and fixed cell shape, and leaves out any conduction by ions or electrons.

## Infrared spectrum and reflectivity: polymorph S1179 of K8MnZn2Co2Cu2PtF24

The state of this polymorph that was run is S1200.

### The lines

A vibration absorbs infrared light if it moves charge. Its dipole p is the sum over the atoms of the Born charge times the mass-weighted eigenvector over the root of the mass. The modes are from r²SCAN+rVV10 with a Hubbard U of 4.62 eV on Co, 3.99 eV on Cu, 6.9 eV on Mn and 3.58 eV on Pt and the Born charges from HSE06, both in our DFT code. A line's strength, averaged over directions, is 974.88 |p|² in km/mol of cells, with p in e/√amu. For the strongest, at 467 cm⁻¹ (A), that is 974.88 × 1.21851 = 1187.9 km/mol, and the cell holds one formula unit.

The log of the vibrations tells of the spins and the U.

| cm⁻¹ | µm | Symmetry | Strength (km/mol per formula unit) | Share of all (%) | Share along x, y, z (%) | Kinetic energy and motion |
| --- | --- | --- | --- | --- | --- | --- |
| 31.1 | 321.7 | A | 0.948 | 0.0 | 97 2 1 | F 95% |
| 50.0 | 200.1 | A | 0.224 | 0.0 | 92 1 7 | F 94% |
| 68.5 | 145.9 | A | 2.48 | 0.0 | 27 51 22 | F 90% |
| 74.8 | 133.7 | A | 5.58 | 0.1 | 98 1 1 | F 81% |
| 75.7 | 132.1 | A | 0.799 | 0.0 | 22 62 16 | F 48%, Pt 27% |
| 78.4 | 127.5 | A | 0.749 | 0.0 | 77 17 6 | F 78% |
| 79.9 | 125.1 | A | 2.17 | 0.0 | 10 87 3 | F 62% |
| 80.2 | 124.7 | A | 1.66 | 0.0 | 0 100 0 | F 85% |
| 81.0 | 123.4 | A | 0.672 | 0.0 | 40 58 1 | F 63% |
| 85.5 | 117.0 | A | 1.51 | 0.0 | 18 50 32 | F 81%, K 15% |
| 86.5 | 115.6 | A | 4.63 | 0.1 | 11 89 0 | F 68% |
| 88.8 | 112.6 | A | 5.61 | 0.1 | 12 87 0 | F 65%, K 24% |
| 91.0 | 109.8 | A | 5.52 | 0.1 | 86 13 1 | F 68%, K 19% |
| 92.0 | 108.7 | A | 4.50 | 0.1 | 12 63 25 | F 52%, K 33% |
| 94.8 | 105.5 | A | 15.9 | 0.2 | 14 31 55 | K 36%, F 30% |
| 96.1 | 104.1 | A | 13.5 | 0.2 | 36 0 64 | F 39%, K 24% |
| 97.9 | 102.1 | A | 2.46 | 0.0 | 1 1 99 | K 82% |
| 98.2 | 101.8 | A | 11.6 | 0.1 | 22 77 1 | K 78%, F 18% |
| 101.0 | 99.0 | A | 3.68 | 0.0 | 24 0 75 | K 78% |
| 102.6 | 97.5 | A | 2.02 | 0.0 | 75 14 11 | K 80%, F 16% |
| 103.8 | 96.4 | A | 2.42 | 0.0 | 49 50 1 | K 59%, F 26% |
| 104.0 | 96.1 | A | 2.59 | 0.0 | 13 38 49 | K 64%, F 26% |
| 106.5 | 93.9 | A | 14.5 | 0.2 | 2 89 10 | K 77%, F 17% |
| 108.7 | 92.0 | A | 23.1 | 0.3 | 10 87 2 | K 55%, F 29% |
| 109.7 | 91.2 | A | 29.8 | 0.3 | 59 0 41 | K 75% |
| 110.7 | 90.3 | A | 8.08 | 0.1 | 15 81 4 | K 72%, F 19% |
| 111.9 | 89.4 | A | 14.1 | 0.2 | 20 61 19 | K 85% |
| 112.4 | 88.9 | A | 81.0 | 0.9 | 2 19 79 | K 51%, F 34% |
| 115.5 | 86.6 | A | 20.5 | 0.2 | 51 29 20 | K 56%, F 26% |
| 115.6 | 86.5 | A | 86.2 | 1.0 | 89 0 11 | K 78% |
| 117.2 | 85.3 | A | 19.3 | 0.2 | 7 47 46 | K 77% |
| 118.6 | 84.3 | A | 66.1 | 0.8 | 42 57 1 | K 73%, F 16% |
| 119.6 | 83.6 | A | 41.3 | 0.5 | 23 63 14 | K 62%, F 29% |
| 119.8 | 83.5 | A | 18.8 | 0.2 | 34 15 51 | K 56%, F 21% |
| 121.9 | 82.0 | A | 23.3 | 0.3 | 0 19 81 | K 71%, F 17% |
| 124.2 | 80.5 | A | 166 | 1.9 | 42 0 58 | K 63%, F 29% |
| 125.2 | 79.9 | A | 93.9 | 1.1 | 99 0 1 | K 72%, F 22% |
| 125.9 | 79.4 | A | 185 | 2.1 | 23 13 64 | K 62%, F 27% |
| 127.3 | 78.5 | A | 7.62 | 0.1 | 4 63 33 | F 44%, K 44% |
| 129.8 | 77.0 | A | 52.1 | 0.6 | 6 89 5 | F 72%, K 22% |
| 131.3 | 76.1 | A | 170 | 2.0 | 1 82 17 | K 56%, F 33% |
| 133.6 | 74.9 | A | 52.9 | 0.6 | 19 26 55 | F 52%, K 35% |
| 138.3 | 72.3 | A | 15.9 | 0.2 | 8 26 66 | K 45%, F 44% |
| 140.1 | 71.4 | A | 40.0 | 0.5 | 0 8 92 | F 51%, K 36% |
| 143.0 | 69.9 | A | 15.5 | 0.2 | 4 43 52 | F 61%, K 29% |
| 144.4 | 69.3 | A | 3.41 | 0.0 | 25 58 17 | F 53%, K 35% |
| 146.6 | 68.2 | A | 52.3 | 0.6 | 0 98 1 | F 47%, K 27%, Pt 15% |
| 148.7 | 67.2 | A | 23.7 | 0.3 | 37 42 21 | F 70%, K 18% |
| 150.6 | 66.4 | A | 12.9 | 0.1 | 59 41 0 | F 86% |
| 151.9 | 65.8 | A | 26.2 | 0.3 | 23 7 71 | F 74%, K 15% |
| 155.5 | 64.3 | A | 7.71 | 0.1 | 0 100 0 | F 63%, K 25% |
| 156.3 | 64.0 | A | 9.81 | 0.1 | 0 7 93 | F 85% |
| 158.8 | 63.0 | A | 3.43 | 0.0 | 10 55 35 | K 51%, F 44% |
| 159.6 | 62.7 | A | 95.9 | 1.1 | 98 2 0 | F 80% |
| 160.5 | 62.3 | A | 26.8 | 0.3 | 83 2 15 | F 94% |
| 160.9 | 62.2 | A | 76.1 | 0.9 | 90 0 10 | F 82% |
| 166.0 | 60.2 | A | 8.17 | 0.1 | 0 79 21 | F 78% |
| 169.8 | 58.9 | A | 56.4 | 0.6 | 0 100 0 | F 80% |
| 174.4 | 57.4 | A | 31.5 | 0.4 | 0 23 77 | F 77% |
| 177.5 | 56.3 | A | 15.6 | 0.2 | 79 4 17 | F 72%, Zn 16% |
| 178.7 | 56.0 | A | 20.6 | 0.2 | 53 23 24 | F 68% |
| 182.0 | 55.0 | A | 46.0 | 0.5 | 27 5 69 | F 64% |
| 184.7 | 54.1 | A | 39.1 | 0.4 | 54 0 46 | F 74% |
| 187.6 | 53.3 | A | 101 | 1.2 | 0 74 26 | F 68% |
| 189.2 | 52.9 | A | 91.8 | 1.1 | 3 85 12 | F 64%, Zn 21% |
| 192.6 | 51.9 | A | 125 | 1.4 | 45 0 55 | F 82% |
| 193.4 | 51.7 | A | 107 | 1.2 | 3 10 87 | F 81% |
| 195.7 | 51.1 | A | 380 | 4.4 | 26 0 74 | F 71% |
| 199.6 | 50.1 | A | 392 | 4.5 | 88 0 12 | F 64%, Zn 28% |
| 202.5 | 49.4 | A | 305 | 3.5 | 3 94 3 | F 57%, Zn 21% |
| 204.8 | 48.8 | A | 19.8 | 0.2 | 7 9 84 | F 66% |
| 205.3 | 48.7 | A | 26.1 | 0.3 | 58 40 2 | F 82% |
| 208.4 | 48.0 | A | 118 | 1.4 | 70 26 4 | F 81% |
| 211.2 | 47.4 | A | 241 | 2.8 | 0 90 10 | F 49% |
| 216.5 | 46.2 | A | 29.6 | 0.3 | 0 5 95 | F 80% |
| 219.2 | 45.6 | A | 2.58 | 0.0 | 26 74 0 | F 76% |
| 219.9 | 45.5 | A | 38.8 | 0.4 | 1 89 10 | F 78% |
| 221.7 | 45.1 | A | 12.0 | 0.1 | 0 59 41 | F 79% |
| 221.9 | 45.1 | A | 22.4 | 0.3 | 22 2 76 | F 63% |
| 225.3 | 44.4 | A | 5.97 | 0.1 | 1 55 44 | F 69% |
| 228.3 | 43.8 | A | 15.1 | 0.2 | 0 6 94 | F 58%, Co 15% |
| 236.2 | 42.3 | A | 4.32 | 0.0 | 7 57 36 | F 49%, Zn 16% |
| 238.1 | 42.0 | A | 11.6 | 0.1 | 32 68 0 | F 46%, Zn 17% |
| 242.0 | 41.3 | A | 10.6 | 0.1 | 18 4 78 | F 77% |
| 251.3 | 39.8 | A | 25.2 | 0.3 | 7 1 92 | F 28%, Cu 26%, Co 25% |
| 257.9 | 38.8 | A | 3.74 | 0.0 | 28 68 4 | F 33%, Co 32% |
| 259.3 | 38.6 | A | 19.6 | 0.2 | 7 68 25 | F 67%; stretches Cu–F |
| 264.6 | 37.8 | A | 4.01 | 0.0 | 20 7 73 | F 35%, Cu 22%, Zn 22% |
| 268.4 | 37.3 | A | 24.1 | 0.3 | 66 7 27 | F 43%, Cu 37% |
| 284.1 | 35.2 | A | 2.91 | 0.0 | 99 1 0 | F 42%, Zn 23%, Co 19% |
| 288.0 | 34.7 | A | 15.1 | 0.2 | 0 99 1 | F 46%, Cu 39% |
| 297.2 | 33.7 | A | 0.905 | 0.0 | 8 87 5 | Co 34%, F 32%, Mn 16% |
| 302.4 | 33.1 | A | 8.38 | 0.1 | 0 2 98 | F 44%, Co 20%, Zn 17% |
| 307.9 | 32.5 | A | 4.09 | 0.0 | 11 0 89 | Co 36%, Mn 34%, F 24% |
| 311.5 | 32.1 | A | 3.31 | 0.0 | 14 19 66 | F 75%; stretches Zn–F and Cu–F |
| 341.8 | 29.3 | A | 2.21 | 0.0 | 2 76 22 | F 93%; stretches Zn–F |
| 359.2 | 27.8 | A | 9.25 | 0.1 | 23 16 61 | F 91%; stretches Zn–F |
| 382.9 | 26.1 | A | 8.67 | 0.1 | 31 10 58 | F 95% |
| 388.0 | 25.8 | A | 8.00 | 0.1 | 4 14 82 | F 92% |
| 398.7 | 25.1 | A | 37.0 | 0.4 | 1 31 68 | F 90% |
| 417.7 | 23.9 | A | 131 | 1.5 | 76 22 2 | F 90%; stretches Zn–F and Cu–F |
| 418.4 | 23.9 | A | 115 | 1.3 | 96 0 4 | F 89%; stretches Zn–F |
| 423.0 | 23.6 | A | 197 | 2.3 | 7 2 91 | F 89%; stretches Zn–F and Cu–F |
| 425.2 | 23.5 | A | 313 | 3.6 | 99 1 0 | F 87%; stretches Zn–F and Cu–F |
| 433.4 | 23.1 | A | 395 | 4.5 | 4 94 2 | F 87% |
| 443.2 | 22.6 | A | 472 | 5.4 | 0 92 8 | F 87% |
| 448.6 | 22.3 | A | 575 | 6.6 | 0 99 1 | F 89%; stretches Cu–F |
| 467.1 | 21.4 | A | 1188 | 13.7 | 0 1 99 | F 86%; stretches Cu–F |
| 477.4 | 20.9 | A | 427 | 4.9 | 99 1 1 | F 82% |
| 482.1 | 20.7 | A | 52.5 | 0.6 | 4 3 93 | F 97% |
| 505.5 | 19.8 | A | 7.34 | 0.1 | 1 0 99 | F 95%; stretches Zn–F |
| 513.2 | 19.5 | A | 599 | 6.9 | 100 0 0 | F 79%, Cu 20%; stretches Cu–F |
| 518.3 | 19.3 | A | 22.8 | 0.3 | 79 0 20 | F 94%; stretches Cu–F |
| 522.7 | 19.1 | A | 30.9 | 0.4 | 0 14 86 | F 93% |
| 527.1 | 19.0 | A | 32.7 | 0.4 | 2 38 59 | F 94% |
| 537.3 | 18.6 | A | 5.49 | 0.1 | 24 51 25 | F 97% |
| 552.3 | 18.1 | A | 1.02 | 0.0 | 16 14 70 | F 97% |

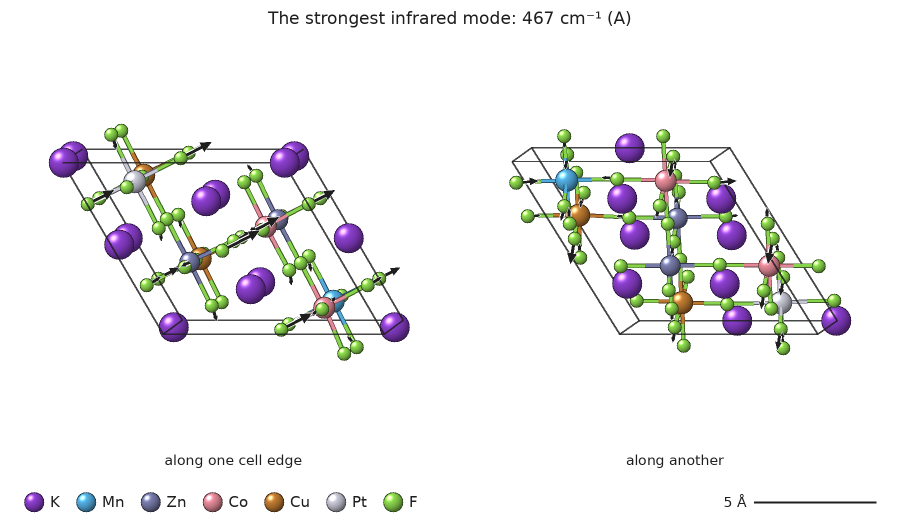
The strongest infrared mode of polymorph S1179 of K8MnZn2Co2Cu2PtF24, at 467 cm⁻¹ (A). Its kinetic energy and motion: F 86%; stretches Cu–F. The arrows give the atoms' displacements, much enlarged and seen along two edges of the cell. Those under 15% of the largest are left out.

### The spectrum

A line's oscillator tensor is S(αβ) = 4π(e²/4πε₀) p(α) p(β)/V, with e²/4πε₀ = 14.400 eV Å and V = 548.61 Å³, times 521.47² to put it in cm⁻². With ε∞, from the permittivity's run, in the last row:

| cm⁻¹ | S xx | yy | zz | yz | xz | xy |
| --- | --- | --- | --- | --- | --- | --- |
| 31.1 | 85 | 2 | 1 | -1 | -7 | 13 |
| 50.0 | 19 | 0 | 1 | 1 | 5 | 2 |
| 68.5 | 61 | 116 | 50 | 77 | -56 | -84 |
| 74.8 | 501 | 5 | 8 | 6 | -62 | -50 |
| 75.7 | 16 | 45 | 12 | 23 | 14 | 27 |
| 78.4 | 53 | 12 | 4 | 7 | -15 | -25 |
| 79.9 | 20 | 174 | 5 | -30 | -10 | 60 |
| 80.2 | 0 | 152 | 0 | -1 | 0 | 0 |
| 81.0 | 25 | 36 | 1 | -5 | -4 | 30 |
| 85.5 | 25 | 69 | 45 | 56 | -33 | -41 |
| 86.5 | 49 | 377 | 0 | -3 | 1 | -135 |
| 88.8 | 64 | 451 | 1 | 20 | -8 | -170 |
| 91.0 | 436 | 66 | 6 | 20 | 52 | 169 |
| 92.0 | 51 | 261 | 102 | 163 | -72 | -115 |
| 94.8 | 207 | 445 | 806 | 599 | 409 | 304 |
| 96.1 | 445 | 3 | 797 | 52 | -595 | -39 |
| 97.9 | 1 | 2 | 223 | 21 | 16 | 2 |
| 98.2 | 241 | 821 | 10 | -89 | -48 | 445 |
| 101.0 | 82 | 1 | 255 | -18 | 144 | -10 |
| 102.6 | 140 | 26 | 20 | 23 | -53 | -60 |
| 103.8 | 108 | 112 | 3 | -17 | -17 | 110 |
| 104.0 | 31 | 91 | 116 | -103 | 60 | -53 |
| 106.5 | 20 | 1186 | 130 | -393 | 51 | -155 |
| 108.7 | 220 | 1857 | 51 | 307 | -105 | -639 |
| 109.7 | 1629 | 1 | 1111 | -33 | -1345 | 40 |
| 110.7 | 108 | 605 | 30 | 135 | -57 | -256 |
| 111.9 | 262 | 789 | 245 | 440 | 254 | 455 |
| 112.4 | 152 | 1439 | 5858 | -2904 | 942 | -467 |
| 115.5 | 953 | 554 | 378 | -458 | -601 | 727 |
| 115.6 | 7045 | 1 | 881 | 26 | 2491 | 74 |
| 117.2 | 121 | 835 | 823 | -829 | -316 | 318 |
| 118.6 | 2566 | 3479 | 37 | -357 | -307 | 2988 |
| 119.6 | 883 | 2393 | 520 | 1116 | -678 | -1453 |
| 119.8 | 590 | 258 | 881 | 477 | -721 | -390 |
| 121.9 | 3 | 406 | 1736 | -840 | -71 | 34 |
| 124.2 | 6456 | 0 | 8809 | -2 | 7541 | -2 |
| 125.2 | 8521 | 5 | 113 | 24 | -980 | -205 |
| 125.9 | 3830 | 2256 | 10918 | 4964 | -6467 | -2940 |
| 127.3 | 26 | 445 | 230 | -320 | -77 | 107 |
| 129.8 | 280 | 4270 | 245 | 1023 | -262 | -1093 |
| 131.3 | 112 | 12861 | 2711 | -5905 | -550 | 1199 |
| 133.6 | 940 | 1252 | 2672 | 1829 | 1585 | 1085 |
| 138.3 | 118 | 382 | 967 | 607 | -338 | -213 |
| 140.1 | 0 | 290 | 3394 | 991 | 7 | 2 |
| 143.0 | 63 | 617 | 747 | -679 | -216 | 197 |
| 144.4 | 79 | 181 | 53 | -98 | 65 | -120 |
| 146.6 | 3 | 4735 | 72 | -582 | -15 | 120 |
| 148.7 | 803 | 923 | 452 | -646 | -603 | 861 |
| 150.6 | 695 | 487 | 1 | 25 | 30 | 582 |
| 151.9 | 548 | 161 | 1701 | 523 | -966 | -297 |
| 155.5 | 0 | 709 | 0 | 17 | 0 | 9 |
| 156.3 | 0 | 62 | 841 | 227 | -18 | -5 |
| 158.8 | 31 | 174 | 111 | -139 | 59 | -74 |
| 159.6 | 8654 | 170 | 0 | 7 | -53 | -1212 |
| 160.5 | 2035 | 49 | 381 | 136 | 880 | 315 |
| 160.9 | 6284 | 29 | 692 | -142 | 2085 | -427 |
| 166.0 | 0 | 598 | 154 | -304 | 6 | -11 |
| 169.8 | 11 | 5175 | 5 | -167 | 8 | -243 |
| 174.4 | 9 | 663 | 2230 | 1216 | 140 | 76 |
| 177.5 | 1130 | 62 | 240 | -122 | 521 | -265 |
| 178.7 | 1007 | 433 | 460 | -446 | 680 | -661 |
| 182.0 | 1134 | 190 | 2904 | -744 | -1814 | 465 |
| 184.7 | 1934 | 11 | 1649 | -132 | 1786 | -143 |
| 187.6 | 14 | 6866 | 2379 | -4041 | 185 | -315 |
| 189.2 | 259 | 7174 | 1014 | -2698 | -513 | 1364 |
| 192.6 | 5191 | 12 | 6306 | 276 | -5721 | -250 |
| 193.4 | 280 | 981 | 8557 | 2897 | -1549 | -525 |
| 195.7 | 9176 | 2 | 25771 | -252 | 15378 | -150 |
| 199.6 | 31872 | 40 | 4199 | 410 | -11569 | -1129 |
| 202.5 | 941 | 26270 | 817 | -4633 | -877 | 4971 |
| 204.8 | 134 | 156 | 1530 | 489 | -453 | -145 |
| 205.3 | 1397 | 956 | 47 | -212 | -256 | 1156 |
| 208.4 | 7539 | 2820 | 454 | -1131 | 1849 | -4611 |
| 211.2 | 60 | 19962 | 2112 | 6492 | 357 | 1098 |
| 216.5 | 2 | 137 | 2581 | -595 | 70 | -16 |
| 219.2 | 61 | 176 | 0 | 2 | -1 | -104 |
| 219.9 | 30 | 3192 | 349 | 1055 | -102 | -308 |
| 221.7 | 0 | 649 | 457 | 545 | -2 | -2 |
| 221.9 | 449 | 47 | 1567 | 270 | 839 | 145 |
| 225.3 | 5 | 302 | 242 | 271 | -34 | -38 |
| 228.3 | 0 | 85 | 1301 | -334 | 8 | -2 |
| 236.2 | 29 | 226 | 142 | 179 | 65 | 82 |
| 238.1 | 342 | 724 | 2 | 33 | -23 | -498 |
| 242.0 | 176 | 42 | 758 | -179 | -365 | 86 |
| 251.3 | 154 | 22 | 2145 | -215 | -575 | 58 |
| 257.9 | 96 | 235 | 12 | -54 | -35 | 150 |
| 259.3 | 132 | 1226 | 444 | 738 | -242 | -403 |
| 264.6 | 75 | 25 | 269 | 81 | 142 | 43 |
| 268.4 | 1471 | 153 | 596 | 302 | 936 | 474 |
| 284.1 | 264 | 3 | 1 | -1 | -13 | 29 |
| 288.0 | 1 | 1377 | 8 | -103 | -2 | 26 |
| 297.2 | 6 | 72 | 4 | 18 | -5 | -22 |
| 302.4 | 4 | 15 | 753 | 107 | -51 | -7 |
| 307.9 | 40 | 0 | 336 | 4 | -116 | -2 |
| 311.5 | 44 | 58 | 202 | -109 | 94 | -51 |
| 341.8 | 3 | 155 | 45 | 83 | -13 | -23 |
| 359.2 | 196 | 138 | 517 | 267 | -318 | -164 |
| 382.9 | 251 | 83 | 463 | -197 | 341 | -145 |
| 388.0 | 31 | 103 | 602 | 249 | 136 | 56 |
| 398.7 | 33 | 1065 | 2307 | -1568 | 275 | -187 |
| 417.7 | 9101 | 2688 | 221 | 770 | 1417 | 4946 |
| 418.4 | 10147 | 8 | 398 | -56 | 2010 | -285 |
| 423.0 | 1308 | 280 | 16581 | -2156 | -4657 | 606 |
| 425.2 | 28575 | 187 | 36 | -82 | -1011 | 2314 |
| 433.4 | 1394 | 34309 | 668 | -4786 | 965 | -6916 |
| 443.2 | 52 | 39784 | 3577 | 11929 | -432 | -1441 |
| 448.6 | 19 | 52645 | 267 | 3746 | -72 | -1007 |
| 467.1 | 367 | 1040 | 107885 | -10591 | 6295 | -618 |
| 477.4 | 38677 | 214 | 353 | -275 | -3695 | 2874 |
| 482.1 | 210 | 134 | 4486 | 776 | -970 | -168 |
| 505.5 | 8 | 0 | 667 | 8 | -75 | -1 |
| 513.2 | 55007 | 4 | 85 | 17 | 2161 | 439 |
| 518.3 | 1667 | 2 | 428 | 29 | -845 | -56 |
| 522.7 | 7 | 406 | 2434 | 994 | -130 | -53 |
| 527.1 | 72 | 1148 | 1793 | 1435 | -360 | -288 |
| 537.3 | 121 | 258 | 126 | -180 | -123 | 176 |
| 552.3 | 15 | 13 | 65 | 29 | 32 | 14 |
| ε∞ | 2.419 | 2.304 | 2.382 | -0.001 | 0.001 | 0.000 |

Each line is a damped oscillator, which adds S/(ω₀² − ω² − iγω) to ε∞. A harmonic calculation gives no γ, so for drawing and tabulating the curves it is set to 3 cm⁻¹ plus 2% of ω₀, which is a setting and not a result. The peaks' heights rest on that, and their areas don't. With the complex index N = √ε, the reflectivity at normal incidence is |(N − 1)/(N + 1)|² and the absorption coefficient is 4πω Im N, with ω in cm⁻¹. Where a line is strong enough for its longitudinal frequency to lie well above it compared with the damping, the real part of the permittivity along its polarisation is negative over much of the range between the two, so light of that polarisation is strongly reflected there (a reststrahlen band), with a peak reflectivity that depends on the assumed damping. The permittivity has off-diagonal entries, which mix the polarisations, so these curves from its diagonal are approximate.

| cm⁻¹ | ε xx (real, imaginary) | ε yy (real, imaginary) | ε zz (real, imaginary) | Reflectivity along x, y, z (%) | Mean absorption (cm⁻¹) |
| --- | --- | --- | --- | --- | --- |
| 8 | 8.32, 0.02 | 8.12, 0.01 | 8.20, 0.01 | 23.5 23.1 23.3 | 0.244 |
| 16 | 8.40, 0.04 | 8.18, 0.03 | 8.26, 0.03 | 23.7 23.2 23.4 | 1.04 |
| 24 | 8.59, 0.09 | 8.27, 0.04 | 8.35, 0.04 | 24.1 23.4 23.6 | 2.97 |
| 32 | 8.24, 0.65 | 8.40, 0.07 | 8.49, 0.06 | 23.4 23.7 23.9 | 18.2 |
| 40 | 8.61, 0.11 | 8.60, 0.08 | 8.68, 0.08 | 24.2 24.2 24.3 | 7.85 |
| 48 | 8.98, 0.17 | 8.88, 0.11 | 8.94, 0.11 | 25.0 24.7 24.9 | 13.1 |
| 56 | 9.32, 0.17 | 9.26, 0.16 | 9.29, 0.14 | 25.7 25.5 25.6 | 18.3 |
| 64 | 9.96, 0.29 | 9.86, 0.29 | 9.79, 0.22 | 26.9 26.7 26.6 | 34.2 |
| 72 | 10.89, 0.95 | 10.37, 0.51 | 10.31, 0.34 | 28.7 27.7 27.6 | 83.3 |
| 80 | 10.46, 0.89 | 11.26, 1.61 | 11.27, 0.48 | 28.0 29.6 29.3 | 150 |
| 88 | 12.24, 1.37 | 11.70, 2.67 | 12.92, 1.00 | 31.0 30.8 32.0 | 266 |
| 96 | 12.74, 2.74 | 12.32, 2.96 | 13.10, 4.41 | 32.3 31.8 33.8 | 563 |
| 104 | 15.50, 2.93 | 15.06, 4.06 | 15.73, 3.17 | 35.9 35.9 36.3 | 561 |
| 112 | 19.58, 9.57 | 12.85, 9.11 | 16.96, 14.46 | 43.0 37.8 44.9 | 1824 |
| 120 | 10.82, 16.14 | 8.65, 12.72 | 17.13, 13.89 | 44.9 40.5 44.5 | 2754 |
| 128 | -9.19, 14.82 | 13.81, 16.10 | -6.14, 18.87 | 63.9 45.3 59.8 | 4920 |
| 136 | -0.82, 3.50 | -4.66, 8.49 | -2.28, 7.83 | 32.2 54.2 45.5 | 3673 |
| 144 | 4.68, 2.36 | 3.10, 6.40 | -1.57, 4.55 | 16.7 28.4 39.1 | 2251 |
| 152 | 7.85, 4.58 | 0.42, 3.96 | 1.80, 3.84 | 26.8 25.4 20.3 | 2055 |
| 160 | 4.86, 17.41 | 3.79, 2.45 | 3.30, 2.83 | 47.6 15.0 15.5 | 2611 |
| 168 | 0.53, 3.42 | 6.77, 5.33 | 6.00, 2.02 | 22.5 26.8 19.2 | 1815 |
| 176 | 5.96, 3.53 | 5.49, 3.42 | 8.35, 4.38 | 21.9 20.8 27.2 | 1569 |
| 184 | 7.98, 5.47 | 10.73, 6.02 | 10.94, 7.92 | 28.5 32.4 34.9 | 2266 |
| 192 | 13.36, 12.47 | 4.24, 8.75 | 13.29, 21.88 | 41.6 34.0 50.2 | 4587 |
| 200 | -4.80, 27.76 | 11.77, 15.57 | -12.12, 14.13 | 62.0 44.3 69.0 | 8334 |
| 208 | -10.03, 10.14 | -1.75, 15.83 | -6.57, 4.90 | 68.0 52.1 67.2 | 7994 |
| 216 | -7.34, 2.62 | -9.98, 7.81 | -4.09, 3.94 | 80.4 71.0 57.9 | 7533 |
| 224 | -4.33, 1.29 | -7.01, 3.22 | -3.67, 2.61 | 80.0 76.0 62.1 | 6417 |
| 232 | -2.48, 0.72 | -3.97, 1.33 | -2.57, 1.28 | 77.5 77.4 66.7 | 5112 |
| 240 | -1.47, 0.67 | -2.62, 1.05 | -1.10, 1.00 | 65.8 71.5 47.9 | 4051 |
| 248 | -0.68, 0.44 | -1.39, 0.58 | -0.32, 1.14 | 56.0 67.9 24.9 | 3050 |
| 256 | -0.03, 0.43 | -0.44, 0.79 | -0.57, 0.90 | 23.0 33.0 35.0 | 2362 |
| 264 | 0.50, 0.59 | -0.46, 0.59 | -0.02, 0.64 | 5.3 39.4 18.9 | 1904 |
| 272 | 0.26, 0.57 | 0.13, 0.34 | 0.22, 0.41 | 10.0 15.7 11.3 | 1279 |
| 280 | 0.74, 0.28 | 0.70, 0.33 | 0.71, 0.22 | 1.2 1.7 1.1 | 567 |
| 288 | 1.00, 0.22 | 0.84, 0.72 | 1.11, 0.19 | 0.3 3.2 0.3 | 679 |
| 296 | 1.31, 0.15 | 0.93, 0.30 | 1.48, 0.25 | 0.6 0.6 1.2 | 397 |
| 304 | 1.58, 0.14 | 1.27, 0.19 | 1.54, 0.45 | 1.4 0.5 1.9 | 405 |
| 312 | 1.79, 0.14 | 1.56, 0.17 | 1.60, 0.30 | 2.1 1.3 1.7 | 308 |
| 320 | 2.00, 0.12 | 1.82, 0.14 | 1.85, 0.16 | 3.0 2.2 2.4 | 203 |
| 328 | 2.20, 0.11 | 2.06, 0.14 | 2.10, 0.13 | 3.8 3.3 3.4 | 181 |
| 336 | 2.41, 0.12 | 2.31, 0.15 | 2.33, 0.13 | 4.7 4.3 4.4 | 187 |
| 344 | 2.61, 0.13 | 2.50, 0.18 | 2.54, 0.15 | 5.6 5.1 5.3 | 208 |
| 352 | 2.83, 0.15 | 2.75, 0.17 | 2.78, 0.19 | 6.5 6.2 6.3 | 227 |
| 360 | 3.03, 0.21 | 2.99, 0.21 | 2.92, 0.29 | 7.3 7.2 7.0 | 312 |
| 368 | 3.27, 0.20 | 3.27, 0.22 | 3.14, 0.22 | 8.3 8.3 7.8 | 277 |
| 376 | 3.59, 0.26 | 3.61, 0.26 | 3.47, 0.28 | 9.6 9.7 9.2 | 336 |
| 384 | 3.93, 0.37 | 4.01, 0.36 | 3.75, 0.49 | 11.0 11.3 10.4 | 500 |
| 392 | 4.42, 0.47 | 4.50, 0.52 | 4.03, 0.62 | 12.8 13.1 11.5 | 638 |
| 400 | 5.18, 0.79 | 4.97, 0.81 | 4.15, 0.95 | 15.5 14.9 12.4 | 979 |
| 408 | 6.44, 1.74 | 5.85, 1.01 | 4.73, 0.88 | 19.9 17.6 14.2 | 1278 |
| 416 | 7.05, 5.52 | 7.08, 1.96 | 5.74, 1.90 | 27.5 21.7 18.4 | 3018 |
| 424 | 2.34, 8.01 | 8.74, 3.49 | 3.92, 3.91 | 33.8 26.7 20.1 | 5703 |
| 432 | -0.98, 3.53 | 9.18, 9.38 | 3.72, 1.89 | 33.7 35.8 13.1 | 6161 |
| 440 | 0.49, 1.44 | 5.90, 12.15 | 5.10, 1.93 | 11.4 39.9 16.8 | 5693 |
| 448 | 1.76, 0.94 | -3.47, 15.23 | 6.29, 2.48 | 4.4 54.3 20.6 | 7349 |
| 456 | 2.86, 0.96 | -7.58, 5.69 | 9.09, 4.76 | 7.9 68.6 28.8 | 7578 |
| 464 | 4.11, 1.58 | -4.77, 2.27 | 8.91, 15.25 | 13.4 72.3 43.8 | 9167 |
| 472 | 5.22, 4.13 | -3.18, 1.22 | -7.39, 11.77 | 22.2 73.5 61.0 | 11713 |
| 480 | 0.22, 5.97 | -2.13, 0.74 | -5.56, 4.28 | 32.9 73.3 64.9 | 11432 |
| 488 | 0.26, 2.32 | -1.42, 0.48 | -3.83, 1.99 | 18.8 72.4 68.7 | 8678 |
| 496 | 2.00, 1.81 | -0.89, 0.35 | -2.36, 1.06 | 9.4 68.9 68.3 | 6486 |
| 504 | 3.77, 3.23 | -0.49, 0.27 | -1.40, 0.78 | 17.6 61.1 60.9 | 5742 |
| 512 | 1.74, 8.23 | -0.16, 0.24 | -0.78, 0.65 | 35.3 43.1 49.2 | 6959 |
| 520 | -3.58, 4.33 | 0.10, 0.29 | -0.38, 0.80 | 53.2 18.3 30.3 | 7104 |
| 528 | -2.40, 1.58 | 0.15, 0.34 | -0.49, 0.72 | 60.0 14.6 36.2 | 6139 |
| 536 | -1.37, 0.78 | 0.26, 0.21 | -0.26, 0.37 | 59.9 10.1 40.3 | 4510 |
| 544 | -0.73, 0.47 | 0.41, 0.14 | 0.02, 0.23 | 55.9 5.0 26.5 | 3008 |
| 552 | -0.28, 0.32 | 0.55, 0.10 | 0.25, 0.17 | 45.6 2.3 10.5 | 1903 |
| 560 | 0.04, 0.23 | 0.67, 0.08 | 0.43, 0.13 | 25.2 1.0 4.4 | 1074 |
| 568 | 0.28, 0.17 | 0.78, 0.07 | 0.59, 0.11 | 9.0 0.4 1.9 | 629 |
| 576 | 0.48, 0.14 | 0.87, 0.06 | 0.71, 0.09 | 3.5 0.2 0.8 | 442 |
| 584 | 0.64, 0.11 | 0.95, 0.05 | 0.82, 0.08 | 1.4 0.0 0.3 | 340 |
| 592 | 0.77, 0.09 | 1.02, 0.05 | 0.92, 0.07 | 0.5 0.0 0.1 | 275 |
| 600 | 0.88, 0.08 | 1.08, 0.04 | 1.00, 0.06 | 0.1 0.0 0.0 | 230 |
| 608 | 0.98, 0.07 | 1.14, 0.04 | 1.08, 0.05 | 0.0 0.1 0.1 | 197 |
| 616 | 1.07, 0.06 | 1.19, 0.03 | 1.15, 0.05 | 0.0 0.2 0.1 | 172 |
| 624 | 1.14, 0.05 | 1.24, 0.03 | 1.21, 0.04 | 0.1 0.3 0.2 | 152 |
| 632 | 1.21, 0.05 | 1.29, 0.03 | 1.26, 0.04 | 0.2 0.4 0.3 | 135 |
| 640 | 1.27, 0.04 | 1.33, 0.03 | 1.31, 0.03 | 0.4 0.5 0.5 | 122 |
| 648 | 1.33, 0.04 | 1.37, 0.02 | 1.36, 0.03 | 0.5 0.6 0.6 | 110 |

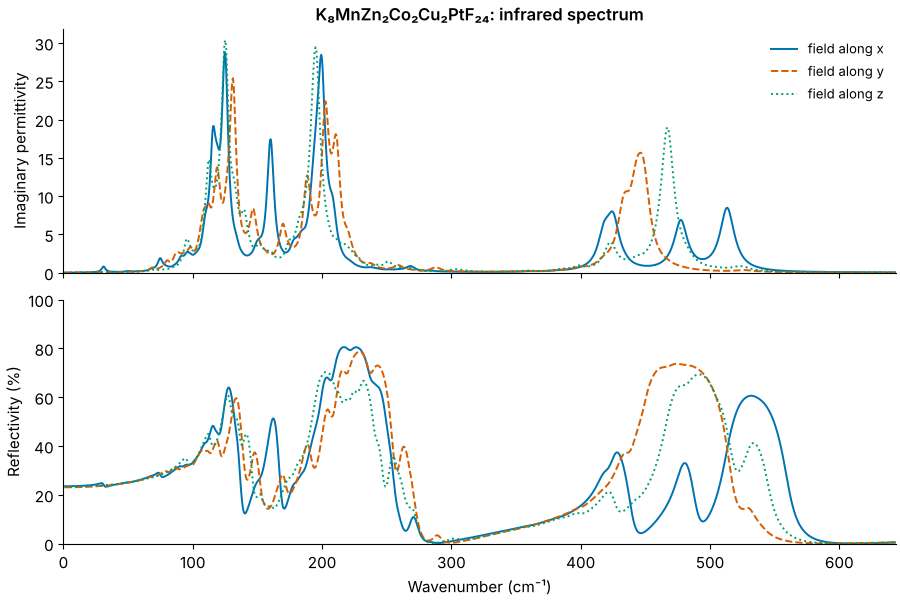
The imaginary permittivity (top) and the reflectivity at normal incidence (bottom) of polymorph S1179 of K8MnZn2Co2Cu2PtF24, for light polarised along each Cartesian axis. Each line has an assumed width of 3 cm⁻¹ plus 2% of its frequency.

Without damping, the widest bands of negative permittivity are 519–537 cm⁻¹ along x; 449–515 cm⁻¹ along y; 482–505 cm⁻¹ along z.

### Error bars

The whole strength is 8691 ± 2 km/mol per formula unit. Worked out again, it changes by 1.9 with the field's response from the other k-mesh.

The error bars are numerical, and rounded up. They leave out the functional's own error, which is usually the larger, and all effects of temperature.

### Limits

Widths are assumed. Overtones, combinations, free carriers and the shifts that a powder's grains cause are left out.

## The vibrations under pressure: polymorph S1179 of K8MnZn2Co2Cu2PtF24

The state of this polymorph that was run is S1200.

The modes are from r²SCAN+rVV10 with a Hubbard U of 4.62 eV on Co, 3.99 eV on Cu, 6.9 eV on Mn and 3.58 eV on Pt, in our DFT code. The log of the vibrations tells of the spins and the U.

Pressure shortens bonds and usually raises their frequencies, and a mode that falls instead may point to a coming distortion. The elastic constants and the atoms' shifts under strain, from strained cells, gave the cell and the atoms for a small pressure of each sign. Each of those cells then had its force constants calculated as the relaxed one had, by displacements of 0.015 Å in r²SCAN+rVV10 with a Hubbard U of 4.62 eV on Co, 3.99 eV on Cu, 6.9 eV on Mn and 3.58 eV on Pt, in our DFT code.

### The squeezed cell

Its vectors, as rows in Å, are:

```
 8.1333  -0.0042  -0.0055
-4.0679   8.2063   0.0083
-0.0062  -4.1011   8.1206
```

It returned this stress in GPa, positive in tension:

```
-0.8881  -0.0012  -0.0008
-0.0012  -0.9562  -0.0033
-0.0008  -0.0033  -0.8930
```

So its pressure is +0.9121 GPa from the relaxed cell's 0.0004, at a volume -1.20% from it. The largest force left on an atom is 15.5 meV/Å. Its displaced cells returned these forces in eV/Å, with the shifts in Å:

```
at rest
F1 0.00134 0.00368 0.00017
F2 -0.00239 -0.00185 -0.00241
F3 0.00082 0.00057 0.00122
F4 -0.00032 0.00950 -0.00009
F5 0.01497 0.00075 0.00407
F6 -0.00624 -0.00163 -0.00197
F7 -0.00030 -0.00546 -0.00036
F8 0.00076 -0.00029 0.00010
F9 -0.00169 0.00055 -0.00315
F10 -0.00147 -0.00699 -0.00038
F11 -0.00519 0.00016 0.00033
F12 0.00005 -0.00021 0.00209
F13 -0.00133 0.00457 0.00026
F14 0.00201 -0.00007 0.00557
F15 -0.00158 0.00063 0.00835
F16 0.00014 0.00642 0.00069
F17 -0.01381 -0.00133 -0.00554
F18 0.00679 0.00057 -0.00217
F19 0.00027 -0.00228 -0.00024
F20 0.00029 0.00010 -0.00052
F21 0.00185 -0.00041 -0.00209
F22 0.00098 -0.00896 -0.00029
F23 0.00205 0.00044 -0.00060
F24 -0.00022 -0.00007 0.00089
K1 -0.00072 0.00623 0.00133
K2 -0.00043 -0.00042 -0.00164
K3 0.00001 -0.00652 -0.00060
K4 0.00008 -0.00117 -0.00003
K5 0.00038 0.00946 -0.00057
K6 0.00072 0.00254 0.00186
K7 0.00048 -0.00919 0.00044
K8 0.00014 -0.00038 -0.00015
Mn1 -0.00008 -0.00022 0.01000
Co1 -0.00336 -0.00044 -0.00378
Co2 0.00092 0.00111 0.00746
Cu1 -0.00106 -0.00002 -0.00645
Cu2 0.00393 0.00001 0.00211
Zn1 0.00184 -0.00026 -0.00374
Zn2 -0.00070 0.00143 0.00216
Pt1 0.00011 -0.00056 -0.01210

F1 moved by 0.01500 -0.00001 -0.00001
F1 -0.02872 0.00341 -0.00062
F2 0.00262 -0.00853 -0.00255
F3 -0.00094 0.00043 0.00138
F4 -0.00105 0.00938 -0.00008
F5 0.01496 0.00016 0.00349
F6 -0.00850 -0.00084 -0.00102
F7 -0.00131 -0.00504 -0.00109
F8 0.00728 0.00859 0.00044
F9 -0.00415 -0.00037 -0.00460
F10 -0.00211 -0.00689 -0.00041
F11 -0.00522 0.00027 0.00022
F12 -0.00201 -0.00049 0.00227
F13 0.00213 0.00454 0.00031
F14 0.00733 0.00627 0.00478
F15 -0.00028 0.00037 0.00839
F16 0.00110 0.00629 0.00061
F17 -0.01386 -0.00071 -0.00499
F18 0.00792 0.00074 -0.00217
F19 0.00085 -0.00210 -0.00024
F20 0.00665 -0.00760 0.00006
F21 0.00317 -0.00049 -0.00214
F22 0.00191 -0.00881 -0.00025
F23 0.00213 0.00043 -0.00062
F24 0.00128 0.00000 0.00084
K1 -0.00070 0.00721 0.00146
K2 -0.00108 -0.00038 0.00100
K3 0.00142 -0.00664 0.00054
K4 0.00001 -0.00020 0.00016
K5 0.00038 0.00850 -0.00059
K6 0.00138 0.00252 0.00018
K7 0.00099 -0.00922 -0.00114
K8 0.00024 -0.00133 -0.00036
Mn1 0.00653 0.00121 0.00980
Co1 0.00796 -0.00235 -0.00209
Co2 -0.00522 0.00126 0.00708
Cu1 -0.00104 -0.00001 -0.00667
Cu2 0.00512 -0.00004 0.00198
Zn1 -0.00496 -0.00039 -0.00362
Zn2 -0.00220 0.00145 0.00217
Pt1 0.00005 -0.00058 -0.01172

F1 moved by -0.01500 0.00001 0.00001
F1 0.03160 0.00399 0.00087
F2 -0.00741 0.00499 -0.00227
F3 0.00258 0.00068 0.00112
F4 0.00042 0.00961 -0.00010
F5 0.01497 0.00135 0.00465
F6 -0.00400 -0.00247 -0.00302
F7 0.00071 -0.00585 0.00035
F8 -0.00578 -0.00940 -0.00024
F9 0.00077 0.00153 -0.00158
F10 -0.00082 -0.00708 -0.00035
F11 -0.00514 0.00004 0.00043
F12 0.00211 0.00011 0.00180
F13 -0.00480 0.00460 0.00020
F14 -0.00330 -0.00626 0.00635
F15 -0.00289 0.00090 0.00830
F16 -0.00082 0.00657 0.00077
F17 -0.01375 -0.00194 -0.00609
F18 0.00565 0.00041 -0.00216
F19 -0.00031 -0.00252 -0.00024
F20 -0.00603 0.00761 -0.00108
F21 0.00053 -0.00033 -0.00204
F22 0.00005 -0.00911 -0.00034
F23 0.00196 0.00044 -0.00059
F24 -0.00172 -0.00015 0.00094
K1 -0.00073 0.00524 0.00120
K2 0.00033 -0.00046 -0.00436
K3 -0.00160 -0.00641 -0.00154
K4 0.00015 -0.00214 -0.00022
K5 0.00038 0.01043 -0.00055
K6 -0.00010 0.00256 0.00341
K7 0.00014 -0.00916 0.00216
K8 0.00004 0.00056 0.00004
Mn1 -0.00673 -0.00218 0.01022
Co1 -0.01475 0.00211 -0.00548
Co2 0.00707 0.00091 0.00784
Cu1 -0.00108 -0.00002 -0.00620
Cu2 0.00274 0.00006 0.00225
Zn1 0.00864 -0.00009 -0.00386
Zn2 0.00080 0.00141 0.00215
Pt1 0.00016 -0.00055 -0.01252

F1 moved by -0.00666 0.01344 0.00001
F1 0.01422 -0.16978 0.00074
F2 -0.01942 0.00662 -0.00172
F3 0.00157 0.00389 -0.01188
F4 0.00000 0.00830 -0.00037
F5 0.01341 0.00099 0.00517
F6 -0.00384 0.00326 0.01209
F7 0.00011 0.00217 -0.00017
F8 0.01504 0.00150 0.00057
F9 -0.00094 0.00635 0.01449
F10 -0.00117 -0.00787 -0.00107
F11 -0.00507 0.00012 -0.00077
F12 0.00082 0.00321 -0.01481
F13 -0.00285 0.00041 0.00037
F14 0.01351 0.00159 0.00442
F15 -0.00217 0.00093 0.00653
F16 -0.00029 0.00755 0.00092
F17 -0.01221 -0.00167 -0.00484
F18 0.00646 0.00070 0.00049
F19 0.00009 0.00735 -0.00020
F20 -0.01786 0.00807 -0.00155
F21 0.00128 -0.00026 -0.00060
F22 0.00048 -0.00772 0.00007
F23 0.00196 0.00047 -0.00170
F24 -0.00095 0.00022 -0.00098
K1 0.00105 0.00290 0.00134
K2 -0.00030 0.00324 -0.00241
K3 -0.00040 -0.00259 -0.00125
K4 0.00171 -0.00428 -0.00004
K5 -0.00141 0.00711 -0.00046
K6 0.00069 0.00632 0.00292
K7 -0.00007 -0.00528 0.00109
K8 -0.00150 -0.00277 -0.00012
Mn1 -0.00185 0.05591 0.00835
Co1 -0.01081 0.06295 -0.00465
Co2 0.00399 -0.00026 0.00720
Cu1 -0.00067 0.00013 -0.01108
Cu2 0.00307 0.00121 0.01225
Zn1 0.00456 -0.00142 -0.00417
Zn2 -0.00001 0.00056 0.00377
Pt1 -0.00019 -0.00014 -0.01775

F1 moved by 0.00666 -0.01344 -0.00001
F1 -0.01182 0.17862 -0.00048
F2 0.01430 -0.01014 -0.00308
F3 0.00009 -0.00276 0.01422
F4 -0.00063 0.01071 0.00017
F5 0.01653 0.00051 0.00297
F6 -0.00861 -0.00654 -0.01590
F7 -0.00074 -0.01309 -0.00057
F8 -0.01357 -0.00198 -0.00038
F9 -0.00249 -0.00527 -0.02106
F10 -0.00176 -0.00611 0.00033
F11 -0.00532 0.00020 0.00141
F12 -0.00074 -0.00362 0.01916
F13 0.00019 0.00874 0.00015
F14 -0.00945 -0.00182 0.00672
F15 -0.00100 0.00032 0.01015
F16 0.00057 0.00529 0.00044
F17 -0.01540 -0.00098 -0.00623
F18 0.00710 0.00043 -0.00484
F19 0.00047 -0.01191 -0.00028
F20 0.01883 -0.00803 0.00055
F21 0.00242 -0.00054 -0.00360
F22 0.00148 -0.01019 -0.00063
F23 0.00216 0.00041 0.00050
F24 0.00052 -0.00034 0.00277
K1 -0.00249 0.00956 0.00128
K2 -0.00049 -0.00411 -0.00094
K3 0.00034 -0.01046 0.00014
K4 -0.00155 0.00194 0.00000
K5 0.00218 0.01182 -0.00069
K6 0.00069 -0.00122 0.00073
K7 0.00111 -0.01312 -0.00013
K8 0.00179 0.00201 -0.00018
Mn1 0.00217 -0.05085 0.01146
Co1 0.00387 -0.07080 -0.00266
Co2 -0.00207 0.00252 0.00773
Cu1 -0.00145 -0.00016 -0.00181
Cu2 0.00480 -0.00119 -0.00804
Zn1 -0.00094 0.00085 -0.00332
Zn2 -0.00139 0.00230 0.00055
Pt1 0.00041 -0.00099 -0.00641

F1 moved by -0.00001 -0.00676 0.01339
F1 0.00085 0.09184 -0.02602
F2 0.00505 -0.00440 -0.00494
F3 0.00083 -0.00552 0.01260
F4 -0.00030 0.00964 0.00200
F5 0.01497 0.00136 0.00461
F6 -0.00633 0.00205 -0.00515
F7 -0.00110 -0.00990 -0.00220
F8 -0.00827 -0.00288 -0.00267
F9 -0.00171 0.00538 -0.00630
F10 -0.00148 -0.00712 0.00174
F11 -0.00544 -0.00059 0.00221
F12 0.00042 -0.00870 0.01739
F13 -0.00139 0.00687 -0.00116
F14 -0.00619 -0.00321 0.00445
F15 -0.00144 -0.00003 0.00942
F16 0.00011 0.00654 0.00172
F17 -0.01383 -0.00070 -0.00499
F18 0.00694 0.00096 -0.00327
F19 0.00024 -0.00744 -0.00075
F20 0.00827 -0.00229 -0.00246
F21 0.00172 0.00017 -0.00290
F22 0.00099 -0.00904 0.00083
F23 0.00225 -0.00028 0.00118
F24 -0.00026 -0.00080 0.00173
K1 -0.00155 0.00777 0.00120
K2 0.00202 -0.00228 -0.00237
K3 0.00046 -0.00848 0.00111
K4 -0.00058 0.00015 -0.00036
K5 0.00124 0.01100 -0.00075
K6 -0.00077 0.00056 0.00237
K7 -0.00098 -0.01115 0.00135
K8 0.00084 0.00107 -0.00042
Mn1 -0.00065 -0.02790 0.01717
Co1 -0.00059 -0.03495 0.00696
Co2 0.00109 0.00179 0.00892
Cu1 -0.00125 -0.00146 -0.00735
Cu2 0.00422 0.00104 -0.00950
Zn1 0.00207 0.00033 -0.00207
Zn2 -0.00067 0.00265 -0.00019
Pt1 0.00030 -0.00205 -0.01292

F1 moved by 0.00001 0.00676 -0.01339
F1 0.00181 -0.08409 0.02621
F2 -0.00982 0.00068 0.00015
F3 0.00080 0.00683 -0.01029
F4 -0.00033 0.00939 -0.00218
F5 0.01496 0.00015 0.00353
F6 -0.00616 -0.00534 0.00111
F7 0.00049 -0.00102 0.00144
F8 0.00983 0.00235 0.00284
F9 -0.00166 -0.00428 0.00008
F10 -0.00145 -0.00689 -0.00250
F11 -0.00496 0.00091 -0.00156
F12 -0.00031 0.00799 -0.01296
F13 -0.00127 0.00226 0.00167
F14 0.01021 0.00306 0.00673
F15 -0.00172 0.00129 0.00730
F16 0.00018 0.00632 -0.00034
F17 -0.01379 -0.00195 -0.00609
F18 0.00663 0.00018 -0.00108
F19 0.00030 0.00286 0.00028
F20 -0.00772 0.00254 0.00139
F21 0.00198 -0.00098 -0.00126
F22 0.00097 -0.00889 -0.00141
F23 0.00189 0.00116 -0.00238
F24 -0.00018 0.00066 0.00002
K1 0.00011 0.00469 0.00147
K2 -0.00281 0.00146 -0.00102
K3 -0.00060 -0.00458 -0.00212
K4 0.00076 -0.00250 0.00029
K5 -0.00046 0.00794 -0.00038
K6 0.00209 0.00454 0.00121
K7 0.00206 -0.00724 -0.00032
K8 -0.00056 -0.00185 0.00010
Mn1 0.00051 0.02867 0.00315
Co1 -0.00607 0.03257 -0.01485
Co2 0.00075 0.00043 0.00600
Cu1 -0.00088 0.00142 -0.00553
Cu2 0.00365 -0.00102 0.01372
Zn1 0.00162 -0.00086 -0.00542
Zn2 -0.00072 0.00021 0.00452
Pt1 -0.00009 0.00094 -0.01129

F2 moved by 0.01500 -0.00001 -0.00001
F1 0.00634 -0.01277 0.00026
F2 -0.21295 -0.00206 -0.00544
F3 0.00422 0.00063 -0.01270
F4 -0.00032 0.00895 0.00006
F5 0.01297 0.00083 0.00446
F6 0.00050 -0.00147 0.01294
F7 0.00544 -0.02382 -0.00114
F8 0.00101 -0.00024 0.00008
F9 -0.00189 -0.00067 -0.00414
F10 -0.00150 -0.00933 -0.00115
F11 -0.00762 0.00007 0.00060
F12 -0.00004 -0.00129 0.00081
F13 0.00360 0.02188 0.00110
F14 0.01618 -0.00035 0.00572
F15 0.00275 0.00100 0.02651
F16 0.00010 0.00644 0.00106
F17 -0.01191 -0.00127 -0.00512
F18 0.01402 -0.00010 -0.01884
F19 0.00570 0.01398 -0.00052
F20 0.00045 0.00023 -0.00060
F21 0.00181 0.00118 -0.00216
F22 0.00094 -0.00628 0.00097
F23 0.00459 0.00038 -0.00031
F24 -0.00026 0.00133 0.00110
K1 0.00307 0.00582 0.00099
K2 -0.00312 -0.00048 -0.00178
K3 0.00420 -0.00619 -0.00083
K4 0.00448 -0.00150 0.00029
K5 -0.00252 0.00942 -0.00057
K6 0.00466 0.00272 0.00207
K7 -0.00268 -0.00911 0.00041
K8 -0.00294 -0.00046 -0.00011
Mn1 0.07379 -0.00099 0.00533
Co1 -0.00315 0.00910 -0.00313
Co2 0.07461 0.00393 0.01158
Cu1 -0.00058 -0.00091 -0.01093
Cu2 0.00393 0.00097 0.00718
Zn1 0.00201 -0.01027 -0.00385
Zn2 -0.00086 0.00036 -0.00291
Pt1 0.00104 0.00036 -0.00710

F2 moved by -0.01500 0.00001 0.00001
F1 -0.00367 0.01990 0.00009
F2 0.20931 -0.00141 0.00204
F3 -0.00260 0.00052 0.01497
F4 -0.00033 0.01004 -0.00024
F5 0.01696 0.00067 0.00365
F6 -0.01295 -0.00179 -0.01666
F7 -0.00604 0.01321 0.00043
F8 0.00052 -0.00033 0.00012
F9 -0.00147 0.00177 -0.00216
F10 -0.00143 -0.00465 0.00039
F11 -0.00275 0.00026 0.00005
F12 0.00014 0.00087 0.00336
F13 -0.00624 -0.01302 -0.00061
F14 -0.01217 0.00021 0.00542
F15 -0.00588 0.00024 -0.01007
F16 0.00020 0.00641 0.00031
F17 -0.01570 -0.00137 -0.00594
F18 -0.00051 0.00128 0.01480
F19 -0.00516 -0.01831 0.00005
F20 0.00014 -0.00005 -0.00044
F21 0.00188 -0.00200 -0.00204
F22 0.00102 -0.01163 -0.00155
F23 -0.00048 0.00048 -0.00090
F24 -0.00018 -0.00147 0.00069
K1 -0.00450 0.00669 0.00171
K2 0.00227 -0.00034 -0.00148
K3 -0.00418 -0.00692 -0.00032
K4 -0.00431 -0.00078 -0.00041
K5 0.00329 0.00948 -0.00060
K6 -0.00322 0.00230 0.00160
K7 0.00364 -0.00925 0.00046
K8 0.00323 -0.00032 -0.00018
Mn1 -0.06606 0.00045 0.01407
Co1 -0.00359 -0.00999 -0.00444
Co2 -0.08185 -0.00188 0.00249
Cu1 -0.00150 0.00087 -0.00198
Cu2 0.00395 -0.00095 -0.00293
Zn1 0.00168 0.00976 -0.00365
Zn2 -0.00056 0.00250 0.00725
Pt1 -0.00087 -0.00148 -0.01712

F2 moved by -0.00666 0.01344 0.00001
F1 -0.00682 0.01621 0.00029
F2 0.09101 -0.02794 -0.00220
F3 -0.00074 -0.00113 0.00737
F4 -0.00036 0.00972 -0.00084
F5 0.01581 0.00027 0.00366
F6 -0.00921 -0.00366 -0.00859
F7 -0.01066 0.00872 0.00009
F8 0.00063 0.00195 0.00012
F9 -0.00205 0.00217 -0.00287
F10 -0.00199 -0.00604 0.00058
F11 -0.00410 0.00030 -0.00017
F12 -0.00051 0.00136 0.00268
F13 0.00314 0.00262 0.00049
F14 -0.00450 -0.00217 0.00470
F15 -0.00317 -0.00166 0.00036
F16 0.00026 0.00641 -0.00012
F17 -0.01461 -0.00096 -0.00543
F18 0.00402 -0.00116 0.00448
F19 0.00392 -0.00462 -0.00041
F20 0.00031 0.00235 -0.00063
F21 0.00242 0.00012 -0.00205
F22 0.00161 -0.01018 -0.00014
F23 0.00098 0.00086 -0.00034
F24 0.00052 0.00064 0.00081
K1 -0.00241 0.00811 0.00076
K2 0.00075 -0.00049 -0.00231
K3 -0.00184 -0.00597 0.00107
K4 -0.00186 -0.00096 0.00226
K5 0.00165 0.00938 -0.00131
K6 -0.00114 0.00216 -0.00074
K7 0.00183 -0.00954 0.00105
K8 0.00153 -0.00050 0.00052
Mn1 -0.03160 0.00578 0.01179
Co1 -0.00213 -0.01058 -0.00410
Co2 -0.03249 0.00952 0.00730
Cu1 -0.00175 0.00050 -0.00441
Cu2 0.00455 -0.00061 -0.00008
Zn1 0.00029 -0.00184 -0.00373
Zn2 -0.00135 0.00168 0.00428
Pt1 0.00017 -0.00080 -0.01397

F2 moved by 0.00666 -0.01344 -0.00001
F1 0.00974 -0.00906 0.00005
F2 -0.09573 0.02418 -0.00263
F3 0.00236 0.00229 -0.00490
F4 -0.00027 0.00927 0.00066
F5 0.01412 0.00124 0.00447
F6 -0.00330 0.00043 0.00462
F7 0.00973 -0.01938 -0.00081
F8 0.00087 -0.00254 0.00008
F9 -0.00131 -0.00108 -0.00347
F10 -0.00094 -0.00794 -0.00134
F11 -0.00628 0.00001 0.00083
F12 0.00061 -0.00178 0.00152
F13 -0.00582 0.00660 0.00003
F14 0.00850 0.00200 0.00643
F15 0.00006 0.00289 0.01640
F16 0.00002 0.00644 0.00150
F17 -0.01300 -0.00170 -0.00565
F18 0.00959 0.00227 -0.00887
F19 -0.00338 -0.00003 -0.00007
F20 0.00031 -0.00214 -0.00041
F21 0.00128 -0.00093 -0.00213
F22 0.00035 -0.00773 -0.00043
F23 0.00314 0.00002 -0.00085
F24 -0.00096 -0.00078 0.00097
K1 0.00097 0.00453 0.00206
K2 -0.00162 -0.00036 -0.00098
K3 0.00188 -0.00724 -0.00213
K4 0.00202 -0.00127 -0.00240
K5 -0.00087 0.00955 0.00016
K6 0.00261 0.00282 0.00439
K7 -0.00089 -0.00885 -0.00017
K8 -0.00123 -0.00025 -0.00082
Mn1 0.03255 -0.00580 0.00812
Co1 -0.00460 0.00970 -0.00346
Co2 0.03324 -0.00770 0.00756
Cu1 -0.00037 -0.00053 -0.00847
Cu2 0.00332 0.00063 0.00427
Zn1 0.00340 0.00132 -0.00376
Zn2 -0.00005 0.00118 0.00001
Pt1 0.00004 -0.00032 -0.01018

F2 moved by -0.00001 -0.00676 0.01339
F1 0.00426 0.00164 -0.00216
F2 -0.00542 0.01001 -0.02580
F3 -0.00387 0.00134 0.00667
F4 -0.00026 0.00783 0.00146
F5 0.01499 0.00078 0.00629
F6 -0.00100 -0.00064 0.00093
F7 0.00339 -0.00928 -0.00270
F8 0.00075 -0.00149 -0.00064
F9 -0.00134 -0.00014 -0.00254
F10 -0.00171 -0.00547 0.00035
F11 -0.00549 -0.00028 0.00242
F12 0.00034 -0.00078 0.00258
F13 -0.00470 0.00215 -0.00242
F14 0.00277 0.00019 0.00393
F15 0.00550 0.00208 0.01556
F16 0.00006 0.00508 0.00216
F17 -0.01381 -0.00117 -0.00467
F18 0.00041 0.00178 0.00141
F19 -0.00310 -0.00562 -0.00231
F20 0.00027 -0.00095 -0.00120
F21 0.00157 -0.00115 -0.00205
F22 0.00127 -0.00741 0.00071
F23 0.00241 0.00059 0.00053
F24 -0.00050 -0.00074 0.00092
K1 -0.00064 0.00471 0.00334
K2 -0.00048 -0.00110 -0.00153
K3 0.00002 -0.00559 -0.00048
K4 0.00012 0.00146 -0.00173
K5 0.00033 0.00892 -0.00023
K6 0.00075 0.00003 0.00273
K7 0.00053 -0.00849 0.00016
K8 0.00012 0.00037 -0.00063
Mn1 -0.00470 -0.00311 0.01618
Co1 -0.00401 0.00258 -0.00282
Co2 0.00665 -0.00206 0.01737
Cu1 -0.00185 0.00000 -0.00964
Cu2 0.00416 0.00023 -0.00181
Zn1 0.00252 0.00297 -0.00247
Zn2 -0.00107 0.00138 -0.00193
Pt1 0.00085 -0.00064 -0.01573

F2 moved by 0.00001 0.00676 -0.01339
F1 -0.00158 0.00580 0.00247
F2 0.00069 -0.01354 0.02077
F3 0.00560 -0.00023 -0.00424
F4 -0.00036 0.01116 -0.00165
F5 0.01494 0.00075 0.00187
F6 -0.01140 -0.00260 -0.00493
F7 -0.00400 -0.00173 0.00201
F8 0.00078 0.00090 0.00083
F9 -0.00203 0.00124 -0.00375
F10 -0.00122 -0.00850 -0.00111
F11 -0.00488 0.00058 -0.00177
F12 -0.00023 0.00035 0.00158
F13 0.00204 0.00709 0.00290
F14 0.00123 -0.00032 0.00723
F15 -0.00884 -0.00086 0.00112
F16 0.00021 0.00777 -0.00078
F17 -0.01380 -0.00148 -0.00640
F18 0.01305 -0.00061 -0.00579
F19 0.00365 0.00099 0.00186
F20 0.00032 0.00117 0.00016
F21 0.00214 0.00034 -0.00210
F22 0.00069 -0.01050 -0.00128
F23 0.00169 0.00028 -0.00174
F24 0.00005 0.00059 0.00084
K1 -0.00079 0.00777 -0.00065
K2 -0.00037 0.00024 -0.00177
K3 0.00000 -0.00774 -0.00043
K4 0.00005 -0.00363 0.00146
K5 0.00044 0.01001 -0.00090
K6 0.00070 0.00503 0.00095
K7 0.00043 -0.00989 0.00074
K8 0.00017 -0.00114 0.00030
Mn1 0.00391 0.00265 0.00394
Co1 -0.00272 -0.00345 -0.00475
Co2 -0.00413 0.00426 -0.00232
Cu1 -0.00030 -0.00006 -0.00326
Cu2 0.00369 -0.00019 0.00603
Zn1 0.00117 -0.00351 -0.00501
Zn2 -0.00031 0.00149 0.00625
Pt1 -0.00060 -0.00050 -0.00847

F3 moved by 0.01500 -0.00001 -0.00001
F1 -0.00042 0.00366 0.00015
F2 0.00102 -0.00188 -0.00768
F3 -0.03507 0.00101 0.00053
F4 -0.00309 0.01055 -0.00051
F5 0.01494 0.00035 0.00406
F6 -0.00664 -0.00155 -0.00194
F7 0.00071 -0.00548 -0.00043
F8 0.00064 0.00033 0.00007
F9 -0.00135 0.00024 -0.00305
F10 -0.00406 -0.00811 -0.00090
F11 0.00137 0.00042 0.00944
F12 -0.00416 -0.00023 0.00169
F13 -0.00017 0.00451 0.00016
F14 0.00905 -0.00020 0.01289
F15 0.00161 0.00058 0.00827
F16 0.00147 0.00638 0.00078
F17 -0.01384 -0.00059 -0.00541
F18 0.00747 0.00055 -0.00194
F19 -0.00162 -0.00205 -0.00007
F20 0.00028 -0.00040 -0.00066
F21 0.00201 -0.00060 -0.00197
F22 0.00224 -0.00899 -0.00021
F23 0.00970 0.00020 -0.00826
F24 0.00075 -0.00006 0.00090
K1 -0.00077 0.00695 0.00223
K2 -0.00115 0.00230 -0.00170
K3 0.00009 -0.00642 -0.00070
K4 0.00209 -0.00090 0.00001
K5 0.00044 0.00873 -0.00141
K6 0.00190 0.00147 0.00184
K7 0.00039 -0.00931 0.00061
K8 0.00009 -0.00269 -0.00025
Mn1 0.00676 -0.00025 0.01259
Co1 -0.00338 -0.00037 -0.00355
Co2 -0.00491 0.00117 0.00772
Cu1 -0.00098 -0.00031 -0.00661
Cu2 0.02254 0.00013 -0.00235
Zn1 0.00173 -0.00037 -0.00367
Zn2 -0.00753 0.00146 0.00186
Pt1 -0.00007 -0.00024 -0.01232

F3 moved by -0.01500 0.00001 0.00001
F1 0.00310 0.00374 0.00018
F2 -0.00581 -0.00181 0.00297
F3 0.03696 0.00008 0.00150
F4 0.00244 0.00824 0.00037
F5 0.01500 0.00115 0.00407
F6 -0.00586 -0.00172 -0.00201
F7 -0.00130 -0.00542 -0.00029
F8 0.00090 -0.00092 0.00013
F9 -0.00202 0.00087 -0.00326
F10 0.00112 -0.00567 0.00020
F11 -0.01185 -0.00011 -0.00903
F12 0.00425 -0.00019 0.00250
F13 -0.00250 0.00463 0.00036
F14 -0.00494 0.00006 -0.00155
F15 -0.00479 0.00068 0.00843
F16 -0.00118 0.00649 0.00059
F17 -0.01377 -0.00207 -0.00568
F18 0.00610 0.00059 -0.00237
F19 0.00216 -0.00257 -0.00044
F20 0.00029 0.00061 -0.00037
F21 0.00170 -0.00022 -0.00222
F22 -0.00028 -0.00894 -0.00037
F23 -0.00546 0.00067 0.00684
F24 -0.00119 -0.00008 0.00086
K1 -0.00065 0.00550 0.00042
K2 0.00040 -0.00321 -0.00158
K3 -0.00008 -0.00663 -0.00049
K4 -0.00213 -0.00123 -0.00006
K5 0.00032 0.01019 0.00027
K6 -0.00061 0.00345 0.00190
K7 0.00059 -0.00907 0.00027
K8 0.00033 0.00202 -0.00005
Mn1 -0.00698 -0.00017 0.00698
Co1 -0.00335 -0.00054 -0.00405
Co2 0.00675 0.00104 0.00717
Cu1 -0.00114 0.00033 -0.00627
Cu2 -0.01478 -0.00012 0.00748
Zn1 0.00196 -0.00013 -0.00382
Zn2 0.00613 0.00140 0.00250
Pt1 0.00027 -0.00094 -0.01186

F3 moved by -0.00666 0.01344 0.00001
F1 0.00200 0.00695 -0.00431
F2 -0.00385 -0.00352 -0.00010
F3 0.01737 -0.03256 0.00234
F4 0.00144 0.01607 -0.00935
F5 0.01396 0.00173 0.00396
F6 -0.00599 -0.00152 -0.00301
F7 -0.00083 -0.00545 0.00019
F8 0.00178 0.00047 0.00007
F9 -0.00209 0.00254 -0.00341
F10 -0.00089 0.00103 0.00894
F11 -0.00827 -0.00236 -0.00355
F12 0.00189 -0.00353 0.00173
F13 -0.00172 0.00491 -0.00020
F14 -0.00138 -0.00215 0.00219
F15 -0.00299 -0.00049 0.00845
F16 -0.00051 0.00694 0.00012
F17 -0.01279 -0.00059 -0.00550
F18 0.00655 0.00076 -0.00169
F19 0.00136 0.00113 0.00490
F20 -0.00064 0.00123 -0.00039
F21 0.00183 0.00184 -0.00180
F22 0.00047 -0.00913 0.00025
F23 -0.00107 -0.00149 0.00287
F24 -0.00064 0.00020 0.00135
K1 -0.00004 0.00594 0.00007
K2 0.00235 -0.00229 -0.00157
K3 0.00013 -0.00662 0.00039
K4 -0.00086 0.00096 -0.00010
K5 -0.00031 0.00981 -0.00103
K6 -0.00072 0.00406 0.00184
K7 0.00035 -0.00920 0.00120
K8 -0.00177 0.00064 -0.00020
Mn1 -0.00311 0.00579 0.00874
Co1 -0.00324 -0.00321 -0.00349
Co2 0.00355 0.00200 0.00708
Cu1 -0.00128 -0.00331 -0.00606
Cu2 -0.00427 0.01767 0.00342
Zn1 0.00175 -0.00325 -0.00424
Zn2 0.00230 0.00233 0.00204
Pt1 0.00025 -0.00431 -0.01195

F3 moved by 0.00666 -0.01344 -0.00001
F1 0.00066 0.00039 0.00475
F2 -0.00090 -0.00019 -0.00472
F3 -0.01543 0.03343 -0.00015
F4 -0.00202 0.00295 0.00896
F5 0.01598 -0.00022 0.00417
F6 -0.00651 -0.00174 -0.00096
F7 0.00023 -0.00547 -0.00091
F8 -0.00025 -0.00106 0.00014
F9 -0.00130 -0.00144 -0.00290
F10 -0.00208 -0.01506 -0.00993
F11 -0.00201 0.00264 0.00420
F12 -0.00179 0.00311 0.00249
F13 -0.00094 0.00425 0.00073
F14 0.00537 0.00205 0.00896
F15 -0.00018 0.00175 0.00823
F16 0.00079 0.00589 0.00125
F17 -0.01482 -0.00206 -0.00557
F18 0.00702 0.00038 -0.00265
F19 -0.00080 -0.00568 -0.00529
F20 0.00121 -0.00102 -0.00063
F21 0.00189 -0.00265 -0.00238
F22 0.00150 -0.00876 -0.00083
F23 0.00510 0.00241 -0.00409
F24 0.00020 -0.00034 0.00045
K1 -0.00139 0.00650 0.00257
K2 -0.00307 0.00129 -0.00171
K3 -0.00011 -0.00642 -0.00158
K4 0.00064 -0.00288 0.00006
K5 0.00108 0.00910 -0.00012
K6 0.00213 0.00098 0.00189
K7 0.00062 -0.00918 -0.00032
K8 0.00208 -0.00136 -0.00010
Mn1 0.00291 -0.00620 0.01083
Co1 -0.00347 0.00233 -0.00413
Co2 -0.00170 0.00022 0.00783
Cu1 -0.00086 0.00328 -0.00681
Cu2 0.01209 -0.01765 0.00169
Zn1 0.00193 0.00272 -0.00327
Zn2 -0.00369 0.00053 0.00229
Pt1 -0.00003 0.00320 -0.01222

F3 moved by -0.00001 -0.00676 0.01339
F1 0.00151 -0.01103 0.00743
F2 -0.01484 -0.00099 0.00308
F3 -0.00030 0.01818 -0.19322
F4 -0.00109 -0.01357 0.00918
F5 0.01521 0.00008 0.00447
F6 -0.00594 -0.00232 0.00839
F7 -0.00040 -0.00276 0.00009
F8 0.00125 -0.00085 0.00066
F9 -0.00164 -0.00052 -0.00555
F10 -0.00180 0.00779 0.00041
F11 0.00767 0.00186 0.00540
F12 -0.00034 0.00107 0.01340
F13 -0.00138 0.00244 0.00066
F14 0.01685 0.00084 0.00952
F15 -0.00166 0.00118 0.00399
F16 0.00020 0.00513 0.00070
F17 -0.01409 -0.00216 -0.00578
F18 0.00682 0.00082 0.00184
F19 0.00045 0.00895 0.00170
F20 -0.00033 -0.00024 0.00021
F21 0.00187 -0.00153 -0.00634
F22 0.00096 -0.00601 -0.00068
F23 -0.00929 0.00188 0.00231
F24 -0.00011 0.00029 0.00434
K1 0.00063 0.00434 -0.00112
K2 -0.00205 0.00071 0.00197
K3 -0.00042 -0.00454 -0.00411
K4 0.00056 -0.00300 0.00385
K5 -0.00100 0.00755 -0.00295
K6 0.00170 0.00291 0.00564
K7 0.00091 -0.00738 -0.00277
K8 0.00061 -0.00121 0.00386
Mn1 0.00111 -0.00314 0.05230
Co1 -0.00345 0.00384 -0.00727
Co2 0.00094 0.00042 0.00750
Cu1 -0.00068 0.00564 -0.00789
Cu2 0.00073 -0.01047 0.09765
Zn1 0.00209 -0.00203 -0.00395
Zn2 -0.00099 0.00038 0.00340
Pt1 -0.00018 -0.00259 -0.01219

F3 moved by 0.00001 0.00676 -0.01339
F1 0.00117 0.01816 -0.00695
F2 0.00990 -0.00267 -0.00786
F3 0.00118 -0.01710 0.20154
F4 0.00048 0.03300 -0.00957
F5 0.01470 0.00143 0.00368
F6 -0.00655 -0.00093 -0.01238
F7 -0.00020 -0.00817 -0.00084
F8 0.00025 0.00025 -0.00048
F9 -0.00173 0.00161 -0.00077
F10 -0.00114 -0.02175 -0.00102
F11 -0.01830 -0.00159 -0.00473
F12 0.00045 -0.00157 -0.00944
F13 -0.00128 0.00671 -0.00016
F14 -0.01267 -0.00093 0.00161
F15 -0.00149 0.00008 0.01271
F16 0.00008 0.00773 0.00069
F17 -0.01351 -0.00049 -0.00528
F18 0.00675 0.00032 -0.00617
F19 0.00009 -0.01348 -0.00226
F20 0.00094 0.00043 -0.00126
F21 0.00183 0.00071 0.00218
F22 0.00100 -0.01192 0.00012
F23 0.01360 -0.00103 -0.00345
F24 -0.00033 -0.00043 -0.00257
K1 -0.00207 0.00811 0.00378
K2 0.00124 -0.00161 -0.00524
K3 0.00048 -0.00852 0.00292
K4 -0.00046 0.00073 -0.00390
K5 0.00177 0.01138 0.00181
K6 -0.00031 0.00209 -0.00190
K7 0.00002 -0.01101 0.00366
K8 -0.00026 0.00051 -0.00417
Mn1 -0.00104 0.00289 -0.02778
Co1 -0.00328 -0.00467 -0.00022
Co2 0.00091 0.00179 0.00745
Cu1 -0.00144 -0.00572 -0.00504
Cu2 0.00768 0.01023 -0.10400
Zn1 0.00159 0.00153 -0.00351
Zn2 -0.00040 0.00248 0.00090
Pt1 0.00040 0.00144 -0.01202

F4 moved by 0.01500 -0.00001 -0.00001
F1 0.00060 0.00367 0.00018
F2 -0.00238 -0.00190 -0.00238
F3 -0.00194 0.00116 0.00058
F4 -0.03065 0.00932 -0.00044
F5 0.02130 -0.00898 0.00468
F6 -0.00854 -0.00099 -0.00271
F7 0.00055 -0.00546 -0.00033
F8 0.00068 0.00038 0.00079
F9 -0.00083 0.00044 -0.00314
F10 -0.00246 -0.00760 -0.00041
F11 0.00192 0.00585 0.00069
F12 -0.00247 -0.00023 0.00223
F13 -0.00045 0.00449 0.00024
F14 0.00203 -0.00033 0.00578
F15 -0.00019 0.00073 0.00823
F16 0.00313 0.00639 0.00067
F17 -0.00820 0.00810 -0.00501
F18 0.00766 0.00078 -0.00218
F19 -0.00049 -0.00219 -0.00027
F20 0.00031 -0.00059 -0.00116
F21 -0.00022 -0.00090 -0.00295
F22 0.00106 -0.00892 -0.00027
F23 0.00852 -0.00585 -0.00061
F24 0.00105 -0.00009 0.00096
K1 -0.00073 0.00712 0.00157
K2 -0.00050 0.00051 -0.00161
K3 0.00043 -0.00663 -0.00245
K4 0.00099 -0.00098 0.00103
K5 0.00034 0.00850 -0.00088
K6 0.00071 0.00161 0.00180
K7 0.00157 -0.00914 0.00137
K8 0.00189 -0.00043 -0.00083
Mn1 0.00142 -0.00021 0.01029
Co1 -0.00332 -0.00044 -0.00383
Co2 -0.00050 0.00118 0.00751
Cu1 0.01022 -0.00069 -0.00579
Cu2 0.00890 0.00161 0.00189
Zn1 0.00178 -0.00028 -0.00354
Zn2 -0.00726 0.00150 0.00231
Pt1 -0.00588 -0.00051 -0.01178

F4 moved by -0.01500 0.00001 0.00001
F1 0.00208 0.00370 0.00017
F2 -0.00239 -0.00179 -0.00244
F3 0.00359 0.00003 0.00176
F4 0.02995 0.00926 0.00019
F5 0.00858 0.01072 0.00344
F6 -0.00398 -0.00233 -0.00101
F7 -0.00115 -0.00545 -0.00038
F8 0.00085 -0.00096 -0.00059
F9 -0.00254 0.00066 -0.00315
F10 -0.00047 -0.00652 -0.00035
F11 -0.01217 -0.00567 -0.00004
F12 0.00257 -0.00013 0.00206
F13 -0.00221 0.00464 0.00025
F14 0.00196 0.00020 0.00537
F15 -0.00298 0.00052 0.00847
F16 -0.00284 0.00644 0.00070
F17 -0.01938 -0.01053 -0.00604
F18 0.00591 0.00037 -0.00216
F19 0.00103 -0.00237 -0.00020
F20 0.00028 0.00080 0.00011
F21 0.00393 0.00004 -0.00146
F22 0.00090 -0.00888 -0.00031
F23 -0.00451 0.00657 -0.00060
F24 -0.00149 -0.00006 0.00082
K1 -0.00071 0.00533 0.00109
K2 -0.00036 -0.00135 -0.00168
K3 -0.00055 -0.00642 0.00114
K4 -0.00101 -0.00136 -0.00092
K5 0.00044 0.01042 -0.00027
K6 0.00074 0.00347 0.00192
K7 -0.00043 -0.00925 -0.00065
K8 -0.00141 -0.00034 0.00070
Mn1 -0.00159 -0.00022 0.00969
Co1 -0.00341 -0.00045 -0.00378
Co2 0.00235 0.00104 0.00742
Cu1 -0.01232 0.00020 -0.00710
Cu2 -0.00103 -0.00085 0.00233
Zn1 0.00191 -0.00023 -0.00389
Zn2 0.00586 0.00138 0.00202
Pt1 0.00609 -0.00062 -0.01241

F4 moved by -0.00666 0.01344 0.00001
F1 0.00156 0.00242 -0.00034
F2 -0.00290 -0.00184 -0.00410
F3 0.00303 0.00742 -0.01799
F4 0.01329 -0.13222 0.00039
F5 -0.00375 0.01187 0.00200
F6 -0.00251 0.00467 -0.03400
F7 -0.00073 -0.00465 0.00003
F8 0.00345 -0.00068 0.00165
F9 -0.00206 0.00040 -0.00056
F10 -0.00070 -0.01529 -0.00035
F11 0.02278 0.00431 0.00153
F12 0.00115 0.00598 0.02108
F13 -0.00156 0.00669 0.00122
F14 0.00229 0.00005 0.00351
F15 -0.00228 0.00043 0.00359
F16 -0.00121 -0.00170 0.00067
F17 -0.00094 0.00112 -0.00401
F18 0.00642 0.00051 -0.00436
F19 0.00058 -0.00358 -0.00034
F20 -0.00267 0.00033 0.00193
F21 0.00135 0.00615 0.02920
F22 0.00113 -0.01242 -0.00026
F23 -0.03115 0.00958 -0.00073
F24 -0.00064 -0.00028 0.00614
K1 0.00044 0.00211 0.00060
K2 0.00090 -0.00489 -0.00097
K3 -0.00016 -0.00171 -0.00049
K4 0.00033 0.00372 0.00009
K5 -0.00089 0.00578 -0.00121
K6 -0.00049 -0.00096 0.00239
K7 -0.00017 -0.00430 -0.00070
K8 -0.00118 0.00453 0.00068
Mn1 0.00025 0.00094 0.02145
Co1 -0.00319 -0.00013 -0.00987
Co2 0.00138 0.00009 0.01029
Cu1 -0.00785 0.04629 -0.00640
Cu2 0.00019 0.05442 0.00188
Zn1 0.00138 -0.00032 -0.01301
Zn2 0.00222 0.00256 0.00190
Pt1 0.00296 0.00257 -0.01233

F4 moved by 0.00666 -0.01344 -0.00001
F1 0.00111 0.00493 0.00069
F2 -0.00192 -0.00185 -0.00071
F3 -0.00148 -0.00624 0.02107
F4 -0.01351 0.15171 -0.00047
F5 0.03298 -0.01008 0.00607
F6 -0.00989 -0.00794 0.02944
F7 0.00013 -0.00628 -0.00078
F8 -0.00191 0.00009 -0.00145
F9 -0.00132 0.00068 -0.00577
F10 -0.00231 0.00215 -0.00041
F11 -0.03369 -0.00395 -0.00090
F12 -0.00109 -0.00636 -0.01756
F13 -0.00110 0.00248 -0.00069
F14 0.00175 -0.00017 0.00762
F15 -0.00087 0.00083 0.01313
F16 0.00150 0.01462 0.00071
F17 -0.02633 -0.00399 -0.00703
F18 0.00714 0.00063 0.00004
F19 -0.00003 -0.00099 -0.00015
F20 0.00324 -0.00012 -0.00296
F21 0.00236 -0.00694 -0.03275
F22 0.00088 -0.00616 -0.00031
F23 0.03612 -0.00887 -0.00047
F24 0.00020 0.00015 -0.00439
K1 -0.00187 0.01035 0.00206
K2 -0.00175 0.00406 -0.00231
K3 0.00010 -0.01135 -0.00080
K4 -0.00025 -0.00606 -0.00004
K5 0.00165 0.01314 0.00005
K6 0.00193 0.00605 0.00135
K7 0.00123 -0.01410 0.00148
K8 0.00156 -0.00531 -0.00088
Mn1 -0.00040 -0.00137 -0.00145
Co1 -0.00354 -0.00075 0.00237
Co2 0.00047 0.00212 0.00462
Cu1 0.00566 -0.04114 -0.00653
Cu2 0.00739 -0.06030 0.00229
Zn1 0.00230 -0.00021 0.00546
Zn2 -0.00369 0.00034 0.00242
Pt1 -0.00269 -0.00381 -0.01187

F4 moved by -0.00001 -0.00676 0.01339
F1 0.00140 0.00404 0.00239
F2 -0.00203 -0.00252 -0.00035
F3 -0.00011 -0.01255 0.01601
F4 -0.00057 0.08135 -0.02930
F5 0.02347 -0.00341 0.00265
F6 -0.00814 -0.01072 0.01976
F7 -0.00028 -0.00538 0.00066
F8 0.00049 0.00042 0.00046
F9 -0.00178 0.00126 -0.00443
F10 -0.00164 -0.00263 -0.00146
F11 -0.02024 -0.00290 -0.00247
F12 0.00013 0.00548 -0.00251
F13 -0.00136 0.00410 0.00111
F14 0.00187 -0.00078 0.00783
F15 -0.00165 0.00014 0.01059
F16 0.00016 0.01048 -0.00051
F17 -0.02063 -0.00392 -0.00857
F18 0.00652 0.00005 -0.00114
F19 0.00031 -0.00219 0.00193
F20 0.00066 0.00084 -0.00027
F21 0.00219 0.00192 -0.01188
F22 0.00096 -0.00737 -0.00163
F23 0.01724 -0.00278 -0.00278
F24 -0.00028 0.00066 -0.00158
K1 -0.00121 0.00805 0.00140
K2 -0.00092 0.00152 -0.00211
K3 -0.00154 -0.00899 0.00026
K4 0.00076 -0.00366 0.00103
K5 0.00100 0.01157 -0.00040
K6 0.00122 0.00447 0.00143
K7 0.00180 -0.01173 0.00184
K8 0.00012 -0.00281 0.00134
Mn1 -0.00077 0.00143 -0.00163
Co1 -0.00350 -0.00199 -0.00423
Co2 0.00089 0.00237 0.00458
Cu1 0.00029 -0.02185 -0.00141
Cu2 0.00440 -0.02900 0.01373
Zn1 0.00203 -0.00167 -0.00300
Zn2 -0.00083 0.00085 0.00361
Pt1 -0.00036 -0.00214 -0.01073

F4 moved by 0.00001 0.00676 -0.01339
F1 0.00128 0.00330 -0.00204
F2 -0.00278 -0.00117 -0.00446
F3 0.00171 0.01323 -0.01324
F4 -0.00005 -0.06207 0.02890
F5 0.00638 0.00490 0.00553
F6 -0.00431 0.00772 -0.02401
F7 -0.00032 -0.00553 -0.00139
F8 0.00103 -0.00100 -0.00027
F9 -0.00159 -0.00016 -0.00189
F10 -0.00130 -0.01126 0.00067
F11 0.00990 0.00327 0.00310
F12 -0.00003 -0.00584 0.00667
F13 -0.00131 0.00503 -0.00060
F14 0.00218 0.00065 0.00330
F15 -0.00152 0.00111 0.00608
F16 0.00013 0.00236 0.00189
F17 -0.00694 0.00120 -0.00246
F18 0.00705 0.00109 -0.00318
F19 0.00023 -0.00234 -0.00240
F20 -0.00007 -0.00063 -0.00077
F21 0.00152 -0.00272 0.00762
F22 0.00100 -0.01060 0.00110
F23 -0.01315 0.00369 0.00154
F24 -0.00016 -0.00081 0.00337
K1 -0.00021 0.00438 0.00124
K2 0.00005 -0.00236 -0.00116
K3 0.00145 -0.00405 -0.00159
K4 -0.00074 0.00131 -0.00093
K5 -0.00025 0.00734 -0.00076
K6 0.00024 0.00062 0.00231
K7 -0.00071 -0.00664 -0.00111
K8 0.00034 0.00204 -0.00148
Mn1 0.00061 -0.00187 0.02163
Co1 -0.00323 0.00113 -0.00334
Co2 0.00096 -0.00016 0.01035
Cu1 -0.00244 0.02265 -0.01122
Cu2 0.00346 0.02800 -0.00957
Zn1 0.00166 0.00113 -0.00447
Zn2 -0.00056 0.00201 0.00072
Pt1 0.00057 0.00101 -0.01346

F5 moved by 0.01500 -0.00001 -0.00001
F1 0.00133 0.00193 -0.00070
F2 -0.00439 -0.00189 -0.00240
F3 0.00079 -0.00058 0.00093
F4 0.00602 -0.00804 0.00073
F5 -0.23112 0.00015 -0.00328
F6 0.00263 -0.00148 -0.01654
F7 -0.00034 -0.00557 -0.00038
F8 0.00279 -0.00030 0.00021
F9 -0.00105 0.00062 -0.01592
F10 0.00002 -0.02139 -0.00056
F11 -0.00532 0.00039 0.00030
F12 0.00001 -0.00127 0.00154
F13 -0.00130 0.00650 0.00117
F14 0.00402 -0.00005 0.00559
F15 -0.00165 0.00178 0.00886
F16 0.00179 0.02080 0.00066
F17 0.00319 -0.00115 -0.00394
F18 0.00944 0.00063 0.01035
F19 0.00023 -0.00237 -0.00019
F20 -0.00168 0.00010 -0.00044
F21 0.00534 -0.00008 0.01121
F22 0.00652 0.00769 0.00041
F23 0.00262 0.00060 -0.00061
F24 -0.00026 0.00108 0.00104
K1 0.00246 0.00571 0.00190
K2 0.00249 -0.00070 -0.00197
K3 0.00287 -0.00599 -0.00005
K4 0.00337 -0.00097 -0.00029
K5 -0.00242 0.00947 -0.00058
K6 -0.00145 0.00259 0.00181
K7 -0.00204 -0.00926 0.00040
K8 -0.00242 -0.00049 -0.00016
Mn1 0.00029 0.00054 0.01388
Co1 -0.00353 0.00034 -0.00024
Co2 0.00137 0.00050 0.00373
Cu1 0.12312 0.00126 0.00465
Cu2 0.00409 0.00801 0.00252
Zn1 0.00176 -0.00107 -0.00741
Zn2 -0.00060 -0.00685 0.00195
Pt1 0.07106 -0.00122 -0.01800

F5 moved by -0.01500 0.00001 0.00001
F1 0.00134 0.00542 0.00105
F2 -0.00041 -0.00180 -0.00240
F3 0.00085 0.00171 0.00152
F4 -0.00669 0.02664 -0.00091
F5 0.25384 0.00110 0.00912
F6 -0.01505 -0.00178 0.01214
F7 -0.00024 -0.00535 -0.00035
F8 -0.00125 -0.00027 0.00000
F9 -0.00225 0.00047 0.00980
F10 -0.00290 0.00759 -0.00021
F11 -0.00507 -0.00005 0.00034
F12 0.00009 0.00085 0.00262
F13 -0.00136 0.00266 -0.00064
F14 0.00001 -0.00010 0.00554
F15 -0.00151 -0.00052 0.00785
F16 -0.00145 -0.00812 0.00071
F17 -0.02990 -0.00151 -0.00712
F18 0.00416 0.00051 -0.01490
F19 0.00030 -0.00220 -0.00028
F20 0.00224 0.00010 -0.00059
F21 -0.00173 -0.00072 -0.01507
F22 -0.00460 -0.02525 -0.00098
F23 0.00150 0.00026 -0.00060
F24 -0.00018 -0.00121 0.00072
K1 -0.00387 0.00680 0.00071
K2 -0.00332 -0.00009 -0.00126
K3 -0.00282 -0.00712 -0.00118
K4 -0.00319 -0.00142 0.00029
K5 0.00317 0.00942 -0.00055
K6 0.00288 0.00245 0.00188
K7 0.00299 -0.00909 0.00050
K8 0.00269 -0.00025 -0.00018
Mn1 -0.00041 -0.00097 0.00616
Co1 -0.00321 -0.00121 -0.00733
Co2 0.00044 0.00171 0.01119
Cu1 -0.11118 -0.00112 -0.01590
Cu2 0.00379 -0.00793 0.00171
Zn1 0.00193 0.00053 -0.00013
Zn2 -0.00079 0.00966 0.00238
Pt1 -0.07872 0.00018 -0.00546

F5 moved by -0.00666 0.01344 0.00001
F1 0.00081 0.00443 0.00116
F2 -0.00144 -0.00228 -0.00261
F3 0.00048 0.00188 0.00108
F4 -0.01176 0.02361 -0.00128
F5 0.12153 -0.02809 0.00625
F6 -0.01009 -0.00393 0.00421
F7 -0.00043 -0.00539 -0.00089
F8 -0.00006 0.00014 0.00044
F9 -0.00197 -0.00016 0.00262
F10 -0.00471 -0.00007 -0.00007
F11 -0.00422 0.00190 0.00021
F12 -0.00052 0.00124 0.00260
F13 -0.00081 0.00369 0.00043
F14 0.00107 0.00027 0.00583
F15 -0.00112 0.00096 0.00837
F16 0.00201 0.00042 0.00047
F17 -0.02098 -0.00811 -0.00621
F18 0.00566 -0.00013 -0.00780
F19 0.00039 -0.00233 -0.00086
F20 0.00107 0.00038 -0.00097
F21 0.00043 -0.00240 -0.00772
F22 0.00684 -0.00949 0.00014
F23 0.00100 0.00214 -0.00050
F24 0.00048 0.00050 0.00056
K1 -0.00187 0.00943 0.00013
K2 -0.00135 -0.00034 -0.00324
K3 -0.00147 -0.00368 0.00040
K4 -0.00180 -0.00113 0.00194
K5 0.00137 0.00920 -0.00009
K6 0.00145 0.00239 0.00123
K7 0.00183 -0.00932 -0.00008
K8 0.00148 -0.00047 0.00035
Mn1 0.00020 -0.00027 0.00845
Co1 -0.00259 -0.00115 -0.00548
Co2 0.00030 0.00154 0.00900
Cu1 -0.05072 0.01529 -0.01072
Cu2 0.00492 -0.00776 0.00190
Zn1 0.00120 -0.00015 -0.00209
Zn2 -0.00199 0.00062 0.00228
Pt1 -0.03455 0.00660 -0.00919

F5 moved by 0.00666 -0.01344 -0.00001
F1 0.00187 0.00293 -0.00081
F2 -0.00335 -0.00142 -0.00219
F3 0.00116 -0.00074 0.00137
F4 0.01153 -0.00500 0.00114
F5 -0.09272 0.02950 0.00188
F6 -0.00244 0.00070 -0.00813
F7 -0.00017 -0.00553 0.00016
F8 0.00158 -0.00073 -0.00025
F9 -0.00140 0.00125 -0.00892
F10 0.00165 -0.01385 -0.00067
F11 -0.00619 -0.00159 0.00044
F12 0.00062 -0.00167 0.00156
F13 -0.00185 0.00545 0.00008
F14 0.00295 -0.00040 0.00532
F15 -0.00204 0.00029 0.00832
F16 -0.00176 0.01245 0.00090
F17 -0.00653 0.00546 -0.00487
F18 0.00790 0.00127 0.00345
F19 0.00015 -0.00223 0.00038
F20 -0.00048 -0.00017 -0.00008
F21 0.00322 0.00161 0.00348
F22 -0.00485 -0.00848 -0.00071
F23 0.00314 -0.00126 -0.00070
F24 -0.00092 -0.00064 0.00122
K1 0.00042 0.00328 0.00230
K2 0.00048 -0.00042 0.00002
K3 0.00146 -0.00959 -0.00179
K4 0.00197 -0.00128 -0.00194
K5 -0.00059 0.00974 -0.00105
K6 0.00001 0.00270 0.00250
K7 -0.00088 -0.00907 0.00096
K8 -0.00120 -0.00031 -0.00066
Mn1 -0.00036 -0.00017 0.01152
Co1 -0.00413 0.00027 -0.00206
Co2 0.00155 0.00068 0.00592
Cu1 0.05042 -0.01476 -0.00195
Cu2 0.00296 0.00781 0.00233
Zn1 0.00249 -0.00038 -0.00536
Zn2 0.00059 0.00225 0.00204
Pt1 0.03382 -0.00797 -0.01492

F5 moved by -0.00001 -0.00676 0.01339
F1 0.00110 0.00453 0.00084
F2 -0.00206 -0.00186 -0.00022
F3 0.00100 0.00006 0.00168
F4 0.00468 0.00449 -0.00202
F5 0.00984 0.01462 -0.02218
F6 -0.01454 -0.00070 0.00181
F7 -0.00007 -0.00610 0.00071
F8 0.00116 -0.00017 0.00098
F9 -0.00367 0.00091 -0.00225
F10 -0.00014 -0.00656 -0.00140
F11 -0.00572 -0.00064 -0.00027
F12 0.00026 -0.00067 0.00175
F13 -0.00108 0.00560 0.00103
F14 0.00176 0.00007 0.00640
F15 -0.00178 0.00018 0.00860
F16 -0.00107 0.00570 -0.00013
F17 -0.01283 0.00209 -0.01215
F18 0.00861 0.00087 -0.00287
F19 0.00013 -0.00346 0.00126
F20 -0.00002 -0.00045 0.00113
F21 0.00860 0.00072 0.00513
F22 -0.00275 -0.01092 -0.00291
F23 0.00255 -0.00050 -0.00129
F24 -0.00049 -0.00058 0.00096
K1 -0.00097 0.00430 0.00392
K2 -0.00015 -0.00213 -0.00087
K3 -0.00004 -0.00698 0.00159
K4 0.00080 0.00038 -0.00104
K5 0.00068 0.00997 -0.00063
K6 0.00057 0.00196 0.00180
K7 0.00056 -0.00953 0.00082
K8 -0.00017 0.00024 -0.00064
Mn1 0.00072 -0.00017 0.00654
Co1 -0.00327 -0.00034 -0.00574
Co2 0.00009 0.00095 0.00550
Cu1 0.00970 -0.00765 0.01022
Cu2 0.00350 0.00241 0.00310
Zn1 0.00172 -0.00009 -0.00745
Zn2 -0.00012 0.00344 0.00314
Pt1 -0.00700 -0.00400 -0.00466

F5 moved by 0.00001 0.00676 -0.01339
F1 0.00158 0.00283 -0.00049
F2 -0.00273 -0.00185 -0.00462
F3 0.00065 0.00108 0.00073
F4 -0.00528 0.01461 0.00178
F5 0.02015 -0.01351 0.03088
F6 0.00222 -0.00261 -0.00578
F7 -0.00055 -0.00481 -0.00145
F8 0.00037 -0.00041 -0.00079
F9 0.00022 0.00020 -0.00410
F10 -0.00281 -0.00746 0.00066
F11 -0.00465 0.00095 0.00092
F12 -0.00017 0.00026 0.00245
F13 -0.00159 0.00354 -0.00052
F14 0.00226 -0.00021 0.00474
F15 -0.00139 0.00107 0.00807
F16 0.00133 0.00719 0.00149
F17 -0.01487 -0.00473 0.00105
F18 0.00489 0.00026 -0.00143
F19 0.00043 -0.00110 -0.00173
F20 0.00061 0.00068 -0.00218
F21 -0.00473 -0.00148 -0.00924
F22 0.00471 -0.00712 0.00238
F23 0.00155 0.00138 0.00009
F24 0.00007 0.00045 0.00083
K1 -0.00050 0.00859 -0.00164
K2 -0.00071 0.00129 -0.00238
K3 0.00005 -0.00608 -0.00279
K4 -0.00065 -0.00286 0.00116
K5 0.00009 0.00896 -0.00053
K6 0.00088 0.00314 0.00195
K7 0.00040 -0.00887 0.00005
K8 0.00046 -0.00102 0.00035
Mn1 -0.00092 -0.00024 0.01347
Co1 -0.00344 -0.00055 -0.00183
Co2 0.00179 0.00128 0.00944
Cu1 -0.01271 0.00767 -0.02335
Cu2 0.00437 -0.00241 0.00112
Zn1 0.00195 -0.00045 -0.00004
Zn2 -0.00127 -0.00055 0.00118
Pt1 0.00800 0.00292 -0.01970

F6 moved by 0.01500 -0.00001 -0.00001
F1 -0.00091 0.00526 0.00087
F2 0.00431 -0.00181 0.00336
F3 0.00043 0.00067 0.00161
F4 -0.00259 0.01262 -0.00076
F5 0.02374 0.00087 -0.00512
F6 -0.03739 -0.00301 -0.00499
F7 0.00101 -0.00547 -0.00059
F8 0.00074 0.00040 -0.00003
F9 -0.00127 0.00060 -0.00315
F10 -0.00061 -0.00701 -0.00019
F11 -0.00510 0.00097 0.00070
F12 0.00017 0.00001 0.00236
F13 -0.00024 0.00458 0.00010
F14 0.00508 -0.00021 -0.00081
F15 -0.00081 0.00050 0.00827
F16 0.00105 0.00639 0.00089
F17 -0.00990 -0.00128 0.00356
F18 0.01047 0.00049 -0.00187
F19 -0.00205 -0.00365 0.00031
F20 0.00019 -0.00073 -0.00073
F21 0.00109 -0.00047 -0.00116
F22 -0.00120 -0.01220 -0.00114
F23 0.00189 -0.00025 -0.00051
F24 -0.00012 -0.00031 0.00104
K1 -0.00212 0.00954 0.00139
K2 -0.00045 0.00020 -0.00074
K3 -0.00169 -0.01002 -0.00054
K4 -0.00013 -0.00105 -0.00002
K5 0.00436 0.01107 -0.00086
K6 0.00069 0.00179 0.00110
K7 0.00322 -0.00938 0.00031
K8 0.00032 -0.00037 -0.00004
Mn1 0.00755 -0.00017 0.01911
Co1 -0.00357 -0.00101 -0.00356
Co2 -0.00518 0.00114 0.00832
Cu1 0.01008 0.00004 -0.01294
Cu2 0.00404 -0.00072 0.00159
Zn1 0.00196 0.00023 -0.00359
Zn2 -0.00072 0.00223 0.00186
Pt1 -0.00624 -0.00050 -0.01323

F6 moved by -0.01500 0.00001 0.00001
F1 0.00360 0.00219 -0.00048
F2 -0.00913 -0.00188 -0.00833
F3 0.00121 0.00048 0.00085
F4 0.00197 0.00661 0.00053
F5 0.00605 0.00063 0.01353
F6 0.02444 -0.00033 0.00056
F7 -0.00161 -0.00544 -0.00015
F8 0.00079 -0.00099 0.00022
F9 -0.00210 0.00050 -0.00315
F10 -0.00232 -0.00695 -0.00056
F11 -0.00526 -0.00065 -0.00004
F12 -0.00006 -0.00042 0.00184
F13 -0.00242 0.00456 0.00040
F14 -0.00109 0.00007 0.01183
F15 -0.00235 0.00074 0.00840
F16 -0.00076 0.00644 0.00049
F17 -0.01771 -0.00137 -0.01446
F18 0.00314 0.00065 -0.00246
F19 0.00260 -0.00101 -0.00075
F20 0.00039 0.00093 -0.00032
F21 0.00261 -0.00035 -0.00293
F22 0.00318 -0.00594 0.00051
F23 0.00220 0.00112 -0.00069
F24 -0.00032 0.00015 0.00075
K1 0.00059 0.00295 0.00126
K2 -0.00040 -0.00105 -0.00254
K3 0.00164 -0.00305 -0.00066
K4 0.00028 -0.00128 -0.00004
K5 -0.00336 0.00813 -0.00029
K6 0.00075 0.00329 0.00263
K7 -0.00206 -0.00922 0.00057
K8 -0.00002 -0.00039 -0.00027
Mn1 -0.00750 -0.00026 0.00145
Co1 -0.00316 0.00009 -0.00401
Co2 0.00703 0.00108 0.00665
Cu1 -0.01210 -0.00008 -0.00030
Cu2 0.00383 0.00069 0.00260
Zn1 0.00173 -0.00072 -0.00390
Zn2 -0.00067 0.00069 0.00246
Pt1 0.00646 -0.00062 -0.01101

F6 moved by -0.00666 0.01344 0.00001
F1 0.00305 0.00826 0.00618
F2 -0.00520 -0.00385 -0.00502
F3 0.00107 0.00067 0.00045
F4 0.00127 0.01481 -0.00566
F5 0.01119 -0.00157 0.00804
F6 0.00601 -0.02696 -0.00172
F7 -0.00069 -0.00523 -0.00092
F8 0.00206 0.00067 -0.00002
F9 -0.00184 0.00087 -0.00261
F10 -0.00167 -0.00736 0.00016
F11 -0.00354 0.00127 0.00044
F12 0.00038 0.00187 0.00207
F13 -0.00198 0.00474 0.00091
F14 0.00028 -0.00206 0.00852
F15 -0.00191 0.00108 0.00892
F16 -0.00046 0.00653 0.00008
F17 -0.01547 -0.00358 -0.00953
F18 0.00515 -0.00063 -0.00225
F19 0.00071 0.00291 -0.00674
F20 -0.00092 0.00183 -0.00027
F21 0.00210 -0.00087 -0.00280
F22 0.00123 -0.00155 0.00640
F23 0.00042 0.00208 -0.00077
F24 -0.00067 0.00249 0.00085
K1 0.00276 0.00386 0.00125
K2 0.00037 -0.00075 -0.00302
K3 -0.00234 -0.00624 -0.00053
K4 0.00013 -0.00121 0.00085
K5 0.00008 0.01278 -0.00060
K6 -0.00005 0.00285 0.00121
K7 -0.00060 -0.00688 0.00055
K8 0.00011 -0.00035 0.00090
Mn1 -0.00331 0.00601 0.00718
Co1 -0.00361 -0.00388 -0.00412
Co2 0.00369 0.00210 0.00684
Cu1 -0.00588 0.00483 -0.00416
Cu2 0.00346 -0.00326 0.00266
Zn1 0.00217 -0.00403 -0.00346
Zn2 -0.00035 -0.00276 0.00177
Pt1 0.00286 0.00050 -0.01184

F6 moved by 0.00666 -0.01344 -0.00001
F1 -0.00042 -0.00090 -0.00595
F2 0.00047 0.00013 0.00019
F3 0.00057 0.00046 0.00202
F4 -0.00195 0.00432 0.00559
F5 0.01880 0.00303 0.00010
F6 -0.01903 0.02411 -0.00250
F7 0.00008 -0.00571 0.00018
F8 -0.00053 -0.00125 0.00022
F9 -0.00153 0.00023 -0.00371
F10 -0.00127 -0.00663 -0.00090
F11 -0.00682 -0.00095 0.00021
F12 -0.00030 -0.00229 0.00213
F13 -0.00067 0.00442 -0.00041
F14 0.00367 0.00195 0.00263
F15 -0.00125 0.00018 0.00778
F16 0.00075 0.00633 0.00131
F17 -0.01221 0.00096 -0.00157
F18 0.00843 0.00178 -0.00209
F19 -0.00015 -0.00747 0.00614
F20 0.00150 -0.00163 -0.00079
F21 0.00160 0.00006 -0.00130
F22 0.00076 -0.01645 -0.00681
F23 0.00367 -0.00121 -0.00042
F24 0.00025 -0.00263 0.00094
K1 -0.00428 0.00871 0.00140
K2 -0.00122 -0.00011 -0.00026
K3 0.00235 -0.00685 -0.00067
K4 0.00003 -0.00112 -0.00090
K5 0.00077 0.00621 -0.00054
K6 0.00149 0.00222 0.00251
K7 0.00200 -0.01201 0.00033
K8 0.00019 -0.00041 -0.00121
Mn1 0.00325 -0.00648 0.01346
Co1 -0.00310 0.00301 -0.00343
Co2 -0.00184 0.00011 0.00809
Cu1 0.00383 -0.00491 -0.00925
Cu2 0.00442 0.00327 0.00153
Zn1 0.00150 0.00350 -0.00402
Zn2 -0.00106 0.00563 0.00252
Pt1 -0.00265 -0.00163 -0.01237

F6 moved by -0.00001 -0.00676 0.01339
F1 0.00188 0.01543 0.00117
F2 0.01070 -0.00090 0.00054
F3 0.00082 -0.00053 0.01145
F4 -0.00140 -0.02630 0.00870
F5 0.00191 0.00170 0.00780
F6 -0.00765 0.01089 -0.15827
F7 -0.00038 -0.00711 -0.00022
F8 -0.00013 -0.00095 0.00018
F9 -0.00154 0.00083 0.00052
F10 -0.00154 -0.00397 -0.00056
F11 -0.00663 -0.00050 0.00010
F12 -0.00018 -0.00161 -0.00128
F13 -0.00142 0.00583 -0.00007
F14 -0.01153 0.00108 0.01248
F15 -0.00166 0.00142 0.01356
F16 0.00026 0.00531 0.00089
F17 -0.00117 -0.00005 0.00312
F18 0.00654 0.00115 -0.00701
F19 0.00123 -0.01838 0.00734
F20 0.00125 -0.00063 -0.00099
F21 0.00215 -0.00099 -0.00776
F22 0.00015 0.01819 0.00209
F23 0.00330 -0.00005 -0.00024
F24 0.00002 -0.00103 -0.00356
K1 -0.00235 0.00736 0.00592
K2 0.00074 -0.00174 -0.00493
K3 0.00119 -0.00656 0.00374
K4 -0.00016 -0.00006 -0.00394
K5 0.00002 0.00847 0.00422
K6 -0.00048 0.00113 -0.00140
K7 0.00105 -0.01135 0.00502
K8 0.00028 0.00124 -0.00470
Mn1 0.00563 -0.00322 0.07125
Co1 -0.00309 -0.00201 -0.00357
Co2 0.00160 0.00068 0.00757
Cu1 -0.00437 -0.00152 0.04240
Cu2 0.00452 0.00783 -0.00001
Zn1 0.00169 0.00519 -0.00280
Zn2 -0.00105 -0.00273 0.00230
Pt1 -0.00013 -0.00156 -0.01090

F6 moved by 0.00001 0.00676 -0.01339
F1 0.00081 -0.00806 -0.00070
F2 -0.01558 -0.00282 -0.00531
F3 0.00082 0.00164 -0.00893
F4 0.00074 0.04434 -0.00871
F5 0.02767 -0.00016 0.00025
F6 -0.00374 -0.01391 0.15619
F7 -0.00022 -0.00381 -0.00049
F8 0.00165 0.00037 0.00002
F9 -0.00182 0.00027 -0.00680
F10 -0.00139 -0.01000 -0.00021
F11 -0.00381 0.00080 0.00053
F12 0.00028 0.00118 0.00536
F13 -0.00125 0.00329 0.00059
F14 0.01570 -0.00125 -0.00136
F15 -0.00150 -0.00016 0.00317
F16 0.00002 0.00754 0.00046
F17 -0.02602 -0.00255 -0.01410
F18 0.00700 -0.00001 0.00265
F19 -0.00071 0.01412 -0.00797
F20 -0.00066 0.00085 -0.00005
F21 0.00157 0.00021 0.00304
F22 0.00181 -0.03558 -0.00272
F23 0.00087 0.00091 -0.00098
F24 -0.00046 0.00090 0.00530
K1 0.00086 0.00516 -0.00326
K2 -0.00161 0.00091 0.00162
K3 -0.00122 -0.00656 -0.00488
K4 0.00035 -0.00230 0.00386
K5 0.00083 0.01057 -0.00533
K6 0.00193 0.00396 0.00510
K7 0.00001 -0.00716 -0.00411
K8 -0.00002 -0.00202 0.00436
Mn1 -0.00655 0.00232 -0.05769
Co1 -0.00364 0.00110 -0.00400
Co2 0.00025 0.00154 0.00730
Cu1 0.00177 0.00178 -0.05054
Cu2 0.00335 -0.00767 0.00430
Zn1 0.00201 -0.00577 -0.00464
Zn2 -0.00035 0.00555 0.00205
Pt1 0.00034 0.00044 -0.01324

F7 moved by 0.01500 -0.00001 -0.00001
F1 0.00033 0.00364 -0.00072
F2 0.00336 -0.01048 -0.00257
F3 0.00182 0.00047 0.00105
F4 0.00053 0.00943 -0.00010
F5 0.01491 0.00059 0.00425
F6 -0.00494 -0.00142 -0.00195
F7 -0.03295 -0.00544 -0.00059
F8 0.00653 -0.00766 0.00053
F9 -0.00402 0.00080 -0.00371
F10 -0.00213 -0.00698 -0.00038
F11 -0.00518 -0.00054 -0.00031
F12 -0.00175 -0.00043 0.00154
F13 -0.00220 0.00438 0.00095
F14 0.00649 0.00661 0.00625
F15 -0.00351 0.00056 0.00844
F16 -0.00039 0.00647 0.00069
F17 -0.01378 -0.00147 -0.00540
F18 0.00448 0.00191 -0.00325
F19 0.00372 -0.00222 -0.00028
F20 0.00617 0.00808 -0.00013
F21 0.00315 -0.00026 -0.00220
F22 0.00196 -0.00894 -0.00022
F23 0.00199 0.00110 0.00010
F24 0.00116 -0.00007 0.00101
K1 0.00061 0.00616 0.00012
K2 -0.00045 -0.00137 -0.00177
K3 0.00000 -0.00549 -0.00050
K4 0.00035 -0.00106 0.00194
K5 0.00105 0.00944 0.00063
K6 0.00079 0.00337 0.00204
K7 0.00051 -0.01007 0.00016
K8 0.00021 -0.00033 -0.00232
Mn1 -0.00618 -0.00019 0.01027
Co1 0.00754 -0.00157 -0.00212
Co2 0.01257 0.00238 0.00601
Cu1 -0.00236 0.00000 -0.00641
Cu2 0.00396 0.00003 0.00239
Zn1 -0.00462 -0.00033 -0.00356
Zn2 -0.00092 0.00138 0.00203
Pt1 0.00125 -0.00048 -0.01169

F7 moved by -0.01500 0.00001 0.00001
F1 0.00235 0.00370 0.00107
F2 -0.00813 0.00659 -0.00225
F3 -0.00019 0.00066 0.00137
F4 -0.00117 0.00955 -0.00009
F5 0.01501 0.00092 0.00389
F6 -0.00755 -0.00186 -0.00199
F7 0.03230 -0.00536 -0.00027
F8 -0.00502 0.00726 -0.00033
F9 0.00065 0.00024 -0.00248
F10 -0.00081 -0.00700 -0.00038
F11 -0.00520 0.00086 0.00097
F12 0.00184 -0.00003 0.00254
F13 -0.00047 0.00478 -0.00044
F14 -0.00248 -0.00690 0.00487
F15 0.00034 0.00073 0.00835
F16 0.00067 0.00639 0.00069
F17 -0.01382 -0.00118 -0.00568
F18 0.00911 -0.00071 -0.00119
F19 -0.00318 -0.00234 -0.00020
F20 -0.00557 -0.00769 -0.00090
F21 0.00055 -0.00054 -0.00198
F22 0.00000 -0.00896 -0.00034
F23 0.00211 -0.00023 -0.00131
F24 -0.00160 -0.00006 0.00078
K1 -0.00185 0.00629 0.00271
K2 -0.00041 0.00052 -0.00152
K3 0.00003 -0.00756 -0.00069
K4 -0.00005 -0.00127 -0.00211
K5 -0.00047 0.00949 -0.00162
K6 0.00066 0.00170 0.00168
K7 0.00045 -0.00831 0.00072
K8 -0.00006 -0.00044 0.00191
Mn1 0.00602 -0.00020 0.00974
Co1 -0.01424 0.00006 -0.00547
Co2 -0.01070 0.00034 0.00895
Cu1 0.00023 -0.00003 -0.00649
Cu2 0.00390 0.00000 0.00187
Zn1 0.00831 -0.00024 -0.00393
Zn2 -0.00048 0.00147 0.00226
Pt1 -0.00104 -0.00065 -0.01250

F7 moved by -0.00666 0.01344 0.00001
F1 0.00218 0.01150 0.00008
F2 -0.02132 0.00765 -0.00320
F3 0.00035 0.00061 0.00400
F4 -0.00070 0.01034 0.00041
F5 0.01489 0.00085 0.00336
F6 -0.00684 -0.00149 -0.00351
F7 0.01402 -0.16980 -0.00028
F8 -0.01807 0.00839 -0.00148
F9 0.00006 0.00585 -0.02215
F10 -0.00120 -0.00791 -0.00044
F11 -0.00721 0.00039 0.00205
F12 0.00142 0.00369 0.01694
F13 -0.00148 0.01302 -0.00054
F14 0.01463 0.00216 0.00628
F15 -0.00193 0.00480 0.02259
F16 0.00038 0.00562 0.00081
F17 -0.01382 -0.00124 -0.00627
F18 0.00927 0.00678 -0.02098
F19 -0.00133 -0.00643 -0.00033
F20 0.01405 0.00198 -0.00070
F21 0.00129 -0.00020 -0.00390
F22 0.00060 -0.00803 0.00026
F23 0.00398 0.00007 0.00042
F24 -0.00074 0.00004 0.00304
K1 -0.00154 0.01026 0.00185
K2 -0.00194 -0.00279 -0.00162
K3 0.00159 -0.00985 -0.00066
K4 0.00056 0.00266 -0.00114
K5 0.00021 0.01343 -0.00115
K6 0.00248 -0.00086 0.00181
K7 -0.00138 -0.01192 0.00040
K8 -0.00038 0.00344 0.00060
Mn1 0.00287 -0.00153 0.00991
Co1 -0.01040 0.06494 -0.00054
Co2 -0.00244 0.04339 0.01271
Cu1 -0.00048 -0.00071 -0.00517
Cu2 0.00410 0.00040 -0.00427
Zn1 0.00467 -0.00158 -0.00359
Zn2 -0.00087 0.00139 -0.00337
Pt1 0.00055 0.00068 -0.00205

F7 moved by 0.00666 -0.01344 -0.00001
F1 0.00054 -0.00414 0.00029
F2 0.01696 -0.01158 -0.00161
F3 0.00129 0.00054 -0.00157
F4 0.00007 0.00866 -0.00058
F5 0.01504 0.00066 0.00478
F6 -0.00564 -0.00176 -0.00042
F7 -0.01468 0.15773 -0.00018
F8 0.01921 -0.00878 0.00163
F9 -0.00339 -0.00476 0.01566
F10 -0.00173 -0.00606 -0.00034
F11 -0.00316 -0.00007 -0.00140
F12 -0.00128 -0.00413 -0.01259
F13 -0.00122 -0.00389 0.00107
F14 -0.01069 -0.00219 0.00487
F15 -0.00123 -0.00353 -0.00606
F16 -0.00010 0.00723 0.00058
F17 -0.01380 -0.00141 -0.00480
F18 0.00424 -0.00565 0.01685
F19 0.00187 0.00187 -0.00015
F20 -0.01343 -0.00188 -0.00035
F21 0.00240 -0.00063 -0.00030
F22 0.00135 -0.00988 -0.00085
F23 0.00014 0.00081 -0.00163
F24 0.00029 -0.00019 -0.00124
K1 0.00019 0.00218 0.00088
K2 0.00108 0.00194 -0.00166
K3 -0.00156 -0.00319 -0.00056
K4 -0.00031 -0.00502 0.00100
K5 0.00049 0.00551 0.00007
K6 -0.00104 0.00594 0.00194
K7 0.00233 -0.00646 0.00047
K8 0.00059 -0.00420 -0.00099
Mn1 -0.00310 0.00106 0.01009
Co1 0.00400 -0.05913 -0.00691
Co2 0.00399 -0.04663 0.00180
Cu1 -0.00164 0.00067 -0.00773
Cu2 0.00377 -0.00037 0.00847
Zn1 -0.00090 0.00109 -0.00391
Zn2 -0.00052 0.00147 0.00771
Pt1 -0.00034 -0.00180 -0.02215

F7 moved by -0.00001 -0.00676 0.01339
F1 0.00052 -0.00036 -0.00143
F2 0.00523 -0.00465 -0.00430
F3 0.00077 0.00109 0.00059
F4 -0.00029 0.00950 0.00089
F5 0.01501 0.00021 0.00520
F6 -0.00643 -0.00239 -0.00140
F7 -0.00035 0.07660 -0.02898
F8 0.00793 -0.00280 -0.00162
F9 -0.00220 -0.00991 0.01243
F10 -0.00145 -0.00717 0.00135
F11 -0.00514 0.00089 0.00093
F12 0.00005 0.00296 -0.00055
F13 -0.00049 0.00052 -0.00100
F14 -0.00315 -0.00136 0.00311
F15 -0.00148 0.00400 0.00594
F16 0.00016 0.00626 0.00219
F17 -0.01375 -0.00187 -0.00437
F18 0.00527 -0.01130 0.01269
F19 0.00032 -0.00050 -0.00153
F20 -0.00704 -0.00203 -0.00258
F21 0.00168 -0.00105 -0.00135
F22 0.00099 -0.00895 0.00079
F23 0.00202 0.00115 0.00003
F24 -0.00027 0.00055 -0.00010
K1 -0.00114 0.00438 0.00271
K2 0.00022 0.00082 -0.00199
K3 -0.00063 -0.00530 -0.00076
K4 0.00173 -0.00300 0.00025
K5 0.00135 0.00760 0.00052
K6 0.00001 0.00385 0.00167
K7 0.00128 -0.00780 0.00042
K8 -0.00141 -0.00202 -0.00005
Mn1 -0.00066 0.00047 0.01145
Co1 -0.00076 -0.03021 0.00479
Co2 -0.00123 -0.01900 0.01540
Cu1 -0.00114 0.00107 -0.00834
Cu2 0.00388 -0.00134 0.00142
Zn1 0.00195 0.00033 -0.00248
Zn2 -0.00063 0.00010 0.00129
Pt1 -0.00063 0.00068 -0.02302

F7 moved by 0.00001 0.00676 -0.01339
F1 0.00218 0.00774 0.00182
F2 -0.01005 0.00099 -0.00056
F3 0.00087 0.00005 0.00186
F4 -0.00034 0.00948 -0.00108
F5 0.01494 0.00129 0.00294
F6 -0.00606 -0.00087 -0.00257
F7 -0.00019 -0.08793 0.02810
F8 -0.00635 0.00218 0.00185
F9 -0.00115 0.01137 -0.01901
F10 -0.00149 -0.00677 -0.00210
F11 -0.00524 -0.00057 -0.00028
F12 0.00005 -0.00338 0.00465
F13 -0.00216 0.00861 0.00148
F14 0.00723 0.00128 0.00802
F15 -0.00169 -0.00275 0.01083
F16 0.00013 0.00656 -0.00082
F17 -0.01388 -0.00078 -0.00670
F18 0.00824 0.01204 -0.01677
F19 0.00022 -0.00406 0.00105
F20 0.00757 0.00220 0.00156
F21 0.00202 0.00024 -0.00280
F22 0.00097 -0.00895 -0.00136
F23 0.00209 -0.00027 -0.00124
F24 -0.00017 -0.00068 0.00185
K1 -0.00015 0.00807 0.00010
K2 -0.00109 -0.00168 -0.00131
K3 0.00064 -0.00774 -0.00041
K4 -0.00146 0.00068 -0.00044
K5 -0.00070 0.01132 -0.00153
K6 0.00145 0.00122 0.00204
K7 -0.00031 -0.01057 0.00048
K8 0.00160 0.00127 -0.00039
Mn1 0.00049 -0.00090 0.00856
Co1 -0.00600 0.03039 -0.01202
Co2 0.00304 0.02058 -0.00071
Cu1 -0.00098 -0.00111 -0.00456
Cu2 0.00399 0.00135 0.00282
Zn1 0.00174 -0.00086 -0.00501
Zn2 -0.00076 0.00277 0.00302
Pt1 0.00084 -0.00180 -0.00118

F8 moved by 0.01500 -0.00001 -0.00001
F1 0.00788 0.02304 -0.00026
F2 -0.00214 -0.00187 -0.00243
F3 0.00069 0.00164 0.00232
F4 -0.00040 0.01244 0.00109
F5 0.01699 0.00084 0.00455
F6 -0.00627 -0.00020 -0.00224
F7 0.00547 -0.02354 -0.00144
F8 -0.16942 -0.00080 -0.00072
F9 0.00513 0.00031 -0.02115
F10 -0.00146 -0.00668 -0.00016
F11 -0.00789 0.00003 0.00009
F12 0.00390 0.00096 0.01752
F13 0.00578 -0.01533 0.00062
F14 0.00237 -0.00014 0.00551
F15 -0.00158 -0.00067 0.00805
F16 0.00011 0.00365 -0.00032
F17 -0.01599 -0.00125 -0.00520
F18 0.00666 -0.00074 -0.00319
F19 0.00839 0.01815 0.00021
F20 0.01078 0.00050 -0.00103
F21 0.00993 -0.00036 0.01619
F22 0.00093 -0.00961 -0.00033
F23 0.00480 0.00029 -0.00091
F24 0.00750 0.00013 -0.01905
K1 -0.00407 0.00604 0.00127
K2 -0.00371 -0.00028 -0.00160
K3 0.00421 -0.00643 -0.00065
K4 -0.00295 -0.00115 0.00008
K5 0.00499 0.00931 -0.00066
K6 0.00504 0.00277 0.00175
K7 -0.00256 -0.00917 0.00028
K8 0.00402 -0.00049 -0.00020
Mn1 -0.00002 -0.01010 0.00989
Co1 0.05993 -0.00248 0.00212
Co2 0.00107 0.01115 0.00791
Cu1 -0.00053 -0.00110 -0.01132
Cu2 0.00436 -0.00089 -0.00349
Zn1 0.03790 -0.00085 -0.00364
Zn2 -0.00049 0.00258 0.00765
Pt1 0.00073 0.00031 -0.00695

F8 moved by -0.01500 0.00001 0.00001
F1 -0.00518 -0.01537 0.00060
F2 -0.00264 -0.00185 -0.00239
F3 0.00095 -0.00050 0.00012
F4 -0.00023 0.00655 -0.00128
F5 0.01294 0.00066 0.00357
F6 -0.00622 -0.00306 -0.00169
F7 -0.00606 0.01234 0.00067
F8 0.16991 0.00019 0.00053
F9 -0.00845 0.00078 0.01456
F10 -0.00148 -0.00729 -0.00060
F11 -0.00249 0.00028 0.00055
F12 -0.00382 -0.00135 -0.01312
F13 -0.00850 0.02484 -0.00011
F14 0.00164 0.00003 0.00563
F15 -0.00158 0.00193 0.00863
F16 0.00018 0.00919 0.00169
F17 -0.01163 -0.00140 -0.00586
F18 0.00691 0.00188 -0.00115
F19 -0.00792 -0.02310 -0.00070
F20 -0.01005 -0.00029 -0.00002
F21 -0.00631 -0.00044 -0.02072
F22 0.00105 -0.00829 -0.00024
F23 -0.00069 0.00060 -0.00028
F24 -0.00799 -0.00028 0.02121
K1 0.00263 0.00641 0.00137
K2 0.00285 -0.00058 -0.00167
K3 -0.00418 -0.00657 -0.00049
K4 0.00311 -0.00117 -0.00012
K5 -0.00421 0.00957 -0.00044
K6 -0.00360 0.00237 0.00192
K7 0.00352 -0.00923 0.00058
K8 -0.00373 -0.00034 -0.00017
Mn1 -0.00015 0.00967 0.01010
Co1 -0.05889 0.00151 -0.00925
Co2 0.00077 -0.00894 0.00702
Cu1 -0.00162 0.00106 -0.00155
Cu2 0.00353 0.00091 0.00768
Zn1 -0.04088 0.00042 -0.00382
Zn2 -0.00094 0.00028 -0.00335
Pt1 -0.00048 -0.00143 -0.01721

F8 moved by -0.00666 0.01344 0.00001
F1 0.00649 0.00083 0.00064
F2 -0.00244 0.00042 -0.00246
F3 0.00143 0.00114 0.00071
F4 0.00032 0.00810 0.00005
F5 0.01405 0.00114 0.00419
F6 -0.00561 -0.00100 -0.00188
F7 -0.00939 0.00767 0.00025
F8 0.07552 -0.03278 -0.00047
F9 -0.00502 -0.00117 0.00491
F10 -0.00147 -0.00710 -0.00113
F11 -0.00393 -0.00010 0.00008
F12 -0.00169 -0.00244 -0.00517
F13 -0.01191 0.02033 -0.00007
F14 0.00166 0.00221 0.00548
F15 -0.00221 0.00237 0.00835
F16 -0.00039 0.00766 0.00177
F17 -0.01282 -0.00178 -0.00592
F18 0.00628 0.00234 -0.00165
F19 0.00459 -0.00500 -0.00028
F20 -0.00400 -0.00230 -0.00095
F21 -0.00188 -0.00265 -0.01061
F22 0.00101 -0.00869 -0.00100
F23 0.00074 0.00087 -0.00016
F24 -0.00369 -0.00268 0.00996
K1 0.00078 0.00613 0.00202
K2 0.00112 -0.00066 -0.00095
K3 -0.00196 -0.00526 -0.00187
K4 0.00136 -0.00131 -0.00082
K5 -0.00177 0.01036 0.00105
K6 -0.00118 0.00335 0.00350
K7 0.00191 -0.00923 -0.00029
K8 -0.00154 0.00051 -0.00165
Mn1 -0.00173 -0.00201 0.01007
Co1 -0.02994 0.01117 -0.00492
Co2 0.00228 -0.00931 0.00727
Cu1 -0.00185 0.00050 -0.00413
Cu2 0.00322 0.00038 0.00476
Zn1 -0.01635 0.00810 -0.00392
Zn2 -0.00024 0.00092 -0.00014
Pt1 0.00033 -0.00104 -0.01443

F8 moved by 0.00666 -0.01344 -0.00001
F1 -0.00382 0.00642 -0.00029
F2 -0.00230 -0.00411 -0.00236
F3 0.00020 0.00000 0.00173
F4 -0.00096 0.01089 -0.00024
F5 0.01588 0.00037 0.00396
F6 -0.00688 -0.00227 -0.00208
F7 0.00910 -0.01882 -0.00099
F8 -0.07410 0.03209 0.00064
F9 0.00163 0.00230 -0.01119
F10 -0.00146 -0.00687 0.00038
F11 -0.00644 0.00042 0.00056
F12 0.00176 0.00204 0.00932
F13 0.00892 -0.01088 0.00058
F14 0.00232 -0.00235 0.00566
F15 -0.00095 -0.00111 0.00831
F16 0.00067 0.00519 -0.00040
F17 -0.01480 -0.00088 -0.00515
F18 0.00729 -0.00120 -0.00266
F19 -0.00404 0.00055 -0.00020
F20 0.00461 0.00252 -0.00007
F21 0.00560 0.00180 0.00644
F22 0.00095 -0.00923 0.00043
F23 0.00337 0.00000 -0.00105
F24 0.00329 0.00249 -0.00819
K1 -0.00223 0.00631 0.00063
K2 -0.00196 -0.00017 -0.00233
K3 0.00197 -0.00764 0.00081
K4 -0.00121 -0.00104 0.00077
K5 0.00255 0.00843 -0.00207
K6 0.00262 0.00188 0.00010
K7 -0.00093 -0.00914 0.00116
K8 0.00184 -0.00142 0.00121
Mn1 0.00157 0.00158 0.00993
Co1 0.02434 -0.01175 -0.00264
Co2 -0.00043 0.01151 0.00765
Cu1 -0.00027 -0.00054 -0.00878
Cu2 0.00465 -0.00036 -0.00052
Zn1 0.01900 -0.00890 -0.00356
Zn2 -0.00115 0.00194 0.00450
Pt1 -0.00012 -0.00009 -0.00980

F8 moved by -0.00001 -0.00676 0.01339
F1 -0.00242 0.00136 -0.00238
F2 -0.00243 -0.00297 -0.00310
F3 0.00052 0.00000 0.00178
F4 0.00000 0.01139 0.00087
F5 0.01506 0.00093 0.00498
F6 -0.00668 -0.00245 -0.00198
F7 0.00344 -0.00942 -0.00288
F8 0.00062 0.01532 -0.02774
F9 -0.00798 0.00165 0.00084
F10 -0.00140 -0.00848 0.00098
F11 -0.00494 0.00005 0.00262
F12 0.00498 0.00117 0.00705
F13 0.00247 0.00085 -0.00218
F14 0.00214 -0.00103 0.00490
F15 -0.00122 -0.00012 0.00858
F16 -0.00014 0.00774 0.00151
F17 -0.01387 -0.00133 -0.00350
F18 0.00727 -0.00023 -0.00167
F19 -0.00348 -0.00512 -0.00306
F20 0.00004 0.00048 -0.00256
F21 0.00805 0.00065 0.00324
F22 0.00095 -0.01058 0.00147
F23 0.00174 0.00061 0.00055
F24 -0.00755 0.00111 0.00701
K1 -0.00070 0.00693 0.00090
K2 -0.00061 0.00032 -0.00204
K3 0.00003 -0.00832 0.00113
K4 -0.00003 -0.00180 0.00027
K5 0.00051 0.01035 -0.00049
K6 0.00076 0.00388 0.00144
K7 0.00044 -0.00985 0.00068
K8 0.00022 -0.00237 0.00132
Mn1 0.00063 0.00266 0.01130
Co1 -0.00020 -0.00427 0.00657
Co2 0.00039 0.00452 0.00854
Cu1 -0.00169 -0.00008 -0.01005
Cu2 0.00350 -0.00015 -0.00174
Zn1 0.00107 -0.00455 0.00456
Zn2 -0.00013 0.00157 -0.00184
Pt1 0.00069 -0.00044 -0.01566

F8 moved by 0.00001 0.00676 -0.01339
F1 0.00510 0.00591 0.00277
F2 -0.00236 -0.00072 -0.00171
F3 0.00113 0.00115 0.00066
F4 -0.00063 0.00760 -0.00105
F5 0.01487 0.00057 0.00315
F6 -0.00583 -0.00083 -0.00199
F7 -0.00404 -0.00143 0.00212
F8 0.00107 -0.01594 0.02797
F9 0.00474 -0.00059 -0.00711
F10 -0.00151 -0.00550 -0.00174
F11 -0.00544 0.00029 -0.00197
F12 -0.00478 -0.00156 -0.00287
F13 -0.00513 0.00820 0.00273
F14 0.00187 0.00089 0.00624
F15 -0.00196 0.00139 0.00813
F16 0.00042 0.00510 -0.00014
F17 -0.01374 -0.00134 -0.00758
F18 0.00631 0.00136 -0.00268
F19 0.00403 0.00064 0.00255
F20 0.00053 -0.00028 0.00153
F21 -0.00445 -0.00148 -0.00738
F22 0.00099 -0.00733 -0.00204
F23 0.00237 0.00027 -0.00176
F24 0.00697 -0.00121 -0.00525
K1 -0.00074 0.00551 0.00177
K2 -0.00024 -0.00117 -0.00126
K3 -0.00001 -0.00470 -0.00227
K4 0.00019 -0.00054 -0.00034
K5 0.00026 0.00830 -0.00035
K6 0.00069 0.00147 0.00200
K7 0.00052 -0.00852 0.00022
K8 0.00007 0.00158 -0.00167
Mn1 -0.00080 -0.00309 0.00870
Co1 -0.00709 0.00344 -0.01426
Co2 0.00146 -0.00230 0.00638
Cu1 -0.00040 0.00006 -0.00284
Cu2 0.00434 0.00016 0.00596
Zn1 0.00304 0.00402 -0.01206
Zn2 -0.00124 0.00127 0.00616
Pt1 -0.00050 -0.00067 -0.00853

F9 moved by 0.01500 -0.00001 -0.00001
F1 -0.00112 0.00325 -0.00007
F2 -0.00261 -0.00236 -0.00228
F3 0.00116 0.00029 0.00113
F4 0.00054 0.00950 -0.00020
F5 0.01555 0.00073 0.00183
F6 -0.00583 -0.00161 -0.00181
F7 -0.00263 -0.00462 -0.00059
F8 0.00754 -0.00063 -0.00709
F9 -0.02542 0.00251 -0.00687
F10 -0.00252 -0.00744 -0.00049
F11 -0.00520 -0.00035 0.00012
F12 -0.00165 0.00057 0.00146
F13 -0.00016 0.00460 0.00041
F14 0.00208 0.00081 0.00570
F15 -0.00149 0.00047 0.00839
F16 -0.00085 0.00698 0.00070
F17 -0.01124 -0.00135 -0.00212
F18 0.00323 0.00063 -0.00090
F19 0.00163 -0.00223 -0.00008
F20 0.00536 -0.00003 0.00823
F21 0.00495 -0.00039 -0.00206
F22 0.00186 -0.00895 -0.00047
F23 0.00197 0.00108 -0.00066
F24 0.00074 -0.00005 0.00083
K1 -0.00061 0.00636 0.00117
K2 0.00116 -0.00081 -0.00132
K3 0.00007 -0.00596 0.00007
K4 0.00334 -0.00250 0.00021
K5 0.00026 0.00927 -0.00034
K6 0.00005 0.00497 0.00140
K7 0.00043 -0.00979 -0.00027
K8 0.00020 -0.00216 -0.00066
Mn1 -0.00022 -0.00016 0.00979
Co1 0.00647 -0.00195 -0.00878
Co2 0.00096 0.00082 0.00714
Cu1 -0.00503 -0.00005 -0.00611
Cu2 0.00388 0.00020 0.00246
Zn1 -0.00450 -0.00028 -0.00426
Zn2 -0.00085 0.00121 0.00233
Pt1 0.00856 -0.00060 -0.00574

F9 moved by -0.01500 0.00001 0.00001
F1 0.00381 0.00400 0.00037
F2 -0.00219 -0.00133 -0.00253
F3 0.00048 0.00083 0.00130
F4 -0.00117 0.00948 0.00000
F5 0.01433 0.00077 0.00621
F6 -0.00666 -0.00166 -0.00215
F7 0.00204 -0.00618 -0.00018
F8 -0.00606 0.00005 0.00750
F9 0.02167 -0.00127 0.00030
F10 -0.00041 -0.00665 -0.00027
F11 -0.00517 0.00067 0.00052
F12 0.00176 -0.00099 0.00271
F13 -0.00251 0.00456 0.00012
F14 0.00194 -0.00094 0.00546
F15 -0.00167 0.00080 0.00831
F16 0.00114 0.00598 0.00067
F17 -0.01638 -0.00130 -0.00911
F18 0.01035 0.00051 -0.00346
F19 -0.00109 -0.00235 -0.00038
F20 -0.00473 0.00024 -0.00904
F21 -0.00124 -0.00042 -0.00213
F22 0.00010 -0.00895 -0.00012
F23 0.00213 -0.00020 -0.00056
F24 -0.00118 -0.00009 0.00096
K1 -0.00081 0.00609 0.00148
K2 -0.00185 0.00012 -0.00198
K3 -0.00005 -0.00709 -0.00126
K4 -0.00295 -0.00009 -0.00029
K5 0.00049 0.00966 -0.00081
K6 0.00131 0.00016 0.00232
K7 0.00053 -0.00859 0.00115
K8 -0.00005 0.00130 0.00034
Mn1 0.00006 -0.00023 0.01019
Co1 -0.01313 0.00105 0.00050
Co2 0.00089 0.00135 0.00775
Cu1 0.00291 0.00001 -0.00675
Cu2 0.00399 -0.00015 0.00180
Zn1 0.00818 -0.00025 -0.00327
Zn2 -0.00055 0.00161 0.00200
Pt1 -0.00819 -0.00053 -0.01751

F9 moved by -0.00666 0.01344 0.00001
F1 0.00161 0.00926 0.00794
F2 -0.00340 -0.00053 -0.00260
F3 0.00040 0.00254 0.00111
F4 -0.00079 0.00931 0.00056
F5 0.01473 0.00010 0.00505
F6 -0.00638 -0.00130 -0.00159
F7 0.00096 -0.00039 -0.00811
F8 -0.00244 -0.00200 0.00355
F9 0.01021 -0.02141 -0.00175
F10 -0.00116 -0.00566 -0.00289
F11 -0.00590 0.00117 0.00052
F12 0.00148 -0.00188 0.00175
F13 -0.00176 0.00476 0.00065
F14 0.00304 0.00089 0.00557
F15 -0.00157 0.00271 0.00860
F16 0.00075 0.00690 0.00352
F17 -0.01500 -0.00221 -0.00712
F18 0.00847 -0.00231 -0.00321
F19 -0.00040 -0.00226 -0.00086
F20 -0.00113 -0.00222 -0.00393
F21 0.00053 -0.00157 -0.00219
F22 0.00073 -0.00874 -0.00071
F23 0.00283 0.00106 -0.00060
F24 -0.00060 0.00005 0.00125
K1 -0.00060 0.00627 0.00214
K2 -0.00134 0.00120 -0.00143
K3 0.00051 -0.00679 -0.00164
K4 -0.00210 0.00217 -0.00042
K5 0.00022 0.00956 0.00005
K6 0.00294 0.00113 0.00247
K7 -0.00007 -0.00902 -0.00004
K8 -0.00138 0.00070 -0.00034
Mn1 0.00011 -0.00364 0.00992
Co1 -0.00909 0.00908 -0.00053
Co2 0.00076 -0.00231 0.00785
Cu1 0.00072 0.00082 -0.00676
Cu2 0.00418 -0.00204 0.00216
Zn1 0.00444 0.00079 -0.00360
Zn2 -0.00082 -0.00066 0.00162
Pt1 -0.00360 0.00649 -0.01574

F9 moved by 0.00666 -0.01344 -0.00001
F1 0.00110 -0.00186 -0.00739
F2 -0.00140 -0.00316 -0.00220
F3 0.00126 -0.00140 0.00131
F4 0.00017 0.00970 -0.00076
F5 0.01515 0.00142 0.00307
F6 -0.00611 -0.00196 -0.00235
F7 -0.00160 -0.01054 0.00755
F8 0.00405 0.00138 -0.00333
F9 -0.01407 0.02297 -0.00487
F10 -0.00176 -0.00841 0.00203
F11 -0.00448 -0.00085 0.00011
F12 -0.00137 0.00146 0.00243
F13 -0.00091 0.00437 -0.00012
F14 0.00098 -0.00102 0.00558
F15 -0.00161 -0.00145 0.00810
F16 -0.00048 0.00604 -0.00225
F17 -0.01256 -0.00046 -0.00398
F18 0.00510 0.00345 -0.00114
F19 0.00095 -0.00228 0.00040
F20 0.00163 0.00248 0.00289
F21 0.00317 0.00077 -0.00198
F22 0.00122 -0.00918 0.00013
F23 0.00128 -0.00019 -0.00062
F24 0.00016 -0.00019 0.00051
K1 -0.00082 0.00617 0.00051
K2 0.00051 -0.00201 -0.00186
K3 -0.00048 -0.00626 0.00045
K4 0.00273 -0.00499 0.00031
K5 0.00054 0.00937 -0.00119
K6 -0.00161 0.00408 0.00125
K7 0.00103 -0.00936 0.00092
K8 0.00166 -0.00149 0.00002
Mn1 -0.00029 0.00320 0.01005
Co1 0.00240 -0.01004 -0.00777
Co2 0.00110 0.00453 0.00704
Cu1 -0.00285 -0.00086 -0.00613
Cu2 0.00367 0.00207 0.00211
Zn1 -0.00075 -0.00132 -0.00391
Zn2 -0.00056 0.00351 0.00274
Pt1 0.00392 -0.00768 -0.00746

F9 moved by -0.00001 -0.00676 0.01339
F1 0.00043 0.01803 0.00170
F2 -0.00272 -0.00253 -0.00180
F3 0.00105 -0.00057 -0.00119
F4 -0.00026 0.01218 -0.00036
F5 0.00354 0.00114 0.00503
F6 -0.00626 -0.00126 0.00172
F7 -0.00098 -0.02754 0.00981
F8 -0.01514 0.00076 0.00400
F9 -0.00543 0.01142 -0.20718
F10 -0.00154 -0.02869 0.00227
F11 -0.00459 -0.00012 0.00065
F12 -0.00082 -0.00013 0.01009
F13 -0.00132 0.00736 0.00028
F14 0.00248 -0.00071 0.00587
F15 -0.00166 -0.00030 0.00508
F16 0.00011 0.02600 0.00074
F17 -0.00169 -0.00100 -0.00604
F18 0.00696 0.00117 0.00550
F19 0.00037 -0.00417 0.00001
F20 0.01727 0.00093 0.00625
F21 0.00198 0.00027 -0.00722
F22 0.00092 -0.01033 -0.00010
F23 0.00155 0.00013 -0.00045
F24 -0.00007 0.00042 0.00594
K1 -0.00079 0.00857 -0.00296
K2 -0.00105 -0.00196 0.00240
K3 0.00188 -0.00875 -0.00401
K4 -0.00007 -0.00167 0.00429
K5 0.00025 0.01161 -0.00441
K6 0.00042 0.00208 0.00581
K7 -0.00135 -0.01150 -0.00273
K8 0.00136 0.00018 0.00435
Mn1 -0.00043 -0.00230 0.00957
Co1 -0.00463 -0.00207 0.07073
Co2 0.00110 0.00701 0.00531
Cu1 -0.00109 -0.00081 -0.00546
Cu2 0.00360 0.00458 -0.00006
Zn1 0.00154 -0.00133 -0.00314
Zn2 -0.00050 -0.00148 0.00188
Pt1 0.00569 -0.00463 0.07809

F9 moved by 0.00001 0.00676 -0.01339
F1 0.00224 -0.01063 -0.00151
F2 -0.00206 -0.00117 -0.00303
F3 0.00058 0.00171 0.00367
F4 -0.00037 0.00679 0.00019
F5 0.02657 0.00036 0.00315
F6 -0.00622 -0.00201 -0.00570
F7 0.00037 0.01617 -0.01030
F8 0.01652 -0.00132 -0.00385
F9 0.00290 -0.01023 0.20086
F10 -0.00138 0.01514 -0.00303
F11 -0.00580 0.00044 0.00001
F12 0.00090 -0.00025 -0.00594
F13 -0.00134 0.00179 0.00022
F14 0.00153 0.00057 0.00525
F15 -0.00150 0.00155 0.01163
F16 0.00018 -0.01348 0.00070
F17 -0.02608 -0.00166 -0.00496
F18 0.00664 -0.00012 -0.00959
F19 0.00017 -0.00040 -0.00050
F20 -0.01646 -0.00070 -0.00727
F21 0.00170 -0.00108 0.00307
F22 0.00104 -0.00757 -0.00046
F23 0.00258 0.00074 -0.00074
F24 -0.00037 -0.00056 -0.00418
K1 -0.00067 0.00388 0.00562
K2 0.00030 0.00122 -0.00569
K3 -0.00186 -0.00430 0.00283
K4 0.00031 -0.00074 -0.00437
K5 0.00054 0.00731 0.00328
K6 0.00095 0.00307 -0.00211
K7 0.00232 -0.00687 0.00362
K8 -0.00114 -0.00101 -0.00467
Mn1 0.00026 0.00189 0.01046
Co1 -0.00252 0.00168 -0.07097
Co2 0.00075 -0.00475 0.00964
Cu1 -0.00103 0.00078 -0.00747
Cu2 0.00427 -0.00460 0.00424
Zn1 0.00215 0.00080 -0.00431
Zn2 -0.00089 0.00434 0.00242
Pt1 -0.00601 0.00318 -0.11005

F10 moved by 0.01500 -0.00001 -0.00001
F1 0.00070 0.00369 0.00016
F2 -0.00243 -0.00245 -0.00299
F3 -0.00176 -0.00009 0.00046
F4 -0.00131 0.00995 -0.00008
F5 0.01640 -0.00213 0.00414
F6 -0.00539 -0.00144 -0.00196
F7 -0.00096 -0.00548 -0.00036
F8 0.00079 -0.00029 0.00016
F9 -0.00274 0.00036 -0.00340
F10 -0.02146 -0.00741 -0.00084
F11 0.00241 -0.00668 0.00062
F12 -0.00248 -0.00029 0.00233
F13 -0.00042 0.00464 0.00031
F14 0.00202 0.00058 0.00618
F15 -0.00032 0.00055 0.00822
F16 -0.00244 0.00625 0.00065
F17 -0.01195 0.00137 -0.00547
F18 0.00584 0.00095 -0.00150
F19 0.00109 -0.00233 -0.00027
F20 0.00023 0.00023 -0.00066
F21 0.00280 -0.00060 -0.00204
F22 0.00397 -0.00896 -0.00032
F23 0.00907 0.00799 -0.00043
F24 0.00118 -0.00003 0.00095
K1 0.00099 0.00647 0.00167
K2 0.00117 -0.00012 -0.00192
K3 0.00001 -0.00571 -0.00069
K4 0.00006 -0.00039 0.00029
K5 0.00125 0.00900 -0.00148
K6 0.00089 0.00221 0.00336
K7 0.00043 -0.00999 0.00050
K8 0.00013 -0.00118 -0.00045
Mn1 0.00003 -0.00021 0.01012
Co1 -0.00216 -0.00041 -0.00389
Co2 0.00075 0.00111 0.00726
Cu1 -0.00502 0.00003 -0.00671
Cu2 0.00875 -0.00225 0.00196
Zn1 0.00056 -0.00026 -0.00383
Zn2 -0.00760 0.00130 0.00231
Pt1 0.00703 0.00203 -0.01217

F10 moved by -0.01500 0.00001 0.00001
F1 0.00198 0.00366 0.00019
F2 -0.00236 -0.00124 -0.00183
F3 0.00341 0.00116 0.00186
F4 0.00068 0.00912 -0.00011
F5 0.01347 0.00352 0.00400
F6 -0.00710 -0.00184 -0.00199
F7 0.00036 -0.00543 -0.00037
F8 0.00076 -0.00029 0.00004
F9 -0.00063 0.00074 -0.00305
F10 0.01835 -0.00700 0.00013
F11 -0.01279 0.00721 0.00003
F12 0.00259 -0.00020 0.00196
F13 -0.00224 0.00451 0.00022
F14 0.00200 -0.00070 0.00496
F15 -0.00284 0.00072 0.00848
F16 0.00272 0.00657 0.00073
F17 -0.01561 -0.00414 -0.00560
F18 0.00774 0.00019 -0.00270
F19 -0.00055 -0.00224 -0.00023
F20 0.00034 -0.00002 -0.00039
F21 0.00090 -0.00022 -0.00214
F22 -0.00200 -0.00895 -0.00026
F23 -0.00494 -0.00690 -0.00077
F24 -0.00162 -0.00009 0.00083
K1 -0.00224 0.00597 0.00082
K2 -0.00184 -0.00073 -0.00119
K3 0.00001 -0.00734 -0.00050
K4 0.00011 -0.00195 -0.00035
K5 -0.00065 0.00992 0.00019
K6 0.00043 0.00286 0.00046
K7 0.00053 -0.00840 0.00037
K8 0.00015 0.00041 0.00015
Mn1 -0.00019 -0.00021 0.00991
Co1 -0.00457 -0.00047 -0.00367
Co2 0.00110 0.00110 0.00763
Cu1 0.00290 -0.00004 -0.00619
Cu2 -0.00085 0.00157 0.00226
Zn1 0.00313 -0.00027 -0.00366
Zn2 0.00621 0.00152 0.00201
Pt1 -0.00677 -0.00206 -0.01203

F10 moved by -0.00666 0.01344 0.00001
F1 0.00171 0.00284 -0.00037
F2 -0.00448 -0.00166 -0.00067
F3 0.00089 0.00834 0.02050
F4 -0.00035 -0.00009 -0.00030
F5 0.00143 0.00245 0.00471
F6 -0.00665 -0.00210 0.00087
F7 0.00000 -0.00637 -0.00103
F8 0.00102 -0.00027 -0.00142
F9 -0.00159 0.00187 -0.02431
F10 0.00735 -0.18188 -0.00101
F11 -0.04222 0.00880 -0.00101
F12 0.00119 0.00694 -0.01760
F13 -0.00179 0.00561 0.00077
F14 0.00434 -0.00034 0.00706
F15 -0.00220 0.00117 0.01237
F16 0.00149 0.01798 0.00071
F17 -0.00205 -0.00247 -0.00645
F18 0.00901 0.00154 0.01844
F19 -0.00007 -0.00136 0.00001
F20 0.00019 0.00009 -0.00214
F21 0.00156 -0.00055 -0.00442
F22 -0.00035 -0.01602 -0.00013
F23 0.03178 0.00313 -0.00040
F24 -0.00101 0.00055 -0.00258
K1 -0.00164 0.01032 0.00201
K2 -0.00158 0.00378 -0.00233
K3 0.00168 -0.01064 -0.00078
K4 0.00195 -0.00524 0.00014
K5 0.00007 0.01412 0.00076
K6 0.00110 0.00694 0.00053
K7 -0.00132 -0.01265 0.00025
K8 -0.00158 -0.00375 0.00032
Mn1 -0.00046 -0.00006 0.00414
Co1 -0.00454 0.00072 0.00668
Co2 0.00170 0.00138 0.00096
Cu1 0.00076 0.00217 -0.00653
Cu2 0.00325 0.05811 0.00368
Zn1 0.00247 -0.00112 -0.00126
Zn2 0.00240 -0.00088 0.00186
Pt1 -0.00337 0.08862 -0.01181

F10 moved by 0.00666 -0.01344 -0.00001
F1 0.00097 0.00453 0.00069
F2 -0.00032 -0.00202 -0.00413
F3 0.00075 -0.00720 -0.01736
F4 -0.00026 0.01819 0.00010
F5 0.02869 -0.00096 0.00343
F6 -0.00584 -0.00117 -0.00479
F7 -0.00060 -0.00456 0.00032
F8 0.00049 -0.00032 0.00160
F9 -0.00179 -0.00072 0.01829
F10 -0.00973 0.17064 0.00019
F11 0.03080 -0.00831 0.00162
F12 -0.00104 -0.00737 0.02109
F13 -0.00087 0.00353 -0.00027
F14 -0.00030 0.00020 0.00409
F15 -0.00097 0.00009 0.00438
F16 -0.00132 -0.00470 0.00067
F17 -0.02563 -0.00011 -0.00461
F18 0.00453 -0.00032 -0.02305
F19 0.00061 -0.00320 -0.00046
F20 0.00041 0.00012 0.00109
F21 0.00214 -0.00026 0.00022
F22 0.00230 -0.00193 -0.00045
F23 -0.02712 -0.00237 -0.00080
F24 0.00055 -0.00069 0.00430
K1 0.00031 0.00217 0.00054
K2 0.00083 -0.00460 -0.00084
K3 -0.00165 -0.00245 -0.00040
K4 -0.00179 0.00287 -0.00021
K5 0.00061 0.00484 -0.00198
K6 0.00026 -0.00183 0.00327
K7 0.00228 -0.00576 0.00063
K8 0.00186 0.00296 -0.00062
Mn1 0.00029 -0.00036 0.01579
Co1 -0.00219 -0.00159 -0.01418
Co2 0.00014 0.00083 0.01394
Cu1 -0.00292 -0.00213 -0.00637
Cu2 0.00493 -0.05243 0.00061
Zn1 0.00122 0.00059 -0.00621
Zn2 -0.00370 0.00374 0.00246
Pt1 0.00311 -0.09796 -0.01237

F10 moved by -0.00001 -0.00676 0.01339
F1 0.00127 0.00340 0.00220
F2 -0.00203 -0.00118 -0.00211
F3 0.00088 0.00591 -0.00280
F4 -0.00010 0.01394 -0.00103
F5 0.02133 0.00076 0.00281
F6 -0.00607 -0.00084 -0.00326
F7 -0.00030 -0.00506 0.00167
F8 0.00082 -0.00096 0.00188
F9 -0.00160 -0.00262 0.00901
F10 -0.00179 0.08105 -0.01946
F11 0.01164 -0.00280 -0.00124
F12 0.00013 -0.01220 0.01674
F13 -0.00129 0.00419 0.00106
F14 0.00162 0.00058 0.00576
F15 -0.00166 0.00097 0.00634
F16 0.00003 0.00086 -0.00280
F17 -0.02038 -0.00161 -0.00598
F18 0.00588 0.00268 -0.01168
F19 0.00024 -0.00231 0.00085
F20 0.00011 -0.00060 0.00143
F21 0.00193 -0.00086 -0.00086
F22 0.00101 -0.00536 -0.00161
F23 -0.01403 -0.00249 -0.00302
F24 -0.00016 -0.00099 0.00248
K1 -0.00031 0.00392 0.00240
K2 -0.00032 -0.00232 0.00051
K3 -0.00089 -0.00447 -0.00067
K4 -0.00064 0.00055 -0.00040
K5 -0.00053 0.00696 0.00007
K6 0.00172 0.00075 0.00283
K7 0.00144 -0.00711 0.00036
K8 0.00082 0.00133 -0.00054
Mn1 0.00011 -0.00163 0.00939
Co1 -0.00291 0.00081 -0.01353
Co2 0.00053 -0.00035 0.00837
Cu1 -0.00085 -0.00112 -0.00525
Cu2 0.00316 -0.02648 0.00945
Zn1 0.00185 0.00101 -0.00635
Zn2 -0.00080 0.00261 0.00350
Pt1 0.00020 -0.04896 -0.00628

F10 moved by 0.00001 0.00676 -0.01339
F1 0.00141 0.00398 -0.00186
F2 -0.00277 -0.00251 -0.00271
F3 0.00076 -0.00485 0.00525
F4 -0.00054 0.00490 0.00088
F5 0.00858 0.00077 0.00533
F6 -0.00642 -0.00243 -0.00067
F7 -0.00030 -0.00588 -0.00241
F8 0.00069 0.00037 -0.00169
F9 -0.00177 0.00360 -0.01529
F10 -0.00119 -0.09473 0.01927
F11 -0.02210 0.00309 0.00193
F12 -0.00004 0.01222 -0.01295
F13 -0.00138 0.00496 -0.00054
F14 0.00240 -0.00071 0.00539
F15 -0.00150 0.00030 0.01034
F16 0.00026 0.01205 0.00407
F17 -0.00721 -0.00104 -0.00510
F18 0.00769 -0.00158 0.00740
F19 0.00030 -0.00226 -0.00133
F20 0.00049 0.00080 -0.00247
F21 0.00177 0.00004 -0.00334
F22 0.00096 -0.01255 0.00104
F23 0.01820 0.00332 0.00185
F24 -0.00028 0.00085 -0.00069
K1 -0.00098 0.00854 0.00010
K2 -0.00037 0.00147 -0.00362
K3 0.00093 -0.00860 -0.00054
K4 0.00080 -0.00289 0.00036
K5 0.00118 0.01197 -0.00134
K6 -0.00038 0.00432 0.00102
K7 -0.00050 -0.01129 0.00050
K8 -0.00052 -0.00209 0.00025
Mn1 -0.00027 0.00118 0.01062
Co1 -0.00382 -0.00168 0.00601
Co2 0.00132 0.00257 0.00653
Cu1 -0.00127 0.00110 -0.00764
Cu2 0.00472 0.02741 -0.00515
Zn1 0.00184 -0.00154 -0.00113
Zn2 -0.00059 0.00023 0.00082
Pt1 0.00000 0.04658 -0.01830

F11 moved by 0.01500 -0.00001 -0.00001
F1 0.00129 0.00380 -0.00004
F2 -0.00483 -0.00184 -0.00275
F3 0.00742 0.00033 0.01587
F4 0.00679 0.04503 0.00072
F5 0.01484 0.00179 0.00399
F6 -0.00616 0.00025 -0.00266
F7 -0.00029 -0.00772 -0.00145
F8 -0.00194 -0.00023 0.00041
F9 -0.00170 -0.00026 -0.00285
F10 0.00616 -0.04448 -0.00015
F11 -0.17692 -0.00181 0.00165
F12 0.00855 -0.00038 -0.01326
F13 -0.00137 0.00444 0.00037
F14 0.00504 -0.00003 0.00528
F15 0.00502 -0.00011 -0.01465
F16 0.00788 -0.01911 0.00023
F17 -0.01336 -0.00033 -0.00539
F18 0.00673 -0.00026 -0.00353
F19 0.00023 0.00015 0.00117
F20 0.00366 0.00010 -0.00016
F21 0.00175 0.00137 -0.00047
F22 0.00870 0.01335 -0.00088
F23 -0.00226 0.00073 -0.00066
F24 0.00812 -0.00049 0.02376
K1 -0.00387 0.00556 0.00124
K2 -0.00377 -0.00103 -0.00154
K3 0.00460 -0.00589 -0.00017
K4 0.00413 -0.00067 -0.00056
K5 0.00462 0.00871 -0.00070
K6 0.00509 0.00191 0.00193
K7 -0.00309 -0.00849 0.00077
K8 -0.00278 0.00024 -0.00055
Mn1 -0.00020 -0.00118 0.00646
Co1 -0.00333 0.00051 0.00047
Co2 0.00071 0.00202 0.01351
Cu1 -0.00044 -0.01285 -0.00672
Cu2 0.04792 0.00021 0.00289
Zn1 0.00193 -0.00119 -0.01030
Zn2 0.06383 0.00388 0.00067
Pt1 0.00138 0.01394 -0.01178

F11 moved by -0.01500 0.00001 0.00001
F1 0.00137 0.00356 0.00038
F2 0.00004 -0.00186 -0.00207
F3 -0.00580 0.00079 -0.01301
F4 -0.00734 -0.02500 -0.00089
F5 0.01509 -0.00029 0.00414
F6 -0.00632 -0.00349 -0.00139
F7 -0.00031 -0.00321 0.00072
F8 0.00346 -0.00035 -0.00020
F9 -0.00167 0.00134 -0.00339
F10 -0.00901 0.02951 -0.00061
F11 0.17054 0.00210 -0.00151
F12 -0.00838 -0.00005 0.01698
F13 -0.00128 0.00471 0.00014
F14 -0.00102 -0.00010 0.00586
F15 -0.00820 0.00137 0.03167
F16 -0.00765 0.03218 0.00115
F17 -0.01425 -0.00229 -0.00568
F18 0.00683 0.00140 -0.00088
F19 0.00032 -0.00472 -0.00164
F20 -0.00307 0.00010 -0.00088
F21 0.00194 -0.00217 -0.00361
F22 -0.00679 -0.03156 0.00031
F23 0.00595 0.00018 -0.00055
F24 -0.00862 0.00035 -0.02234
K1 0.00241 0.00687 0.00142
K2 0.00289 0.00017 -0.00175
K3 -0.00454 -0.00708 -0.00106
K4 -0.00393 -0.00158 0.00055
K5 -0.00382 0.01015 -0.00048
K6 -0.00361 0.00309 0.00185
K7 0.00403 -0.00988 0.00012
K8 0.00304 -0.00098 0.00022
Mn1 0.00005 0.00075 0.01353
Co1 -0.00337 -0.00139 -0.00802
Co2 0.00112 0.00020 0.00145
Cu1 -0.00168 0.01267 -0.00617
Cu2 -0.03458 -0.00007 0.00150
Zn1 0.00172 0.00066 0.00278
Zn2 -0.07434 -0.00120 0.00398
Pt1 -0.00116 -0.01489 -0.01241

F11 moved by -0.00666 0.01344 0.00001
F1 0.00146 0.00364 -0.00048
F2 -0.00140 -0.00174 -0.00264
F3 -0.00190 -0.00170 -0.00466
F4 0.00172 0.00058 -0.00017
F5 0.01524 0.00214 0.00423
F6 -0.00555 -0.00099 -0.00160
F7 -0.00093 -0.00454 0.00081
F8 0.00185 -0.00064 -0.00031
F9 -0.00214 0.00169 -0.00314
F10 -0.01090 0.01478 -0.00067
F11 0.07048 -0.02596 -0.00080
F12 -0.00341 -0.00254 0.00816
F13 -0.00137 0.00456 -0.00053
F14 0.00073 0.00014 0.00595
F15 -0.00457 -0.00194 0.01824
F16 -0.01169 0.02600 0.00116
F17 -0.01414 0.00006 -0.00557
F18 0.00619 0.00191 -0.00177
F19 0.00094 -0.00334 -0.00009
F20 -0.00107 0.00027 -0.00046
F21 0.00244 -0.00002 -0.00285
F22 0.00519 -0.01141 -0.00038
F23 0.00354 -0.00137 -0.00057
F24 -0.00384 -0.00276 -0.00891
K1 0.00047 0.00639 0.00060
K2 0.00084 -0.00035 -0.00101
K3 -0.00200 -0.00453 -0.00045
K4 -0.00172 -0.00155 -0.00205
K5 -0.00126 0.01235 -0.00012
K6 -0.00102 0.00288 0.00416
K7 0.00201 -0.00967 0.00094
K8 0.00138 -0.00077 -0.00080
Mn1 -0.00073 -0.00001 0.01132
Co1 -0.00286 -0.00059 -0.00563
Co2 0.00161 0.00054 0.00494
Cu1 -0.00269 -0.00048 -0.00626
Cu2 -0.01198 0.00432 0.00182
Zn1 0.00130 0.00027 -0.00095
Zn2 -0.03092 0.00737 0.00292
Pt1 0.00078 -0.01299 -0.01217

F11 moved by 0.00666 -0.01344 -0.00001
F1 0.00122 0.00372 0.00083
F2 -0.00339 -0.00194 -0.00219
F3 0.00349 0.00287 0.00710
F4 -0.00233 0.01829 -0.00002
F5 0.01473 -0.00063 0.00391
F6 -0.00694 -0.00227 -0.00234
F7 0.00033 -0.00638 -0.00154
F8 -0.00033 0.00005 0.00051
F9 -0.00123 -0.00059 -0.00314
F10 0.00828 -0.02902 -0.00007
F11 -0.08015 0.02642 0.00163
F12 0.00347 0.00216 -0.00399
F13 -0.00130 0.00458 0.00104
F14 0.00329 -0.00027 0.00519
F15 0.00146 0.00314 -0.00160
F16 0.01159 -0.01281 0.00023
F17 -0.01351 -0.00271 -0.00551
F18 0.00738 -0.00077 -0.00260
F19 -0.00040 -0.00122 -0.00039
F20 0.00166 -0.00006 -0.00057
F21 0.00126 -0.00079 -0.00135
F22 -0.00323 -0.00634 -0.00019
F23 0.00057 0.00226 -0.00064
F24 0.00344 0.00257 0.01072
K1 -0.00192 0.00605 0.00206
K2 -0.00171 -0.00050 -0.00227
K3 0.00203 -0.00833 -0.00092
K4 0.00188 -0.00068 0.00207
K5 0.00203 0.00634 -0.00125
K6 0.00249 0.00209 -0.00034
K7 -0.00104 -0.00870 -0.00006
K8 -0.00108 0.00002 0.00049
Mn1 0.00057 -0.00043 0.00869
Co1 -0.00387 -0.00029 -0.00197
Co2 0.00023 0.00168 0.01003
Cu1 0.00058 0.00043 -0.00663
Cu2 0.02029 -0.00403 0.00242
Zn1 0.00239 -0.00080 -0.00657
Zn2 0.02841 -0.00497 0.00145
Pt1 -0.00058 0.01187 -0.01202

F11 moved by -0.00001 -0.00676 0.01339
F1 0.00120 0.00254 0.00186
F2 -0.00211 -0.00227 -0.00032
F3 0.00903 0.00202 0.00614
F4 -0.00261 0.00737 -0.00232
F5 0.01485 -0.00030 0.00335
F6 -0.00628 -0.00209 -0.00207
F7 -0.00055 -0.00398 0.00062
F8 0.00062 -0.00049 0.00235
F9 -0.00163 0.00026 -0.00285
F10 0.00192 -0.01079 -0.00248
F11 -0.00291 0.01319 -0.03357
F12 -0.00833 0.00068 0.00648
F13 -0.00128 0.00295 0.00214
F14 0.00163 -0.00003 0.00665
F15 -0.01051 0.00226 0.01782
F16 0.00397 0.00278 -0.00207
F17 -0.01373 -0.00235 -0.00618
F18 0.00681 0.00028 -0.00201
F19 0.00053 -0.00096 0.00080
F20 0.00054 0.00022 0.00064
F21 0.00172 -0.00095 -0.00153
F22 -0.00318 -0.01326 -0.00281
F23 0.00194 0.00132 -0.00217
F24 0.00824 0.00126 0.00794
K1 -0.00079 0.00554 0.00172
K2 -0.00023 0.00035 -0.00203
K3 0.00013 -0.00697 0.00093
K4 -0.00008 -0.00354 0.00091
K5 0.00043 0.00837 0.00202
K6 0.00058 0.00469 0.00066
K7 0.00042 -0.00842 0.00024
K8 0.00026 -0.00106 0.00002
Mn1 -0.00044 -0.00019 0.00648
Co1 -0.00273 -0.00066 -0.00728
Co2 0.00121 0.00122 0.00304
Cu1 -0.00032 0.00293 -0.00535
Cu2 0.00415 -0.00220 0.01150
Zn1 0.00131 -0.00011 -0.00805
Zn2 -0.00314 -0.00226 0.01006
Pt1 -0.00055 0.00263 -0.01107

F11 moved by 0.00001 0.00676 -0.01339
F1 0.00150 0.00482 -0.00151
F2 -0.00268 -0.00140 -0.00451
F3 -0.00722 -0.00083 -0.00367
F4 0.00196 0.01140 0.00216
F5 0.01509 0.00181 0.00480
F6 -0.00621 -0.00117 -0.00184
F7 -0.00004 -0.00693 -0.00134
F8 0.00091 -0.00012 -0.00216
F9 -0.00173 0.00083 -0.00349
F10 -0.00485 -0.00298 0.00169
F11 -0.00769 -0.01309 0.03443
F12 0.00861 -0.00113 -0.00233
F13 -0.00141 0.00619 -0.00163
F14 0.00239 -0.00010 0.00449
F15 0.00714 -0.00095 -0.00107
F16 -0.00368 0.00999 0.00348
F17 -0.01388 -0.00032 -0.00491
F18 0.00675 0.00087 -0.00229
F19 0.00001 -0.00360 -0.00128
F20 0.00004 -0.00002 -0.00168
F21 0.00197 0.00013 -0.00269
F22 0.00515 -0.00457 0.00220
F23 0.00224 -0.00044 0.00096
F24 -0.00886 -0.00145 -0.00617
K1 -0.00064 0.00691 0.00092
K2 -0.00063 -0.00120 -0.00124
K3 -0.00010 -0.00568 -0.00253
K4 0.00025 0.00121 -0.00093
K5 0.00034 0.01052 -0.00320
K6 0.00087 0.00020 0.00330
K7 0.00054 -0.00997 0.00062
K8 0.00003 0.00029 -0.00032
Mn1 0.00025 -0.00026 0.01351
Co1 -0.00402 -0.00020 -0.00027
Co2 0.00066 0.00098 0.01188
Cu1 -0.00180 -0.00295 -0.00755
Cu2 0.00329 0.00223 -0.00729
Zn1 0.00240 -0.00040 0.00058
Zn2 0.00237 0.00515 -0.00580
Pt1 0.00076 -0.00377 -0.01312

F12 moved by 0.01500 -0.00001 -0.00001
F1 -0.00072 0.00351 0.00052
F2 -0.00248 -0.00252 -0.00244
F3 -0.00338 0.00054 0.00074
F4 -0.00284 0.00939 -0.00004
F5 0.01493 0.00009 0.00399
F6 -0.00613 -0.00120 -0.00200
F7 -0.00210 -0.00482 -0.00005
F8 0.00461 -0.00030 0.00549
F9 -0.00339 0.00129 -0.00375
F10 -0.00400 -0.00690 -0.00032
F11 0.00320 0.00052 -0.00884
F12 -0.03937 -0.00024 0.00714
F13 -0.00010 0.00470 0.00027
F14 0.00196 0.00039 0.00560
F15 -0.00059 0.00063 0.00816
F16 0.00146 0.00635 0.00070
F17 -0.01385 -0.00094 -0.00547
F18 0.00712 0.00107 -0.00222
F19 0.00134 -0.00242 -0.00027
F20 0.00584 -0.00030 -0.00840
F21 0.00261 -0.00043 -0.00233
F22 0.00231 -0.00889 -0.00027
F23 0.00874 0.00021 0.00739
F24 0.00279 -0.00007 0.00103
K1 -0.00007 0.00783 0.00140
K2 -0.00042 -0.00034 -0.00172
K3 0.00167 -0.00606 -0.00067
K4 0.00016 -0.00044 0.00076
K5 0.00051 0.00755 -0.00067
K6 0.00068 0.00239 0.00196
K7 0.00266 -0.00925 0.00045
K8 0.00008 -0.00107 -0.00104
Mn1 0.00013 -0.00009 0.01007
Co1 0.00684 -0.00186 -0.00251
Co2 0.00067 0.00088 0.00755
Cu1 -0.00112 -0.00003 -0.00639
Cu2 0.02159 0.00016 -0.00004
Zn1 -0.00369 -0.00026 -0.00366
Zn2 -0.00758 0.00145 0.00215
Pt1 0.00002 -0.00054 -0.01210

F12 moved by -0.01500 0.00001 0.00001
F1 0.00340 0.00379 -0.00014
F2 -0.00230 -0.00117 -0.00239
F3 0.00502 0.00059 0.00168
F4 0.00220 0.00942 -0.00020
F5 0.01500 0.00141 0.00416
F6 -0.00636 -0.00208 -0.00194
F7 0.00150 -0.00603 -0.00066
F8 -0.00310 -0.00028 -0.00543
F9 0.00002 -0.00020 -0.00257
F10 0.00107 -0.00690 -0.00050
F11 -0.01375 -0.00021 0.00976
F12 0.03941 -0.00036 -0.00273
F13 -0.00257 0.00445 0.00023
F14 0.00205 -0.00052 0.00553
F15 -0.00257 0.00063 0.00855
F16 -0.00117 0.00652 0.00068
F17 -0.01377 -0.00172 -0.00560
F18 0.00645 0.00008 -0.00211
F19 -0.00080 -0.00216 -0.00022
F20 -0.00520 0.00050 0.00716
F21 0.00109 -0.00039 -0.00187
F22 -0.00035 -0.00903 -0.00030
F23 -0.00452 0.00066 -0.00838
F24 -0.00323 -0.00007 0.00074
K1 -0.00122 0.00449 0.00124
K2 -0.00042 -0.00051 -0.00156
K3 -0.00187 -0.00680 -0.00053
K4 0.00000 -0.00189 -0.00082
K5 0.00013 0.01127 -0.00048
K6 0.00075 0.00269 0.00176
K7 -0.00148 -0.00892 0.00042
K8 0.00021 0.00030 0.00073
Mn1 -0.00029 -0.00031 0.00996
Co1 -0.01354 0.00101 -0.00450
Co2 0.00118 0.00131 0.00738
Cu1 -0.00100 0.00004 -0.00652
Cu2 -0.01367 -0.00013 0.00340
Zn1 0.00738 -0.00026 -0.00379
Zn2 0.00619 0.00141 0.00215
Pt1 0.00019 -0.00064 -0.01211

F12 moved by -0.00666 0.01344 0.00001
F1 0.00200 0.00702 -0.00675
F2 -0.00332 -0.00046 -0.00243
F3 0.00267 -0.00275 0.00106
F4 0.00079 0.01567 0.00875
F5 0.01403 0.00203 0.00415
F6 -0.00610 0.00035 -0.00227
F7 0.00031 -0.00190 0.00456
F8 0.00012 -0.00203 -0.00182
F9 -0.00023 -0.00111 -0.00350
F10 -0.00040 0.00012 -0.00895
F11 -0.00907 -0.00245 0.00414
F12 0.01763 -0.03552 -0.00103
F13 -0.00188 0.00458 -0.00031
F14 0.00298 0.00053 0.00549
F15 -0.00207 0.00081 0.00877
F16 -0.00042 0.00684 0.00132
F17 -0.01282 -0.00077 -0.00550
F18 0.00685 0.00215 -0.00197
F19 -0.00017 -0.00203 0.00029
F20 -0.00283 -0.00168 0.00326
F21 0.00149 -0.00006 -0.00108
F22 0.00038 -0.00906 -0.00077
F23 -0.00058 -0.00151 -0.00424
F24 -0.00154 -0.00120 0.00074
K1 0.00044 0.00589 0.00128
K2 -0.00036 -0.00043 -0.00081
K3 -0.00055 -0.00480 -0.00051
K4 0.00076 -0.00155 -0.00121
K5 -0.00128 0.01044 -0.00049
K6 0.00069 0.00269 0.00256
K7 -0.00048 -0.00718 0.00053
K8 -0.00055 -0.00018 -0.00069
Mn1 -0.00018 -0.00320 0.01045
Co1 -0.00912 0.00974 -0.00139
Co2 0.00106 -0.00148 0.00721
Cu1 -0.00105 -0.00330 -0.00686
Cu2 -0.00372 0.01673 0.00235
Zn1 0.00414 0.00069 -0.00399
Zn2 0.00231 0.00234 0.00205
Pt1 0.00015 -0.00400 -0.01224

F12 moved by 0.00666 -0.01344 -0.00001
F1 0.00071 0.00035 0.00696
F2 -0.00146 -0.00323 -0.00241
F3 -0.00103 0.00389 0.00134
F4 -0.00138 0.00335 -0.00875
F5 0.01590 -0.00052 0.00401
F6 -0.00638 -0.00361 -0.00169
F7 -0.00093 -0.00903 -0.00540
F8 0.00146 0.00142 0.00202
F9 -0.00314 0.00220 -0.00282
F10 -0.00257 -0.01415 0.00840
F11 -0.00123 0.00273 -0.00349
F12 -0.01744 0.03498 0.00540
F13 -0.00079 0.00455 0.00081
F14 0.00103 -0.00067 0.00565
F15 -0.00109 0.00044 0.00791
F16 0.00070 0.00600 0.00006
F17 -0.01479 -0.00189 -0.00557
F18 0.00670 -0.00101 -0.00236
F19 0.00072 -0.00253 -0.00078
F20 0.00336 0.00192 -0.00431
F21 0.00221 -0.00075 -0.00310
F22 0.00159 -0.00883 0.00020
F23 0.00463 0.00243 0.00305
F24 0.00110 0.00106 0.00104
K1 -0.00164 0.00630 0.00136
K2 -0.00049 -0.00043 -0.00248
K3 0.00021 -0.00790 -0.00070
K4 -0.00060 -0.00079 0.00115
K5 0.00202 0.00845 -0.00066
K6 0.00075 0.00239 0.00116
K7 0.00148 -0.01117 0.00035
K8 0.00084 -0.00058 0.00038
Mn1 0.00001 0.00277 0.00959
Co1 0.00239 -0.01056 -0.00563
Co2 0.00080 0.00369 0.00774
Cu1 -0.00109 0.00326 -0.00605
Cu2 0.01161 -0.01671 0.00103
Zn1 -0.00045 -0.00121 -0.00349
Zn2 -0.00371 0.00051 0.00227
Pt1 0.00008 0.00289 -0.01198

F12 moved by -0.00001 -0.00676 0.01339
F1 0.00167 -0.01461 0.01011
F2 -0.00305 -0.00238 -0.00189
F3 0.00047 0.00172 0.01263
F4 -0.00021 0.02567 0.00056
F5 0.01497 0.00053 0.00384
F6 -0.00611 -0.00264 -0.00510
F7 -0.00064 0.00707 0.00182
F8 0.01383 0.00013 0.00459
F9 -0.00258 0.00058 0.00486
F10 -0.00128 -0.02998 0.00924
F11 -0.01872 0.00076 0.00454
F12 0.00442 0.01660 -0.19713
F13 -0.00135 0.00264 0.00076
F14 0.00274 -0.00057 0.00639
F15 -0.00166 0.00092 0.01190
F16 0.00013 0.00789 0.00020
F17 -0.01380 -0.00139 -0.00522
F18 0.00668 -0.00009 -0.00510
F19 0.00022 0.00036 0.00015
F20 -0.01574 0.00112 0.00481
F21 0.00174 0.00005 0.00304
F22 0.00099 -0.01133 -0.00021
F23 0.01402 0.00096 0.00352
F24 -0.00036 0.00062 -0.00378
K1 -0.00074 0.00517 0.00544
K2 -0.00073 0.00144 -0.00501
K3 -0.00046 -0.00678 0.00368
K4 0.00166 -0.00317 -0.00276
K5 0.00055 0.00875 0.00327
K6 0.00094 0.00447 -0.00161
K7 0.00063 -0.00952 0.00456
K8 -0.00128 -0.00220 -0.00285
Mn1 0.00002 0.00491 0.00684
Co1 -0.00070 -0.00180 0.04096
Co2 0.00076 -0.00089 0.00680
Cu1 -0.00115 -0.00243 -0.00654
Cu2 0.00228 -0.00780 0.09709
Zn1 0.00226 -0.00106 -0.00406
Zn2 -0.00062 0.00116 0.00335
Pt1 0.00025 0.00508 -0.01329

F12 moved by 0.00001 0.00676 -0.01339
F1 0.00099 0.02235 -0.01000
F2 -0.00175 -0.00131 -0.00291
F3 0.00116 -0.00050 -0.00999
F4 -0.00043 -0.00669 -0.00090
F5 0.01498 0.00097 0.00429
F6 -0.00638 -0.00063 0.00115
F7 0.00006 -0.01806 -0.00246
F8 -0.01247 -0.00073 -0.00439
F9 -0.00077 0.00049 -0.01115
F10 -0.00165 0.01559 -0.00976
F11 0.00812 -0.00041 -0.00394
F12 -0.00415 -0.01702 0.19709
F13 -0.00131 0.00651 -0.00024
F14 0.00129 0.00044 0.00477
F15 -0.00150 0.00034 0.00480
F16 0.00015 0.00496 0.00116
F17 -0.01383 -0.00127 -0.00586
F18 0.00688 0.00123 0.00074
F19 0.00032 -0.00493 -0.00061
F20 0.01653 -0.00095 -0.00586
F21 0.00196 -0.00087 -0.00723
F22 0.00097 -0.00659 -0.00038
F23 -0.00970 -0.00006 -0.00475
F24 -0.00008 -0.00076 0.00556
K1 -0.00063 0.00721 -0.00279
K2 -0.00015 -0.00228 0.00173
K3 0.00040 -0.00619 -0.00489
K4 -0.00150 0.00082 0.00271
K5 0.00016 0.01011 -0.00442
K6 0.00053 0.00061 0.00534
K7 0.00041 -0.00878 -0.00368
K8 0.00156 0.00143 0.00254
Mn1 -0.00018 -0.00540 0.01308
Co1 -0.00612 0.00045 -0.05392
Co2 0.00108 0.00309 0.00811
Cu1 -0.00097 0.00242 -0.00634
Cu2 0.00546 0.00833 -0.08315
Zn1 0.00142 0.00053 -0.00346
Zn2 -0.00078 0.00170 0.00100
Pt1 -0.00003 -0.00617 -0.01086

F13 moved by 0.01500 -0.00001 -0.00001
F1 0.00481 0.00370 0.00012
F2 0.00253 0.00569 -0.00242
F3 0.00198 0.00072 0.00123
F4 0.00056 0.00968 -0.00002
F5 0.01499 0.00135 0.00466
F6 -0.00516 -0.00182 -0.00216
F7 -0.00116 -0.00605 0.00028
F8 0.00793 -0.00848 0.00029
F9 -0.00051 0.00065 -0.00310
F10 -0.00056 -0.00705 -0.00036
F11 -0.00524 0.00010 0.00037
F12 0.00128 -0.00021 0.00208
F13 -0.03474 0.00470 0.00106
F14 0.00750 -0.00775 0.00613
F15 -0.00370 0.00118 0.00791
F16 -0.00054 0.00651 0.00067
F17 -0.01389 -0.00196 -0.00606
F18 0.00444 -0.00019 -0.00267
F19 0.00019 -0.00229 -0.00031
F20 0.00745 0.00755 -0.00121
F21 -0.00109 0.00042 -0.00091
F22 0.00018 -0.00911 -0.00026
F23 0.00192 0.00038 -0.00054
F24 -0.00286 -0.00003 0.00071
K1 -0.00072 0.00520 0.00126
K2 0.00027 -0.00043 -0.00338
K3 0.00100 -0.00649 -0.00198
K4 0.00002 -0.00212 -0.00028
K5 0.00043 0.01034 -0.00049
K6 0.00282 0.00251 0.00222
K7 0.00060 -0.00903 0.00250
K8 0.00020 0.00065 -0.00005
Mn1 -0.00619 -0.00032 0.01033
Co1 -0.01017 -0.00032 -0.00383
Co2 0.01260 0.00081 0.00631
Cu1 -0.00100 -0.00001 -0.00669
Cu2 0.00262 -0.00002 0.00209
Zn1 0.01047 0.00069 -0.00363
Zn2 0.00080 0.00150 0.00237
Pt1 0.00001 -0.00064 -0.01203

F13 moved by -0.01500 0.00001 0.00001
F1 -0.00213 0.00365 0.00023
F2 -0.00730 -0.00919 -0.00240
F3 -0.00035 0.00043 0.00120
F4 -0.00120 0.00933 -0.00014
F5 0.01494 0.00016 0.00349
F6 -0.00733 -0.00143 -0.00178
F7 0.00057 -0.00488 -0.00101
F8 -0.00637 0.00770 -0.00009
F9 -0.00286 0.00043 -0.00323
F10 -0.00237 -0.00693 -0.00041
F11 -0.00515 0.00022 0.00029
F12 -0.00118 -0.00022 0.00211
F13 0.03194 0.00441 -0.00048
F14 -0.00350 0.00781 0.00499
F15 0.00053 0.00003 0.00889
F16 0.00083 0.00633 0.00070
F17 -0.01373 -0.00070 -0.00502
F18 0.00916 0.00128 -0.00177
F19 0.00035 -0.00226 -0.00016
F20 -0.00689 -0.00751 0.00018
F21 0.00480 -0.00116 -0.00314
F22 0.00178 -0.00880 -0.00031
F23 0.00221 0.00050 -0.00066
F24 0.00242 -0.00006 0.00096
K1 -0.00071 0.00725 0.00139
K2 -0.00129 -0.00041 -0.00004
K3 -0.00081 -0.00656 0.00093
K4 0.00015 -0.00022 0.00022
K5 0.00034 0.00859 -0.00066
K6 -0.00116 0.00257 0.00130
K7 0.00022 -0.00936 -0.00151
K8 0.00009 -0.00142 -0.00026
Mn1 0.00603 -0.00016 0.00967
Co1 0.00344 -0.00052 -0.00373
Co2 -0.01077 0.00091 0.00861
Cu1 -0.00112 -0.00003 -0.00624
Cu2 0.00525 0.00004 0.00213
Zn1 -0.00676 -0.00071 -0.00386
Zn2 -0.00219 0.00136 0.00195
Pt1 0.00021 -0.00048 -0.01213

F13 moved by -0.00666 0.01344 0.00001
F1 -0.00023 -0.00051 0.00040
F2 0.01111 0.00055 -0.00197
F3 0.00024 0.00080 -0.00078
F4 -0.00077 0.01149 0.00046
F5 0.01668 0.00047 0.00483
F6 -0.00672 -0.00139 -0.00053
F7 -0.00006 0.00318 -0.00049
F8 -0.02015 0.00986 -0.00031
F9 -0.00218 0.00071 -0.00029
F10 -0.00181 -0.00589 -0.00023
F11 -0.00528 0.00012 -0.00135
F12 -0.00038 -0.00014 0.00019
F13 0.01361 -0.15036 -0.00042
F14 -0.01631 0.00880 0.00381
F15 0.00010 0.00490 -0.00759
F16 0.00043 0.00538 -0.00027
F17 -0.01563 -0.00109 -0.00436
F18 0.00578 0.00637 0.01520
F19 0.00035 0.00322 -0.00012
F20 0.01399 0.00277 -0.00134
F21 0.00453 0.00696 0.01835
F22 0.00128 -0.01045 -0.00096
F23 0.00217 0.00039 -0.00218
F24 0.00107 0.00645 -0.01732
K1 -0.00233 0.00376 0.00130
K2 -0.00097 0.00369 -0.00062
K3 -0.00036 -0.00257 0.00005
K4 -0.00187 -0.00388 0.00023
K5 0.00211 0.00609 -0.00063
K6 -0.00014 0.00666 0.00179
K7 0.00048 -0.00529 -0.00038
K8 0.00182 -0.00380 -0.00015
Mn1 0.00259 -0.00119 0.00954
Co1 -0.00027 -0.00164 -0.00405
Co2 -0.00313 0.05109 0.00860
Cu1 -0.00072 -0.00001 -0.01200
Cu2 0.00448 -0.00095 0.00395
Zn1 -0.00188 0.04307 -0.00451
Zn2 -0.00106 0.00261 0.01219
Pt1 -0.00050 -0.00025 -0.01787

F13 moved by 0.00666 -0.01344 -0.00001
F1 0.00291 0.00787 -0.00005
F2 -0.01579 -0.00435 -0.00285
F3 0.00139 0.00032 0.00321
F4 0.00014 0.00749 -0.00065
F5 0.01325 0.00104 0.00331
F6 -0.00577 -0.00189 -0.00341
F7 -0.00049 -0.01407 -0.00024
F8 0.02218 -0.01069 0.00051
F9 -0.00118 0.00040 -0.00602
F10 -0.00112 -0.00808 -0.00052
F11 -0.00508 0.00020 0.00200
F12 0.00049 -0.00027 0.00399
F13 -0.01607 0.15973 0.00098
F14 0.01992 -0.00873 0.00728
F15 -0.00323 -0.00366 0.02410
F16 -0.00015 0.00747 0.00163
F17 -0.01199 -0.00156 -0.00671
F18 0.00778 -0.00519 -0.01929
F19 0.00016 -0.00766 -0.00035
F20 -0.01346 -0.00249 0.00031
F21 -0.00091 -0.00780 -0.02283
F22 0.00068 -0.00746 0.00040
F23 0.00193 0.00048 0.00098
F24 -0.00155 -0.00662 0.01936
K1 0.00089 0.00869 0.00135
K2 0.00004 -0.00452 -0.00274
K3 0.00045 -0.01049 -0.00117
K4 0.00203 0.00153 -0.00029
K5 -0.00134 0.01283 -0.00053
K6 0.00166 -0.00158 0.00186
K7 0.00042 -0.01308 0.00133
K8 -0.00153 0.00303 -0.00014
Mn1 -0.00270 0.00078 0.01045
Co1 -0.00655 0.00071 -0.00353
Co2 0.00516 -0.04324 0.00622
Cu1 -0.00140 -0.00004 -0.00089
Cu2 0.00339 0.00097 0.00028
Zn1 0.00513 -0.04948 -0.00290
Zn2 -0.00034 0.00025 -0.00787
Pt1 0.00070 -0.00087 -0.00634

F13 moved by -0.00001 -0.00676 0.01339
F1 0.00140 0.00592 -0.00128
F2 -0.00952 -0.00416 -0.00497
F3 0.00076 -0.00009 0.00238
F4 -0.00029 0.00941 0.00095
F5 0.01491 0.00134 0.00463
F6 -0.00638 -0.00112 -0.00270
F7 0.00040 -0.01016 -0.00192
F8 0.01013 -0.00379 -0.00229
F9 -0.00157 0.00089 -0.00435
F10 -0.00145 -0.00699 0.00061
F11 -0.00501 -0.00054 0.00267
F12 0.00001 -0.00080 0.00326
F13 -0.00069 0.08220 -0.03055
F14 0.01088 -0.00343 0.00431
F15 -0.00229 -0.00795 0.02120
F16 0.00015 0.00666 0.00305
F17 -0.01375 -0.00072 -0.00497
F18 0.00686 0.00488 -0.00579
F19 0.00030 -0.00501 -0.00124
F20 -0.00899 -0.00340 -0.00226
F21 0.00178 0.00408 -0.00574
F22 0.00101 -0.00916 0.00225
F23 0.00195 -0.00025 0.00160
F24 -0.00037 -0.01060 0.01693
K1 0.00014 0.00786 0.00104
K2 -0.00182 -0.00236 -0.00111
K3 -0.00104 -0.00858 0.00026
K4 0.00091 0.00034 -0.00019
K5 -0.00052 0.01113 -0.00080
K6 0.00129 0.00043 0.00351
K7 0.00218 -0.01126 0.00078
K8 -0.00058 0.00110 -0.00036
Mn1 -0.00051 0.00028 0.01174
Co1 -0.00330 0.00019 -0.00247
Co2 -0.00079 -0.02236 0.01741
Cu1 -0.00125 -0.00132 -0.00736
Cu2 0.00392 0.00115 -0.00038
Zn1 0.00178 -0.02456 0.00437
Zn2 -0.00094 0.00285 -0.00929
Pt1 0.00036 -0.00209 -0.01272

F13 moved by 0.00001 0.00676 -0.01339
F1 0.00128 0.00144 0.00162
F2 0.00470 0.00042 0.00018
F3 0.00088 0.00123 0.00007
F4 -0.00034 0.00961 -0.00113
F5 0.01502 0.00016 0.00351
F6 -0.00611 -0.00214 -0.00127
F7 -0.00101 -0.00075 0.00122
F8 -0.00861 0.00324 0.00245
F9 -0.00180 0.00020 -0.00195
F10 -0.00148 -0.00700 -0.00137
F11 -0.00533 0.00086 -0.00202
F12 0.00009 0.00037 0.00090
F13 -0.00202 -0.07300 0.03111
F14 -0.00687 0.00328 0.00687
F15 -0.00086 0.00948 -0.00472
F16 0.00013 0.00623 -0.00167
F17 -0.01387 -0.00194 -0.00610
F18 0.00672 -0.00375 0.00137
F19 0.00023 0.00047 0.00075
F20 0.00957 0.00362 0.00118
F21 0.00192 -0.00488 0.00171
F22 0.00095 -0.00880 -0.00282
F23 0.00213 0.00112 -0.00280
F24 -0.00007 0.01016 -0.01486
K1 -0.00157 0.00460 0.00163
K2 0.00083 0.00153 -0.00232
K3 0.00120 -0.00449 -0.00129
K4 -0.00076 -0.00269 0.00012
K5 0.00128 0.00780 -0.00033
K6 0.00033 0.00466 0.00003
K7 -0.00132 -0.00713 0.00023
K8 0.00088 -0.00188 0.00004
Mn1 0.00035 -0.00071 0.00826
Co1 -0.00343 -0.00107 -0.00510
Co2 0.00265 0.02577 -0.00227
Cu1 -0.00087 0.00130 -0.00557
Cu2 0.00395 -0.00114 0.00461
Zn1 0.00189 0.02280 -0.01221
Zn2 -0.00045 0.00001 0.01361
Pt1 -0.00014 0.00095 -0.01146

F14 moved by 0.01500 -0.00001 -0.00001
F1 0.00666 0.01902 -0.00119
F2 0.01178 -0.00207 -0.00165
F3 0.00780 0.00026 0.01747
F4 -0.00027 0.00982 -0.00010
F5 0.01698 0.00070 0.00377
F6 -0.00315 -0.00198 -0.01732
F7 0.00418 0.01102 0.00212
F8 0.00113 -0.00049 0.00015
F9 -0.00161 0.00173 -0.00203
F10 -0.00145 -0.00440 0.00049
F11 -0.00216 0.00023 -0.00007
F12 0.00001 0.00086 0.00343
F13 0.00417 -0.01307 0.00137
F14 -0.21728 0.00058 0.00543
F15 0.00738 -0.00041 -0.01110
F16 0.00004 0.00644 0.00024
F17 -0.01557 -0.00146 -0.00586
F18 0.01038 0.00054 0.01716
F19 0.00503 -0.01746 -0.00115
F20 0.00041 0.00008 -0.00048
F21 0.00176 -0.00192 -0.00201
F22 0.00091 -0.01170 -0.00156
F23 -0.00065 0.00053 -0.00076
F24 -0.00026 -0.00145 0.00072
K1 -0.00314 0.00619 0.00130
K2 0.00360 -0.00088 -0.00194
K3 -0.00286 -0.00655 -0.00058
K4 -0.00336 -0.00115 -0.00011
K5 0.00376 0.00984 -0.00014
K6 -0.00250 0.00275 0.00199
K7 0.00440 -0.00950 0.00077
K8 0.00457 0.00007 -0.00049
Mn1 0.06904 -0.00119 0.00290
Co1 -0.00316 -0.00955 -0.00432
Co2 0.08899 0.00413 0.01282
Cu1 -0.00143 0.00100 -0.00238
Cu2 0.00439 -0.00092 -0.00390
Zn1 0.00205 0.00948 -0.00359
Zn2 -0.00016 0.00247 0.00796
Pt1 -0.00030 -0.00163 -0.01716

F14 moved by -0.01500 0.00001 0.00001
F1 -0.00398 -0.01189 0.00156
F2 -0.01657 -0.00161 -0.00316
F3 -0.00621 0.00088 -0.01530
F4 -0.00035 0.00918 -0.00008
F5 0.01296 0.00081 0.00438
F6 -0.00929 -0.00128 0.01354
F7 -0.00480 -0.02169 -0.00279
F8 0.00040 -0.00012 0.00004
F9 -0.00175 -0.00063 -0.00428
F10 -0.00147 -0.00958 -0.00125
F11 -0.00822 0.00009 0.00070
F12 0.00010 -0.00128 0.00073
F13 -0.00683 0.02193 -0.00085
F14 0.21987 -0.00096 0.00361
F15 -0.01045 0.00162 0.02740
F16 0.00023 0.00641 0.00114
F17 -0.01204 -0.00121 -0.00521
F18 0.00314 0.00060 -0.02127
F19 -0.00448 0.01311 0.00068
F20 0.00017 0.00014 -0.00057
F21 0.00193 0.00111 -0.00219
F22 0.00104 -0.00622 0.00099
F23 0.00476 0.00035 -0.00042
F24 -0.00018 0.00131 0.00107
K1 0.00170 0.00624 0.00133
K2 -0.00445 0.00000 -0.00137
K3 0.00289 -0.00649 -0.00062
K4 0.00352 -0.00121 0.00007
K5 -0.00299 0.00915 -0.00094
K6 0.00394 0.00236 0.00176
K7 -0.00344 -0.00894 0.00017
K8 -0.00428 -0.00081 0.00016
Mn1 -0.07726 0.00091 0.01819
Co1 -0.00358 0.00866 -0.00324
Co2 -0.07769 -0.00177 0.00316
Cu1 -0.00070 -0.00104 -0.01053
Cu2 0.00343 0.00093 0.00815
Zn1 0.00165 -0.01001 -0.00389
Zn2 -0.00120 0.00039 -0.00360
Pt1 0.00052 0.00051 -0.00706

F14 moved by -0.00666 0.01344 0.00001
F1 0.00459 0.00134 -0.00009
F2 -0.00893 -0.00394 -0.00360
F3 -0.00239 -0.00148 -0.00625
F4 -0.00057 0.00934 -0.00081
F5 0.01409 0.00112 0.00451
F6 -0.00773 -0.00356 0.00499
F7 0.00377 -0.00759 -0.00016
F8 0.00054 0.00203 0.00025
F9 -0.00093 0.00137 -0.00362
F10 -0.00090 -0.00813 -0.00012
F11 -0.00650 0.00035 0.00065
F12 0.00048 0.00012 0.00139
F13 -0.01059 0.01754 -0.00091
F14 0.09962 -0.02734 0.00355
F15 -0.00518 -0.00164 0.01605
F16 0.00033 0.00647 0.00020
F17 -0.01305 -0.00077 -0.00590
F18 0.00544 -0.00149 -0.01060
F19 -0.00753 0.00941 0.00083
F20 0.00028 0.00234 -0.00071
F21 0.00100 0.00183 -0.00208
F22 0.00033 -0.00786 0.00099
F23 0.00320 -0.00023 -0.00078
F24 -0.00064 0.00157 0.00092
K1 0.00035 0.00611 0.00057
K2 -0.00205 0.00427 0.00026
K3 0.00131 -0.00667 0.00009
K4 0.00159 -0.00148 0.00056
K5 -0.00107 0.00828 -0.00383
K6 0.00214 0.00240 0.00113
K7 -0.00126 -0.00996 0.00362
K8 -0.00179 0.00325 -0.00117
Mn1 -0.03459 0.00530 0.01348
Co1 -0.00493 -0.00202 -0.00340
Co2 -0.03399 0.00968 0.00741
Cu1 -0.00006 -0.00093 -0.00833
Cu2 0.00337 0.00077 0.00496
Zn1 0.00326 -0.01061 -0.00378
Zn2 -0.00046 0.00141 -0.00013
Pt1 -0.00049 -0.00063 -0.00991

F14 moved by 0.00666 -0.01344 -0.00001
F1 -0.00191 0.00609 0.00043
F2 0.00417 0.00028 -0.00120
F3 0.00405 0.00257 0.00870
F4 -0.00007 0.00964 0.00062
F5 0.01583 0.00038 0.00362
F6 -0.00473 0.00027 -0.00898
F7 -0.00435 -0.00340 -0.00057
F8 0.00102 -0.00262 -0.00004
F9 -0.00244 -0.00027 -0.00269
F10 -0.00204 -0.00585 -0.00064
F11 -0.00388 -0.00003 0.00001
F12 -0.00038 -0.00054 0.00279
F13 0.00822 -0.00862 0.00146
F14 -0.09569 0.02725 0.00783
F15 0.00198 0.00294 0.00069
F16 -0.00004 0.00638 0.00117
F17 -0.01456 -0.00188 -0.00518
F18 0.00808 0.00266 0.00618
F19 0.00785 -0.01380 -0.00128
F20 0.00027 -0.00214 -0.00032
F21 0.00269 -0.00264 -0.00212
F22 0.00164 -0.01004 -0.00156
F23 0.00091 0.00110 -0.00041
F24 0.00020 -0.00170 0.00089
K1 -0.00178 0.00635 0.00208
K2 0.00118 -0.00544 -0.00386
K3 -0.00130 -0.00638 -0.00129
K4 -0.00141 -0.00084 -0.00061
K5 0.00181 0.01069 0.00270
K6 -0.00070 0.00267 0.00260
K7 0.00224 -0.00848 -0.00271
K8 0.00207 -0.00372 0.00060
Mn1 0.03326 -0.00617 0.00669
Co1 -0.00180 0.00114 -0.00417
Co2 0.03701 -0.00704 0.00762
Cu1 -0.00206 0.00090 -0.00453
Cu2 0.00450 -0.00075 -0.00075
Zn1 0.00043 0.01008 -0.00372
Zn2 -0.00093 0.00145 0.00441
Pt1 0.00070 -0.00049 -0.01425

F14 moved by -0.00001 -0.00676 0.01339
F1 -0.00220 -0.00005 -0.00129
F2 -0.00214 -0.00153 -0.00404
F3 0.00726 0.00146 0.00519
F4 -0.00003 0.00754 0.00155
F5 0.01498 0.00084 0.00488
F6 -0.01188 -0.00044 0.00497
F7 -0.00274 -0.00711 -0.00295
F8 0.00075 -0.00153 -0.00071
F9 -0.00197 -0.00008 -0.00283
F10 -0.00121 -0.00525 0.00036
F11 -0.00547 0.00029 0.00146
F12 -0.00013 -0.00068 0.00291
F13 0.00269 0.00047 -0.00144
F14 0.00260 0.01153 -0.02522
F15 -0.00967 0.00218 0.01246
F16 -0.00009 0.00490 0.00213
F17 -0.01387 -0.00204 -0.00390
F18 0.01462 0.00190 0.00709
F19 0.00256 -0.00340 -0.00259
F20 0.00029 -0.00107 -0.00108
F21 0.00204 -0.00101 -0.00272
F22 0.00069 -0.00719 0.00069
F23 0.00221 0.00049 0.00200
F24 -0.00010 -0.00060 0.00141
K1 -0.00065 0.00557 0.00130
K2 -0.00038 -0.00078 0.00146
K3 -0.00002 -0.00579 -0.00120
K4 0.00010 -0.00046 -0.00012
K5 0.00035 0.00680 -0.00057
K6 0.00079 0.00201 0.00241
K7 0.00047 -0.00556 -0.00284
K8 0.00009 -0.00296 0.00311
Mn1 -0.00830 -0.00287 0.01635
Co1 -0.00265 0.00255 -0.00297
Co2 0.00743 -0.00194 0.01698
Cu1 -0.00101 0.00025 -0.00995
Cu2 0.00324 0.00002 -0.00171
Zn1 0.00110 0.00277 -0.00251
Zn2 0.00022 0.00117 -0.00162
Pt1 0.00009 -0.00041 -0.01623

F14 moved by 0.00001 0.00676 -0.01339
F1 0.00486 0.00747 0.00161
F2 -0.00264 -0.00216 -0.00080
F3 -0.00575 -0.00036 -0.00274
F4 -0.00063 0.01145 -0.00173
F5 0.01495 0.00067 0.00327
F6 -0.00073 -0.00279 -0.00890
F7 0.00213 -0.00390 0.00224
F8 0.00078 0.00095 0.00092
F9 -0.00139 0.00118 -0.00346
F10 -0.00172 -0.00872 -0.00112
F11 -0.00491 0.00002 -0.00081
F12 0.00022 0.00025 0.00125
F13 -0.00532 0.00874 0.00191
F14 0.00141 -0.01220 0.03699
F15 0.00667 -0.00097 0.00426
F16 0.00039 0.00795 -0.00076
F17 -0.01374 -0.00059 -0.00719
F18 -0.00084 -0.00071 -0.01136
F19 -0.00201 -0.00125 0.00213
F20 0.00029 0.00127 0.00003
F21 0.00164 0.00021 -0.00144
F22 0.00127 -0.01072 -0.00126
F23 0.00190 0.00036 -0.00322
F24 -0.00033 0.00046 0.00035
K1 -0.00078 0.00689 0.00137
K2 -0.00047 -0.00009 -0.00475
K3 0.00004 -0.00726 0.00002
K4 0.00006 -0.00187 0.00005
K5 0.00042 0.01213 -0.00054
K6 0.00065 0.00305 0.00130
K7 0.00049 -0.01287 0.00382
K8 0.00019 0.00276 -0.00387
Mn1 0.00871 0.00250 0.00345
Co1 -0.00408 -0.00342 -0.00460
Co2 -0.00627 0.00418 -0.00220
Cu1 -0.00110 -0.00030 -0.00295
Cu2 0.00465 0.00002 0.00594
Zn1 0.00258 -0.00330 -0.00498
Zn2 -0.00164 0.00171 0.00595
Pt1 0.00011 -0.00073 -0.00797

F15 moved by 0.01500 -0.00001 -0.00001
F1 0.00264 0.00367 0.00034
F2 0.00190 -0.00151 0.00588
F3 0.00402 0.00059 0.00113
F4 0.00108 0.00941 -0.00022
F5 0.01489 0.00123 0.00409
F6 -0.00547 -0.00161 -0.00205
F7 -0.00222 -0.00686 -0.00095
F8 0.00076 -0.00100 0.00016
F9 -0.00160 0.00061 -0.00321
F10 -0.00020 -0.00706 -0.00051
F11 0.00144 0.00007 -0.00972
F12 0.00104 -0.00027 0.00196
F13 -0.00344 0.00545 -0.00016
F14 0.01087 0.00036 -0.00323
F15 -0.03822 0.00011 0.01471
F16 -0.00250 0.00508 0.00139
F17 -0.01382 -0.00209 -0.00575
F18 0.00486 -0.00038 -0.00237
F19 0.00146 -0.00229 -0.00011
F20 0.00023 0.00063 -0.00034
F21 0.00201 0.00005 -0.00212
F22 -0.00158 -0.00764 0.00032
F23 0.01020 0.00037 0.00697
F24 -0.00103 -0.00003 0.00089
K1 -0.00067 0.00544 0.00043
K2 -0.00090 -0.00321 -0.00165
K3 0.00014 -0.00657 -0.00052
K4 0.00254 -0.00114 -0.00014
K5 0.00035 0.01028 0.00040
K6 0.00395 0.00178 0.00190
K7 0.00035 -0.00911 0.00036
K8 -0.00090 0.00268 -0.00024
Mn1 -0.00673 -0.00019 0.00966
Co1 -0.00357 0.00010 -0.00389
Co2 0.01235 0.00265 -0.00079
Cu1 -0.00116 -0.00038 -0.00626
Cu2 -0.00256 0.00005 0.00266
Zn1 0.00204 -0.00059 -0.00398
Zn2 0.00741 0.00148 0.00696
Pt1 0.00010 -0.00018 -0.01179

F15 moved by -0.01500 0.00001 0.00001
F1 0.00003 0.00368 0.00002
F2 -0.00672 -0.00218 -0.01052
F3 -0.00237 0.00055 0.00130
F4 -0.00171 0.00959 0.00002
F5 0.01503 0.00028 0.00405
F6 -0.00702 -0.00165 -0.00188
F7 0.00163 -0.00415 0.00019
F8 0.00077 0.00041 0.00004
F9 -0.00178 0.00048 -0.00311
F10 -0.00273 -0.00693 -0.00026
F11 -0.01180 0.00024 0.01014
F12 -0.00094 -0.00016 0.00220
F13 0.00078 0.00380 0.00063
F14 -0.00697 -0.00050 0.01464
F15 0.03465 0.00118 0.00209
F16 0.00279 0.00766 0.00004
F17 -0.01379 -0.00056 -0.00534
F18 0.00870 0.00152 -0.00198
F19 -0.00092 -0.00227 -0.00035
F20 0.00036 -0.00042 -0.00070
F21 0.00170 -0.00085 -0.00206
F22 0.00355 -0.01016 -0.00084
F23 -0.00615 0.00050 -0.00836
F24 0.00059 -0.00011 0.00089
K1 -0.00076 0.00701 0.00223
K2 -0.00008 0.00228 -0.00163
K3 -0.00010 -0.00648 -0.00067
K4 -0.00218 -0.00098 0.00009
K5 0.00042 0.00864 -0.00154
K6 -0.00229 0.00304 0.00183
K7 0.00060 -0.00928 0.00052
K8 0.00108 -0.00339 -0.00007
Mn1 0.00658 -0.00025 0.01030
Co1 -0.00316 -0.00095 -0.00369
Co2 -0.01028 -0.00045 0.01505
Cu1 -0.00096 0.00031 -0.00663
Cu2 0.01043 -0.00002 0.00160
Zn1 0.00165 0.00002 -0.00352
Zn2 -0.00867 0.00140 -0.00214
Pt1 0.00011 -0.00090 -0.01238

F15 moved by -0.00666 0.01344 0.00001
F1 0.00053 0.00388 -0.00046
F2 -0.00400 -0.00409 -0.00564
F3 -0.00065 -0.00058 0.00123
F4 -0.00085 0.00936 -0.00061
F5 0.01603 0.00139 0.00404
F6 -0.00669 -0.00124 -0.00094
F7 0.00050 -0.00072 0.00542
F8 -0.00040 0.00118 -0.00009
F9 -0.00186 0.00253 -0.00305
F10 -0.00210 -0.00644 0.00026
F11 -0.00886 -0.00265 0.00491
F12 -0.00039 0.00000 0.00254
F13 0.00010 0.00874 -0.00596
F14 -0.00284 -0.00302 0.00973
F15 0.01387 -0.02731 0.00521
F16 0.00084 0.01402 -0.00775
F17 -0.01482 0.00016 -0.00531
F18 0.00673 -0.00052 -0.00314
F19 -0.00015 -0.00197 0.00035
F20 0.00148 0.00088 -0.00055
F21 0.00220 0.00177 -0.00240
F22 0.00268 -0.00253 0.00680
F23 -0.00109 -0.00194 -0.00405
F24 0.00018 -0.00029 0.00047
K1 -0.00150 0.00655 0.00076
K2 -0.00270 0.00051 -0.00153
K3 -0.00004 -0.00644 0.00032
K4 -0.00093 0.00106 0.00002
K5 0.00119 0.00901 -0.00197
K6 -0.00104 0.00547 0.00188
K7 0.00058 -0.00916 0.00123
K8 0.00306 -0.00245 -0.00001
Mn1 0.00304 0.00089 0.00983
Co1 -0.00303 -0.00373 -0.00411
Co2 -0.00234 0.00963 0.01089
Cu1 -0.00114 -0.00342 -0.00689
Cu2 0.00691 0.00095 0.00180
Zn1 0.00152 -0.00354 -0.00320
Zn2 -0.00426 0.00846 0.00214
Pt1 0.00033 -0.00440 -0.01197

F15 moved by 0.00666 -0.01344 -0.00001
F1 0.00216 0.00350 0.00082
F2 -0.00088 0.00043 0.00081
F3 0.00229 0.00172 0.00121
F4 0.00021 0.00960 0.00042
F5 0.01390 0.00012 0.00409
F6 -0.00580 -0.00202 -0.00301
F7 -0.00107 -0.01020 -0.00604
F8 0.00193 -0.00177 0.00031
F9 -0.00149 -0.00143 -0.00326
F10 -0.00083 -0.00751 -0.00103
F11 -0.00162 0.00301 -0.00424
F12 0.00049 -0.00042 0.00165
F13 -0.00280 0.00042 0.00660
F14 0.00693 0.00284 0.00141
F15 -0.01753 0.02897 0.01176
F16 -0.00053 -0.00114 0.00894
F17 -0.01279 -0.00281 -0.00579
F18 0.00684 0.00167 -0.00123
F19 0.00068 -0.00261 -0.00082
F20 -0.00090 -0.00068 -0.00048
F21 0.00148 -0.00258 -0.00179
F22 -0.00076 -0.01537 -0.00750
F23 0.00529 0.00278 0.00285
F24 -0.00062 0.00015 0.00132
K1 0.00007 0.00591 0.00190
K2 0.00182 -0.00140 -0.00176
K3 0.00006 -0.00661 -0.00152
K4 0.00115 -0.00334 -0.00008
K5 -0.00042 0.00991 0.00082
K6 0.00298 -0.00093 0.00185
K7 0.00038 -0.00922 -0.00034
K8 -0.00289 0.00183 -0.00029
Mn1 -0.00320 -0.00133 0.01016
Co1 -0.00371 0.00285 -0.00349
Co2 0.00431 -0.00749 0.00330
Cu1 -0.00097 0.00339 -0.00598
Cu2 0.00096 -0.00093 0.00243
Zn1 0.00218 0.00302 -0.00431
Zn2 0.00291 -0.00559 0.00270
Pt1 -0.00013 0.00327 -0.01218

F15 moved by -0.00001 -0.00676 0.01339
F1 0.00150 0.00180 0.00061
F2 0.01388 -0.00067 0.00468
F3 0.00076 0.00122 -0.00309
F4 -0.00047 0.00478 0.00003
F5 0.01491 0.00058 0.00447
F6 -0.00625 -0.00129 0.00299
F7 -0.00021 0.00679 0.00161
F8 0.00110 -0.00099 0.00035
F9 -0.00157 -0.00019 -0.00632
F10 -0.00154 -0.00332 -0.00069
F11 -0.02534 0.00120 0.00945
F12 -0.00012 0.00004 0.00561
F13 -0.00204 -0.01391 0.00847
F14 -0.01481 0.00045 0.00911
F15 0.00469 0.01451 -0.17444
F16 0.00104 -0.01605 0.01160
F17 -0.01379 -0.00167 -0.00582
F18 0.00716 0.00072 0.00702
F19 0.00030 -0.00032 -0.00038
F20 0.00002 -0.00041 -0.00016
F21 0.00166 -0.00176 -0.00645
F22 0.00147 0.00586 0.00224
F23 0.01948 0.00115 0.00486
F24 -0.00012 -0.00063 0.00620
K1 -0.00190 0.00439 -0.00183
K2 0.00077 -0.00014 0.00279
K3 -0.00013 -0.00457 -0.00468
K4 -0.00018 -0.00242 0.00426
K5 0.00147 0.00773 -0.00348
K6 0.00101 0.00118 0.00642
K7 0.00066 -0.00753 -0.00324
K8 -0.00087 -0.00028 0.00410
Mn1 -0.00069 -0.00097 0.01006
Co1 -0.00350 -0.00248 -0.00405
Co2 -0.00644 -0.00128 0.08322
Cu1 -0.00080 -0.00155 -0.00641
Cu2 0.00476 0.00019 0.00320
Zn1 0.00205 0.00548 -0.00504
Zn2 0.00244 -0.00038 0.04651
Pt1 -0.00028 0.00474 -0.01364

F15 moved by 0.00001 0.00676 -0.01339
F1 0.00118 0.00555 -0.00028
F2 -0.01843 -0.00298 -0.00946
F3 0.00086 -0.00008 0.00553
F4 -0.00016 0.01423 -0.00020
F5 0.01504 0.00094 0.00367
F6 -0.00624 -0.00197 -0.00693
F7 -0.00037 -0.01764 -0.00243
F8 0.00044 0.00039 -0.00016
F9 -0.00179 0.00129 0.00004
F10 -0.00139 -0.01066 -0.00006
F11 0.01533 -0.00094 -0.00889
F12 0.00023 -0.00046 -0.00145
F13 -0.00065 0.02268 -0.00778
F14 0.01864 -0.00057 0.00199
F15 -0.00688 -0.01330 0.18972
F16 -0.00079 0.02945 -0.01052
F17 -0.01384 -0.00097 -0.00524
F18 0.00642 0.00046 -0.01136
F19 0.00024 -0.00424 -0.00011
F20 0.00056 0.00060 -0.00089
F21 0.00204 0.00095 0.00226
F22 0.00049 -0.02384 -0.00273
F23 -0.01562 -0.00031 -0.00607
F24 -0.00032 0.00047 -0.00430
K1 0.00046 0.00805 0.00448
K2 -0.00169 -0.00078 -0.00606
K3 0.00013 -0.00847 0.00348
K4 0.00042 0.00017 -0.00431
K5 -0.00069 0.01119 0.00233
K6 0.00053 0.00380 -0.00271
K7 0.00032 -0.01084 0.00412
K8 0.00110 -0.00042 -0.00441
Mn1 0.00052 0.00054 0.00997
Co1 -0.00323 0.00160 -0.00351
Co2 0.00760 0.00397 -0.06104
Cu1 -0.00133 0.00149 -0.00651
Cu2 0.00310 -0.00018 0.00098
Zn1 0.00164 -0.00594 -0.00244
Zn2 -0.00427 0.00268 -0.04789
Pt1 0.00049 -0.00593 -0.01061

F16 moved by 0.01500 -0.00001 -0.00001
F1 0.00230 0.00367 0.00012
F2 -0.00245 -0.00173 -0.00244
F3 0.00214 0.00049 0.00125
F4 0.00267 0.00947 -0.00009
F5 0.01656 0.00372 0.00420
F6 -0.00534 -0.00185 -0.00195
F7 -0.00083 -0.00546 -0.00035
F8 0.00073 -0.00090 -0.00052
F9 -0.00268 0.00074 -0.00317
F10 -0.00405 -0.00670 -0.00036
F11 0.00261 -0.00911 0.00000
F12 0.00137 -0.00019 0.00209
F13 -0.00202 0.00456 0.00025
F14 0.00193 0.00010 0.00538
F15 -0.00424 0.00011 0.00905
F16 -0.02450 0.00679 0.00032
F17 -0.01236 -0.00376 -0.00548
F18 0.00570 0.00020 -0.00175
F19 0.00110 -0.00229 -0.00024
F20 0.00024 0.00073 0.00006
F21 0.00259 -0.00027 -0.00205
F22 0.00045 -0.00891 -0.00027
F23 0.01031 0.01014 -0.00085
F24 -0.00277 -0.00010 0.00086
K1 -0.00072 0.00541 0.00097
K2 -0.00041 -0.00123 -0.00155
K3 0.00157 -0.00683 -0.00015
K4 0.00117 -0.00172 -0.00074
K5 0.00034 0.01033 -0.00020
K6 0.00069 0.00333 0.00181
K7 0.00220 -0.00889 0.00031
K8 0.00111 0.00011 0.00084
Mn1 -0.00145 -0.00020 0.00996
Co1 -0.00363 -0.00042 -0.00381
Co2 0.00215 0.00101 0.00722
Cu1 -0.00486 -0.00002 -0.00672
Cu2 -0.00274 0.00000 0.00200
Zn1 0.00201 -0.00026 -0.00376
Zn2 0.00568 0.00137 0.00213
Pt1 0.00747 -0.00147 -0.01215

F16 moved by -0.01500 0.00001 0.00001
F1 0.00038 0.00368 0.00021
F2 -0.00235 -0.00196 -0.00238
F3 -0.00051 0.00063 0.00119
F4 -0.00330 0.00952 -0.00010
F5 0.01333 -0.00210 0.00394
F6 -0.00715 -0.00140 -0.00199
F7 0.00023 -0.00547 -0.00038
F8 0.00080 0.00031 0.00072
F9 -0.00069 0.00036 -0.00326
F10 0.00112 -0.00725 -0.00039
F11 -0.01294 0.00919 0.00065
F12 -0.00127 -0.00024 0.00209
F13 -0.00065 0.00459 0.00026
F14 0.00211 -0.00023 0.00576
F15 0.00106 0.00120 0.00754
F16 0.02481 0.00657 0.00113
F17 -0.01520 0.00121 -0.00559
F18 0.00788 0.00094 -0.00246
F19 -0.00056 -0.00226 -0.00022
F20 0.00035 -0.00053 -0.00110
F21 0.00111 -0.00053 -0.00213
F22 0.00151 -0.00900 -0.00031
F23 -0.00626 -0.00951 -0.00035
F24 0.00233 0.00002 0.00103
K1 -0.00071 0.00704 0.00168
K2 -0.00045 0.00039 -0.00173
K3 -0.00137 -0.00621 -0.00121
K4 -0.00085 -0.00061 0.00083
K5 0.00042 0.00860 -0.00095
K6 0.00076 0.00175 0.00192
K7 -0.00144 -0.00948 0.00038
K8 -0.00098 -0.00087 -0.00101
Mn1 0.00129 -0.00023 0.01004
Co1 -0.00310 -0.00045 -0.00373
Co2 -0.00030 0.00121 0.00770
Cu1 0.00273 -0.00005 -0.00618
Cu2 0.01060 0.00006 0.00223
Zn1 0.00167 -0.00028 -0.00376
Zn2 -0.00708 0.00208 0.00220
Pt1 -0.00726 -0.00070 -0.01205

F16 moved by -0.00666 0.01344 0.00001
F1 0.00078 0.00475 0.00085
F2 -0.00235 -0.00191 -0.00375
F3 0.00018 0.00110 0.00016
F4 -0.00167 0.00133 -0.00015
F5 0.02726 -0.00017 0.00348
F6 -0.00667 -0.00145 -0.00308
F7 -0.00003 -0.00625 -0.00093
F8 -0.00170 -0.00002 0.00170
F9 -0.00077 0.00107 0.01714
F10 -0.00041 0.00402 -0.00030
F11 -0.03130 0.01209 0.00087
F12 -0.00060 0.00016 0.00375
F13 -0.00095 0.00357 -0.00003
F14 0.00206 -0.00008 0.00415
F15 -0.00159 0.00786 -0.01111
F16 0.01086 -0.18469 0.00060
F17 -0.02700 0.00029 -0.00475
F18 0.00555 0.00165 -0.02309
F19 -0.00011 -0.00108 0.00039
F20 0.00293 -0.00022 0.00068
F21 0.00148 -0.00050 -0.00073
F22 0.00119 -0.00354 -0.00035
F23 0.02240 0.00460 -0.00105
F24 0.00068 0.00675 0.01901
K1 -0.00271 0.00360 0.00169
K2 -0.00239 -0.00308 -0.00186
K3 0.00042 -0.00277 -0.00178
K4 0.00012 0.00278 0.00112
K5 0.00250 0.00590 -0.00064
K6 0.00267 -0.00083 0.00159
K7 -0.00131 -0.00561 -0.00053
K8 -0.00078 0.00301 0.00024
Mn1 0.00064 -0.00107 0.01133
Co1 -0.00282 -0.00043 -0.00930
Co2 -0.00059 0.00209 0.01771
Cu1 0.00058 0.00018 -0.00642
Cu2 0.00717 -0.00146 0.00219
Zn1 0.00164 -0.00005 -0.00962
Zn2 -0.00362 0.04907 0.00256
Pt1 -0.00166 0.09932 -0.01156

F16 moved by 0.00666 -0.01344 -0.00001
F1 0.00189 0.00262 -0.00049
F2 -0.00242 -0.00179 -0.00107
F3 0.00146 0.00005 0.00229
F4 0.00104 0.01765 -0.00003
F5 0.00279 0.00160 0.00465
F6 -0.00582 -0.00183 -0.00091
F7 -0.00057 -0.00467 0.00018
F8 0.00323 -0.00057 -0.00150
F9 -0.00259 -0.00004 -0.02308
F10 -0.00243 -0.01827 -0.00045
F11 0.02154 -0.01206 -0.00023
F12 0.00071 -0.00058 0.00042
F13 -0.00172 0.00557 0.00056
F14 0.00195 -0.00005 0.00698
F15 -0.00160 -0.00665 0.02811
F16 -0.01100 0.19666 0.00072
F17 -0.00080 -0.00295 -0.00631
F18 0.00800 -0.00055 0.01837
F19 0.00065 -0.00349 -0.00088
F20 -0.00235 0.00042 -0.00171
F21 0.00222 -0.00032 -0.00341
F22 0.00075 -0.01418 -0.00023
F23 -0.01842 -0.00360 -0.00015
F24 -0.00116 -0.00692 -0.01751
K1 0.00128 0.00883 0.00096
K2 0.00153 0.00221 -0.00142
K3 -0.00032 -0.01028 0.00052
K4 0.00012 -0.00510 -0.00112
K5 -0.00173 0.01301 -0.00049
K6 -0.00122 0.00590 0.00211
K7 0.00217 -0.01277 0.00131
K8 0.00097 -0.00376 -0.00046
Mn1 -0.00080 0.00064 0.00868
Co1 -0.00390 -0.00045 0.00170
Co2 0.00244 0.00012 -0.00275
Cu1 -0.00267 -0.00020 -0.00646
Cu2 0.00062 0.00145 0.00203
Zn1 0.00205 -0.00048 0.00212
Zn2 0.00188 -0.05265 0.00175
Pt1 0.00232 -0.09252 -0.01258

F16 moved by -0.00001 -0.00676 0.01339
F1 0.00133 0.00334 0.00097
F2 -0.00205 -0.00248 -0.00058
F3 0.00093 -0.00020 0.00148
F4 -0.00032 0.01358 -0.00128
F5 0.00842 0.00032 0.00342
F6 -0.00606 -0.00220 -0.00148
F7 -0.00031 -0.00494 0.00147
F8 0.00111 0.00034 0.00058
F9 -0.00190 0.00313 -0.01183
F10 -0.00143 -0.01266 -0.00381
F11 0.00594 -0.00358 -0.00255
F12 0.00010 0.00023 0.00109
F13 -0.00139 0.00410 0.00228
F14 0.00159 -0.00078 0.00743
F15 -0.00037 -0.01112 0.02525
F16 -0.00022 0.10214 -0.02085
F17 -0.00787 -0.00134 -0.00680
F18 0.00762 -0.00276 0.00937
F19 0.00027 -0.00212 0.00081
F20 -0.00006 0.00076 -0.00011
F21 0.00198 0.00016 -0.00251
F22 0.00098 -0.01164 -0.00114
F23 -0.01030 -0.00407 -0.00320
F24 -0.00017 0.00411 -0.00151
K1 -0.00001 0.00744 0.00105
K2 0.00061 0.00127 -0.00174
K3 -0.00008 -0.00798 0.00131
K4 -0.00097 -0.00349 0.00079
K5 -0.00040 0.01079 -0.00077
K6 -0.00035 0.00430 0.00179
K7 0.00075 -0.01073 0.00268
K8 0.00100 -0.00256 0.00063
Mn1 -0.00010 0.00107 0.00792
Co1 -0.00354 -0.00182 -0.00343
Co2 0.00155 0.00240 -0.00267
Cu1 -0.00078 -0.00012 -0.00532
Cu2 0.00392 0.00072 0.00320
Zn1 0.00190 -0.00152 -0.00473
Zn2 -0.00074 -0.02465 0.00775
Pt1 -0.00051 -0.04745 -0.00479

F16 moved by 0.00001 0.00676 -0.01339
F1 0.00135 0.00401 -0.00063
F2 -0.00271 -0.00121 -0.00423
F3 0.00071 0.00133 0.00093
F4 -0.00032 0.00540 0.00109
F5 0.02150 0.00118 0.00473
F6 -0.00643 -0.00106 -0.00246
F7 -0.00028 -0.00595 -0.00219
F8 0.00041 -0.00092 -0.00038
F9 -0.00147 -0.00199 0.00548
F10 -0.00150 -0.00133 0.00313
F11 -0.01633 0.00394 0.00315
F12 0.00000 -0.00066 0.00310
F13 -0.00128 0.00501 -0.00177
F14 0.00241 0.00064 0.00371
F15 -0.00276 0.01198 -0.00818
F16 0.00050 -0.08913 0.02191
F17 -0.01972 -0.00133 -0.00427
F18 0.00593 0.00404 -0.01376
F19 0.00027 -0.00243 -0.00127
F20 0.00065 -0.00055 -0.00093
F21 0.00172 -0.00096 -0.00168
F22 0.00098 -0.00623 0.00055
F23 0.01439 0.00497 0.00193
F24 -0.00027 -0.00424 0.00341
K1 -0.00143 0.00500 0.00158
K2 -0.00145 -0.00211 -0.00153
K3 0.00027 -0.00506 -0.00267
K4 0.00124 0.00115 -0.00072
K5 0.00117 0.00812 -0.00039
K6 0.00178 0.00079 0.00195
K7 0.00004 -0.00763 -0.00197
K8 -0.00082 0.00180 -0.00081
Mn1 -0.00006 -0.00150 0.01208
Co1 -0.00319 0.00093 -0.00413
Co2 0.00030 -0.00019 0.01755
Cu1 -0.00134 0.00008 -0.00757
Cu2 0.00395 -0.00069 0.00104
Zn1 0.00179 0.00100 -0.00280
Zn2 -0.00065 0.02635 -0.00380
Pt1 0.00071 0.04744 -0.01898

F17 moved by 0.01500 -0.00001 -0.00001
F1 0.00128 0.00542 0.00103
F2 -0.00051 -0.00181 -0.00240
F3 0.00078 0.00168 0.00146
F4 0.00530 0.02624 0.00079
F5 0.03106 0.00090 0.00529
F6 -0.00228 -0.00153 0.01181
F7 -0.00029 -0.00547 -0.00029
F8 -0.00141 -0.00027 0.00002
F9 0.00087 0.00045 0.01058
F10 0.00034 0.00718 -0.00065
F11 -0.00475 0.00001 0.00034
F12 0.00001 0.00087 0.00264
F13 -0.00141 0.00251 -0.00072
F14 0.00025 -0.00009 0.00547
F15 -0.00159 -0.00051 0.00781
F16 0.00153 -0.00758 0.00030
F17 -0.25964 -0.00185 -0.01074
F18 0.00659 0.00042 -0.01553
F19 0.00024 -0.00195 -0.00043
F20 0.00271 0.00010 -0.00070
F21 0.01050 -0.00056 -0.01740
F22 0.00709 -0.02529 0.00068
F23 0.00202 0.00017 -0.00061
F24 -0.00025 -0.00121 0.00074
K1 -0.00319 0.00610 0.00132
K2 -0.00301 -0.00044 -0.00165
K3 -0.00204 -0.00638 -0.00055
K4 -0.00276 -0.00107 -0.00009
K5 0.00358 0.00965 -0.00092
K6 0.00360 0.00334 0.00271
K7 0.00326 -0.00928 0.00021
K8 0.00332 -0.00114 0.00062
Mn1 -0.00027 -0.00107 0.00688
Co1 -0.00299 -0.00122 -0.00770
Co2 0.00060 0.00185 0.01109
Cu1 0.11175 0.00119 0.00333
Cu2 0.00409 -0.00777 0.00176
Zn1 0.00222 0.00047 0.00068
Zn2 -0.00050 0.00956 0.00242
Pt1 0.08401 -0.00166 -0.01938

F17 moved by -0.01500 0.00001 0.00001
F1 0.00139 0.00193 -0.00069
F2 -0.00429 -0.00189 -0.00244
F3 0.00085 -0.00055 0.00099
F4 -0.00589 -0.00762 -0.00098
F5 -0.00204 0.00060 0.00282
F6 -0.01009 -0.00174 -0.01611
F7 -0.00033 -0.00545 -0.00044
F8 0.00295 -0.00032 0.00016
F9 -0.00428 0.00064 -0.01666
F10 -0.00333 -0.02097 -0.00011
F11 -0.00564 0.00028 0.00031
F12 0.00009 -0.00130 0.00152
F13 -0.00125 0.00665 0.00124
F14 0.00378 -0.00003 0.00566
F15 -0.00157 0.00177 0.00890
F16 -0.00130 0.02026 0.00108
F17 0.23920 -0.00046 0.00216
F18 0.00689 0.00072 0.01102
F19 0.00032 -0.00263 -0.00004
F20 -0.00215 0.00011 -0.00032
F21 -0.00685 -0.00025 0.01371
F22 -0.00510 0.00774 -0.00127
F23 0.00210 0.00073 -0.00059
F24 -0.00019 0.00108 0.00102
K1 0.00177 0.00632 0.00136
K2 0.00218 -0.00045 -0.00166
K3 0.00208 -0.00664 -0.00061
K4 0.00295 -0.00123 0.00000
K5 -0.00283 0.00933 -0.00028
K6 -0.00218 0.00177 0.00104
K7 -0.00231 -0.00916 0.00062
K8 -0.00306 0.00033 -0.00090
Mn1 0.00010 0.00065 0.01317
Co1 -0.00370 0.00034 0.00013
Co2 0.00126 0.00036 0.00383
Cu1 -0.12818 -0.00145 -0.01788
Cu2 0.00378 0.00785 0.00246
Zn1 0.00143 -0.00100 -0.00822
Zn2 -0.00090 -0.00676 0.00190
Pt1 -0.07561 0.00041 -0.00569

F17 moved by -0.00666 0.01344 0.00001
F1 0.00192 0.00283 0.00038
F2 -0.00319 -0.00147 -0.00206
F3 0.00150 0.00114 0.00081
F4 0.00553 0.00870 0.00033
F5 0.00771 -0.00602 0.00355
F6 -0.00791 -0.00395 -0.00802
F7 -0.00043 -0.00544 -0.00093
F8 0.00180 -0.00072 -0.00008
F9 -0.00285 -0.00029 -0.00931
F10 0.00020 -0.01321 -0.00053
F11 -0.00449 0.00204 0.00022
F12 0.00042 0.00004 0.00215
F13 -0.00186 0.00545 0.00128
F14 0.00268 0.00044 0.00514
F15 -0.00226 0.00228 0.00883
F16 -0.00266 0.01310 0.00111
F17 0.09672 -0.03047 -0.00341
F18 0.00679 -0.00007 0.00384
F19 0.00047 -0.00255 -0.00078
F20 -0.00087 0.00032 -0.00024
F21 -0.00206 -0.00273 0.00471
F22 -0.01022 0.00462 -0.00162
F23 0.00108 0.00235 -0.00044
F24 -0.00058 0.00120 0.00071
K1 0.00060 0.00611 0.00183
K2 0.00100 -0.00058 -0.00218
K3 0.00072 -0.00675 -0.00127
K4 0.00111 -0.00143 0.00046
K5 -0.00143 0.00924 0.00163
K6 -0.00059 0.00714 0.00449
K7 -0.00030 -0.00973 -0.00157
K8 -0.00112 0.00420 -0.00261
Mn1 -0.00078 -0.00022 0.01146
Co1 -0.00390 0.00011 -0.00210
Co2 0.00186 0.00033 0.00568
Cu1 -0.05344 0.01469 -0.01106
Cu2 0.00271 -0.00070 0.00224
Zn1 0.00205 -0.00020 -0.00559
Zn2 0.00044 -0.00655 0.00211
Pt1 -0.03628 0.00672 -0.00896

F17 moved by 0.00666 -0.01344 -0.00001
F1 0.00076 0.00453 -0.00003
F2 -0.00160 -0.00222 -0.00275
F3 0.00014 0.00000 0.00162
F4 -0.00619 0.01036 -0.00051
F5 0.02211 0.00752 0.00458
F6 -0.00453 0.00065 0.00413
F7 -0.00016 -0.00548 0.00021
F8 -0.00027 0.00014 0.00027
F9 -0.00052 0.00140 0.00302
F10 -0.00310 -0.00079 -0.00024
F11 -0.00585 -0.00172 0.00043
F12 -0.00032 -0.00046 0.00203
F13 -0.00080 0.00369 -0.00077
F14 0.00134 -0.00058 0.00601
F15 -0.00090 -0.00102 0.00788
F16 0.00305 -0.00030 0.00025
F17 -0.12330 0.02792 -0.00783
F18 0.00677 0.00122 -0.00818
F19 0.00007 -0.00202 0.00030
F20 0.00145 -0.00012 -0.00081
F21 0.00580 0.00187 -0.00892
F22 0.01180 -0.02217 0.00100
F23 0.00299 -0.00148 -0.00077
F24 0.00015 -0.00133 0.00105
K1 -0.00202 0.00635 0.00082
K2 -0.00184 -0.00026 -0.00110
K3 -0.00071 -0.00631 0.00008
K4 -0.00095 -0.00091 -0.00052
K5 0.00219 0.00975 -0.00282
K6 0.00208 -0.00180 -0.00049
K7 0.00128 -0.00871 0.00241
K8 0.00142 -0.00529 0.00261
Mn1 0.00062 -0.00021 0.00851
Co1 -0.00283 -0.00100 -0.00546
Co2 -0.00001 0.00189 0.00922
Cu1 0.04951 -0.01531 -0.00206
Cu2 0.00516 0.00072 0.00199
Zn1 0.00164 -0.00033 -0.00187
Zn2 -0.00185 0.00938 0.00222
Pt1 0.03752 -0.00755 -0.01534

F17 moved by -0.00001 -0.00676 0.01339
F1 0.00155 0.00465 0.00090
F2 -0.00205 -0.00175 -0.00157
F3 0.00060 0.00013 0.00115
F4 -0.00406 0.00791 -0.00270
F5 0.01633 0.00416 -0.00251
F6 0.00167 -0.00051 0.00652
F7 -0.00010 -0.00614 0.00073
F8 0.00103 -0.00031 0.00213
F9 0.00149 0.00098 -0.00366
F10 -0.00264 -0.00793 -0.00113
F11 -0.00550 -0.00072 -0.00024
F12 -0.00006 -0.00051 0.00230
F13 -0.00151 0.00554 0.00100
F14 0.00177 -0.00084 0.00721
F15 -0.00142 0.00019 0.00801
F16 0.00132 0.00700 -0.00030
F17 -0.01911 0.01319 -0.03776
F18 0.00438 0.00098 -0.00054
F19 0.00000 -0.00343 0.00130
F20 -0.00001 0.00017 0.00034
F21 -0.00719 0.00079 0.00295
F22 0.00565 -0.01367 -0.00201
F23 0.00245 -0.00059 -0.00134
F24 -0.00009 -0.00053 0.00155
K1 -0.00104 0.00692 0.00076
K2 -0.00034 -0.00075 -0.00112
K3 -0.00011 -0.00712 -0.00075
K4 0.00035 -0.00069 0.00001
K5 0.00103 0.01159 -0.00224
K6 0.00078 0.00278 0.00464
K7 0.00076 -0.01102 0.00082
K8 0.00009 -0.00501 0.00480
Mn1 -0.00012 0.00003 0.00634
Co1 -0.00403 -0.00058 -0.00577
Co2 0.00082 0.00121 0.00533
Cu1 0.01084 -0.00774 0.00999
Cu2 0.00451 0.00188 0.00306
Zn1 0.00250 -0.00032 -0.00729
Zn2 -0.00129 0.00384 0.00313
Pt1 -0.00918 -0.00380 -0.00384

F17 moved by 0.00001 0.00676 -0.01339
F1 0.00113 0.00271 -0.00055
F2 -0.00273 -0.00194 -0.00325
F3 0.00102 0.00101 0.00126
F4 0.00343 0.01121 0.00248
F5 0.01368 -0.00267 0.01069
F6 -0.01438 -0.00280 -0.01059
F7 -0.00048 -0.00478 -0.00146
F8 0.00050 -0.00026 -0.00192
F9 -0.00476 0.00013 -0.00267
F10 -0.00026 -0.00609 0.00038
F11 -0.00487 0.00105 0.00090
F12 0.00017 0.00010 0.00190
F13 -0.00115 0.00360 -0.00049
F14 0.00224 0.00068 0.00395
F15 -0.00174 0.00105 0.00866
F16 -0.00102 0.00589 0.00166
F17 -0.00856 -0.01528 0.02598
F18 0.00929 0.00014 -0.00377
F19 0.00052 -0.00113 -0.00177
F20 0.00060 0.00003 -0.00138
F21 0.01070 -0.00155 -0.00708
F22 -0.00373 -0.00434 0.00148
F23 0.00166 0.00145 0.00012
F24 -0.00036 0.00040 0.00025
K1 -0.00040 0.00554 0.00187
K2 -0.00052 -0.00009 -0.00214
K3 0.00013 -0.00594 -0.00046
K4 -0.00019 -0.00165 -0.00005
K5 -0.00025 0.00743 0.00095
K6 0.00068 0.00231 -0.00092
K7 0.00021 -0.00736 0.00004
K8 0.00025 0.00367 -0.00463
Mn1 -0.00002 -0.00045 0.01366
Co1 -0.00272 -0.00032 -0.00181
Co2 0.00100 0.00103 0.00959
Cu1 -0.01204 0.00764 -0.02265
Cu2 0.00336 -0.00189 0.00117
Zn1 0.00121 -0.00023 -0.00020
Zn2 -0.00010 -0.00096 0.00120
Pt1 0.00859 0.00264 -0.02018

F18 moved by 0.01500 -0.00001 -0.00001
F1 0.00247 0.00387 0.00044
F2 0.00491 -0.00134 -0.00935
F3 0.00150 0.00064 0.00129
F4 0.00056 0.00953 -0.00037
F5 0.01759 0.00081 0.00623
F6 -0.00260 -0.00164 -0.00223
F7 -0.00262 -0.00385 -0.00117
F8 0.00064 -0.00092 0.00032
F9 -0.00526 0.00066 -0.00292
F10 -0.00242 -0.00503 -0.00037
F11 -0.00524 -0.00053 0.00002
F12 0.00038 0.00003 0.00210
F13 -0.00370 0.00232 -0.00081
F14 0.00563 0.00025 0.01429
F15 -0.00350 -0.00039 0.00825
F16 -0.00095 0.00458 0.00067
F17 -0.01393 -0.00139 -0.00826
F18 -0.01764 -0.00105 -0.00178
F19 0.00138 -0.00239 0.00003
F20 0.00026 0.00077 -0.00023
F21 0.00220 -0.00053 -0.00212
F22 0.00172 -0.00913 -0.00059
F23 0.00195 0.00098 -0.00075
F24 -0.00004 -0.00039 0.00094
K1 -0.00192 0.00368 0.00085
K2 -0.00035 -0.00106 -0.00225
K3 -0.00116 -0.00399 -0.00116
K4 -0.00020 -0.00124 0.00010
K5 0.00330 0.00851 -0.00031
K6 0.00066 0.00304 0.00257
K7 0.00414 -0.00751 0.00049
K8 0.00038 -0.00008 -0.00035
Mn1 -0.00628 -0.00020 0.00902
Co1 -0.00347 -0.00095 -0.00436
Co2 0.01225 0.00266 -0.00497
Cu1 -0.00487 -0.00001 -0.00550
Cu2 0.00378 -0.00048 0.00237
Zn1 0.00185 0.00060 -0.00410
Zn2 -0.00063 0.00194 0.00264
Pt1 0.00926 -0.00078 0.00153

F18 moved by -0.01500 0.00001 0.00001
F1 0.00021 0.00347 -0.00011
F2 -0.00963 -0.00234 0.00431
F3 0.00014 0.00049 0.00113
F4 -0.00120 0.00946 0.00019
F5 0.01231 0.00069 0.00201
F6 -0.00993 -0.00162 -0.00171
F7 0.00201 -0.00718 0.00048
F8 0.00089 0.00034 -0.00013
F9 0.00187 0.00043 -0.00338
F10 -0.00052 -0.00906 -0.00039
F11 -0.00514 0.00085 0.00065
F12 -0.00029 -0.00047 0.00207
F13 0.00102 0.00692 0.00136
F14 -0.00160 -0.00038 -0.00334
F15 0.00034 0.00163 0.00846
F16 0.00123 0.00837 0.00071
F17 -0.01364 -0.00127 -0.00271
F18 0.03201 0.00223 -0.00230
F19 -0.00084 -0.00216 -0.00051
F20 0.00031 -0.00057 -0.00083
F21 0.00150 -0.00027 -0.00205
F22 0.00024 -0.00877 0.00004
F23 0.00216 -0.00011 -0.00044
F24 -0.00040 0.00026 0.00084
K1 0.00055 0.00879 0.00180
K2 -0.00050 0.00022 -0.00103
K3 0.00125 -0.00909 -0.00003
K4 0.00038 -0.00110 -0.00016
K5 -0.00272 0.01065 -0.00081
K6 0.00079 0.00204 0.00115
K7 -0.00338 -0.01114 0.00042
K8 -0.00011 -0.00068 0.00004
Mn1 0.00611 -0.00022 0.01103
Co1 -0.00326 0.00011 -0.00318
Co2 -0.01069 -0.00042 0.02048
Cu1 0.00276 -0.00003 -0.00744
Cu2 0.00409 0.00054 0.00184
Zn1 0.00184 -0.00116 -0.00337
Zn2 -0.00077 0.00089 0.00166
Pt1 -0.00932 -0.00034 -0.02655

F18 moved by -0.00666 0.01344 0.00001
F1 0.00099 0.00381 0.00055
F2 -0.00628 -0.00407 0.00080
F3 0.00050 0.00072 0.00153
F4 -0.00052 0.00951 -0.00047
F5 0.01383 0.00006 0.00311
F6 -0.00795 -0.00287 -0.00190
F7 0.00193 0.00061 -0.00836
F8 -0.00035 0.00117 -0.00022
F9 -0.00005 -0.00235 -0.00405
F10 -0.00069 -0.00682 0.00236
F11 -0.00591 0.00144 0.00067
F12 0.00036 0.00148 0.00233
F13 -0.00095 0.01103 0.00773
F14 0.00043 -0.00231 0.00192
F15 -0.00158 -0.00044 0.00778
F16 0.00029 0.00823 -0.00219
F17 -0.01385 -0.00202 -0.00423
F18 0.01670 -0.02317 -0.00171
F19 -0.00047 -0.00208 -0.00083
F20 0.00146 0.00108 -0.00048
F21 0.00171 0.00006 -0.00150
F22 0.00046 -0.00890 0.00040
F23 0.00280 0.00105 -0.00073
F24 -0.00074 0.00209 0.00064
K1 -0.00254 0.00658 0.00115
K2 -0.00099 -0.00015 -0.00210
K3 0.00287 -0.00856 0.00013
K4 0.00005 -0.00111 0.00054
K5 -0.00240 0.01347 -0.00093
K6 0.00131 0.00225 0.00076
K7 0.00079 -0.00593 0.00051
K8 0.00025 -0.00050 0.00083
Mn1 0.00288 0.00089 0.01036
Co1 -0.00374 -0.00404 -0.00339
Co2 -0.00253 0.00912 0.01437
Cu1 0.00072 0.00077 -0.00708
Cu2 0.00372 -0.00179 0.00175
Zn1 0.00215 -0.00404 -0.00381
Zn2 -0.00037 -0.00097 0.00225
Pt1 -0.00422 0.00669 -0.01830

F18 moved by 0.00666 -0.01344 -0.00001
F1 0.00169 0.00356 -0.00021
F2 0.00143 0.00042 -0.00563
F3 0.00114 0.00042 0.00091
F4 -0.00011 0.00949 0.00030
F5 0.01605 0.00146 0.00505
F6 -0.00455 -0.00040 -0.00205
F7 -0.00246 -0.01149 0.00744
F8 0.00189 -0.00176 0.00039
F9 -0.00332 0.00346 -0.00226
F10 -0.00222 -0.00726 -0.00302
F11 -0.00446 -0.00111 0.00000
F12 -0.00024 -0.00190 0.00186
F13 -0.00174 -0.00194 -0.00741
F14 0.00367 0.00214 0.00922
F15 -0.00158 0.00170 0.00895
F16 -0.00001 0.00470 0.00368
F17 -0.01370 -0.00065 -0.00682
F18 -0.00241 0.02374 -0.00237
F19 0.00100 -0.00250 0.00033
F20 -0.00088 -0.00088 -0.00056
F21 0.00198 -0.00087 -0.00269
F22 0.00149 -0.00902 -0.00095
F23 0.00131 -0.00017 -0.00047
F24 0.00027 -0.00223 0.00114
K1 0.00112 0.00589 0.00151
K2 0.00014 -0.00070 -0.00118
K3 -0.00279 -0.00458 -0.00132
K4 0.00013 -0.00123 -0.00060
K5 0.00269 0.00599 -0.00018
K6 0.00013 0.00283 0.00296
K7 0.00009 -0.01251 0.00038
K8 0.00003 -0.00027 -0.00113
Mn1 -0.00305 -0.00131 0.00966
Co1 -0.00301 0.00315 -0.00415
Co2 0.00422 -0.00680 0.00129
Cu1 -0.00284 -0.00080 -0.00583
Cu2 0.00413 0.00182 0.00245
Zn1 0.00155 0.00352 -0.00364
Zn2 -0.00100 0.00382 0.00202
Pt1 0.00428 -0.00773 -0.00687

F18 moved by -0.00001 -0.00676 0.01339
F1 0.00126 0.00623 0.00018
F2 -0.01704 -0.00163 0.00072
F3 0.00102 0.00105 0.00535
F4 -0.00042 0.00728 0.00007
F5 0.02628 0.00107 0.00333
F6 -0.00594 -0.00096 -0.00677
F7 -0.00179 -0.02795 0.00867
F8 0.00044 -0.00083 0.00074
F9 -0.00055 0.00157 0.00445
F10 -0.00109 0.01355 -0.00074
F11 -0.00599 -0.00051 0.00027
F12 -0.00022 -0.00094 -0.00087
F13 -0.00141 0.01879 0.00176
F14 0.01905 0.00109 0.01469
F15 -0.00133 0.00033 0.01734
F16 0.00062 -0.01475 0.00338
F17 -0.02568 -0.00085 -0.00392
F18 0.00675 0.01316 -0.20947
F19 0.00046 -0.00432 0.00006
F20 0.00065 -0.00057 -0.00030
F21 0.00175 0.00010 0.00203
F22 0.00103 -0.00731 -0.00043
F23 0.00273 -0.00015 -0.00016
F24 0.00000 -0.00103 -0.00260
K1 0.00097 0.00724 0.00559
K2 -0.00229 -0.00286 -0.00508
K3 -0.00049 -0.00681 0.00329
K4 -0.00007 0.00099 -0.00381
K5 0.00010 0.00901 0.00365
K6 0.00242 0.00046 -0.00128
K7 -0.00160 -0.01253 0.00446
K8 0.00029 0.00211 -0.00448
Mn1 -0.00118 -0.00107 0.01048
Co1 -0.00303 0.00575 -0.00606
Co2 -0.00902 -0.00102 0.07660
Cu1 -0.00085 -0.00042 -0.00547
Cu2 0.00430 -0.00251 0.00188
Zn1 0.00155 -0.00291 -0.00398
Zn2 -0.00099 0.00649 0.00019
Pt1 0.00936 -0.00435 0.08645

F18 moved by 0.00001 0.00676 -0.01339
F1 0.00142 0.00113 0.00019
F2 0.01237 -0.00207 -0.00549
F3 0.00061 0.00009 -0.00290
F4 -0.00022 0.01169 -0.00027
F5 0.00379 0.00044 0.00474
F6 -0.00652 -0.00231 0.00279
F7 0.00124 0.01752 -0.00961
F8 0.00108 0.00025 -0.00053
F9 -0.00280 -0.00037 -0.01098
F10 -0.00184 -0.02722 -0.00009
F11 -0.00438 0.00081 0.00036
F12 0.00033 0.00052 0.00504
F13 -0.00129 -0.00969 -0.00111
F14 -0.01528 -0.00127 -0.00363
F15 -0.00185 0.00089 -0.00063
F16 -0.00033 0.02719 -0.00200
F17 -0.00211 -0.00179 -0.00718
F18 0.00504 -0.01229 0.20543
F19 0.00008 -0.00024 -0.00052
F20 -0.00006 0.00078 -0.00073
F21 0.00195 -0.00090 -0.00618
F22 0.00094 -0.01059 -0.00016
F23 0.00136 0.00102 -0.00106
F24 -0.00044 0.00089 0.00436
K1 -0.00235 0.00527 -0.00294
K2 0.00144 0.00202 0.00179
K3 0.00058 -0.00631 -0.00446
K4 0.00022 -0.00332 0.00375
K5 0.00059 0.01000 -0.00477
K6 -0.00097 0.00461 0.00499
K7 0.00243 -0.00600 -0.00359
K8 0.00002 -0.00288 0.00417
Mn1 0.00102 0.00065 0.00948
Co1 -0.00370 -0.00668 -0.00153
Co2 0.01194 0.00279 -0.06912
Cu1 -0.00128 0.00039 -0.00738
Cu2 0.00357 0.00253 0.00237
Zn1 0.00213 0.00236 -0.00353
Zn2 -0.00041 -0.00358 0.00418
Pt1 -0.00826 0.00368 -0.10302

F19 moved by 0.01500 -0.00001 -0.00001
F1 0.00192 0.00378 0.00017
F2 0.00302 0.00485 -0.00277
F3 -0.00107 0.00085 0.00157
F4 -0.00107 0.00947 -0.00007
F5 0.01494 0.00087 0.00397
F6 -0.00858 -0.00228 -0.00127
F7 0.00315 -0.00553 -0.00034
F8 0.00894 0.00867 0.00037
F9 -0.00033 0.00047 -0.00308
F10 -0.00065 -0.00696 -0.00040
F11 -0.00524 0.00088 0.00098
F12 0.00112 -0.00018 0.00206
F13 -0.00141 0.00462 0.00033
F14 0.00677 -0.00636 0.00498
F15 -0.00039 0.00075 0.00844
F16 0.00097 0.00640 0.00067
F17 -0.01386 -0.00112 -0.00573
F18 0.00790 0.00030 -0.00208
F19 -0.03018 -0.00170 -0.00022
F20 0.00813 -0.00801 -0.00126
F21 -0.00125 -0.00115 -0.00110
F22 0.00028 -0.00897 -0.00026
F23 0.00202 -0.00026 -0.00134
F24 -0.00300 -0.00011 0.00075
K1 -0.00034 0.00628 0.00353
K2 -0.00046 0.00058 -0.00153
K3 0.00005 -0.00751 -0.00084
K4 0.00090 -0.00134 -0.00138
K5 0.00108 0.00941 -0.00224
K6 0.00076 0.00156 0.00181
K7 0.00045 -0.00821 0.00073
K8 0.00146 -0.00037 0.00118
Mn1 0.00674 0.00007 0.00995
Co1 -0.01055 -0.00055 -0.00390
Co2 -0.00509 0.00125 0.00711
Cu1 0.00027 -0.00006 -0.00683
Cu2 0.00393 0.00004 0.00202
Zn1 0.01058 -0.00135 -0.00379
Zn2 -0.00066 0.00144 0.00218
Pt1 -0.00117 -0.00055 -0.01216

F19 moved by -0.01500 0.00001 0.00001
F1 0.00076 0.00363 0.00017
F2 -0.00783 -0.00869 -0.00204
F3 0.00271 0.00032 0.00094
F4 0.00044 0.00954 -0.00011
F5 0.01501 0.00063 0.00418
F6 -0.00392 -0.00094 -0.00277
F7 -0.00375 -0.00539 -0.00038
F8 -0.00736 -0.00904 -0.00017
F9 -0.00304 0.00063 -0.00323
F10 -0.00228 -0.00701 -0.00035
F11 -0.00514 -0.00056 -0.00033
F12 -0.00102 -0.00024 0.00214
F13 -0.00125 0.00450 0.00018
F14 -0.00275 0.00610 0.00615
F15 -0.00277 0.00049 0.00824
F16 -0.00069 0.00643 0.00069
F17 -0.01377 -0.00153 -0.00535
F18 0.00567 0.00083 -0.00225
F19 0.03069 -0.00299 -0.00018
F20 -0.00758 0.00841 0.00024
F21 0.00497 0.00026 -0.00293
F22 0.00168 -0.00896 -0.00031
F23 0.00209 0.00113 0.00013
F24 0.00256 -0.00009 0.00089
K1 -0.00125 0.00616 -0.00076
K2 -0.00040 -0.00143 -0.00176
K3 -0.00002 -0.00554 -0.00035
K4 -0.00092 -0.00100 0.00116
K5 -0.00016 0.00951 0.00123
K6 0.00069 0.00352 0.00191
K7 0.00051 -0.01017 0.00015
K8 -0.00098 -0.00040 -0.00166
Mn1 -0.00690 0.00004 0.01005
Co1 0.00382 -0.00037 -0.00368
Co2 0.00694 0.00101 0.00782
Cu1 -0.00239 0.00002 -0.00607
Cu2 0.00394 -0.00002 0.00217
Zn1 -0.00687 0.00030 -0.00371
Zn2 -0.00074 0.00143 0.00219
Pt1 0.00138 -0.00057 -0.01203

F19 moved by -0.00666 0.01344 0.00001
F1 0.00127 0.01337 -0.00008
F2 0.00963 0.00007 -0.00309
F3 0.00189 0.00397 0.01404
F4 0.00010 0.00825 -0.00065
F5 0.01490 0.00061 0.00289
F6 -0.00641 0.00327 -0.01619
F7 -0.00178 -0.00955 -0.00067
F8 0.01566 0.00211 0.00032
F9 -0.00224 0.00061 -0.00507
F10 -0.00187 -0.00610 0.00005
F11 -0.00298 -0.00014 0.00137
F12 -0.00054 -0.00003 0.00486
F13 -0.00130 0.00992 0.00022
F14 -0.01364 0.00744 0.00715
F15 -0.00211 0.00089 0.01042
F16 -0.00024 0.00763 0.00146
F17 -0.01348 -0.00153 -0.00666
F18 0.00619 0.00085 -0.00416
F19 0.01434 -0.16854 -0.00002
F20 -0.02073 0.00977 0.00102
F21 0.00188 0.00763 -0.02325
F22 0.00137 -0.00906 -0.00087
F23 0.00003 0.00081 0.00102
F24 0.00094 0.00607 0.01974
K1 -0.00091 0.01006 0.00077
K2 0.00132 -0.00378 -0.00187
K3 -0.00170 -0.00885 -0.00048
K4 -0.00078 0.00284 0.00013
K5 0.00025 0.01338 0.00056
K6 -0.00102 0.00016 0.00182
K7 0.00226 -0.01245 0.00023
K8 0.00008 0.00354 -0.00128
Mn1 -0.00309 0.05203 0.01042
Co1 -0.00033 -0.00125 -0.00382
Co2 0.00351 0.00003 0.00770
Cu1 -0.00239 0.00098 0.00262
Cu2 0.00415 0.00036 -0.00357
Zn1 -0.00210 0.05456 -0.00264
Zn2 -0.00077 0.00144 -0.00370
Pt1 0.00072 -0.00135 -0.01055

F19 moved by 0.00666 -0.01344 -0.00001
F1 0.00140 -0.00602 0.00043
F2 -0.01448 -0.00367 -0.00172
F3 -0.00028 -0.00282 -0.01173
F4 -0.00073 0.01073 0.00049
F5 0.01502 0.00089 0.00525
F6 -0.00610 -0.00654 0.01243
F7 0.00118 -0.00137 -0.00006
F8 -0.01405 -0.00279 -0.00012
F9 -0.00114 0.00047 -0.00126
F10 -0.00106 -0.00788 -0.00082
F11 -0.00739 0.00046 -0.00072
F12 0.00064 -0.00040 -0.00069
F13 -0.00135 -0.00090 0.00030
F14 0.01797 -0.00773 0.00395
F15 -0.00104 0.00038 0.00626
F16 0.00052 0.00522 -0.00008
F17 -0.01413 -0.00112 -0.00441
F18 0.00739 0.00030 -0.00017
F19 -0.01364 0.16328 -0.00060
F20 0.02082 -0.00934 -0.00201
F21 0.00185 -0.00837 0.01870
F22 0.00060 -0.00883 0.00028
F23 0.00408 0.00007 -0.00222
F24 -0.00133 -0.00618 -0.01768
K1 -0.00059 0.00241 0.00195
K2 -0.00218 0.00294 -0.00140
K3 0.00173 -0.00420 -0.00072
K4 0.00088 -0.00518 -0.00026
K5 0.00058 0.00553 -0.00164
K6 0.00248 0.00492 0.00191
K7 -0.00130 -0.00593 0.00063
K8 0.00027 -0.00432 0.00090
Mn1 0.00257 -0.05808 0.00959
Co1 -0.00632 0.00041 -0.00374
Co2 -0.00173 0.00217 0.00722
Cu1 0.00027 -0.00101 -0.01551
Cu2 0.00371 -0.00035 0.00780
Zn1 0.00611 -0.04882 -0.00471
Zn2 -0.00063 0.00142 0.00802
Pt1 -0.00051 0.00023 -0.01364

F19 moved by -0.00001 -0.00676 0.01339
F1 0.00124 -0.00117 -0.00020
F2 -0.00993 -0.00459 -0.00423
F3 0.00087 0.00396 -0.00072
F4 -0.00039 0.00999 0.00230
F5 0.01504 0.00020 0.00588
F6 -0.00516 -0.01027 0.00969
F7 -0.00036 -0.00349 -0.00156
F8 -0.00815 -0.00337 -0.00278
F9 -0.00158 -0.00003 -0.00223
F10 -0.00146 -0.00721 0.00061
F11 -0.00503 0.00092 0.00108
F12 0.00009 0.00022 0.00134
F13 -0.00139 0.00191 -0.00069
F14 0.00806 -0.00182 0.00285
F15 -0.00147 0.00111 0.00747
F16 0.00014 0.00645 0.00166
F17 -0.01412 -0.00190 -0.00371
F18 0.00708 0.00003 -0.00113
F19 0.00001 0.08125 -0.02856
F20 0.00799 -0.00226 -0.00358
F21 0.00316 -0.01278 0.01513
F22 0.00089 -0.00968 0.00215
F23 0.00189 0.00116 0.00015
F24 -0.00019 0.00457 -0.00118
K1 0.00090 0.00433 0.00160
K2 -0.00135 0.00116 -0.00177
K3 0.00063 -0.00531 -0.00085
K4 -0.00113 -0.00326 0.00120
K5 -0.00132 0.00748 -0.00009
K6 0.00159 0.00402 0.00174
K7 -0.00022 -0.00788 0.00023
K8 0.00094 -0.00235 0.00115
Mn1 -0.00019 -0.02887 0.01612
Co1 -0.00315 -0.00006 -0.00248
Co2 0.00132 0.00155 0.00881
Cu1 -0.00045 0.00142 -0.01674
Cu2 0.00385 -0.00150 0.00107
Zn1 0.00195 -0.02469 0.00400
Zn2 -0.00064 0.00014 0.00080
Pt1 0.00015 0.00062 -0.01433

F19 moved by 0.00001 0.00676 -0.01339
F1 0.00144 0.00854 0.00054
F2 0.00515 0.00092 -0.00062
F3 0.00077 -0.00282 0.00322
F4 -0.00025 0.00896 -0.00248
F5 0.01488 0.00131 0.00226
F6 -0.00730 0.00675 -0.01344
F7 -0.00023 -0.00743 0.00083
F8 0.00965 0.00274 0.00302
F9 -0.00179 0.00113 -0.00406
F10 -0.00147 -0.00675 -0.00136
F11 -0.00535 -0.00060 -0.00043
F12 0.00001 -0.00064 0.00282
F13 -0.00127 0.00721 0.00122
F14 -0.00407 0.00173 0.00827
F15 -0.00169 0.00015 0.00924
F16 0.00015 0.00639 -0.00029
F17 -0.01347 -0.00076 -0.00736
F18 0.00649 0.00111 -0.00323
F19 0.00054 -0.08593 0.02823
F20 -0.00735 0.00241 0.00257
F21 0.00050 0.01237 -0.01966
F22 0.00107 -0.00818 -0.00272
F23 0.00222 -0.00028 -0.00136
F24 -0.00025 -0.00469 0.00283
K1 -0.00245 0.00810 0.00119
K2 0.00050 -0.00202 -0.00153
K3 -0.00059 -0.00772 -0.00033
K4 0.00116 0.00093 -0.00141
K5 0.00220 0.01142 -0.00091
K6 -0.00015 0.00105 0.00197
K7 0.00117 -0.01049 0.00066
K8 -0.00051 0.00159 -0.00162
Mn1 0.00003 0.02741 0.00353
Co1 -0.00358 -0.00083 -0.00508
Co2 0.00053 0.00067 0.00611
Cu1 -0.00167 -0.00145 0.00385
Cu2 0.00402 0.00153 0.00314
Zn1 0.00172 0.02519 -0.01108
Zn2 -0.00075 0.00270 0.00355
Pt1 0.00006 -0.00174 -0.00986

F20 moved by 0.01500 -0.00001 -0.00001
F1 0.00766 -0.01351 0.00039
F2 -0.00224 -0.00176 -0.00239
F3 0.00081 -0.00047 -0.00001
F4 -0.00030 0.00620 -0.00135
F5 0.01301 0.00065 0.00366
F6 -0.00634 -0.00303 -0.00160
F7 0.00557 0.01265 0.00066
F8 0.01111 0.00007 0.00001
F9 0.00338 0.00148 0.01607
F10 -0.00151 -0.00714 -0.00067
F11 -0.00182 0.00030 0.00068
F12 0.00555 -0.00091 -0.01619
F13 0.00587 0.02362 -0.00061
F14 0.00213 -0.00001 0.00561
F15 -0.00164 0.00193 0.00869
F16 0.00008 0.00934 0.00176
F17 -0.01137 -0.00142 -0.00593
F18 0.00676 0.00186 -0.00112
F19 0.00815 -0.02176 -0.00139
F20 -0.18311 0.00001 -0.00088
F21 0.00823 -0.00050 -0.02360
F22 0.00092 -0.00818 -0.00020
F23 -0.00068 0.00060 -0.00037
F24 0.00999 -0.00036 0.02405
K1 0.00393 0.00625 0.00151
K2 0.00379 -0.00067 -0.00158
K3 -0.00322 -0.00658 -0.00044
K4 0.00396 -0.00104 -0.00005
K5 -0.00318 0.00965 -0.00049
K6 -0.00243 0.00243 0.00184
K7 0.00474 -0.00921 0.00047
K8 -0.00265 -0.00044 -0.00026
Mn1 0.00017 0.00922 0.01013
Co1 0.05983 -0.00193 -0.00205
Co2 0.00147 -0.00867 0.00679
Cu1 -0.00119 0.00117 -0.00138
Cu2 0.00408 0.00098 0.00842
Zn1 0.05105 0.00043 -0.00671
Zn2 -0.00054 0.00024 -0.00394
Pt1 0.00008 -0.00150 -0.01736

F20 moved by -0.01500 0.00001 0.00001
F1 -0.00501 0.02116 -0.00002
F2 -0.00254 -0.00191 -0.00242
F3 0.00082 0.00161 0.00246
F4 -0.00033 0.01279 0.00116
F5 0.01693 0.00086 0.00448
F6 -0.00615 -0.00023 -0.00233
F7 -0.00618 -0.02385 -0.00141
F8 -0.00972 -0.00065 0.00018
F9 -0.00673 -0.00042 -0.02267
F10 -0.00140 -0.00684 -0.00009
F11 -0.00855 0.00002 -0.00002
F12 -0.00547 0.00050 0.02067
F13 -0.00848 -0.01413 0.00110
F14 0.00189 -0.00015 0.00553
F15 -0.00152 -0.00067 0.00799
F16 0.00019 0.00351 -0.00039
F17 -0.01624 -0.00124 -0.00515
F18 0.00681 -0.00073 -0.00322
F19 -0.00754 0.01683 0.00089
F20 0.18483 0.00024 0.00057
F21 -0.00452 -0.00031 0.01906
F22 0.00102 -0.00972 -0.00037
F23 0.00479 0.00027 -0.00085
F24 -0.01032 0.00021 -0.02179
K1 -0.00536 0.00615 0.00119
K2 -0.00466 -0.00012 -0.00176
K3 0.00325 -0.00650 -0.00077
K4 -0.00380 -0.00135 -0.00007
K5 0.00396 0.00929 -0.00067
K6 0.00388 0.00265 0.00189
K7 -0.00378 -0.00913 0.00045
K8 0.00294 -0.00031 -0.00004
Mn1 -0.00034 -0.00965 0.00986
Co1 -0.07489 0.00098 -0.00575
Co2 0.00038 0.01088 0.00813
Cu1 -0.00092 -0.00121 -0.01150
Cu2 0.00376 -0.00095 -0.00424
Zn1 -0.04024 -0.00088 -0.00131
Zn2 -0.00083 0.00262 0.00823
Pt1 0.00012 0.00037 -0.00680

F20 moved by -0.00666 0.01344 0.00001
F1 -0.00844 0.01616 0.00001
F2 -0.00235 0.00042 -0.00232
F3 0.00037 0.00193 0.00187
F4 -0.00095 0.01087 0.00116
F5 0.01583 0.00107 0.00383
F6 -0.00694 0.00035 -0.00218
F7 0.00416 -0.00808 -0.00020
F8 -0.00352 -0.00269 -0.00062
F9 -0.00403 -0.00230 -0.01213
F10 -0.00133 -0.00688 -0.00093
F11 -0.00669 0.00026 0.00037
F12 -0.00275 -0.00190 0.01030
F13 0.00223 0.00211 0.00014
F14 0.00195 0.00214 0.00550
F15 -0.00108 0.00106 0.00820
F16 0.00073 0.00509 0.00084
F17 -0.01489 -0.00107 -0.00518
F18 0.00740 0.00128 -0.00267
F19 -0.01040 0.01205 0.00088
F20 0.08184 -0.02966 -0.00103
F21 -0.00093 -0.00292 0.00708
F22 0.00089 -0.00931 -0.00108
F23 0.00329 0.00002 -0.00099
F24 -0.00479 -0.00286 -0.00929
K1 -0.00273 0.00894 0.00119
K2 -0.00240 -0.00073 0.00111
K3 0.00140 -0.00660 -0.00137
K4 -0.00168 -0.00157 -0.00265
K5 0.00198 0.00923 0.00008
K6 0.00210 0.00239 0.00253
K7 -0.00131 -0.00629 0.00104
K8 0.00145 -0.00040 -0.00095
Mn1 0.00148 -0.01027 0.01000
Co1 -0.03372 0.01029 -0.00312
Co2 -0.00065 -0.00032 0.00773
Cu1 -0.00033 -0.00077 -0.00863
Cu2 0.00428 -0.00025 -0.00085
Zn1 -0.01767 0.00744 -0.00274
Zn2 -0.00119 0.00221 0.00494
Pt1 -0.00052 -0.00048 -0.00968

F20 moved by 0.00666 -0.01344 -0.00001
F1 0.01080 -0.00858 0.00034
F2 -0.00247 -0.00412 -0.00250
F3 0.00127 -0.00079 0.00054
F4 0.00031 0.00812 -0.00134
F5 0.01409 0.00043 0.00432
F6 -0.00554 -0.00361 -0.00174
F7 -0.00476 -0.00273 -0.00053
F8 0.00503 0.00210 0.00080
F9 0.00071 0.00336 0.00587
F10 -0.00160 -0.00710 0.00017
F11 -0.00369 0.00005 0.00027
F12 0.00287 0.00144 -0.00615
F13 -0.00489 0.00693 0.00038
F14 0.00211 -0.00226 0.00563
F15 -0.00208 0.00019 0.00850
F16 -0.00045 0.00776 0.00053
F17 -0.01272 -0.00158 -0.00588
F18 0.00617 -0.00013 -0.00167
F19 0.01128 -0.01690 -0.00139
F20 -0.08115 0.02997 -0.00026
F21 0.00459 0.00215 -0.01123
F22 0.00108 -0.00860 0.00051
F23 0.00082 0.00085 -0.00023
F24 0.00431 0.00278 0.01105
K1 0.00129 0.00327 0.00169
K2 0.00152 -0.00004 -0.00446
K3 -0.00136 -0.00644 0.00018
K4 0.00186 -0.00086 0.00253
K5 -0.00122 0.00968 -0.00123
K6 -0.00064 0.00270 0.00120
K7 0.00227 -0.01187 0.00006
K8 -0.00118 -0.00038 0.00064
Mn1 -0.00164 0.00985 0.01000
Co1 0.02594 -0.01155 -0.00443
Co2 0.00250 0.00254 0.00720
Cu1 -0.00179 0.00074 -0.00429
Cu2 0.00359 0.00027 0.00511
Zn1 0.02231 -0.00765 -0.00483
Zn2 -0.00020 0.00065 -0.00060
Pt1 0.00074 -0.00064 -0.01453

F20 moved by -0.00001 -0.00676 0.01339
F1 0.00526 0.00052 -0.00210
F2 -0.00253 -0.00315 -0.00322
F3 0.00091 0.00018 0.00193
F4 -0.00057 0.01169 0.00090
F5 0.01503 0.00019 0.00574
F6 -0.00605 -0.00215 -0.00234
F7 -0.00352 -0.00817 -0.00277
F8 0.00014 0.00017 -0.00190
F9 0.00599 0.00215 0.00399
F10 -0.00165 -0.00867 0.00107
F11 -0.00486 0.00029 0.00149
F12 -0.00679 0.00113 0.00758
F13 -0.00535 0.00039 -0.00176
F14 0.00206 -0.00136 0.00495
F15 -0.00165 0.00017 0.00875
F16 0.00038 0.00789 0.00151
F17 -0.01397 -0.00124 -0.00467
F18 0.00675 0.00009 -0.00186
F19 0.00328 -0.00401 -0.00305
F20 -0.00030 0.01464 -0.03502
F21 -0.00572 0.00083 0.00655
F22 0.00116 -0.01084 0.00156
F23 0.00186 0.00033 0.00167
F24 0.00876 0.00133 0.00691
K1 -0.00076 0.00420 0.00419
K2 -0.00044 0.00267 -0.00418
K3 0.00000 -0.00716 -0.00013
K4 -0.00002 -0.00360 0.00068
K5 0.00033 0.01022 -0.00081
K6 0.00087 0.00329 0.00136
K7 0.00042 -0.01033 0.00299
K8 0.00020 -0.00107 -0.00004
Mn1 -0.00097 0.00275 0.01125
Co1 -0.00046 -0.00416 0.00596
Co2 0.00168 0.00428 0.00852
Cu1 -0.00100 0.00000 -0.01033
Cu2 0.00435 -0.00026 -0.00188
Zn1 -0.00152 -0.00444 0.00444
Zn2 -0.00136 0.00148 -0.00186
Pt1 0.00012 -0.00029 -0.01585

F20 moved by 0.00001 0.00676 -0.01339
F1 -0.00259 0.00678 0.00248
F2 -0.00226 -0.00054 -0.00161
F3 0.00072 0.00097 0.00052
F4 -0.00007 0.00730 -0.00108
F5 0.01490 0.00129 0.00241
F6 -0.00643 -0.00112 -0.00163
F7 0.00293 -0.00266 0.00201
F8 0.00141 -0.00076 0.00210
F9 -0.00954 -0.00110 -0.01034
F10 -0.00130 -0.00530 -0.00183
F11 -0.00551 0.00003 -0.00084
F12 0.00674 -0.00152 -0.00340
F13 0.00270 0.00869 0.00232
F14 0.00196 0.00124 0.00620
F15 -0.00150 0.00110 0.00797
F16 -0.00009 0.00496 -0.00014
F17 -0.01364 -0.00142 -0.00641
F18 0.00682 0.00104 -0.00249
F19 -0.00276 -0.00045 0.00255
F20 0.00068 -0.01407 0.03361
F21 0.00959 -0.00167 -0.01076
F22 0.00082 -0.00707 -0.00214
F23 0.00225 0.00057 -0.00287
F24 -0.00903 -0.00143 -0.00515
K1 -0.00067 0.00776 -0.00107
K2 -0.00042 -0.00340 0.00074
K3 0.00002 -0.00588 -0.00104
K4 0.00019 0.00125 -0.00078
K5 0.00044 0.00870 -0.00032
K6 0.00058 0.00179 0.00234
K7 0.00054 -0.00801 -0.00208
K8 0.00008 0.00030 -0.00029
Mn1 0.00081 -0.00318 0.00875
Co1 -0.00563 0.00324 -0.01347
Co2 0.00016 -0.00207 0.00641
Cu1 -0.00114 -0.00002 -0.00256
Cu2 0.00354 0.00027 0.00610
Zn1 0.00476 0.00388 -0.01185
Zn2 -0.00006 0.00136 0.00618
Pt1 0.00011 -0.00082 -0.00834

F21 moved by 0.01500 -0.00001 -0.00001
F1 0.00266 0.00370 0.00004
F2 -0.00243 -0.00123 -0.00242
F3 0.00098 0.00062 0.00126
F4 -0.00240 0.00799 -0.00051
F5 0.01850 0.00094 0.01155
F6 -0.00700 -0.00172 -0.00174
F7 0.00100 -0.00544 -0.00053
F8 0.00890 -0.00045 0.00711
F9 0.00140 0.00061 -0.00297
F10 -0.00052 -0.00684 -0.00022
F11 -0.00528 0.00077 0.00048
F12 0.00081 -0.00023 0.00196
F13 -0.00428 0.00606 0.00093
F14 0.00192 -0.00105 0.00530
F15 -0.00143 0.00109 0.00837
F16 0.00088 0.00637 0.00080
F17 -0.00505 -0.00140 -0.01573
F18 0.00713 0.00059 -0.00228
F19 -0.00285 -0.00373 0.00045
F20 0.00667 0.00018 -0.00896
F21 -0.03259 0.00053 0.00021
F22 -0.00130 -0.00772 -0.00058
F23 0.00202 -0.00031 -0.00049
F24 -0.00112 -0.00003 0.00086
K1 -0.00060 0.00608 0.00146
K2 0.00314 -0.00156 -0.00170
K3 -0.00004 -0.00724 -0.00147
K4 0.00227 -0.00134 -0.00024
K5 0.00028 0.00959 -0.00067
K6 0.00043 -0.00003 0.00204
K7 0.00049 -0.00846 0.00130
K8 -0.00061 0.00253 0.00006
Mn1 -0.00007 0.00015 0.01018
Co1 -0.01019 -0.00049 -0.00325
Co2 0.00085 0.00072 0.00770
Cu1 0.00966 0.00005 -0.01026
Cu2 0.00377 0.00038 0.00198
Zn1 0.01036 -0.00028 0.00089
Zn2 -0.00042 0.00114 0.00191
Pt1 -0.00586 -0.00054 -0.01265

F21 moved by -0.01500 0.00001 0.00001
F1 0.00002 0.00367 0.00031
F2 -0.00236 -0.00246 -0.00239
F3 0.00066 0.00053 0.00116
F4 0.00176 0.01123 0.00037
F5 0.01143 0.00056 -0.00356
F6 -0.00549 -0.00154 -0.00230
F7 -0.00159 -0.00549 -0.00019
F8 -0.00733 -0.00014 -0.00675
F9 -0.00479 0.00049 -0.00335
F10 -0.00242 -0.00713 -0.00055
F11 -0.00509 -0.00045 0.00016
F12 -0.00071 -0.00018 0.00224
F13 0.00160 0.00295 -0.00048
F14 0.00210 0.00092 0.00585
F15 -0.00174 0.00015 0.00831
F16 -0.00059 0.00647 0.00056
F17 -0.02242 -0.00125 0.00438
F18 0.00644 0.00055 -0.00207
F19 0.00338 -0.00070 -0.00099
F20 -0.00609 0.00002 0.00811
F21 0.03660 -0.00143 -0.00393
F22 0.00326 -0.01041 0.00005
F23 0.00208 0.00119 -0.00073
F24 0.00068 -0.00012 0.00093
K1 -0.00084 0.00637 0.00119
K2 -0.00424 0.00099 -0.00159
K3 0.00007 -0.00580 0.00027
K4 -0.00230 -0.00121 0.00018
K5 0.00051 0.00933 -0.00048
K6 0.00115 0.00520 0.00168
K7 0.00047 -0.00991 -0.00042
K8 0.00101 -0.00336 -0.00037
Mn1 -0.00009 -0.00062 0.00981
Co1 0.00346 -0.00039 -0.00436
Co2 0.00099 0.00154 0.00722
Cu1 -0.01187 -0.00009 -0.00230
Cu2 0.00409 -0.00041 0.00226
Zn1 -0.00681 -0.00025 -0.00897
Zn2 -0.00097 0.00177 0.00243
Pt1 0.00607 -0.00058 -0.01151

F21 moved by -0.00666 0.01344 0.00001
F1 0.00068 0.00377 0.00087
F2 -0.00095 -0.00089 -0.00253
F3 0.00057 0.00271 0.00115
F4 0.00018 0.01662 0.00557
F5 0.01372 -0.00121 0.00089
F6 -0.00596 -0.00209 -0.00299
F7 -0.00074 -0.00518 -0.00079
F8 -0.00283 -0.00242 -0.00302
F9 -0.00305 -0.00064 -0.00315
F10 -0.00206 -0.00730 -0.00103
F11 -0.00356 0.00106 0.00031
F12 -0.00031 0.00014 0.00278
F13 0.00072 0.01162 0.00842
F14 0.00070 0.00194 0.00588
F15 -0.00123 0.00279 0.00816
F16 -0.00006 0.00642 0.00118
F17 -0.01784 -0.00364 -0.00109
F18 0.00652 0.00097 -0.00141
F19 0.00100 0.00606 -0.00919
F20 -0.00259 -0.00253 0.00322
F21 0.01833 -0.03228 -0.00277
F22 0.00233 -0.00453 -0.00598
F23 0.00051 0.00210 -0.00084
F24 0.00022 -0.00052 0.00039
K1 -0.00084 0.00627 0.00235
K2 -0.00356 0.00390 -0.00154
K3 -0.00077 -0.00618 -0.00125
K4 -0.00112 0.00104 -0.00006
K5 0.00051 0.00935 0.00040
K6 -0.00136 0.00355 0.00199
K7 0.00130 -0.00948 -0.00094
K8 0.00313 -0.00231 -0.00040
Mn1 0.00020 -0.00441 0.01030
Co1 -0.00028 0.00054 -0.00433
Co2 0.00075 -0.00269 0.00706
Cu1 -0.00591 0.00487 -0.00370
Cu2 0.00416 -0.00368 0.00175
Zn1 -0.00203 0.00757 -0.00619
Zn2 -0.00109 -0.00179 0.00286
Pt1 0.00268 0.00045 -0.01214

F21 moved by 0.00666 -0.01344 -0.00001
F1 0.00199 0.00357 -0.00051
F2 -0.00384 -0.00280 -0.00229
F3 0.00105 -0.00157 0.00127
F4 -0.00084 0.00247 -0.00588
F5 0.01627 0.00268 0.00726
F6 -0.00652 -0.00118 -0.00103
F7 0.00015 -0.00572 0.00007
F8 0.00428 0.00186 0.00321
F9 -0.00032 0.00174 -0.00316
F10 -0.00088 -0.00670 0.00025
F11 -0.00682 -0.00075 0.00034
F12 0.00041 -0.00056 0.00138
F13 -0.00333 -0.00248 -0.00775
F14 0.00333 -0.00207 0.00528
F15 -0.00191 -0.00154 0.00852
F16 0.00035 0.00643 0.00019
F17 -0.00982 0.00103 -0.00999
F18 0.00705 0.00017 -0.00292
F19 -0.00050 -0.01064 0.00891
F20 0.00328 0.00270 -0.00428
F21 -0.01412 0.03101 -0.00124
F22 -0.00034 -0.01349 0.00530
F23 0.00360 -0.00122 -0.00039
F24 -0.00065 0.00039 0.00139
K1 -0.00060 0.00618 0.00030
K2 0.00217 -0.00417 -0.00177
K3 0.00079 -0.00687 0.00006
K4 0.00122 -0.00343 0.00000
K5 0.00026 0.00956 -0.00155
K6 0.00283 0.00156 0.00173
K7 -0.00034 -0.00889 0.00182
K8 -0.00271 0.00140 0.00009
Mn1 -0.00034 0.00398 0.00968
Co1 -0.00645 -0.00142 -0.00326
Co2 0.00108 0.00490 0.00784
Cu1 0.00372 -0.00488 -0.00874
Cu2 0.00372 0.00369 0.00251
Zn1 0.00565 -0.00806 -0.00191
Zn2 -0.00033 0.00466 0.00149
Pt1 -0.00247 -0.00156 -0.01204

F21 moved by -0.00001 -0.00676 0.01339
F1 0.00133 0.00511 -0.00022
F2 -0.00317 -0.00246 -0.00232
F3 0.00101 -0.00018 -0.00284
F4 -0.00076 0.03657 0.00281
F5 0.02637 0.00190 0.01126
F6 -0.00545 -0.00177 -0.00687
F7 -0.00046 -0.00744 -0.00032
F8 0.01731 0.00050 0.00527
F9 -0.00166 0.00104 -0.00838
F10 -0.00134 -0.00915 0.00000
F11 -0.00459 -0.00048 0.00086
F12 -0.00014 0.00052 0.00734
F13 -0.00068 0.02172 0.00286
F14 0.00278 -0.00080 0.00488
F15 -0.00181 -0.00088 0.00395
F16 0.00012 0.00779 0.00069
F17 -0.02745 -0.00025 -0.00055
F18 0.00681 0.00094 0.00186
F19 0.00142 -0.02694 0.01134
F20 -0.01884 0.00110 0.00801
F21 0.00280 0.01552 -0.15260
F22 0.00058 -0.04011 0.00873
F23 0.00160 -0.00039 -0.00028
F24 -0.00012 -0.00070 0.00741
K1 -0.00062 0.00777 -0.00337
K2 0.00022 -0.00265 0.00325
K3 -0.00107 -0.00789 -0.00405
K4 0.00018 -0.00180 0.00480
K5 0.00025 0.01057 -0.00484
K6 0.00182 0.00227 0.00658
K7 0.00151 -0.01050 -0.00291
K8 -0.00109 0.00018 0.00474
Mn1 -0.00008 0.00586 0.01077
Co1 -0.00273 -0.00066 -0.00312
Co2 0.00107 -0.00122 0.00822
Cu1 -0.00408 -0.00310 0.02822
Cu2 0.00355 -0.00406 0.00173
Zn1 0.00583 -0.00400 0.05825
Zn2 -0.00040 0.00905 0.00029
Pt1 0.00005 -0.00100 -0.01127

F21 moved by 0.00001 0.00676 -0.01339
F1 0.00135 0.00226 0.00056
F2 -0.00162 -0.00125 -0.00251
F3 0.00063 0.00131 0.00531
F4 0.00012 -0.01811 -0.00296
F5 0.00318 -0.00043 -0.00319
F6 -0.00708 -0.00156 0.00342
F7 -0.00013 -0.00348 -0.00042
F8 -0.01559 -0.00105 -0.00508
F9 -0.00170 0.00005 0.00210
F10 -0.00159 -0.00481 -0.00074
F11 -0.00578 0.00081 -0.00020
F12 0.00024 -0.00094 -0.00320
F13 -0.00199 -0.01253 -0.00247
F14 0.00125 0.00065 0.00626
F15 -0.00135 0.00214 0.01281
F16 0.00017 0.00505 0.00069
F17 0.00019 -0.00244 -0.01049
F18 0.00675 0.00019 -0.00623
F19 -0.00084 0.02180 -0.01154
F20 0.01915 -0.00085 -0.00900
F21 0.00014 -0.01636 0.14508
F22 0.00139 0.02309 -0.00952
F23 0.00250 0.00128 -0.00092
F24 -0.00032 0.00061 -0.00582
K1 -0.00080 0.00468 0.00605
K2 -0.00117 0.00192 -0.00656
K3 0.00110 -0.00516 0.00288
K4 -0.00008 -0.00063 -0.00489
K5 0.00050 0.00836 0.00372
K6 -0.00031 0.00288 -0.00291
K7 -0.00055 -0.00789 0.00382
K8 0.00143 -0.00101 -0.00506
Mn1 -0.00009 -0.00625 0.00919
Co1 -0.00400 -0.00023 -0.00441
Co2 0.00078 0.00347 0.00671
Cu1 0.00233 0.00282 -0.04520
Cu2 0.00432 0.00413 0.00247
Zn1 -0.00161 0.00391 -0.05864
Zn2 -0.00100 -0.00633 0.00402
Pt1 0.00017 -0.00013 -0.01295

F22 moved by 0.01500 -0.00001 -0.00001
F1 0.00227 0.00359 0.00015
F2 -0.00243 -0.00116 -0.00174
F3 0.00208 0.00063 0.00122
F4 -0.00024 0.00963 -0.00002
F5 0.02050 0.00992 0.00458
F6 -0.00845 -0.00244 -0.00323
F7 0.00068 -0.00540 -0.00033
F8 0.00069 -0.00029 0.00007
F9 -0.00080 0.00071 -0.00314
F10 0.00152 -0.00699 -0.00035
F11 0.00256 0.00879 -0.00002
F12 0.00138 -0.00023 0.00209
F13 -0.00213 0.00450 0.00026
F14 0.00194 -0.00083 0.00487
F15 -0.00415 0.00124 0.00915
F16 -0.00039 0.00640 0.00067
F17 -0.00768 -0.01071 -0.00495
F18 0.00753 0.00036 -0.00222
F19 -0.00043 -0.00219 -0.00030
F20 0.00025 -0.00003 -0.00040
F21 -0.00042 -0.00002 -0.00246
F22 -0.03502 -0.00899 0.00000
F23 0.00953 -0.00851 -0.00080
F24 -0.00283 0.00002 0.00074
K1 0.00082 0.00614 0.00046
K2 0.00176 -0.00053 -0.00148
K3 0.00002 -0.00748 -0.00060
K4 0.00002 -0.00210 -0.00029
K5 0.00147 0.00975 0.00044
K6 0.00175 0.00260 0.00054
K7 0.00042 -0.00825 0.00043
K8 0.00015 0.00059 0.00011
Mn1 -0.00020 -0.00023 0.01029
Co1 -0.00482 -0.00047 -0.00371
Co2 0.00109 0.00112 0.00733
Cu1 0.00977 -0.00060 -0.00589
Cu2 -0.00250 0.00005 0.00199
Zn1 0.00326 -0.00026 -0.00358
Zn2 0.00673 0.00229 0.00213
Pt1 -0.00563 -0.00063 -0.01179

F22 moved by -0.01500 0.00001 0.00001
F1 0.00041 0.00378 0.00022
F2 -0.00235 -0.00253 -0.00308
F3 -0.00044 0.00052 0.00122
F4 -0.00039 0.00927 -0.00016
F5 0.00939 -0.00863 0.00355
F6 -0.00407 -0.00078 -0.00049
F7 -0.00128 -0.00553 -0.00042
F8 0.00081 -0.00029 0.00012
F9 -0.00257 0.00038 -0.00317
F10 -0.00445 -0.00699 -0.00041
F11 -0.01291 -0.00828 0.00067
F12 -0.00128 -0.00019 0.00208
F13 -0.00054 0.00462 0.00025
F14 0.00207 0.00070 0.00628
F15 0.00098 -0.00004 0.00744
F16 0.00067 0.00645 0.00070
F17 -0.01988 0.00783 -0.00611
F18 0.00604 0.00077 -0.00212
F19 0.00097 -0.00236 -0.00018
F20 0.00036 0.00024 -0.00064
F21 0.00414 -0.00075 -0.00193
F22 0.03710 -0.00854 -0.00060
F23 -0.00544 0.00959 -0.00040
F24 0.00238 -0.00021 0.00113
K1 -0.00245 0.00632 0.00201
K2 -0.00284 -0.00031 -0.00159
K3 0.00001 -0.00558 -0.00059
K4 0.00014 -0.00025 0.00023
K5 -0.00052 0.00918 -0.00174
K6 -0.00013 0.00248 0.00332
K7 0.00054 -0.01014 0.00046
K8 0.00014 -0.00135 -0.00042
Mn1 0.00003 -0.00022 0.00966
Co1 -0.00191 -0.00041 -0.00385
Co2 0.00075 0.00110 0.00763
Cu1 -0.01190 0.00099 -0.00702
Cu2 0.01037 -0.00005 0.00224
Zn1 0.00043 -0.00027 -0.00389
Zn2 -0.00816 -0.00010 0.00221
Pt1 0.00584 -0.00045 -0.01240

F22 moved by -0.00666 0.01344 0.00001
F1 0.00106 0.00502 0.00076
F2 0.00001 -0.00219 -0.00118
F3 0.00023 0.00035 0.00408
F4 -0.00040 0.00659 -0.00008
F5 0.02709 0.00352 0.00536
F6 -0.00803 0.00476 0.02828
F7 -0.00072 -0.00456 0.00009
F8 0.00021 -0.00032 -0.00153
F9 -0.00207 0.00070 -0.00442
F10 -0.00280 -0.01403 -0.00034
F11 0.01153 0.00376 -0.00011
F12 -0.00048 -0.00028 -0.00032
F13 -0.00112 0.00305 -0.00072
F14 -0.00041 0.00014 0.00758
F15 0.00073 0.00732 0.02649
F16 0.00044 0.01168 0.00067
F17 -0.03097 0.00871 -0.00739
F18 0.00629 0.00065 -0.00053
F19 0.00057 -0.00245 -0.00102
F20 0.00099 0.00015 -0.00246
F21 0.00402 0.00452 -0.03076
F22 0.01647 -0.16687 -0.00045
F23 -0.02269 0.01298 -0.00006
F24 0.00125 0.00618 -0.01734
K1 -0.00159 0.01032 0.00223
K2 -0.00158 0.00395 -0.00224
K3 -0.00141 -0.00920 -0.00002
K4 -0.00158 -0.00405 -0.00045
K5 0.00026 0.01369 -0.00040
K6 0.00026 0.00672 0.00208
K7 0.00207 -0.01287 0.00115
K8 0.00162 -0.00396 -0.00084
Mn1 -0.00080 -0.00041 0.00256
Co1 -0.00282 -0.00130 -0.00210
Co2 0.00139 0.00171 0.00178
Cu1 -0.00491 0.04047 -0.00712
Cu2 0.00678 0.00029 0.00183
Zn1 0.00174 0.00081 0.00800
Zn2 -0.00317 0.06490 0.00157
Pt1 0.00263 -0.00043 -0.01243

F22 moved by 0.00666 -0.01344 -0.00001
F1 0.00162 0.00232 -0.00043
F2 -0.00482 -0.00150 -0.00365
F3 0.00139 0.00079 -0.00167
F4 -0.00028 0.01303 -0.00010
F5 0.00250 -0.00185 0.00274
F6 -0.00442 -0.00807 -0.03299
F7 0.00013 -0.00636 -0.00081
F8 0.00135 -0.00027 0.00174
F9 -0.00129 0.00040 -0.00186
F10 -0.00013 0.00007 -0.00042
F11 -0.02183 -0.00353 0.00076
F12 0.00057 -0.00014 0.00451
F13 -0.00154 0.00613 0.00122
F14 0.00445 -0.00028 0.00354
F15 -0.00384 -0.00605 -0.00960
F16 -0.00013 0.00098 0.00070
F17 0.00404 -0.01165 -0.00361
F18 0.00728 0.00050 -0.00384
F19 -0.00003 -0.00213 0.00056
F20 -0.00044 0.00005 0.00144
F21 -0.00038 -0.00534 0.02727
F22 -0.01496 0.14605 -0.00008
F23 0.02623 -0.01182 -0.00113
F24 -0.00164 -0.00630 0.01893
K1 0.00008 0.00211 0.00033
K2 0.00065 -0.00482 -0.00096
K3 0.00144 -0.00382 -0.00119
K4 0.00175 0.00175 0.00040
K5 0.00058 0.00519 -0.00083
K6 0.00126 -0.00168 0.00173
K7 -0.00111 -0.00548 -0.00026
K8 -0.00133 0.00322 0.00053
Mn1 0.00065 -0.00002 0.01754
Co1 -0.00391 0.00043 -0.00549
Co2 0.00045 0.00051 0.01317
Cu1 0.00276 -0.04519 -0.00570
Cu2 0.00118 -0.00032 0.00239
Zn1 0.00194 -0.00135 -0.01560
Zn2 0.00234 -0.05486 0.00266
Pt1 -0.00248 -0.00071 -0.01175

F22 moved by -0.00001 -0.00676 0.01339
F1 0.00131 0.00340 0.00119
F2 -0.00248 -0.00113 -0.00183
F3 0.00090 0.00124 -0.00035
F4 -0.00029 0.01114 -0.00148
F5 0.00814 -0.00192 0.00100
F6 -0.00557 0.00153 -0.01150
F7 -0.00025 -0.00535 0.00076
F8 0.00104 -0.00101 0.00231
F9 -0.00184 -0.00006 -0.00259
F10 -0.00149 -0.00329 -0.00166
F11 -0.01585 -0.00396 -0.00204
F12 0.00003 -0.00065 0.00316
F13 -0.00123 0.00471 0.00295
F14 0.00211 0.00071 0.00604
F15 -0.00163 0.00449 0.00522
F16 0.00014 0.00367 -0.00017
F17 -0.00546 -0.00523 -0.00692
F18 0.00659 0.00111 -0.00285
F19 0.00030 -0.00281 0.00232
F20 0.00000 -0.00064 0.00191
F21 0.00096 -0.00887 0.01894
F22 0.00140 0.06939 -0.02876
F23 0.01265 -0.00367 -0.00368
F24 -0.00051 -0.01013 0.01656
K1 -0.00129 0.00411 0.00249
K2 -0.00041 -0.00266 0.00096
K3 0.00067 -0.00484 -0.00113
K4 0.00083 0.00051 0.00010
K5 0.00152 0.00718 0.00018
K6 -0.00038 0.00053 0.00313
K7 -0.00019 -0.00750 -0.00011
K8 -0.00050 0.00122 -0.00005
Mn1 0.00025 -0.00166 0.00989
Co1 -0.00328 0.00088 -0.00614
Co2 0.00072 -0.00050 0.00646
Cu1 -0.00113 -0.02178 -0.00075
Cu2 0.00411 -0.00019 0.00364
Zn1 0.00143 0.00129 -0.01622
Zn2 -0.00096 -0.02864 0.00983
Pt1 -0.00029 -0.00064 -0.01063

F22 moved by 0.00001 0.00676 -0.01339
F1 0.00137 0.00397 -0.00083
F2 -0.00232 -0.00257 -0.00299
F3 0.00074 -0.00010 0.00277
F4 -0.00034 0.00791 0.00125
F5 0.02176 0.00348 0.00710
F6 -0.00692 -0.00482 0.00763
F7 -0.00035 -0.00558 -0.00150
F8 0.00052 0.00043 -0.00211
F9 -0.00153 0.00115 -0.00374
F10 -0.00144 -0.01067 0.00090
F11 0.00546 0.00425 0.00274
F12 0.00007 0.00023 0.00104
F13 -0.00143 0.00447 -0.00243
F14 0.00191 -0.00084 0.00510
F15 -0.00153 -0.00325 0.01134
F16 0.00015 0.00914 0.00156
F17 -0.02207 0.00260 -0.00420
F18 0.00698 0.00003 -0.00148
F19 0.00024 -0.00180 -0.00280
F20 0.00055 0.00085 -0.00294
F21 0.00271 0.00780 -0.02282
F22 0.00057 -0.08801 0.02801
F23 -0.00852 0.00450 0.00253
F24 0.00008 0.01029 -0.01507
K1 -0.00031 0.00834 -0.00001
K2 -0.00063 0.00180 -0.00405
K3 -0.00066 -0.00822 -0.00007
K4 -0.00065 -0.00283 -0.00014
K5 -0.00061 0.01175 -0.00148
K6 0.00196 0.00453 0.00074
K7 0.00116 -0.01089 0.00097
K8 0.00078 -0.00196 -0.00025
Mn1 -0.00041 0.00124 0.01009
Co1 -0.00345 -0.00176 -0.00143
Co2 0.00113 0.00270 0.00850
Cu1 -0.00097 0.02097 -0.01239
Cu2 0.00376 0.00020 0.00058
Zn1 0.00225 -0.00182 0.00872
Zn2 -0.00041 0.03294 -0.00506
Pt1 0.00049 -0.00047 -0.01356

F23 moved by 0.01500 -0.00001 -0.00001
F1 0.00143 0.00361 0.00034
F2 0.00014 -0.00179 -0.00198
F3 0.00836 0.00088 -0.01125
F4 0.00615 -0.02431 -0.00039
F5 0.01552 -0.00015 0.00416
F6 -0.00639 -0.00352 -0.00162
F7 -0.00036 -0.00335 0.00066
F8 0.00351 -0.00040 -0.00031
F9 -0.00176 0.00137 -0.00328
F10 0.00552 0.02888 -0.00008
F11 -0.00909 -0.00019 -0.00002
F12 0.00667 0.00015 0.01538
F13 -0.00149 0.00464 0.00018
F14 -0.00070 -0.00013 0.00569
F15 0.00664 0.00111 0.02841
F16 0.00847 0.03345 0.00045
F17 -0.01384 -0.00242 -0.00564
F18 0.00668 0.00135 -0.00104
F19 0.00024 -0.00456 -0.00157
F20 -0.00244 0.00013 -0.00072
F21 0.00181 -0.00214 -0.00343
F22 0.00848 -0.03271 -0.00033
F23 -0.16053 0.00228 0.00086
F24 0.00625 0.00022 -0.01915
K1 0.00331 0.00666 0.00134
K2 0.00394 -0.00001 -0.00170
K3 -0.00336 -0.00719 -0.00083
K4 -0.00301 -0.00179 0.00024
K5 -0.00261 0.01016 -0.00038
K6 -0.00261 0.00316 0.00171
K7 0.00496 -0.00959 -0.00006
K8 0.00409 -0.00066 0.00045
Mn1 0.00000 0.00067 0.01359
Co1 -0.00321 -0.00142 -0.00763
Co2 0.00175 0.00036 0.00166
Cu1 -0.00072 0.01272 -0.00618
Cu2 0.03565 0.00065 0.00301
Zn1 0.00222 0.00064 0.00213
Zn2 0.06964 -0.00185 -0.00008
Pt1 0.00077 -0.01491 -0.01239

F23 moved by -0.01500 0.00001 0.00001
F1 0.00126 0.00375 0.00001
F2 -0.00493 -0.00189 -0.00283
F3 -0.00679 0.00024 0.01408
F4 -0.00685 0.04433 0.00021
F5 0.01441 0.00169 0.00397
F6 -0.00608 0.00027 -0.00243
F7 -0.00024 -0.00757 -0.00139
F8 -0.00198 -0.00019 0.00050
F9 -0.00160 -0.00028 -0.00296
F10 -0.00852 -0.04382 -0.00069
F11 -0.00087 0.00055 0.00070
F12 -0.00660 -0.00059 -0.01157
F13 -0.00119 0.00451 0.00033
F14 0.00472 -0.00001 0.00541
F15 -0.00973 0.00015 -0.01140
F16 -0.00813 -0.02034 0.00092
F17 -0.01377 -0.00024 -0.00543
F18 0.00688 -0.00022 -0.00337
F19 0.00030 0.00000 0.00110
F20 0.00303 0.00008 -0.00030
F21 0.00188 0.00135 -0.00065
F22 -0.00648 0.01449 -0.00024
F23 0.16019 -0.00125 -0.00165
F24 -0.00666 -0.00036 0.02066
K1 -0.00477 0.00571 0.00126
K2 -0.00482 -0.00091 -0.00154
K3 0.00340 -0.00584 -0.00036
K4 0.00319 -0.00053 -0.00031
K5 0.00340 0.00875 -0.00076
K6 0.00408 0.00190 0.00201
K7 -0.00403 -0.00871 0.00090
K8 -0.00384 -0.00002 -0.00072
Mn1 -0.00020 -0.00111 0.00640
Co1 -0.00354 0.00055 0.00007
Co2 0.00013 0.00186 0.01330
Cu1 -0.00140 -0.01289 -0.00672
Cu2 -0.03261 -0.00060 0.00107
Zn1 0.00149 -0.00118 -0.00966
Zn2 -0.06214 0.00443 0.00408
Pt1 -0.00054 0.01395 -0.01180

F23 moved by -0.00666 0.01344 0.00001
F1 0.00130 0.00374 -0.00060
F2 -0.00357 -0.00147 -0.00225
F3 -0.00275 -0.00165 0.00728
F4 -0.00889 0.03138 0.00005
F5 0.01485 0.00294 0.00398
F6 -0.00679 0.00055 -0.00199
F7 0.00033 -0.00647 -0.00014
F8 -0.00059 0.00012 0.00064
F9 -0.00108 0.00109 -0.00294
F10 0.00209 -0.01705 -0.00037
F11 -0.00310 -0.00137 0.00051
F12 -0.00308 -0.00246 -0.00444
F13 -0.00132 0.00448 -0.00043
F14 0.00330 -0.00066 0.00525
F15 -0.00529 -0.00195 -0.00098
F16 0.00526 0.00286 0.00054
F17 -0.01402 0.00095 -0.00561
F18 0.00732 0.00107 -0.00283
F19 -0.00034 -0.00121 0.00111
F20 0.00165 -0.00025 -0.00071
F21 0.00119 0.00170 -0.00161
F22 -0.01027 0.00972 -0.00015
F23 0.07432 -0.03133 -0.00059
F24 -0.00329 -0.00254 0.01031
K1 -0.00277 0.00682 -0.00031
K2 -0.00253 0.00090 -0.00066
K3 0.00157 -0.00635 0.00018
K4 0.00151 -0.00104 -0.00092
K5 0.00193 0.00901 -0.00144
K6 0.00244 0.00204 0.00259
K7 -0.00156 -0.00787 0.00200
K8 -0.00161 0.00095 -0.00153
Mn1 0.00043 -0.00059 0.00828
Co1 -0.00402 0.00003 -0.00196
Co2 0.00002 0.00157 0.01026
Cu1 0.00011 -0.01196 -0.00662
Cu2 -0.01282 0.00474 0.00161
Zn1 0.00228 -0.00078 -0.00642
Zn2 -0.03084 0.01065 0.00312
Pt1 -0.00130 -0.00031 -0.01203

F23 moved by 0.00666 -0.01344 -0.00001
F1 0.00138 0.00362 0.00095
F2 -0.00123 -0.00223 -0.00258
F3 0.00441 0.00275 -0.00481
F4 0.00800 -0.01203 -0.00024
F5 0.01504 -0.00143 0.00416
F6 -0.00570 -0.00381 -0.00202
F7 -0.00092 -0.00445 -0.00059
F8 0.00212 -0.00070 -0.00043
F9 -0.00229 0.00001 -0.00338
F10 -0.00502 0.00312 -0.00039
F11 -0.00722 0.00169 0.00014
F12 0.00321 0.00200 0.00859
F13 -0.00134 0.00467 0.00095
F14 0.00073 0.00053 0.00587
F15 0.00209 0.00325 0.01764
F16 -0.00498 0.00982 0.00084
F17 -0.01356 -0.00360 -0.00547
F18 0.00625 0.00007 -0.00150
F19 0.00088 -0.00335 -0.00159
F20 -0.00107 0.00045 -0.00032
F21 0.00250 -0.00251 -0.00251
F22 0.01258 -0.02799 -0.00044
F23 -0.07109 0.03212 -0.00061
F24 0.00281 0.00244 -0.00849
K1 0.00135 0.00549 0.00284
K2 0.00168 -0.00193 -0.00246
K3 -0.00152 -0.00669 -0.00136
K4 -0.00132 -0.00128 0.00086
K5 -0.00117 0.00990 0.00030
K6 -0.00100 0.00303 0.00113
K7 0.00250 -0.01035 -0.00125
K8 0.00187 -0.00154 0.00137
Mn1 -0.00060 0.00015 0.01175
Co1 -0.00271 -0.00091 -0.00562
Co2 0.00183 0.00065 0.00469
Cu1 -0.00223 0.01191 -0.00628
Cu2 0.01992 -0.00493 0.00260
Zn1 0.00140 0.00025 -0.00112
Zn2 0.03099 -0.00739 0.00114
Pt1 0.00151 -0.00079 -0.01216

F23 moved by -0.00001 -0.00676 0.01339
F1 0.00132 0.00256 0.00175
F2 -0.00211 -0.00166 -0.00126
F3 -0.00588 0.00175 0.00395
F4 0.00247 0.00603 -0.00231
F5 0.01488 -0.00005 0.00345
F6 -0.00586 -0.00244 -0.00175
F7 0.00003 -0.00409 0.00060
F8 0.00055 -0.00017 0.00122
F9 -0.00203 0.00007 -0.00311
F10 -0.00468 -0.00968 -0.00277
F11 -0.00539 0.00102 -0.00125
F12 0.00712 0.00067 0.00640
F13 -0.00124 0.00306 0.00204
F14 0.00182 0.00000 0.00818
F15 0.00535 0.00179 0.01401
F16 -0.00452 0.00155 -0.00201
F17 -0.01370 -0.00207 -0.00613
F18 0.00641 -0.00005 -0.00172
F19 -0.00007 -0.00102 0.00079
F20 0.00043 -0.00001 0.00176
F21 0.00230 -0.00125 -0.00179
F22 0.00487 -0.01266 -0.00325
F23 0.00265 0.01664 -0.02939
F24 -0.00690 0.00108 0.00751
K1 -0.00077 0.00424 0.00282
K2 -0.00039 -0.00046 -0.00044
K3 0.00008 -0.00581 -0.00094
K4 -0.00002 -0.00180 0.00023
K5 0.00044 0.00880 -0.00033
K6 0.00050 0.00330 0.00154
K7 0.00039 -0.00803 0.00043
K8 0.00028 -0.00225 0.00159
Mn1 0.00085 -0.00027 0.00652
Co1 -0.00387 -0.00060 -0.00718
Co2 0.00010 0.00117 0.00330
Cu1 -0.00161 0.00305 -0.00529
Cu2 0.00579 -0.00262 0.01169
Zn1 0.00232 -0.00005 -0.00796
Zn2 -0.00236 -0.00231 0.01032
Pt1 0.00054 0.00260 -0.01102

F23 moved by 0.00001 0.00676 -0.01339
F1 0.00134 0.00480 -0.00140
F2 -0.00268 -0.00203 -0.00356
F3 0.00740 -0.00057 -0.00152
F4 -0.00310 0.01275 0.00215
F5 0.01505 0.00155 0.00469
F6 -0.00664 -0.00082 -0.00215
F7 -0.00063 -0.00683 -0.00133
F8 0.00098 -0.00042 -0.00103
F9 -0.00135 0.00102 -0.00323
F10 0.00175 -0.00409 0.00198
F11 -0.00505 -0.00071 0.00190
F12 -0.00716 -0.00112 -0.00225
F13 -0.00141 0.00608 -0.00152
F14 0.00220 -0.00011 0.00298
F15 -0.00839 -0.00050 0.00267
F16 0.00480 0.01122 0.00343
F17 -0.01392 -0.00058 -0.00495
F18 0.00718 0.00121 -0.00258
F19 0.00061 -0.00354 -0.00127
F20 0.00015 0.00020 -0.00280
F21 0.00141 0.00043 -0.00243
F22 -0.00291 -0.00515 0.00263
F23 0.00180 -0.01569 0.02812
F24 0.00659 -0.00125 -0.00573
K1 -0.00066 0.00819 -0.00021
K2 -0.00047 -0.00074 -0.00249
K3 -0.00006 -0.00724 -0.00026
K4 0.00018 -0.00053 -0.00028
K5 0.00033 0.01012 -0.00083
K6 0.00094 0.00178 0.00220
K7 0.00057 -0.01007 0.00014
K8 0.00001 0.00150 -0.00186
Mn1 -0.00098 -0.00019 0.01347
Co1 -0.00284 -0.00026 -0.00038
Co2 0.00172 0.00103 0.01161
Cu1 -0.00051 -0.00307 -0.00761
Cu2 0.00244 0.00264 -0.00743
Zn1 0.00135 -0.00046 0.00048
Zn2 0.00036 0.00518 -0.00595
Pt1 -0.00033 -0.00375 -0.01318

F24 moved by 0.01500 -0.00001 -0.00001
F1 0.00283 0.00361 0.00008
F2 -0.00243 -0.00104 -0.00231
F3 0.00179 0.00058 0.00135
F4 0.00095 0.00965 -0.00007
F5 0.01493 0.00151 0.00415
F6 -0.00615 -0.00209 -0.00194
F7 0.00108 -0.00536 -0.00038
F8 0.00853 -0.00034 -0.00816
F9 -0.00073 0.00060 -0.00297
F10 -0.00006 -0.00716 -0.00039
F11 0.00320 0.00024 0.01007
F12 0.00306 -0.00019 0.00195
F13 -0.00397 0.00468 0.00019
F14 0.00197 -0.00055 0.00545
F15 -0.00240 0.00067 0.00847
F16 -0.00241 0.00611 0.00058
F17 -0.01384 -0.00175 -0.00560
F18 0.00697 0.00009 -0.00215
F19 -0.00251 -0.00235 -0.00024
F20 0.01039 0.00005 0.00929
F21 0.00095 -0.00036 -0.00197
F22 -0.00162 -0.00857 -0.00048
F23 0.00851 0.00024 -0.00818
F24 -0.03875 0.00001 -0.00378
K1 0.00058 0.00500 0.00135
K2 -0.00041 -0.00044 -0.00162
K3 0.00130 -0.00768 -0.00067
K4 0.00011 -0.00201 -0.00101
K5 0.00206 0.01040 -0.00051
K6 0.00078 0.00253 0.00188
K7 0.00117 -0.00742 0.00055
K8 0.00010 0.00044 0.00083
Mn1 -0.00025 -0.00019 0.00997
Co1 -0.01087 -0.00048 -0.00372
Co2 0.00103 0.00099 0.00749
Cu1 -0.00092 -0.00016 -0.00650
Cu2 -0.00253 -0.00002 0.00206
Zn1 0.01026 -0.00027 -0.00263
Zn2 0.00744 0.00147 0.00195
Pt1 -0.00011 -0.00043 -0.01219

F24 moved by -0.01500 0.00001 0.00001
F1 -0.00016 0.00376 0.00026
F2 -0.00236 -0.00265 -0.00252
F3 -0.00015 0.00056 0.00109
F4 -0.00158 0.00934 -0.00010
F5 0.01500 0.00000 0.00400
F6 -0.00634 -0.00116 -0.00201
F7 -0.00168 -0.00557 -0.00036
F8 -0.00697 -0.00024 0.00815
F9 -0.00264 0.00049 -0.00335
F10 -0.00287 -0.00682 -0.00036
F11 -0.01352 0.00007 -0.00918
F12 -0.00296 -0.00023 0.00223
F13 0.00131 0.00435 0.00038
F14 0.00205 0.00042 0.00568
F15 -0.00077 0.00058 0.00822
F16 0.00269 0.00662 0.00073
F17 -0.01378 -0.00090 -0.00547
F18 0.00661 0.00104 -0.00218
F19 0.00305 -0.00209 -0.00017
F20 -0.00990 0.00016 -0.01060
F21 0.00275 -0.00044 -0.00222
F22 0.00359 -0.00923 -0.00015
F23 -0.00441 0.00063 0.00714
F24 0.03828 -0.00011 0.00553
K1 -0.00221 0.00727 0.00131
K2 -0.00046 -0.00041 -0.00166
K3 -0.00109 -0.00520 -0.00052
K4 0.00005 -0.00032 0.00095
K5 -0.00110 0.00833 -0.00063
K6 0.00068 0.00255 0.00184
K7 -0.00038 -0.01081 0.00033
K8 0.00019 -0.00121 -0.00114
Mn1 0.00008 -0.00028 0.01004
Co1 0.00414 -0.00040 -0.00382
Co2 0.00081 0.00126 0.00746
Cu1 -0.00120 0.00009 -0.00641
Cu2 0.01039 0.00004 0.00213
Zn1 -0.00655 -0.00027 -0.00429
Zn2 -0.00883 0.00141 0.00188
Pt1 0.00032 -0.00065 -0.01202

F24 moved by -0.00666 0.01344 0.00001
F1 0.00074 0.00401 -0.00037
F2 -0.00112 -0.00087 -0.00245
F3 0.00040 0.00084 0.00166
F4 -0.00090 0.00920 0.00054
F5 0.01601 0.00150 0.00407
F6 -0.00650 0.00103 -0.00172
F7 -0.00091 -0.00538 0.00031
F8 -0.00256 -0.00275 0.00363
F9 -0.00209 0.00066 -0.00267
F10 -0.00206 -0.00626 -0.00097
F11 -0.00931 -0.00271 -0.00403
F12 -0.00128 -0.00135 0.00227
F13 -0.00013 0.01103 -0.00687
F14 0.00079 0.00117 0.00560
F15 -0.00118 0.00041 0.00763
F16 0.00125 0.01336 0.00843
F17 -0.01482 -0.00038 -0.00559
F18 0.00643 0.00280 -0.00212
F19 0.00149 0.00391 0.00745
F20 -0.00441 -0.00285 -0.00504
F21 0.00229 -0.00086 -0.00302
F22 0.00223 -0.00282 -0.00721
F23 -0.00052 -0.00185 0.00277
F24 0.01688 -0.03050 0.00347
K1 -0.00233 0.00802 0.00129
K2 -0.00048 -0.00044 -0.00062
K3 -0.00158 -0.00482 -0.00071
K4 -0.00073 -0.00080 -0.00050
K5 0.00070 0.01020 -0.00062
K6 0.00070 0.00252 0.00289
K7 0.00144 -0.00909 0.00025
K8 0.00092 -0.00074 -0.00154
Mn1 -0.00004 -0.00402 0.00951
Co1 0.00002 0.00065 -0.00410
Co2 0.00093 -0.00239 0.00788
Cu1 -0.00112 -0.00326 -0.00601
Cu2 0.00684 0.00097 0.00177
Zn1 -0.00185 0.00739 -0.00399
Zn2 -0.00426 0.00877 0.00126
Pt1 0.00021 -0.00430 -0.01236

F24 moved by 0.00666 -0.01344 -0.00001
F1 0.00194 0.00333 0.00070
F2 -0.00367 -0.00282 -0.00237
F3 0.00124 0.00030 0.00076
F4 0.00025 0.00976 -0.00071
F5 0.01392 0.00001 0.00407
F6 -0.00601 -0.00430 -0.00223
F7 0.00032 -0.00552 -0.00104
F8 0.00399 0.00220 -0.00343
F9 -0.00128 0.00044 -0.00362
F10 -0.00087 -0.00768 0.00022
F11 -0.00116 0.00307 0.00467
F12 0.00138 0.00092 0.00191
F13 -0.00250 -0.00189 0.00725
F14 0.00323 -0.00130 0.00553
F15 -0.00198 0.00085 0.00905
F16 -0.00093 -0.00050 -0.00690
F17 -0.01280 -0.00227 -0.00547
F18 0.00717 -0.00166 -0.00221
F19 -0.00098 -0.00847 -0.00807
F20 0.00509 0.00300 0.00400
F21 0.00141 0.00005 -0.00116
F22 -0.00030 -0.01509 0.00676
F23 0.00472 0.00270 -0.00399
F24 -0.01740 0.03042 -0.00177
K1 0.00086 0.00439 0.00136
K2 -0.00038 -0.00041 -0.00266
K3 0.00164 -0.00819 -0.00048
K4 0.00089 -0.00154 0.00044
K5 0.00041 0.00837 -0.00052
K6 0.00075 0.00256 0.00082
K7 -0.00076 -0.00900 0.00064
K8 -0.00064 -0.00003 0.00123
Mn1 -0.00011 0.00360 0.01052
Co1 -0.00675 -0.00153 -0.00346
Co2 0.00090 0.00461 0.00707
Cu1 -0.00099 0.00322 -0.00692
Cu2 0.00103 -0.00095 0.00244
Zn1 0.00556 -0.00795 -0.00294
Zn2 0.00286 -0.00588 0.00258
Pt1 -0.00002 0.00317 -0.01187

F24 moved by -0.00001 -0.00676 0.01339
F1 0.00126 0.00164 0.00037
F2 -0.00283 -0.00250 -0.00236
F3 0.00084 0.00089 0.00466
F4 -0.00025 0.01490 -0.00022
F5 0.01458 -0.00005 0.00398
F6 -0.00601 -0.00284 -0.00655
F7 -0.00019 -0.00334 -0.00057
F8 -0.01715 0.00107 0.00632
F9 -0.00175 0.00082 0.00179
F10 -0.00143 -0.01072 -0.00021
F11 0.01575 0.00204 0.00766
F12 0.00017 0.00028 -0.00269
F13 -0.00145 -0.01680 0.01035
F14 0.00247 -0.00064 0.00608
F15 -0.00160 0.00031 0.01365
F16 0.00010 0.02120 0.00351
F17 -0.01341 -0.00194 -0.00497
F18 0.00697 -0.00067 -0.00578
F19 0.00022 0.01319 0.00330
F20 0.02072 0.00157 0.00557
F21 0.00181 -0.00072 0.00479
F22 0.00075 -0.03055 0.01003
F23 -0.01599 0.00221 0.00633
F24 -0.00444 0.01594 -0.15950
K1 -0.00027 0.00538 0.00604
K2 -0.00048 0.00131 -0.00572
K3 0.00070 -0.00690 0.00407
K4 -0.00092 -0.00288 -0.00296
K5 0.00002 0.00868 0.00399
K6 0.00085 0.00426 -0.00226
K7 -0.00031 -0.00932 0.00489
K8 0.00111 -0.00209 -0.00319
Mn1 0.00007 -0.00202 0.01026
Co1 -0.00349 -0.00111 -0.00281
Co2 0.00073 0.00672 0.00606
Cu1 -0.00123 0.00493 -0.00802
Cu2 0.00340 -0.00148 0.00310
Zn1 0.00181 -0.00514 0.04525
Zn2 -0.00136 -0.00355 0.04814
Pt1 0.00029 -0.00208 -0.01219

F24 moved by 0.00001 0.00676 -0.01339
F1 0.00141 0.00573 -0.00001
F2 -0.00194 -0.00118 -0.00244
F3 0.00080 0.00025 -0.00221
F4 -0.00039 0.00413 0.00003
F5 0.01533 0.00155 0.00414
F6 -0.00647 -0.00042 0.00256
F7 -0.00040 -0.00759 -0.00015
F8 0.01897 -0.00170 -0.00615
F9 -0.00162 0.00028 -0.00811
F10 -0.00151 -0.00328 -0.00056
F11 -0.02577 -0.00166 -0.00697
F12 -0.00007 -0.00070 0.00686
F13 -0.00121 0.02646 -0.01007
F14 0.00153 0.00052 0.00507
F15 -0.00157 0.00097 0.00292
F16 0.00018 -0.00826 -0.00222
F17 -0.01419 -0.00072 -0.00611
F18 0.00660 0.00181 0.00145
F19 0.00032 -0.01787 -0.00370
F20 -0.02045 -0.00142 -0.00662
F21 0.00190 -0.00012 -0.00881
F22 0.00121 0.01212 -0.01036
F23 0.01980 -0.00129 -0.00749
F24 0.00407 -0.01598 0.16198
K1 -0.00124 0.00700 -0.00338
K2 -0.00036 -0.00215 0.00243
K3 -0.00061 -0.00608 -0.00527
K4 0.00108 0.00055 0.00290
K5 0.00082 0.01017 -0.00513
K6 0.00058 0.00082 0.00598
K7 0.00121 -0.00900 -0.00402
K8 -0.00083 0.00132 0.00288
Mn1 -0.00023 0.00156 0.00972
Co1 -0.00324 0.00023 -0.00479
Co2 0.00112 -0.00457 0.00884
Cu1 -0.00090 -0.00490 -0.00486
Cu2 0.00447 0.00149 0.00115
Zn1 0.00180 0.00435 -0.05919
Zn2 -0.00005 0.00660 -0.03816
Pt1 -0.00008 0.00098 -0.01198

K1 moved by 0.01500 -0.00001 -0.00001
F1 0.00135 0.00566 0.00024
F2 0.00139 -0.00186 -0.00234
F3 0.00076 0.00129 0.00309
F4 -0.00033 0.01078 0.00000
F5 0.01813 0.00105 0.00395
F6 -0.00754 0.00161 -0.00213
F7 0.00082 -0.00581 -0.00119
F8 -0.00258 -0.00028 0.00013
F9 -0.00159 0.00072 -0.00313
F10 0.00004 -0.00728 -0.00005
F11 -0.00833 -0.00007 0.00012
F12 0.00054 0.00130 0.00276
F13 -0.00134 0.00277 0.00031
F14 -0.00041 -0.00007 0.00564
F15 -0.00153 -0.00022 0.00660
F16 0.00014 0.00420 0.00035
F17 -0.01629 -0.00109 -0.00579
F18 0.00551 -0.00210 -0.00166
F19 0.00081 -0.00224 0.00159
F20 0.00494 0.00016 -0.00053
F21 0.00198 -0.00048 -0.00202
F22 0.00273 -0.00908 -0.00080
F23 0.00609 0.00014 -0.00081
F24 0.00129 -0.00106 0.00088
K1 -0.03205 0.00572 0.00017
K2 -0.00193 -0.00039 -0.00153
K3 0.00011 -0.00645 -0.00060
K4 -0.00138 -0.00119 0.00002
K5 0.00957 0.00944 -0.00065
K6 0.00189 0.00257 0.00198
K7 0.00007 -0.00922 0.00045
K8 0.00132 -0.00038 -0.00021
Mn1 0.00164 -0.00660 0.00393
Co1 -0.00118 -0.00687 0.00157
Co2 0.00230 0.00656 0.01242
Cu1 0.00045 -0.00560 -0.00183
Cu2 0.00584 -0.00524 -0.00368
Zn1 0.00349 0.00589 -0.00931
Zn2 0.00164 0.00841 0.00904
Pt1 0.00172 0.00531 -0.01679

K1 moved by -0.01500 0.00001 0.00001
F1 0.00133 0.00170 0.00011
F2 -0.00618 -0.00184 -0.00249
F3 0.00088 -0.00015 -0.00066
F4 -0.00031 0.00821 -0.00018
F5 0.01180 0.00047 0.00418
F6 -0.00484 -0.00491 -0.00182
F7 -0.00164 -0.00510 0.00027
F8 0.00412 -0.00032 0.00007
F9 -0.00179 0.00037 -0.00318
F10 -0.00318 -0.00669 -0.00052
F11 -0.00205 0.00038 0.00052
F12 -0.00061 -0.00159 0.00142
F13 -0.00132 0.00637 0.00021
F14 0.00443 -0.00005 0.00551
F15 -0.00163 0.00148 0.01009
F16 0.00015 0.00865 0.00102
F17 -0.01132 -0.00155 -0.00529
F18 0.00798 0.00322 -0.00268
F19 -0.00010 -0.00232 -0.00220
F20 -0.00436 0.00004 -0.00050
F21 0.00173 -0.00033 -0.00216
F22 -0.00055 -0.00883 0.00043
F23 -0.00198 0.00074 -0.00039
F24 -0.00150 0.00111 0.00090
K1 0.03058 0.00644 0.00240
K2 0.00108 -0.00046 -0.00177
K3 -0.00008 -0.00657 -0.00060
K4 0.00154 -0.00114 -0.00006
K5 -0.00879 0.00948 -0.00049
K6 -0.00044 0.00251 0.00176
K7 0.00089 -0.00919 0.00043
K8 -0.00103 -0.00039 -0.00011
Mn1 -0.00185 0.00613 0.01602
Co1 -0.00551 0.00604 -0.00919
Co2 -0.00041 -0.00438 0.00247
Cu1 -0.00262 0.00552 -0.01103
Cu2 0.00206 0.00531 0.00795
Zn1 0.00015 -0.00637 0.00178
Zn2 -0.00307 -0.00550 -0.00465
Pt1 -0.00148 -0.00648 -0.00736

K1 moved by -0.00666 0.01344 0.00001
F1 0.00221 -0.00009 0.00024
F2 -0.00446 -0.00034 -0.00326
F3 0.00149 0.00029 -0.00149
F4 0.00049 0.00521 -0.00018
F5 0.01309 0.00333 0.00352
F6 -0.00265 -0.00411 -0.00129
F7 -0.00092 -0.00128 0.00012
F8 0.00210 -0.00047 0.00072
F9 -0.00161 0.00058 -0.00076
F10 -0.00198 -0.00267 -0.00066
F11 -0.00437 0.00014 -0.00034
F12 0.00117 -0.00017 0.00105
F13 -0.00225 0.00245 0.00039
F14 0.00305 -0.00020 0.00481
F15 -0.00231 0.00098 0.00727
F16 -0.00059 0.00444 0.00056
F17 -0.01281 -0.00160 -0.00482
F18 0.00504 0.00094 -0.00180
F19 0.00015 0.00154 -0.00105
F20 -0.00174 0.00306 -0.00096
F21 0.00167 -0.00039 -0.00059
F22 0.00020 -0.00484 -0.00006
F23 0.00068 0.00152 -0.00199
F24 -0.00183 0.00176 0.00075
K1 0.01293 -0.02592 0.00523
K2 0.00029 -0.00103 -0.00217
K3 0.00003 -0.00197 -0.00058
K4 0.00067 -0.00175 -0.00038
K5 -0.00371 0.00710 -0.00047
K6 0.00021 0.00281 0.00205
K7 0.00063 -0.00372 0.00057
K8 -0.00031 0.00003 0.00015
Mn1 -0.00625 0.00476 0.01828
Co1 -0.00981 0.00403 -0.01198
Co2 0.00506 0.00012 0.00990
Cu1 -0.00645 0.00429 -0.01357
Cu2 -0.00148 0.00408 0.01022
Zn1 0.00645 -0.00126 -0.00718
Zn2 0.00390 -0.00022 0.00524
Pt1 0.00408 -0.00142 -0.01527

K1 moved by 0.00666 -0.01344 -0.00001
F1 0.00047 0.00745 0.00013
F2 -0.00031 -0.00354 -0.00173
F3 0.00014 0.00085 0.00392
F4 -0.00112 0.01379 -0.00002
F5 0.01687 -0.00208 0.00485
F6 -0.00975 0.00072 -0.00267
F7 0.00028 -0.00962 -0.00089
F8 -0.00055 -0.00011 -0.00051
F9 -0.00176 0.00052 -0.00554
F10 -0.00100 -0.01130 -0.00005
F11 -0.00598 0.00018 0.00099
F12 -0.00131 0.00003 0.00313
F13 -0.00042 0.00670 0.00012
F14 0.00095 0.00006 0.00633
F15 -0.00086 0.00028 0.00942
F16 0.00087 0.00841 0.00081
F17 -0.01482 -0.00106 -0.00626
F18 0.00851 0.00016 -0.00253
F19 0.00044 -0.00613 0.00053
F20 0.00230 -0.00260 -0.00031
F21 0.00203 -0.00042 -0.00360
F22 0.00181 -0.01309 -0.00047
F23 0.00341 -0.00050 0.00091
F24 0.00143 -0.00184 0.00103
K1 -0.01422 0.03826 -0.00250
K2 -0.00114 0.00019 -0.00114
K3 -0.00003 -0.01113 -0.00061
K4 -0.00051 -0.00059 0.00034
K5 0.00447 0.01183 -0.00067
K6 0.00123 0.00227 0.00167
K7 0.00036 -0.01461 0.00031
K8 0.00060 -0.00079 -0.00045
Mn1 0.00615 -0.00520 0.00160
Co1 0.00302 -0.00491 0.00428
Co2 -0.00320 0.00214 0.00504
Cu1 0.00438 -0.00433 0.00079
Cu2 0.00929 -0.00405 -0.00589
Zn1 -0.00277 0.00068 -0.00028
Zn2 -0.00531 0.00302 -0.00095
Pt1 -0.00386 0.00035 -0.00895

K1 moved by -0.00001 -0.00676 0.01339
F1 0.00102 0.00521 0.00004
F2 -0.00252 -0.00347 -0.00048
F3 0.00130 -0.00029 -0.00072
F4 -0.00051 0.01076 -0.00030
F5 0.01576 -0.00173 0.00700
F6 -0.00765 -0.00122 0.00229
F7 -0.00150 -0.00755 0.00072
F8 0.00081 0.00046 -0.00032
F9 -0.00188 0.00124 -0.00828
F10 -0.00128 -0.00818 0.00142
F11 -0.00497 -0.00055 0.00072
F12 -0.00065 -0.00047 0.00656
F13 -0.00094 0.00598 -0.00015
F14 0.00201 -0.00076 0.00551
F15 -0.00204 -0.00032 0.00563
F16 0.00019 0.00814 0.00067
F17 -0.01377 -0.00074 -0.00614
F18 0.00750 0.00056 0.00162
F19 0.00221 -0.00384 0.00005
F20 0.00041 -0.00126 0.00195
F21 0.00202 0.00069 -0.00703
F22 0.00041 -0.01041 0.00139
F23 0.00187 -0.00154 0.00093
F24 0.00033 -0.00073 0.00565
K1 -0.00154 0.02580 -0.03565
K2 -0.00049 -0.00058 0.00392
K3 -0.00001 -0.00884 -0.00229
K4 0.00015 -0.00115 0.00506
K5 0.00049 0.01071 -0.00334
K6 0.00077 0.00281 0.00369
K7 0.00045 -0.01205 -0.00147
K8 0.00004 -0.00030 0.00177
Mn1 -0.00272 0.00418 0.00910
Co1 0.00442 -0.00667 0.00095
Co2 0.00320 0.00500 0.00706
Cu1 0.00574 -0.00577 -0.00214
Cu2 0.00161 0.00375 0.00058
Zn1 -0.00582 -0.00666 0.00122
Zn2 0.00226 0.00627 0.00085
Pt1 -0.00664 -0.00645 -0.00784

K1 moved by 0.00001 0.00676 -0.01339
F1 0.00167 0.00213 0.00030
F2 -0.00227 -0.00026 -0.00439
F3 0.00034 0.00143 0.00315
F4 -0.00013 0.00825 0.00013
F5 0.01421 0.00277 0.00154
F6 -0.00481 -0.00209 -0.00621
F7 0.00076 -0.00333 -0.00161
F8 0.00072 -0.00105 0.00051
F9 -0.00148 -0.00014 0.00198
F10 -0.00181 -0.00581 -0.00201
F11 -0.00540 0.00087 -0.00006
F12 0.00071 0.00009 -0.00241
F13 -0.00174 0.00315 0.00066
F14 0.00200 0.00062 0.00562
F15 -0.00113 0.00158 0.01106
F16 0.00010 0.00473 0.00071
F17 -0.01384 -0.00191 -0.00493
F18 0.00604 0.00055 -0.00592
F19 -0.00156 -0.00069 -0.00067
F20 0.00017 0.00198 -0.00347
F21 0.00166 -0.00150 0.00285
F22 0.00171 -0.00752 -0.00178
F23 0.00224 0.00245 -0.00208
F24 -0.00073 0.00065 -0.00390
K1 0.00011 -0.01344 0.03832
K2 -0.00037 -0.00024 -0.00716
K3 0.00003 -0.00422 0.00109
K4 0.00001 -0.00122 -0.00516
K5 0.00027 0.00821 0.00220
K6 0.00068 0.00227 0.00003
K7 0.00051 -0.00633 0.00236
K8 0.00024 -0.00048 -0.00208
Mn1 0.00252 -0.00459 0.01096
Co1 -0.01127 0.00586 -0.00852
Co2 -0.00132 -0.00277 0.00791
Cu1 -0.00776 0.00568 -0.01076
Cu2 0.00629 -0.00374 0.00360
Zn1 0.00963 0.00620 -0.00871
Zn2 -0.00369 -0.00342 0.00341
Pt1 0.00674 0.00527 -0.01634

K2 moved by 0.01500 -0.00001 -0.00001
F1 0.00057 0.00343 0.00280
F2 -0.00509 -0.00186 -0.00248
F3 -0.00002 0.00324 0.00070
F4 -0.00039 0.01094 0.00010
F5 0.01787 0.00117 0.00460
F6 -0.00627 -0.00076 -0.00021
F7 -0.00032 -0.00715 -0.00049
F8 -0.00252 -0.00019 -0.00007
F9 -0.00027 0.00017 -0.00405
F10 -0.00007 -0.00759 -0.00074
F11 -0.00851 -0.00007 0.00044
F12 0.00004 -0.00014 0.00180
F13 -0.00045 0.00439 -0.00124
F14 0.00604 0.00011 0.00571
F15 -0.00192 -0.00206 0.00834
F16 0.00017 0.00425 0.00074
F17 -0.01640 -0.00102 -0.00529
F18 0.00686 -0.00002 -0.00455
F19 0.00024 -0.00034 -0.00029
F20 0.00451 0.00000 -0.00057
F21 0.00568 -0.00192 -0.00199
F22 0.00341 -0.00906 -0.00033
F23 0.00644 0.00026 -0.00065
F24 -0.00019 -0.00011 0.00080
K1 -0.00222 0.00628 0.00129
K2 -0.03553 0.00178 -0.00140
K3 0.00109 -0.00652 -0.00052
K4 -0.00026 -0.00115 -0.00008
K5 0.00161 0.00942 -0.00065
K6 0.00988 0.00255 0.00190
K7 -0.00078 -0.00917 0.00046
K8 0.00005 -0.00054 -0.00021
Mn1 0.00211 -0.00659 0.00402
Co1 -0.00156 0.00496 -0.00843
Co2 0.00235 0.00718 0.01368
Cu1 0.00105 -0.00616 -0.01236
Cu2 0.00576 -0.00522 0.00701
Zn1 0.00357 -0.00629 0.00197
Zn2 0.00113 0.00816 -0.00346
Pt1 0.00239 0.00563 -0.00611

K2 moved by -0.01500 0.00001 0.00001
F1 0.00198 0.00392 -0.00237
F2 0.00030 -0.00184 -0.00235
F3 0.00153 -0.00204 0.00173
F4 -0.00025 0.00806 -0.00028
F5 0.01205 0.00032 0.00353
F6 -0.00622 -0.00251 -0.00374
F7 -0.00028 -0.00376 -0.00024
F8 0.00405 -0.00038 0.00026
F9 -0.00328 0.00074 -0.00225
F10 -0.00307 -0.00638 -0.00020
F11 -0.00186 0.00038 0.00022
F12 0.00005 -0.00028 0.00239
F13 -0.00202 0.00475 0.00191
F14 -0.00201 -0.00025 0.00542
F15 -0.00110 0.00340 0.00835
F16 0.00012 0.00861 0.00064
F17 -0.01121 -0.00162 -0.00578
F18 0.00671 0.00116 0.00022
F19 0.00030 -0.00422 -0.00019
F20 -0.00393 0.00019 -0.00046
F21 -0.00171 0.00081 -0.00217
F22 -0.00120 -0.00885 -0.00048
F23 -0.00233 0.00062 -0.00057
F24 -0.00024 -0.00002 0.00098
K1 0.00079 0.00617 0.00138
K2 0.03447 -0.00227 -0.00171
K3 -0.00106 -0.00653 -0.00067
K4 0.00042 -0.00117 0.00002
K5 -0.00085 0.00950 -0.00050
K6 -0.00842 0.00253 0.00182
K7 0.00174 -0.00921 0.00041
K8 0.00024 -0.00026 -0.00010
Mn1 -0.00222 0.00620 0.01602
Co1 -0.00513 -0.00588 0.00089
Co2 -0.00056 -0.00492 0.00128
Cu1 -0.00321 0.00608 -0.00058
Cu2 0.00214 0.00529 -0.00283
Zn1 0.00008 0.00572 -0.00942
Zn2 -0.00257 -0.00526 0.00773
Pt1 -0.00216 -0.00681 -0.01814

K2 moved by -0.00666 0.01344 0.00001
F1 0.00167 0.00749 -0.00097
F2 -0.00125 -0.00194 -0.00310
F3 0.00356 -0.00109 0.00233
F4 0.00054 0.00480 -0.00027
F5 0.01341 0.00042 0.00205
F6 -0.00568 -0.00207 -0.00411
F7 -0.00113 -0.00749 -0.00047
F8 0.00235 -0.00052 0.00082
F9 -0.00280 0.00204 -0.00364
F10 -0.00189 -0.00239 0.00000
F11 -0.00424 0.00007 0.00096
F12 0.00013 -0.00020 0.00411
F13 -0.00167 0.00874 0.00109
F14 -0.00017 0.00468 0.00767
F15 -0.00385 0.00160 0.00854
F16 -0.00060 0.00439 0.00084
F17 -0.01266 -0.00162 -0.00606
F18 0.00618 0.00082 -0.00357
F19 0.00118 -0.00606 -0.00010
F20 -0.00181 -0.00036 0.00234
F21 -0.00065 0.00336 -0.00266
F22 -0.00011 -0.00458 -0.00039
F23 0.00050 0.00223 0.00029
F24 -0.00024 -0.00007 0.00265
K1 -0.00002 0.00560 0.00090
K2 0.01669 -0.03525 -0.00624
K3 -0.00051 -0.00620 -0.00033
K4 0.00035 0.00389 0.00007
K5 -0.00018 0.00975 -0.00016
K6 -0.00345 0.00013 0.00185
K7 0.00112 -0.00964 0.00008
K8 0.00008 0.00477 -0.00021
Mn1 -0.00673 0.00466 0.01837
Co1 0.00033 -0.00125 -0.00686
Co2 0.00588 -0.00006 0.01067
Cu1 -0.00694 0.00465 0.00174
Cu2 -0.00141 0.00437 -0.00541
Zn1 -0.00387 0.00409 -0.01220
Zn2 0.00397 0.00000 -0.00129
Pt1 0.00396 -0.00176 -0.00914

K2 moved by 0.00666 -0.01344 -0.00001
F1 0.00097 -0.00011 0.00135
F2 -0.00351 -0.00175 -0.00172
F3 -0.00206 0.00239 0.00011
F4 -0.00118 0.01420 0.00010
F5 0.01655 0.00099 0.00604
F6 -0.00681 -0.00120 0.00015
F7 0.00054 -0.00343 -0.00027
F8 -0.00084 -0.00008 -0.00063
F9 -0.00062 -0.00101 -0.00267
F10 -0.00110 -0.01157 -0.00081
F11 -0.00612 0.00025 -0.00031
F12 -0.00003 -0.00022 0.00008
F13 -0.00095 0.00037 -0.00055
F14 0.00419 -0.00447 0.00378
F15 0.00071 -0.00029 0.00816
F16 0.00088 0.00846 0.00053
F17 -0.01497 -0.00104 -0.00501
F18 0.00739 0.00032 -0.00077
F19 -0.00064 0.00150 -0.00039
F20 0.00243 0.00048 -0.00333
F21 0.00492 -0.00478 -0.00148
F22 0.00212 -0.01335 -0.00023
F23 0.00359 -0.00116 -0.00166
F24 -0.00020 -0.00007 -0.00088
K1 -0.00142 0.00685 0.00179
K2 -0.01800 0.03451 0.00278
K3 0.00053 -0.00685 -0.00086
K4 -0.00022 -0.00628 -0.00013
K5 0.00095 0.00917 -0.00098
K6 0.00490 0.00496 0.00188
K7 -0.00016 -0.00874 0.00078
K8 0.00023 -0.00548 -0.00010
Mn1 0.00650 -0.00508 0.00175
Co1 -0.00705 0.00042 -0.00075
Co2 -0.00404 0.00223 0.00423
Cu1 0.00488 -0.00469 -0.01476
Cu2 0.00922 -0.00434 0.00952
Zn1 0.00762 -0.00463 0.00484
Zn2 -0.00538 0.00281 0.00564
Pt1 -0.00374 0.00069 -0.01503

K2 moved by -0.00001 -0.00676 0.01339
F1 0.00368 0.00226 -0.00021
F2 -0.00249 -0.00252 -0.00229
F3 -0.00049 0.00091 0.00438
F4 -0.00070 0.01221 -0.00017
F5 0.01478 -0.00099 0.00479
F6 -0.00572 -0.00258 -0.00506
F7 0.00002 -0.00408 -0.00064
F8 0.00073 0.00050 -0.00026
F9 -0.00121 0.00017 0.00153
F10 -0.00201 -0.01005 0.00100
F11 -0.00483 0.00093 -0.00008
F12 -0.00005 0.00057 -0.00183
F13 -0.00275 0.00281 0.00104
F14 0.00195 -0.00046 0.00865
F15 -0.00034 0.00089 0.01272
F16 0.00059 0.00775 0.00040
F17 -0.01380 -0.00178 -0.00509
F18 0.00653 -0.00015 -0.00474
F19 -0.00008 -0.00099 -0.00051
F20 0.00049 0.00309 -0.00288
F21 0.00241 -0.00210 0.00314
F22 0.00117 -0.01174 0.00182
F23 0.00178 0.00067 0.00018
F24 -0.00021 0.00097 -0.00354
K1 -0.00062 0.00605 0.00684
K2 -0.00127 0.01218 -0.03137
K3 0.00003 -0.00636 0.00117
K4 0.00001 -0.00380 -0.00165
K5 0.00029 0.00956 0.00109
K6 0.00078 0.00373 -0.00090
K7 0.00045 -0.00924 0.00541
K8 0.00022 -0.00279 -0.00191
Mn1 -0.00244 0.00411 0.00941
Co1 -0.01002 -0.00615 0.00074
Co2 0.00333 0.00544 0.00633
Cu1 -0.00334 0.00406 -0.00805
Cu2 0.01037 -0.00544 0.00606
Zn1 0.00908 -0.00662 0.00113
Zn2 -0.00869 -0.00478 0.00697
Pt1 0.00242 0.00379 -0.01345

K2 moved by 0.00001 0.00676 -0.01339
F1 -0.00107 0.00507 0.00067
F2 -0.00230 -0.00117 -0.00252
F3 0.00210 0.00027 -0.00199
F4 0.00007 0.00675 -0.00002
F5 0.01515 0.00248 0.00331
F6 -0.00677 -0.00068 0.00111
F7 -0.00060 -0.00681 -0.00008
F8 0.00080 -0.00109 0.00047
F9 -0.00222 0.00086 -0.00782
F10 -0.00107 -0.00389 -0.00192
F11 -0.00556 -0.00061 0.00072
F12 0.00017 -0.00099 0.00600
F13 0.00022 0.00630 -0.00037
F14 0.00207 0.00038 0.00252
F15 -0.00280 0.00041 0.00395
F16 -0.00031 0.00508 0.00097
F17 -0.01381 -0.00087 -0.00599
F18 0.00704 0.00129 0.00040
F19 0.00061 -0.00356 0.00004
F20 0.00009 -0.00301 0.00201
F21 0.00136 0.00121 -0.00731
F22 0.00098 -0.00614 -0.00260
F23 0.00234 0.00058 -0.00176
F24 -0.00025 -0.00111 0.00531
K1 -0.00081 0.00638 -0.00424
K2 0.00026 -0.01322 0.02845
K3 -0.00001 -0.00668 -0.00236
K4 0.00015 0.00147 0.00158
K5 0.00048 0.00935 -0.00224
K6 0.00066 0.00135 0.00462
K7 0.00051 -0.00911 -0.00449
K8 0.00007 0.00203 0.00161
Mn1 0.00232 -0.00456 0.01053
Co1 0.00318 0.00522 -0.00831
Co2 -0.00153 -0.00324 0.00853
Cu1 0.00119 -0.00408 -0.00479
Cu2 -0.00260 0.00551 -0.00183
Zn1 -0.00527 0.00603 -0.00862
Zn2 0.00742 0.00770 -0.00265
Pt1 -0.00218 -0.00489 -0.01069

K3 moved by 0.01500 -0.00001 -0.00001
F1 0.00297 0.00401 0.00084
F2 0.00180 -0.00184 -0.00240
F3 0.00091 0.00074 0.00080
F4 0.00026 0.00960 -0.00165
F5 0.01781 0.00052 0.00390
F6 -0.00786 -0.00506 -0.00237
F7 -0.00031 -0.00371 -0.00019
F8 0.00496 -0.00041 0.00006
F9 -0.00162 0.00113 -0.00076
F10 -0.00146 -0.00513 -0.00046
F11 -0.00062 0.00017 0.00047
F12 0.00194 0.00014 0.00184
F13 -0.00053 0.00456 -0.00108
F14 -0.00087 -0.00004 0.00556
F15 -0.00147 0.00063 0.00821
F16 0.00151 0.00756 0.00116
F17 -0.01587 -0.00155 -0.00579
F18 0.00554 0.00315 -0.00148
F19 0.00030 -0.00418 -0.00051
F20 -0.00294 0.00005 -0.00056
F21 0.00180 -0.00130 -0.00376
F22 0.00098 -0.01054 -0.00034
F23 -0.00133 0.00049 -0.00051
F24 0.00087 -0.00137 0.00101
K1 -0.00062 0.00629 0.00134
K2 0.00065 -0.00047 -0.00165
K3 -0.03187 -0.00516 0.00174
K4 -0.00134 -0.00116 0.00002
K5 -0.00002 0.00957 -0.00054
K6 -0.00068 0.00250 0.00183
K7 0.00967 -0.00922 0.00037
K8 0.00125 -0.00034 -0.00012
Mn1 0.00182 0.00593 0.00492
Co1 -0.00108 -0.00694 -0.01015
Co2 0.00252 -0.00460 0.01206
Cu1 0.00040 0.00554 -0.00125
Cu2 0.00585 -0.00625 0.00804
Zn1 0.00403 0.00609 0.00260
Zn2 0.00122 0.00729 -0.00328
Pt1 0.00150 -0.00669 -0.01771

K3 moved by -0.01500 0.00001 0.00001
F1 -0.00006 0.00334 -0.00069
F2 -0.00659 -0.00184 -0.00243
F3 0.00074 0.00040 0.00163
F4 -0.00072 0.00940 0.00160
F5 0.01212 0.00098 0.00424
F6 -0.00454 0.00182 -0.00158
F7 -0.00028 -0.00721 -0.00054
F8 -0.00343 -0.00018 0.00013
F9 -0.00175 -0.00004 -0.00555
F10 -0.00146 -0.00885 -0.00030
F11 -0.00976 0.00015 0.00018
F12 -0.00160 -0.00077 0.00235
F13 -0.00233 0.00457 0.00143
F14 0.00488 -0.00010 0.00559
F15 -0.00171 0.00062 0.00849
F16 -0.00143 0.00528 0.00040
F17 -0.01174 -0.00111 -0.00529
F18 0.00795 -0.00197 -0.00286
F19 0.00024 -0.00039 0.00004
F20 0.00352 0.00017 -0.00047
F21 0.00190 0.00049 -0.00042
F22 0.00098 -0.00737 -0.00023
F23 0.00543 0.00039 -0.00071
F24 -0.00152 0.00105 0.00077
K1 -0.00081 0.00613 0.00131
K2 -0.00150 -0.00038 -0.00165
K3 0.03187 -0.00752 -0.00287
K4 0.00150 -0.00118 -0.00010
K5 0.00078 0.00939 -0.00060
K6 0.00212 0.00258 0.00191
K7 -0.00871 -0.00916 0.00051
K8 -0.00097 -0.00042 -0.00018
Mn1 -0.00203 -0.00632 0.01503
Co1 -0.00569 0.00601 0.00253
Co2 -0.00062 0.00686 0.00283
Cu1 -0.00257 -0.00554 -0.01161
Cu2 0.00198 0.00622 -0.00376
Zn1 -0.00030 -0.00666 -0.01014
Zn2 -0.00257 -0.00448 0.00765
Pt1 -0.00126 0.00561 -0.00643

K3 moved by -0.00666 0.01344 0.00001
F1 0.00059 0.00740 -0.00019
F2 -0.00394 -0.00096 -0.00101
F3 0.00088 0.00044 0.00336
F4 -0.00061 0.01421 0.00058
F5 0.01422 0.00418 0.00542
F6 -0.00862 -0.00132 -0.00243
F7 0.00064 -0.00910 -0.00066
F8 -0.00102 0.00090 -0.00116
F9 -0.00121 0.00027 -0.00647
F10 -0.00074 -0.01154 -0.00016
F11 -0.00668 0.00221 0.00080
F12 -0.00022 0.00112 0.00278
F13 -0.00173 0.00856 0.00075
F14 0.00327 -0.00023 0.00624
F15 -0.00167 0.00069 0.01040
F16 -0.00081 0.00954 0.00090
F17 -0.01276 -0.00138 -0.00610
F18 0.00956 -0.00137 -0.00316
F19 -0.00063 -0.00421 -0.00030
F20 0.00168 0.00003 -0.00119
F21 0.00123 0.00002 -0.00271
F22 0.00013 -0.01137 -0.00014
F23 0.00294 0.00028 0.00001
F24 -0.00188 0.00157 0.00100
K1 -0.00069 0.01082 0.00133
K2 -0.00090 -0.00008 -0.00131
K3 0.01505 -0.03920 -0.00272
K4 0.00076 -0.00173 -0.00031
K5 0.00054 0.01485 -0.00061
K6 0.00133 0.00206 0.00151
K7 -0.00354 -0.01156 0.00045
K8 -0.00043 -0.00012 0.00030
Mn1 0.00427 -0.00083 0.00674
Co1 -0.00982 0.00413 0.00458
Co2 -0.00477 0.00544 0.00022
Cu1 0.00304 -0.00093 -0.00384
Cu2 -0.00205 0.00393 -0.00645
Zn1 0.00619 -0.00171 -0.00074
Zn2 0.00380 0.00075 -0.00130
Pt1 -0.00533 0.00425 -0.00422

K3 moved by 0.00666 -0.01344 -0.00001
F1 0.00214 -0.00007 0.00049
F2 -0.00087 -0.00255 -0.00396
F3 0.00076 0.00070 -0.00094
F4 0.00002 0.00475 -0.00073
F5 0.01573 -0.00244 0.00294
F6 -0.00385 -0.00190 -0.00152
F7 -0.00123 -0.00181 -0.00006
F8 0.00258 -0.00165 0.00121
F9 -0.00216 0.00082 0.00015
F10 -0.00220 -0.00243 -0.00061
F11 -0.00369 -0.00210 0.00003
F12 0.00069 -0.00191 0.00141
F13 -0.00099 0.00061 -0.00028
F14 0.00076 0.00011 0.00491
F15 -0.00149 0.00057 0.00631
F16 0.00105 0.00333 0.00052
F17 -0.01483 -0.00127 -0.00498
F18 0.00393 0.00261 -0.00119
F19 0.00117 -0.00036 -0.00017
F20 -0.00112 0.00017 0.00016
F21 0.00247 -0.00083 -0.00147
F22 0.00184 -0.00655 -0.00044
F23 0.00115 0.00058 -0.00122
F24 0.00140 -0.00177 0.00078
K1 -0.00072 0.00168 0.00133
K2 0.00005 -0.00077 -0.00197
K3 -0.01535 0.02640 0.00139
K4 -0.00059 -0.00061 0.00022
K5 0.00020 0.00402 -0.00054
K6 0.00011 0.00302 0.00223
K7 0.00451 -0.00682 0.00043
K8 0.00071 -0.00065 -0.00062
Mn1 -0.00444 0.00034 0.01328
Co1 0.00316 -0.00502 -0.01227
Co2 0.00657 -0.00322 0.01460
Cu1 -0.00517 0.00085 -0.00907
Cu2 0.00998 -0.00391 0.01080
Zn1 -0.00249 0.00124 -0.00672
Zn2 -0.00519 0.00216 0.00559
Pt1 0.00547 -0.00535 -0.01985

K3 moved by -0.00001 -0.00676 0.01339
F1 0.00240 0.00150 0.00158
F2 -0.00279 -0.00062 -0.00259
F3 0.00067 0.00153 -0.00281
F4 -0.00182 0.00643 0.00061
F5 0.01522 0.00050 0.00636
F6 -0.00461 -0.00090 0.00269
F7 -0.00067 -0.00404 -0.00044
F8 0.00066 -0.00230 0.00168
F9 -0.00135 -0.00019 -0.00583
F10 -0.00192 -0.00533 -0.00066
F11 -0.00507 -0.00072 0.00226
F12 -0.00016 -0.00104 0.00614
F13 -0.00272 0.00255 0.00096
F14 0.00204 0.00071 0.00498
F15 -0.00149 0.00155 0.00375
F16 0.00068 0.00368 0.00212
F17 -0.01384 -0.00190 -0.00567
F18 0.00513 0.00148 0.00227
F19 0.00049 -0.00089 -0.00041
F20 0.00046 -0.00055 -0.00007
F21 0.00140 -0.00145 -0.00539
F22 0.00141 -0.00679 -0.00058
F23 0.00215 0.00116 -0.00093
F24 0.00025 -0.00081 0.00542
K1 -0.00074 0.00393 -0.00036
K2 -0.00036 -0.00029 0.00011
K3 0.00154 0.00880 -0.03446
K4 0.00001 -0.00103 0.00512
K5 0.00037 0.00673 -0.00242
K6 0.00071 0.00239 0.00727
K7 0.00047 -0.00804 -0.00227
K8 0.00022 -0.00019 0.00160
Mn1 -0.00753 -0.00665 0.01471
Co1 -0.00602 0.00405 -0.00504
Co2 0.00804 -0.00483 0.01215
Cu1 0.00101 0.00381 -0.00732
Cu2 0.01158 -0.00556 0.00682
Zn1 0.00467 0.00457 -0.00472
Zn2 -0.00839 -0.00469 0.00672
Pt1 -0.00205 0.00343 -0.01316

K3 moved by 0.00001 0.00676 -0.01339
F1 0.00044 0.00588 -0.00141
F2 -0.00200 -0.00277 -0.00253
F3 0.00096 -0.00039 0.00525
F4 0.00129 0.01252 -0.00066
F5 0.01471 0.00105 0.00180
F6 -0.00786 -0.00233 -0.00666
F7 0.00009 -0.00691 -0.00030
F8 0.00087 0.00168 -0.00154
F9 -0.00202 0.00129 -0.00048
F10 -0.00102 -0.00862 -0.00009
F11 -0.00532 0.00060 -0.00119
F12 0.00030 0.00056 -0.00193
F13 -0.00008 0.00662 -0.00060
F14 0.00197 -0.00084 0.00616
F15 -0.00165 -0.00029 0.01295
F16 -0.00055 0.00914 -0.00058
F17 -0.01377 -0.00074 -0.00540
F18 0.00843 -0.00031 -0.00664
F19 0.00004 -0.00370 -0.00008
F20 0.00012 0.00075 -0.00097
F21 0.00230 0.00064 0.00121
F22 0.00056 -0.01109 0.00002
F23 0.00196 -0.00029 -0.00026
F24 -0.00073 0.00063 -0.00362
K1 -0.00069 0.00853 0.00302
K2 -0.00049 -0.00056 -0.00340
K3 -0.00152 -0.02169 0.03323
K4 0.00015 -0.00127 -0.00513
K5 0.00039 0.01219 0.00126
K6 0.00074 0.00266 -0.00360
K7 0.00049 -0.01034 0.00315
K8 0.00006 -0.00057 -0.00191
Mn1 0.00749 0.00628 0.00528
Co1 -0.00075 -0.00492 -0.00247
Co2 -0.00630 0.00711 0.00276
Cu1 -0.00317 -0.00386 -0.00562
Cu2 -0.00359 0.00553 -0.00260
Zn1 -0.00095 -0.00510 -0.00271
Zn2 0.00687 0.00749 -0.00240
Pt1 0.00230 -0.00457 -0.01108

K4 moved by 0.01500 -0.00001 -0.00001
F1 0.00127 0.00547 0.00032
F2 0.00200 -0.00185 -0.00235
F3 0.00304 0.00067 0.00189
F4 0.00079 0.01031 0.00108
F5 0.01825 0.00028 0.00463
F6 -0.00645 -0.00168 -0.00228
F7 -0.00018 -0.00488 0.00177
F8 -0.00227 -0.00037 -0.00007
F9 0.00133 -0.00045 -0.00393
F10 -0.00149 -0.00492 -0.00014
F11 -0.00116 0.00014 0.00013
F12 0.00013 0.00059 0.00427
F13 -0.00140 0.00236 0.00008
F14 -0.00143 -0.00009 0.00557
F15 0.00067 0.00053 0.00802
F16 0.00106 0.00692 -0.00038
F17 -0.01666 -0.00160 -0.00537
F18 0.00650 0.00038 -0.00242
F19 0.00128 -0.00276 -0.00168
F20 0.00417 0.00007 -0.00065
F21 0.00425 -0.00046 -0.00203
F22 0.00092 -0.01084 -0.00041
F23 -0.00105 0.00049 -0.00069
F24 -0.00019 -0.00096 -0.00068
K1 -0.00218 0.00616 0.00136
K2 -0.00077 -0.00029 -0.00164
K3 -0.00141 -0.00647 -0.00064
K4 -0.03954 0.00058 -0.00156
K5 0.00164 0.00936 -0.00046
K6 0.00047 0.00268 0.00185
K7 0.00172 -0.00909 0.00039
K8 0.00933 -0.00043 -0.00011
Mn1 0.00224 -0.00690 0.01576
Co1 -0.00158 -0.00613 -0.00952
Co2 0.00300 0.00706 0.00230
Cu1 0.00101 0.00579 -0.01154
Cu2 0.00581 -0.00646 -0.00451
Zn1 0.00371 0.00623 0.00249
Zn2 0.00112 0.00726 0.00809
Pt1 0.00212 -0.00669 -0.00673

K4 moved by -0.01500 0.00001 0.00001
F1 0.00141 0.00189 0.00002
F2 -0.00679 -0.00187 -0.00245
F3 -0.00118 0.00025 0.00053
F4 -0.00121 0.00868 -0.00143
F5 0.01168 0.00124 0.00349
F6 -0.00604 -0.00159 -0.00167
F7 -0.00057 -0.00604 -0.00239
F8 0.00380 -0.00023 0.00026
F9 -0.00495 0.00182 -0.00236
F10 -0.00144 -0.00907 -0.00062
F11 -0.00922 0.00016 0.00050
F12 -0.00003 -0.00101 -0.00009
F13 -0.00127 0.00678 0.00043
F14 0.00545 -0.00002 0.00556
F15 -0.00406 0.00050 0.00868
F16 -0.00096 0.00592 0.00159
F17 -0.01095 -0.00107 -0.00570
F18 0.00707 0.00076 -0.00191
F19 -0.00053 -0.00180 0.00137
F20 -0.00359 0.00016 -0.00037
F21 -0.00033 -0.00012 -0.00214
F22 0.00104 -0.00707 -0.00016
F23 0.00515 0.00040 -0.00050
F24 -0.00025 0.00082 0.00246
K1 0.00074 0.00629 0.00128
K2 -0.00009 -0.00059 -0.00164
K3 0.00143 -0.00657 -0.00053
K4 0.03967 -0.00294 0.00153
K5 -0.00088 0.00957 -0.00067
K6 0.00098 0.00243 0.00187
K7 -0.00075 -0.00929 0.00048
K8 -0.00904 -0.00033 -0.00020
Mn1 -0.00245 0.00641 0.00429
Co1 -0.00511 0.00529 0.00199
Co2 -0.00111 -0.00489 0.01266
Cu1 -0.00317 -0.00579 -0.00140
Cu2 0.00202 0.00644 0.00869
Zn1 -0.00006 -0.00671 -0.00994
Zn2 -0.00248 -0.00445 -0.00381
Pt1 -0.00188 0.00562 -0.01751

K4 moved by -0.00666 0.01344 0.00001
F1 0.00224 0.00021 0.00008
F2 -0.00465 -0.00191 0.00016
F3 0.00023 0.00225 0.00005
F4 -0.00056 0.01409 -0.00065
F5 0.01370 0.00118 0.00549
F6 -0.00605 -0.00161 -0.00072
F7 -0.00031 -0.00181 -0.00115
F8 0.00213 -0.00039 -0.00053
F9 -0.00441 0.00435 -0.00171
F10 -0.00076 -0.01162 -0.00063
F11 -0.00656 -0.00013 -0.00213
F12 0.00066 -0.00063 -0.00091
F13 -0.00216 0.00243 0.00027
F14 0.00356 -0.00036 0.00612
F15 -0.00274 0.00275 0.00829
F16 -0.00082 0.00991 0.00064
F17 -0.01245 -0.00143 -0.00524
F18 0.00685 0.00069 0.00013
F19 -0.00026 0.00186 0.00035
F20 -0.00131 -0.00011 -0.00301
F21 0.00081 0.00192 -0.00158
F22 0.00018 -0.01143 -0.00023
F23 0.00286 0.00025 -0.00128
F24 -0.00099 0.00032 -0.00014
K1 -0.00009 0.00566 0.00104
K2 -0.00025 0.00462 -0.00172
K3 0.00065 -0.00711 -0.00072
K4 0.01926 -0.03485 0.00232
K5 -0.00019 0.00993 -0.00029
K6 0.00090 0.00752 0.00187
K7 -0.00013 -0.00893 0.00081
K8 -0.00385 -0.00276 -0.00016
Mn1 -0.00655 0.00474 0.00170
Co1 -0.00886 0.00330 0.00404
Co2 0.00512 0.00036 0.00392
Cu1 0.00259 -0.00118 -0.00947
Cu2 -0.00196 0.00420 0.01103
Zn1 0.00610 -0.00126 -0.00079
Zn2 0.00362 0.00091 0.00525
Pt1 -0.00550 0.00407 -0.02030

K4 moved by 0.00666 -0.01344 -0.00001
F1 0.00044 0.00715 0.00025
F2 -0.00011 -0.00189 -0.00490
F3 0.00181 -0.00156 0.00237
F4 -0.00003 0.00487 0.00043
F5 0.01622 0.00041 0.00258
F6 -0.00644 -0.00166 -0.00324
F7 -0.00033 -0.00908 0.00046
F8 -0.00058 -0.00019 0.00072
F9 0.00054 -0.00274 -0.00455
F10 -0.00217 -0.00235 -0.00012
F11 -0.00379 0.00033 0.00270
F12 -0.00056 0.00020 0.00509
F13 -0.00051 0.00672 0.00024
F14 0.00044 0.00022 0.00502
F15 -0.00049 -0.00157 0.00840
F16 0.00107 0.00296 0.00069
F17 -0.01514 -0.00122 -0.00583
F18 0.00672 0.00046 -0.00445
F19 0.00085 -0.00644 -0.00078
F20 0.00186 0.00042 0.00203
F21 0.00295 -0.00265 -0.00260
F22 0.00178 -0.00648 -0.00035
F23 0.00123 0.00061 0.00008
F24 0.00055 -0.00046 0.00192
K1 -0.00134 0.00679 0.00159
K2 -0.00058 -0.00542 -0.00157
K3 -0.00063 -0.00594 -0.00045
K4 -0.01905 0.03247 -0.00238
K5 0.00095 0.00899 -0.00086
K6 0.00052 -0.00249 0.00185
K7 0.00109 -0.00945 0.00008
K8 0.00414 0.00199 -0.00015
Mn1 0.00646 -0.00518 0.01843
Co1 0.00207 -0.00418 -0.01151
Co2 -0.00326 0.00190 0.01097
Cu1 -0.00473 0.00109 -0.00339
Cu2 0.00989 -0.00418 -0.00692
Zn1 -0.00242 0.00068 -0.00673
Zn2 -0.00501 0.00200 -0.00090
Pt1 0.00563 -0.00517 -0.00402

K4 moved by -0.00001 -0.00676 0.01339
F1 0.00106 0.00510 -0.00010
F2 -0.00192 0.00054 -0.00392
F3 0.00079 -0.00052 0.00549
F4 0.00053 0.00750 0.00105
F5 0.01462 0.00255 0.00292
F6 -0.00630 -0.00076 -0.00600
F7 0.00141 -0.00760 -0.00010
F8 0.00085 -0.00097 0.00038
F9 -0.00094 -0.00122 0.00050
F10 -0.00153 -0.00482 -0.00053
F11 -0.00589 -0.00204 0.00131
F12 0.00043 -0.00101 -0.00005
F13 -0.00112 0.00631 0.00022
F14 0.00192 0.00063 0.00549
F15 -0.00167 -0.00049 0.01275
F16 -0.00037 0.00534 0.00199
F17 -0.01388 -0.00075 -0.00546
F18 0.00693 0.00119 -0.00673
F19 -0.00072 -0.00464 0.00102
F20 0.00023 -0.00232 0.00023
F21 0.00172 -0.00162 0.00242
F22 0.00116 -0.00783 -0.00044
F23 0.00258 -0.00025 -0.00037
F24 -0.00071 -0.00096 -0.00163
K1 -0.00066 0.00619 0.00641
K2 -0.00048 -0.00291 -0.00317
K3 0.00007 -0.00650 0.00447
K4 -0.00209 0.01708 -0.02670
K5 0.00042 0.00956 0.00118
K6 0.00076 -0.00001 0.00018
K7 0.00050 -0.00885 0.00210
K8 0.00004 0.00083 -0.00287
Mn1 0.00783 -0.00685 0.01480
Co1 -0.00566 0.00375 -0.00453
Co2 -0.00629 -0.00484 0.01169
Cu1 -0.00768 -0.00553 -0.00262
Cu2 0.00176 0.00416 0.00090
Zn1 0.00406 0.00402 -0.00506
Zn2 0.00136 0.00516 0.00078
Pt1 0.00694 -0.00664 -0.00777

K4 moved by 0.00001 0.00676 -0.01339
F1 0.00161 0.00228 0.00046
F2 -0.00287 -0.00442 -0.00067
F3 0.00088 0.00162 -0.00305
F4 -0.00103 0.01151 -0.00139
F5 0.01534 -0.00089 0.00503
F6 -0.00621 -0.00251 0.00205
F7 -0.00211 -0.00335 -0.00050
F8 0.00068 0.00039 -0.00018
F9 -0.00247 0.00235 -0.00682
F10 -0.00140 -0.00918 -0.00023
F11 -0.00448 0.00233 -0.00071
F12 -0.00033 0.00059 0.00422
F13 -0.00154 0.00286 0.00031
F14 0.00210 -0.00077 0.00566
F15 -0.00154 0.00170 0.00397
F16 0.00053 0.00752 -0.00076
F17 -0.01373 -0.00191 -0.00562
F18 0.00665 -0.00005 0.00238
F19 0.00140 0.00006 -0.00134
F20 0.00036 0.00255 -0.00121
F21 0.00203 0.00086 -0.00661
F22 0.00079 -0.01009 -0.00014
F23 0.00152 0.00112 -0.00084
F24 0.00027 0.00082 0.00340
K1 -0.00077 0.00628 -0.00372
K2 -0.00038 0.00206 -0.00010
K3 -0.00004 -0.00658 -0.00570
K4 0.00221 -0.01937 0.02662
K5 0.00035 0.00938 -0.00232
K6 0.00068 0.00509 0.00353
K7 0.00046 -0.00954 -0.00122
K8 0.00025 -0.00160 0.00256
Mn1 -0.00787 0.00635 0.00521
Co1 -0.00105 -0.00463 -0.00309
Co2 0.00802 0.00699 0.00323
Cu1 0.00566 0.00555 -0.01027
Cu2 0.00608 -0.00413 0.00338
Zn1 -0.00040 -0.00456 -0.00248
Zn2 -0.00272 -0.00228 0.00359
Pt1 -0.00686 0.00559 -0.01643

K5 moved by 0.01500 -0.00001 -0.00001
F1 0.00134 0.00168 0.00012
F2 -0.00530 -0.00187 -0.00249
F3 0.00088 -0.00017 -0.00071
F4 -0.00037 0.00806 -0.00012
F5 0.01217 0.00047 0.00425
F6 -0.00251 -0.00026 -0.00166
F7 0.00056 -0.00524 0.00081
F8 0.00537 -0.00042 0.00017
F9 -0.00179 0.00031 -0.00344
F10 -0.00042 -0.00682 -0.00117
F11 -0.00097 0.00041 0.00050
F12 0.00032 -0.00190 0.00142
F13 -0.00129 0.00652 0.00023
F14 0.00538 -0.00001 0.00556
F15 -0.00162 0.00151 0.01001
F16 0.00010 0.00877 0.00099
F17 -0.01060 -0.00177 -0.00503
F18 0.00990 -0.00090 -0.00313
F19 0.00080 -0.00216 -0.00222
F20 -0.00328 0.00011 -0.00057
F21 0.00173 -0.00032 -0.00218
F22 0.00187 -0.00865 0.00115
F23 -0.00095 0.00067 -0.00043
F24 0.00124 0.00098 0.00091
K1 0.00846 0.00621 0.00145
K2 0.00080 -0.00044 -0.00175
K3 -0.00039 -0.00655 -0.00061
K4 0.00134 -0.00118 0.00000
K5 -0.03856 0.00937 0.00026
K6 -0.00071 0.00255 0.00171
K7 0.00028 -0.00922 0.00046
K8 -0.00128 -0.00038 -0.00018
Mn1 0.00207 0.00620 0.01639
Co1 -0.00082 0.00642 -0.00944
Co2 0.00272 -0.00443 0.00224
Cu1 0.00082 0.00564 -0.01146
Cu2 0.00549 0.00554 0.00802
Zn1 0.00365 -0.00639 0.00169
Zn2 0.00150 -0.00574 -0.00468
Pt1 0.00211 -0.00659 -0.00685

K5 moved by -0.01500 0.00001 0.00001
F1 0.00134 0.00568 0.00023
F2 0.00051 -0.00180 -0.00232
F3 0.00076 0.00131 0.00314
F4 -0.00027 0.01093 -0.00007
F5 0.01776 0.00105 0.00389
F6 -0.01023 -0.00331 -0.00229
F7 -0.00096 -0.00568 -0.00170
F8 -0.00384 -0.00016 0.00001
F9 -0.00157 0.00079 -0.00288
F10 -0.00232 -0.00715 0.00057
F11 -0.00941 -0.00009 0.00015
F12 -0.00006 0.00160 0.00276
F13 -0.00138 0.00262 0.00029
F14 -0.00136 -0.00014 0.00556
F15 -0.00155 -0.00025 0.00669
F16 0.00018 0.00409 0.00039
F17 -0.01701 -0.00090 -0.00603
F18 0.00388 0.00179 -0.00122
F19 -0.00044 -0.00240 0.00160
F20 0.00386 0.00008 -0.00046
F21 0.00196 -0.00049 -0.00200
F22 -0.00012 -0.00926 -0.00155
F23 0.00506 0.00019 -0.00079
F24 -0.00191 -0.00092 0.00086
K1 -0.00990 0.00624 0.00120
K2 -0.00166 -0.00040 -0.00152
K3 0.00041 -0.00653 -0.00058
K4 -0.00118 -0.00116 -0.00006
K5 0.03942 0.00981 -0.00139
K6 0.00215 0.00253 0.00199
K7 0.00068 -0.00914 0.00043
K8 0.00156 -0.00038 -0.00011
Mn1 -0.00220 -0.00667 0.00357
Co1 -0.00596 -0.00724 0.00181
Co2 -0.00090 0.00661 0.01265
Cu1 -0.00290 -0.00572 -0.00140
Cu2 0.00234 -0.00548 -0.00376
Zn1 0.00008 0.00591 -0.00922
Zn2 -0.00284 0.00865 0.00906
Pt1 -0.00192 0.00542 -0.01730

K5 moved by -0.00666 0.01344 0.00001
F1 0.00047 0.00179 0.00033
F2 -0.00114 -0.00193 -0.00297
F3 0.00013 0.00093 0.00017
F4 -0.00116 0.00602 -0.00004
F5 0.01622 0.00062 0.00437
F6 -0.00669 0.00158 -0.00118
F7 -0.00063 -0.00162 -0.00081
F8 -0.00140 0.00075 0.00149
F9 -0.00181 0.00066 -0.00089
F10 -0.00228 -0.00264 -0.00025
F11 -0.00772 0.00286 0.00064
F12 -0.00169 0.00076 0.00179
F13 -0.00057 0.00072 0.00044
F14 0.00083 -0.00118 0.00236
F15 -0.00083 0.00016 0.00583
F16 0.00093 0.00221 0.00029
F17 -0.01507 -0.00135 -0.00374
F18 0.00474 0.00415 -0.00062
F19 -0.00007 0.00158 0.00059
F20 0.00205 -0.00004 0.00020
F21 0.00202 -0.00049 -0.00096
F22 0.00077 -0.00470 -0.00095
F23 0.00403 0.00020 -0.00142
F24 -0.00018 0.00108 0.00083
K1 -0.00481 0.00385 0.00132
K2 -0.00101 -0.00014 -0.00135
K3 0.00029 -0.00104 -0.00058
K4 -0.00057 -0.00074 0.00027
K5 0.01746 -0.02618 -0.00209
K6 0.00135 0.00192 0.00157
K7 0.00046 -0.00442 0.00043
K8 0.00086 -0.00091 -0.00046
Mn1 0.00430 -0.00090 0.01331
Co1 0.00116 -0.00182 -0.00715
Co2 -0.00427 0.00511 0.01465
Cu1 0.00281 -0.00065 -0.00979
Cu2 0.00832 -0.00051 0.00505
Zn1 -0.00401 0.00417 -0.01194
Zn2 -0.00772 0.00630 0.01159
Pt1 -0.00550 0.00382 -0.02012

K5 moved by 0.00666 -0.01344 -0.00001
F1 0.00220 0.00557 0.00002
F2 -0.00367 -0.00177 -0.00185
F3 0.00150 0.00021 0.00227
F4 0.00052 0.01296 -0.00015
F5 0.01369 0.00088 0.00377
F6 -0.00590 -0.00495 -0.00277
F7 0.00008 -0.00933 0.00004
F8 0.00291 -0.00118 -0.00142
F9 -0.00156 0.00044 -0.00544
F10 -0.00061 -0.01136 -0.00047
F11 -0.00268 -0.00230 0.00024
F12 0.00182 -0.00113 0.00239
F13 -0.00209 0.00842 0.00009
F14 0.00322 0.00099 0.00877
F15 -0.00233 0.00110 0.01086
F16 -0.00064 0.01063 0.00107
F17 -0.01252 -0.00137 -0.00728
F18 0.00933 -0.00358 -0.00378
F19 0.00056 -0.00612 -0.00110
F20 -0.00145 0.00026 -0.00124
F21 0.00168 -0.00032 -0.00321
F22 0.00114 -0.01318 0.00041
F23 0.00010 0.00068 0.00020
F24 -0.00062 -0.00083 0.00095
K1 0.00338 0.00860 0.00133
K2 0.00015 -0.00070 -0.00194
K3 -0.00024 -0.01195 -0.00061
K4 0.00073 -0.00160 -0.00032
K5 -0.01676 0.04507 0.00080
K6 0.00010 0.00315 0.00213
K7 0.00047 -0.01400 0.00045
K8 -0.00057 0.00014 0.00017
Mn1 -0.00446 0.00053 0.00671
Co1 -0.00791 0.00088 -0.00038
Co2 0.00617 -0.00290 0.00018
Cu1 -0.00492 0.00066 -0.00313
Cu2 -0.00046 0.00049 -0.00085
Zn1 0.00764 -0.00471 0.00433
Zn2 0.00625 -0.00344 -0.00713
Pt1 0.00579 -0.00496 -0.00394

K5 moved by -0.00001 -0.00676 0.01339
F1 0.00175 0.00517 -0.00003
F2 -0.00236 -0.00252 -0.00215
F3 0.00040 -0.00026 -0.00061
F4 -0.00015 0.01081 -0.00032
F5 0.01494 0.00135 0.00407
F6 -0.00720 -0.00381 0.00224
F7 0.00078 -0.00754 0.00047
F8 0.00072 0.00090 -0.00012
F9 -0.00139 0.00128 -0.00771
F10 -0.00194 -0.00824 0.00103
F11 -0.00496 -0.00065 0.00308
F12 0.00083 -0.00023 0.00625
F13 -0.00164 0.00605 -0.00007
F14 0.00221 -0.00262 0.00559
F15 -0.00109 -0.00029 0.00585
F16 0.00008 0.00812 0.00068
F17 -0.01417 0.00078 -0.00701
F18 0.00751 -0.00136 0.00133
F19 -0.00132 -0.00390 0.00026
F20 0.00029 0.00086 -0.00077
F21 0.00171 0.00055 -0.00644
F22 0.00175 -0.01047 0.00102
F23 0.00191 -0.00028 -0.00038
F24 -0.00065 -0.00076 0.00545
K1 -0.00079 0.00749 -0.00144
K2 -0.00048 -0.00018 0.00009
K3 -0.00001 -0.00929 -0.00244
K4 0.00022 -0.00105 0.00173
K5 0.00124 0.02628 -0.02891
K6 0.00075 0.00245 0.00709
K7 0.00052 -0.01158 -0.00102
K8 0.00006 -0.00050 0.00488
Mn1 0.00225 0.00432 0.00881
Co1 -0.01154 -0.00685 0.00100
Co2 -0.00111 0.00493 0.00665
Cu1 -0.00750 -0.00573 -0.00232
Cu2 0.00599 0.00359 0.00063
Zn1 0.00916 -0.00645 0.00086
Zn2 -0.00335 0.00609 0.00077
Pt1 0.00665 -0.00645 -0.00788

K5 moved by 0.00001 0.00676 -0.01339
F1 0.00092 0.00216 0.00036
F2 -0.00242 -0.00117 -0.00268
F3 0.00124 0.00140 0.00305
F4 -0.00047 0.00820 0.00014
F5 0.01499 0.00015 0.00408
F6 -0.00536 0.00048 -0.00620
F7 -0.00125 -0.00335 -0.00134
F8 0.00080 -0.00119 0.00000
F9 -0.00199 -0.00018 0.00141
F10 -0.00086 -0.00576 -0.00165
F11 -0.00541 0.00103 -0.00238
F12 -0.00070 -0.00016 -0.00210
F13 -0.00101 0.00307 0.00057
F14 0.00181 0.00248 0.00550
F15 -0.00208 0.00155 0.01085
F16 0.00019 0.00475 0.00070
F17 -0.01346 -0.00356 -0.00391
F18 0.00611 0.00245 -0.00566
F19 0.00174 -0.00063 -0.00089
F20 0.00029 -0.00066 -0.00028
F21 0.00201 -0.00136 0.00227
F22 0.00006 -0.00746 -0.00142
F23 0.00220 0.00116 -0.00082
F24 0.00017 0.00067 -0.00370
K1 -0.00065 0.00496 0.00409
K2 -0.00038 -0.00065 -0.00337
K3 0.00003 -0.00376 0.00127
K4 -0.00006 -0.00129 -0.00179
K5 -0.00046 -0.00756 0.02797
K6 0.00070 0.00265 -0.00333
K7 0.00045 -0.00680 0.00189
K8 0.00023 -0.00029 -0.00523
Mn1 -0.00239 -0.00474 0.01125
Co1 0.00495 0.00603 -0.00857
Co2 0.00294 -0.00271 0.00832
Cu1 0.00528 0.00564 -0.01059
Cu2 0.00185 -0.00359 0.00355
Zn1 -0.00560 0.00598 -0.00835
Zn2 0.00199 -0.00324 0.00350
Pt1 -0.00632 0.00526 -0.01631

K6 moved by 0.01500 -0.00001 -0.00001
F1 0.00217 0.00405 -0.00117
F2 0.00155 -0.00198 -0.00244
F3 0.00217 -0.00031 0.00185
F4 -0.00033 0.00814 -0.00023
F5 0.01280 0.00049 0.00376
F6 -0.00628 -0.00251 -0.00376
F7 -0.00023 -0.00346 -0.00016
F8 0.00509 -0.00028 0.00016
F9 -0.00226 0.00274 -0.00233
F10 -0.00116 -0.00641 0.00103
F11 -0.00084 0.00036 0.00025
F12 0.00002 -0.00026 0.00230
F13 0.00054 0.00455 0.00089
F14 -0.00121 -0.00009 0.00563
F15 0.00142 0.00007 0.00827
F16 0.00011 0.00858 0.00058
F17 -0.01091 -0.00138 -0.00551
F18 0.00672 0.00120 0.00005
F19 0.00031 -0.00422 -0.00024
F20 -0.00286 0.00007 -0.00038
F21 0.00141 -0.00297 -0.00217
F22 0.00182 -0.00905 -0.00173
F23 -0.00129 0.00070 -0.00071
F24 -0.00017 -0.00008 0.00104
K1 0.00044 0.00623 0.00138
K2 0.00872 -0.00054 -0.00163
K3 -0.00139 -0.00654 -0.00063
K4 -0.00017 -0.00110 0.00006
K5 -0.00105 0.00946 -0.00054
K6 -0.03307 0.00360 0.00149
K7 0.00162 -0.00921 0.00035
K8 -0.00006 -0.00040 -0.00010
Mn1 0.00257 0.00649 0.01621
Co1 -0.00185 -0.00603 0.00056
Co2 0.00324 -0.00532 0.00117
Cu1 0.00042 0.00588 -0.00082
Cu2 0.00557 0.00499 -0.00295
Zn1 0.00353 0.00601 -0.00921
Zn2 0.00123 -0.00493 0.00787
Pt1 0.00174 -0.00655 -0.01798

K6 moved by -0.01500 0.00001 0.00001
F1 0.00069 0.00331 0.00166
F2 -0.00634 -0.00170 -0.00236
F3 -0.00034 0.00162 0.00058
F4 -0.00030 0.01085 0.00005
F5 0.01713 0.00103 0.00439
F6 -0.00622 -0.00076 -0.00019
F7 -0.00036 -0.00746 -0.00057
F8 -0.00356 -0.00032 0.00005
F9 -0.00100 -0.00171 -0.00398
F10 -0.00162 -0.00756 -0.00190
F11 -0.00954 -0.00003 0.00038
F12 0.00009 -0.00016 0.00188
F13 -0.00344 0.00460 -0.00016
F14 0.00523 -0.00006 0.00550
F15 -0.00483 0.00146 0.00842
F16 0.00017 0.00427 0.00079
F17 -0.01669 -0.00125 -0.00555
F18 0.00685 -0.00006 -0.00439
F19 0.00023 -0.00035 -0.00024
F20 0.00345 0.00015 -0.00067
F21 0.00213 0.00207 -0.00200
F22 -0.00006 -0.00886 0.00099
F23 0.00540 0.00017 -0.00048
F24 -0.00028 -0.00006 0.00074
K1 -0.00188 0.00621 0.00126
K2 -0.00959 -0.00031 -0.00166
K3 0.00141 -0.00652 -0.00058
K4 0.00034 -0.00126 -0.00012
K5 0.00181 0.00947 -0.00058
K6 0.03471 0.00113 0.00211
K7 -0.00066 -0.00917 0.00054
K8 0.00035 -0.00033 -0.00021
Mn1 -0.00277 -0.00686 0.00384
Co1 -0.00492 0.00511 -0.00809
Co2 -0.00135 0.00759 0.01380
Cu1 -0.00249 -0.00596 -0.01211
Cu2 0.00226 -0.00493 0.00713
Zn1 0.00020 -0.00658 0.00176
Zn2 -0.00258 0.00784 -0.00359
Pt1 -0.00156 0.00538 -0.00626

K6 moved by -0.00666 0.01344 0.00001
F1 0.00102 0.00726 0.00073
F2 -0.00398 -0.00197 -0.00499
F3 -0.00060 0.00213 0.00190
F4 -0.00115 0.00618 -0.00008
F5 0.01598 0.00074 0.00355
F6 -0.00690 -0.00126 -0.00262
F7 0.00042 -0.00938 -0.00067
F8 -0.00096 0.00045 0.00177
F9 0.00081 -0.00092 -0.00421
F10 -0.00184 -0.00302 -0.00070
F11 -0.00766 0.00026 0.00264
F12 -0.00006 -0.00011 0.00397
F13 -0.00226 0.00870 -0.00001
F14 0.00363 -0.00010 0.00499
F15 -0.00379 0.00414 0.00854
F16 0.00087 0.00245 0.00098
F17 -0.01440 0.00337 -0.00302
F18 0.00726 0.00022 -0.00527
F19 -0.00063 -0.00424 -0.00017
F20 0.00159 -0.00008 0.00007
F21 -0.00035 0.00053 -0.00244
F22 0.00060 -0.00468 0.00042
F23 0.00411 0.00011 0.00010
F24 -0.00025 -0.00009 0.00254
K1 -0.00120 0.00651 0.00172
K2 -0.00449 -0.00279 -0.00167
K3 0.00060 -0.00702 -0.00098
K4 0.00032 0.00388 -0.00008
K5 0.00102 0.00885 -0.00097
K6 0.01710 -0.03117 -0.00290
K7 0.00000 -0.00885 0.00081
K8 0.00013 0.00466 -0.00019
Mn1 0.00427 -0.00121 0.01295
Co1 -0.00843 0.00365 -0.01045
Co2 -0.00574 0.00592 0.01639
Cu1 0.00350 -0.00078 -0.00360
Cu2 0.00774 -0.00031 -0.00115
Zn1 0.00620 -0.00142 -0.00691
Zn2 -0.00688 0.00584 -0.00665
Pt1 -0.00552 0.00352 -0.00413

K6 moved by 0.00666 -0.01344 -0.00001
F1 0.00171 0.00007 -0.00034
F2 -0.00085 -0.00162 0.00023
F3 0.00228 -0.00093 0.00052
F4 0.00051 0.01281 -0.00011
F5 0.01393 0.00076 0.00459
F6 -0.00559 -0.00200 -0.00133
F7 -0.00101 -0.00155 -0.00007
F8 0.00251 -0.00119 -0.00144
F9 -0.00405 0.00186 -0.00208
F10 -0.00105 -0.01098 -0.00009
F11 -0.00275 0.00017 -0.00207
F12 0.00016 -0.00032 0.00020
F13 -0.00045 0.00047 0.00057
F14 0.00042 -0.00002 0.00615
F15 0.00012 -0.00232 0.00815
F16 -0.00058 0.01039 0.00041
F17 -0.01324 -0.00632 -0.00835
F18 0.00632 0.00092 0.00094
F19 0.00117 -0.00032 -0.00031
F20 -0.00102 0.00028 -0.00111
F21 0.00402 -0.00139 -0.00174
F22 0.00132 -0.01321 -0.00103
F23 0.00002 0.00077 -0.00130
F24 -0.00019 -0.00005 -0.00075
K1 -0.00023 0.00595 0.00094
K2 0.00363 0.00193 -0.00161
K3 -0.00057 -0.00603 -0.00024
K4 -0.00013 -0.00617 0.00002
K5 -0.00026 0.01007 -0.00015
K6 -0.01519 0.03604 0.00682
K7 0.00095 -0.00953 0.00007
K8 0.00014 -0.00548 -0.00012
Mn1 -0.00445 0.00071 0.00702
Co1 0.00174 -0.00452 0.00297
Co2 0.00751 -0.00369 -0.00134
Cu1 -0.00561 0.00079 -0.00927
Cu2 0.00013 0.00029 0.00540
Zn1 -0.00250 0.00094 -0.00061
Zn2 0.00542 -0.00298 0.01084
Pt1 0.00580 -0.00466 -0.02018

K6 moved by -0.00001 -0.00676 0.01339
F1 -0.00003 0.00215 0.00107
F2 -0.00228 -0.00417 -0.00140
F3 0.00126 0.00001 0.00446
F4 0.00004 0.01194 -0.00027
F5 0.01491 0.00017 0.00400
F6 -0.00659 -0.00261 -0.00500
F7 -0.00052 -0.00390 -0.00043
F8 0.00060 0.00080 -0.00001
F9 -0.00316 0.00113 0.00137
F10 0.00002 -0.00983 -0.00008
F11 -0.00489 0.00246 -0.00114
F12 0.00020 0.00049 -0.00201
F13 -0.00099 0.00267 0.00220
F14 0.00202 -0.00072 0.00606
F15 -0.00130 -0.00078 0.01284
F16 -0.00026 0.00765 0.00034
F17 -0.01341 -0.00093 -0.00267
F18 0.00720 -0.00017 -0.00463
F19 0.00067 -0.00092 -0.00042
F20 0.00032 0.00086 -0.00101
F21 0.00318 -0.00014 0.00297
F22 -0.00035 -0.01150 0.00054
F23 0.00164 0.00121 -0.00093
F24 -0.00019 0.00098 -0.00357
K1 -0.00063 0.00631 0.00307
K2 -0.00040 0.00080 -0.00439
K3 0.00000 -0.00664 0.00487
K4 0.00001 -0.00371 -0.00170
K5 0.00026 0.00941 0.00465
K6 -0.00003 0.01424 -0.02757
K7 0.00050 -0.00900 0.00215
K8 0.00017 -0.00290 -0.00192
Mn1 0.00249 0.00429 0.00900
Co1 0.00319 -0.00609 0.00034
Co2 -0.00143 0.00548 0.00568
Cu1 0.00110 0.00401 -0.00751
Cu2 -0.00235 -0.00530 0.00637
Zn1 -0.00579 -0.00664 0.00083
Zn2 0.00689 -0.00470 0.00721
Pt1 -0.00197 0.00359 -0.01314

K6 moved by 0.00001 0.00676 -0.01339
F1 0.00283 0.00518 -0.00057
F2 -0.00251 0.00050 -0.00336
F3 0.00043 0.00119 -0.00206
F4 -0.00069 0.00701 0.00007
F5 0.01502 0.00133 0.00414
F6 -0.00589 -0.00066 0.00105
F7 -0.00009 -0.00699 -0.00029
F8 0.00093 -0.00167 0.00051
F9 -0.00018 -0.00007 -0.00765
F10 -0.00286 -0.00411 -0.00080
F11 -0.00549 -0.00193 0.00155
F12 -0.00011 -0.00091 0.00618
F13 -0.00184 0.00645 -0.00150
F14 0.00199 0.00059 0.00509
F15 -0.00192 0.00210 0.00384
F16 0.00055 0.00518 0.00103
F17 -0.01420 -0.00177 -0.00843
F18 0.00637 0.00132 0.00029
F19 -0.00012 -0.00362 -0.00005
F20 0.00026 -0.00065 -0.00002
F21 0.00049 -0.00072 -0.00712
F22 0.00218 -0.00638 -0.00128
F23 0.00247 -0.00033 -0.00028
F24 -0.00023 -0.00112 0.00535
K1 -0.00080 0.00613 -0.00041
K2 -0.00045 -0.00164 0.00110
K3 0.00003 -0.00638 -0.00601
K4 0.00015 0.00137 0.00165
K5 0.00051 0.00949 -0.00584
K6 0.00162 -0.00911 0.03112
K7 0.00046 -0.00938 -0.00126
K8 0.00012 0.00213 0.00160
Mn1 -0.00268 -0.00474 0.01094
Co1 -0.00981 0.00516 -0.00790
Co2 0.00331 -0.00328 0.00919
Cu1 -0.00319 -0.00404 -0.00533
Cu2 0.01032 0.00537 -0.00213
Zn1 0.00935 0.00605 -0.00832
Zn2 -0.00842 0.00762 -0.00288
Pt1 0.00214 -0.00470 -0.01100

K7 moved by 0.01500 -0.00001 -0.00001
F1 0.00167 0.00323 -0.00182
F2 -0.00555 -0.00190 -0.00238
F3 0.00072 0.00037 0.00161
F4 0.00058 0.00921 0.00126
F5 0.01245 0.00101 0.00429
F6 -0.00371 -0.00165 -0.00146
F7 -0.00027 -0.00751 -0.00051
F8 -0.00228 -0.00021 0.00010
F9 -0.00174 -0.00009 -0.00553
F10 -0.00151 -0.00902 -0.00032
F11 -0.00875 0.00010 0.00022
F12 0.00200 -0.00039 0.00218
F13 -0.00106 0.00469 0.00222
F14 0.00593 -0.00007 0.00554
F15 -0.00170 0.00068 0.00856
F16 0.00207 0.00538 0.00067
F17 -0.01102 -0.00082 -0.00496
F18 0.01066 0.00297 -0.00330
F19 0.00024 -0.00031 -0.00002
F20 0.00455 0.00021 -0.00054
F21 0.00186 0.00052 -0.00046
F22 0.00093 -0.00721 -0.00016
F23 0.00655 0.00040 -0.00071
F24 0.00065 0.00147 0.00085
K1 -0.00112 0.00619 0.00127
K2 -0.00169 -0.00033 -0.00162
K3 0.00920 -0.00646 -0.00057
K4 0.00132 -0.00124 -0.00004
K5 0.00018 0.00934 -0.00059
K6 0.00187 0.00257 0.00190
K7 -0.03886 -0.01227 -0.00168
K8 -0.00131 -0.00041 -0.00023
Mn1 0.00201 -0.00635 0.01537
Co1 -0.00138 0.00619 0.00247
Co2 0.00243 0.00651 0.00281
Cu1 0.00095 -0.00569 -0.01201
Cu2 0.00620 0.00644 -0.00368
Zn1 0.00371 -0.00669 -0.01004
Zn2 0.00125 -0.00461 0.00753
Pt1 0.00206 0.00575 -0.00599

K7 moved by -0.01500 0.00001 0.00001
F1 0.00082 0.00413 0.00203
F2 0.00077 -0.00180 -0.00243
F3 0.00091 0.00077 0.00082
F4 -0.00142 0.00979 -0.00128
F5 0.01748 0.00049 0.00384
F6 -0.00899 -0.00138 -0.00249
F7 -0.00033 -0.00341 -0.00022
F8 0.00381 -0.00037 0.00011
F9 -0.00163 0.00119 -0.00078
F10 -0.00142 -0.00496 -0.00044
F11 -0.00162 0.00023 0.00042
F12 -0.00215 -0.00026 0.00201
F13 -0.00144 0.00445 -0.00183
F14 -0.00191 -0.00004 0.00558
F15 -0.00145 0.00058 0.00813
F16 -0.00157 0.00746 0.00091
F17 -0.01659 -0.00182 -0.00610
F18 0.00314 -0.00154 -0.00106
F19 0.00030 -0.00426 -0.00046
F20 -0.00397 0.00000 -0.00051
F21 0.00184 -0.00133 -0.00372
F22 0.00104 -0.01070 -0.00041
F23 -0.00244 0.00047 -0.00048
F24 -0.00089 -0.00176 0.00092
K1 -0.00031 0.00629 0.00138
K2 0.00083 -0.00051 -0.00164
K3 -0.00918 -0.00659 -0.00062
K4 -0.00115 -0.00109 -0.00001
K5 0.00059 0.00956 -0.00056
K6 -0.00042 0.00250 0.00182
K7 0.03986 -0.00626 0.00246
K8 0.00160 -0.00036 -0.00010
Mn1 -0.00213 0.00597 0.00459
Co1 -0.00531 -0.00712 -0.01008
Co2 -0.00062 -0.00425 0.01209
Cu1 -0.00304 0.00570 -0.00085
Cu2 0.00170 -0.00647 0.00796
Zn1 -0.00007 0.00611 0.00251
Zn2 -0.00269 0.00742 -0.00316
Pt1 -0.00187 -0.00682 -0.01816

K7 moved by -0.00666 0.01344 0.00001
F1 0.00110 0.00780 0.00102
F2 -0.00092 -0.00213 -0.00187
F3 0.00075 0.00059 0.00284
F4 -0.00074 0.01456 -0.00070
F5 0.01602 0.00048 0.00355
F6 -0.00773 0.00123 -0.00304
F7 -0.00110 -0.00767 -0.00048
F8 0.00213 -0.00037 -0.00058
F9 -0.00220 0.00074 -0.00448
F10 -0.00216 -0.00988 -0.00023
F11 -0.00299 0.00001 0.00106
F12 -0.00104 0.00172 0.00266
F13 -0.00124 0.00847 -0.00073
F14 0.00000 -0.00090 0.00880
F15 -0.00145 0.00068 0.00994
F16 -0.00037 0.01059 0.00109
F17 -0.01511 -0.00205 -0.00788
F18 0.00679 0.00371 -0.00288
F19 0.00116 -0.00599 -0.00044
F20 -0.00162 0.00271 -0.00038
F21 0.00249 -0.00079 -0.00411
F22 0.00185 -0.01301 -0.00031
F23 -0.00032 0.00142 0.00107
F24 0.00110 -0.00024 0.00110
K1 -0.00056 0.01166 0.00123
K2 0.00015 -0.00091 -0.00192
K3 -0.00410 -0.00894 -0.00066
K4 -0.00038 -0.00084 0.00047
K5 0.00045 0.01430 -0.00056
K6 0.00020 0.00285 0.00221
K7 0.01532 -0.04363 -0.00074
K8 0.00072 -0.00097 -0.00036
Mn1 -0.00612 0.00465 0.00165
Co1 0.00134 -0.00136 -0.00088
Co2 0.00452 0.00028 0.00438
Cu1 -0.00665 0.00407 0.00149
Cu2 0.00784 -0.00161 -0.00128
Zn1 -0.00442 0.00400 0.00481
Zn2 -0.00679 0.00605 -0.00583
Pt1 0.00414 -0.00129 -0.00880

K7 moved by 0.00666 -0.01344 -0.00001
F1 0.00153 -0.00042 -0.00071
F2 -0.00385 -0.00155 -0.00294
F3 0.00088 0.00055 -0.00039
F4 0.00005 0.00446 0.00056
F5 0.01393 0.00104 0.00458
F6 -0.00523 -0.00395 -0.00093
F7 0.00051 -0.00325 -0.00024
F8 -0.00063 -0.00023 0.00078
F9 -0.00117 0.00036 -0.00183
F10 -0.00077 -0.00409 -0.00053
F11 -0.00740 0.00030 -0.00041
F12 0.00110 -0.00219 0.00152
F13 -0.00138 0.00064 0.00121
F14 0.00399 0.00083 0.00233
F15 -0.00171 0.00058 0.00674
F16 0.00071 0.00225 0.00033
F17 -0.01253 -0.00054 -0.00316
F18 0.00688 -0.00248 -0.00146
F19 -0.00062 0.00142 -0.00001
F20 0.00222 -0.00275 -0.00088
F21 0.00121 -0.00002 -0.00006
F22 0.00011 -0.00491 -0.00028
F23 0.00446 -0.00070 -0.00214
F24 -0.00125 -0.00021 0.00067
K1 -0.00090 0.00074 0.00143
K2 -0.00101 0.00006 -0.00134
K3 0.00412 -0.00411 -0.00053
K4 0.00054 -0.00150 -0.00054
K5 0.00034 0.00466 -0.00059
K6 0.00125 0.00223 0.00153
K7 -0.01422 0.02523 0.00172
K8 -0.00043 0.00021 0.00002
Mn1 0.00589 -0.00507 0.01823
Co1 -0.00806 0.00054 -0.00666
Co2 -0.00268 0.00189 0.01057
Cu1 0.00447 -0.00410 -0.01427
Cu2 0.00004 0.00168 0.00546
Zn1 0.00816 -0.00453 -0.01242
Zn2 0.00545 -0.00320 0.01028
Pt1 -0.00393 0.00012 -0.01542

K7 moved by -0.00001 -0.00676 0.01339
F1 -0.00018 0.00160 0.00087
F2 -0.00244 -0.00109 -0.00267
F3 0.00103 0.00144 -0.00248
F4 0.00049 0.00636 0.00118
F5 0.01496 0.00030 0.00440
F6 -0.00635 -0.00282 0.00303
F7 -0.00015 -0.00406 -0.00039
F8 0.00062 -0.00107 0.00027
F9 -0.00205 -0.00019 -0.00553
F10 -0.00105 -0.00522 -0.00062
F11 -0.00521 0.00089 0.00011
F12 0.00011 -0.00112 0.00596
F13 0.00043 0.00263 0.00051
F14 0.00240 0.00369 0.00223
F15 -0.00170 0.00134 0.00419
F16 0.00006 0.00361 0.00246
F17 -0.01397 -0.00313 -0.00512
F18 0.00604 -0.00137 0.00250
F19 0.00010 -0.00094 -0.00044
F20 0.00032 -0.00083 0.00212
F21 0.00228 -0.00141 -0.00531
F22 0.00054 -0.00659 -0.00049
F23 0.00183 0.00116 -0.00036
F24 -0.00087 -0.00059 0.00518
K1 -0.00070 0.00362 -0.00047
K2 -0.00041 -0.00055 0.00327
K3 -0.00005 -0.00535 -0.00329
K4 0.00000 -0.00097 0.00155
K5 0.00041 0.00706 -0.00203
K6 0.00065 0.00270 0.00355
K7 0.00001 0.00680 -0.02726
K8 0.00024 -0.00032 0.00509
Mn1 0.00695 -0.00665 0.01472
Co1 -0.00098 0.00379 -0.00516
Co2 -0.00509 -0.00430 0.01177
Cu1 -0.00280 0.00386 -0.00782
Cu2 -0.00351 -0.00556 0.00659
Zn1 -0.00066 0.00440 -0.00459
Zn2 0.00686 -0.00458 0.00636
Pt1 0.00191 0.00346 -0.01370

K7 moved by 0.00001 0.00676 -0.01339
F1 0.00274 0.00578 -0.00067
F2 -0.00234 -0.00260 -0.00216
F3 0.00062 -0.00030 0.00491
F4 -0.00126 0.01260 -0.00120
F5 0.01497 0.00121 0.00375
F6 -0.00620 -0.00037 -0.00698
F7 -0.00045 -0.00688 -0.00035
F8 0.00091 0.00048 -0.00008
F9 -0.00132 0.00129 -0.00077
F10 -0.00188 -0.00872 -0.00014
F11 -0.00517 -0.00057 0.00055
F12 -0.00006 0.00064 -0.00176
F13 -0.00299 0.00655 -0.00014
F14 0.00161 -0.00376 0.00881
F15 -0.00147 -0.00008 0.01250
F16 0.00039 0.00921 -0.00092
F17 -0.01365 0.00049 -0.00592
F18 0.00762 0.00260 -0.00684
F19 0.00045 -0.00364 -0.00005
F20 0.00027 0.00098 -0.00320
F21 0.00142 0.00061 0.00112
F22 0.00141 -0.01129 -0.00007
F23 0.00229 -0.00059 -0.00051
F24 0.00046 0.00041 -0.00338
K1 -0.00073 0.00883 0.00310
K2 -0.00044 -0.00032 -0.00659
K3 0.00007 -0.00770 0.00210
K4 0.00017 -0.00135 -0.00161
K5 0.00035 0.01186 0.00090
K6 0.00080 0.00237 0.00017
K7 0.00095 -0.02497 0.02782
K8 0.00004 -0.00042 -0.00535
Mn1 -0.00723 0.00627 0.00528
Co1 -0.00571 -0.00465 -0.00235
Co2 0.00704 0.00656 0.00316
Cu1 0.00070 -0.00391 -0.00513
Cu2 0.01125 0.00553 -0.00237
Zn1 0.00431 -0.00492 -0.00284
Zn2 -0.00813 0.00738 -0.00204
Pt1 -0.00173 -0.00460 -0.01055

K8 moved by 0.01500 -0.00001 -0.00001
F1 0.00144 0.00190 0.00006
F2 -0.00548 -0.00183 -0.00244
F3 0.00062 -0.00169 0.00059
F4 0.00122 0.00879 -0.00068
F5 0.01241 0.00098 0.00383
F6 -0.00608 -0.00159 -0.00179
F7 -0.00009 -0.00593 -0.00223
F8 0.00464 -0.00026 0.00021
F9 -0.00148 -0.00103 -0.00257
F10 -0.00148 -0.00892 -0.00060
F11 -0.00809 0.00009 0.00042
F12 -0.00001 -0.00101 0.00010
F13 -0.00127 0.00647 0.00040
F14 0.00643 -0.00002 0.00553
F15 -0.00251 0.00343 0.00867
F16 0.00128 0.00596 0.00140
F17 -0.01062 -0.00118 -0.00553
F18 0.00703 0.00081 -0.00189
F19 0.00138 -0.00178 0.00092
F20 -0.00251 0.00018 -0.00042
F21 0.00098 0.00249 -0.00206
F22 0.00098 -0.00731 -0.00017
F23 0.00602 0.00046 -0.00044
F24 -0.00026 0.00078 0.00241
K1 0.00046 0.00631 0.00126
K2 -0.00052 -0.00054 -0.00162
K3 0.00112 -0.00661 -0.00056
K4 0.00926 -0.00107 -0.00009
K5 -0.00104 0.00955 -0.00064
K6 0.00052 0.00241 0.00183
K7 -0.00097 -0.00926 0.00052
K8 -0.02925 -0.00229 0.00057
Mn1 0.00199 0.00635 0.00446
Co1 -0.00183 0.00519 0.00161
Co2 0.00301 -0.00525 0.01280
Cu1 0.00080 -0.00578 -0.00156
Cu2 0.00574 0.00629 0.00831
Zn1 0.00352 -0.00641 -0.00954
Zn2 0.00088 -0.00422 -0.00340
Pt1 0.00184 0.00555 -0.01746

K8 moved by -0.01500 0.00001 0.00001
F1 0.00124 0.00546 0.00029
F2 0.00069 -0.00185 -0.00239
F3 0.00086 0.00273 0.00184
F4 -0.00208 0.01021 0.00029
F5 0.01752 0.00052 0.00431
F6 -0.00642 -0.00167 -0.00216
F7 -0.00036 -0.00498 0.00162
F8 -0.00311 -0.00032 0.00000
F9 -0.00173 0.00224 -0.00372
F10 -0.00146 -0.00507 -0.00016
F11 -0.00228 0.00023 0.00024
F12 0.00011 0.00059 0.00408
F13 -0.00139 0.00267 0.00011
F14 -0.00241 -0.00009 0.00560
F15 -0.00053 -0.00224 0.00802
F16 -0.00081 0.00688 -0.00018
F17 -0.01699 -0.00150 -0.00552
F18 0.00655 0.00033 -0.00244
F19 -0.00106 -0.00278 -0.00121
F20 0.00309 0.00002 -0.00063
F21 0.00260 -0.00323 -0.00212
F22 0.00098 -0.01061 -0.00040
F23 -0.00191 0.00041 -0.00077
F24 -0.00018 -0.00092 -0.00063
K1 -0.00189 0.00615 0.00140
K2 -0.00034 -0.00028 -0.00166
K3 -0.00110 -0.00644 -0.00065
K4 -0.00910 -0.00127 0.00003
K5 0.00180 0.00936 -0.00053
K6 0.00093 0.00264 0.00189
K7 0.00193 -0.00912 0.00038
K8 0.02964 0.00153 -0.00083
Mn1 -0.00211 -0.00683 0.01559
Co1 -0.00493 -0.00603 -0.00915
Co2 -0.00121 0.00741 0.00218
Cu1 -0.00288 0.00579 -0.01138
Cu2 0.00217 -0.00631 -0.00414
Zn1 0.00021 0.00592 0.00209
Zn2 -0.00231 0.00704 0.00768
Pt1 -0.00165 -0.00662 -0.00679

K8 moved by -0.00666 0.01344 0.00001
F1 0.00044 0.00166 0.00027
F2 -0.00110 -0.00201 -0.00172
F3 -0.00125 0.00148 0.00061
F4 -0.00111 0.01472 0.00015
F5 0.01600 0.00052 0.00475
F6 -0.00631 -0.00161 -0.00040
F7 -0.00029 -0.00142 0.00080
F8 -0.00104 0.00070 -0.00140
F9 -0.00328 0.00162 -0.00265
F10 -0.00217 -0.00984 -0.00044
F11 -0.00336 0.00006 -0.00045
F12 -0.00054 0.00004 0.00110
F13 -0.00043 0.00078 0.00019
F14 0.00045 0.00344 0.00472
F15 0.00163 -0.00150 0.00788
F16 0.00014 0.01022 -0.00006
F17 -0.01589 0.00318 -0.00781
F18 0.00695 0.00048 0.00021
F19 -0.00028 0.00145 -0.00068
F20 0.00149 0.00003 -0.00128
F21 0.00478 -0.00214 -0.00177
F22 0.00185 -0.01285 -0.00033
F23 0.00002 0.00144 -0.00207
F24 0.00054 -0.00043 -0.00149
K1 -0.00124 0.00660 0.00165
K2 -0.00052 0.00467 -0.00151
K3 -0.00044 -0.00620 -0.00028
K4 -0.00404 -0.00361 0.00000
K5 0.00102 0.00889 -0.00093
K6 0.00080 0.00767 0.00190
K7 0.00110 -0.00976 0.00017
K8 0.01151 -0.03299 0.00741
Mn1 0.00486 -0.00096 0.00641
Co1 0.00061 -0.00166 -0.00134
Co2 -0.00584 0.00611 -0.00096
Cu1 -0.00706 0.00406 -0.01400
Cu2 0.00797 -0.00147 0.00509
Zn1 -0.00387 0.00417 0.00417
Zn2 -0.00641 0.00588 0.00985
Pt1 0.00439 -0.00141 -0.01557

K8 moved by 0.00666 -0.01344 -0.00001
F1 0.00223 0.00570 0.00007
F2 -0.00371 -0.00169 -0.00310
F3 0.00286 -0.00039 0.00182
F4 0.00043 0.00429 -0.00038
F5 0.01394 0.00099 0.00340
F6 -0.00618 -0.00165 -0.00354
F7 -0.00027 -0.00952 -0.00149
F8 0.00254 -0.00113 0.00172
F9 -0.00006 -0.00048 -0.00366
F10 -0.00076 -0.00413 -0.00032
F11 -0.00704 0.00025 0.00111
F12 0.00064 -0.00046 0.00308
F13 -0.00223 0.00837 0.00030
F14 0.00358 -0.00389 0.00670
F15 -0.00467 0.00260 0.00882
F16 0.00019 0.00261 0.00139
F17 -0.01175 -0.00551 -0.00357
F18 0.00662 0.00066 -0.00456
F19 0.00077 -0.00599 0.00025
F20 -0.00088 0.00018 0.00023
F21 -0.00122 0.00149 -0.00240
F22 0.00011 -0.00506 -0.00022
F23 0.00412 -0.00074 0.00072
F24 -0.00098 0.00030 0.00327
K1 -0.00020 0.00585 0.00099
K2 -0.00036 -0.00557 -0.00177
K3 0.00047 -0.00685 -0.00091
K4 0.00421 0.00127 -0.00006
K5 -0.00025 0.01003 -0.00024
K6 0.00067 -0.00254 0.00182
K7 -0.00014 -0.00862 0.00073
K8 -0.01120 0.03225 -0.00770
Mn1 -0.00501 0.00059 0.01356
Co1 -0.00735 0.00073 -0.00625
Co2 0.00776 -0.00390 0.01603
Cu1 0.00488 -0.00409 0.00098
Cu2 -0.00010 0.00155 -0.00084
Zn1 0.00751 -0.00471 -0.01155
Zn2 0.00506 -0.00302 -0.00564
Pt1 -0.00418 0.00023 -0.00859

K8 moved by -0.00001 -0.00676 0.01339
F1 0.00159 0.00505 -0.00014
F2 -0.00233 -0.00108 -0.00287
F3 0.00178 0.00048 0.00564
F4 -0.00106 0.00748 0.00142
F5 0.01503 0.00133 0.00355
F6 -0.00615 -0.00054 -0.00678
F7 -0.00216 -0.00755 -0.00034
F8 0.00078 -0.00218 0.00166
F9 -0.00133 0.00000 0.00075
F10 -0.00138 -0.00480 -0.00053
F11 -0.00580 -0.00059 0.00045
F12 -0.00043 -0.00108 -0.00013
F13 -0.00171 0.00611 0.00008
F14 0.00152 -0.00325 0.00929
F15 -0.00301 0.00111 0.01284
F16 0.00081 0.00538 0.00191
F17 -0.01283 -0.00551 -0.00115
F18 0.00647 0.00146 -0.00731
F19 0.00146 -0.00474 0.00100
F20 0.00022 -0.00071 -0.00046
F21 0.00070 -0.00027 0.00256
F22 0.00078 -0.00794 -0.00048
F23 0.00272 -0.00132 0.00116
F24 0.00029 -0.00101 -0.00176
K1 -0.00076 0.00629 0.00324
K2 -0.00041 -0.00305 -0.00352
K3 0.00002 -0.00620 0.00123
K4 0.00014 0.00005 -0.00274
K5 0.00035 0.00940 0.00452
K6 0.00078 -0.00002 0.00008
K7 0.00044 -0.00912 0.00565
K8 0.00169 0.02434 -0.03975
Mn1 -0.00831 -0.00712 0.01543
Co1 -0.00082 0.00384 -0.00446
Co2 0.00914 -0.00548 0.01248
Cu1 0.00603 -0.00577 -0.00217
Cu2 0.00644 0.00428 0.00093
Zn1 -0.00071 0.00419 -0.00480
Zn2 -0.00300 0.00519 0.00099
Pt1 -0.00691 -0.00664 -0.00727

K8 moved by 0.00001 0.00676 -0.01339
F1 0.00109 0.00233 0.00049
F2 -0.00246 -0.00261 -0.00194
F3 -0.00017 0.00062 -0.00318
F4 0.00026 0.01154 -0.00179
F5 0.01490 0.00018 0.00459
F6 -0.00633 -0.00272 0.00283
F7 0.00166 -0.00340 -0.00025
F8 0.00075 0.00162 -0.00140
F9 -0.00201 0.00113 -0.00709
F10 -0.00156 -0.00921 -0.00024
F11 -0.00457 0.00091 0.00019
F12 0.00053 0.00065 0.00431
F13 -0.00097 0.00305 0.00044
F14 0.00250 0.00252 0.00234
F15 -0.00013 0.00011 0.00390
F16 -0.00040 0.00749 -0.00068
F17 -0.01484 0.00347 -0.01043
F18 0.00709 -0.00032 0.00296
F19 -0.00106 0.00015 -0.00130
F20 0.00036 0.00092 -0.00057
F21 0.00297 -0.00050 -0.00676
F22 0.00119 -0.00999 -0.00010
F23 0.00139 0.00216 -0.00242
F24 -0.00073 0.00087 0.00354
K1 -0.00067 0.00617 -0.00059
K2 -0.00044 0.00220 0.00022
K3 0.00001 -0.00686 -0.00242
K4 0.00003 -0.00239 0.00268
K5 0.00041 0.00954 -0.00562
K6 0.00066 0.00510 0.00365
K7 0.00053 -0.00928 -0.00482
K8 -0.00129 -0.02510 0.03948
Mn1 0.00802 0.00661 0.00458
Co1 -0.00594 -0.00472 -0.00316
Co2 -0.00717 0.00763 0.00244
Cu1 -0.00826 0.00580 -0.01073
Cu2 0.00146 -0.00425 0.00336
Zn1 0.00443 -0.00473 -0.00274
Zn2 0.00157 -0.00231 0.00338
Pt1 0.00725 0.00559 -0.01694

Mn1 moved by 0.01500 -0.00001 -0.00001
F1 0.00799 0.00490 0.00004
F2 0.06361 -0.00298 -0.00751
F3 0.00772 0.00061 0.00257
F4 0.00119 0.01058 -0.00029
F5 0.01529 0.00124 0.00524
F6 0.00118 -0.00157 0.00461
F7 -0.00639 -0.00520 -0.00087
F8 0.00084 -0.00210 -0.00001
F9 -0.00182 0.00069 -0.00348
F10 -0.00136 -0.00737 -0.00036
F11 -0.00533 -0.00063 -0.00046
F12 0.00026 -0.00022 0.00220
F13 -0.00745 0.00454 -0.00027
F14 0.07911 -0.00180 -0.00531
F15 -0.00823 0.00082 0.00780
F16 -0.00123 0.00655 0.00073
F17 -0.01398 -0.00220 -0.00602
F18 0.00058 0.00080 -0.00333
F19 0.00708 -0.00232 -0.00026
F20 0.00054 0.00198 -0.00057
F21 0.00186 -0.00008 -0.00195
F22 0.00087 -0.00979 -0.00034
F23 0.00217 0.00106 0.00074
F24 -0.00039 -0.00010 0.00105
K1 0.00105 0.00020 -0.00464
K2 0.00172 -0.00676 -0.00752
K3 0.00197 -0.00073 -0.00604
K4 0.00245 -0.00724 0.00566
K5 0.00249 0.01543 0.00505
K6 0.00342 0.00869 0.00785
K7 0.00252 -0.01489 0.00554
K8 0.00217 0.00618 -0.00603
Mn1 -0.20754 0.00019 0.01492
Co1 -0.00315 -0.00003 -0.00357
Co2 0.04450 0.00116 0.01054
Cu1 -0.00279 -0.00016 -0.00498
Cu2 0.00216 -0.00018 0.00290
Zn1 0.00193 -0.00043 -0.00365
Zn2 0.00127 0.00162 0.00201
Pt1 0.00172 -0.00047 -0.01180

Mn1 moved by -0.01500 0.00001 0.00001
F1 -0.00527 0.00290 0.00029
F2 -0.07624 -0.00062 0.00325
F3 -0.00602 0.00053 0.00018
F4 -0.00183 0.00838 0.00011
F5 0.01460 0.00027 0.00290
F6 -0.01386 -0.00169 -0.00899
F7 0.00580 -0.00581 0.00013
F8 0.00069 0.00151 0.00021
F9 -0.00155 0.00038 -0.00286
F10 -0.00157 -0.00664 -0.00042
F11 -0.00508 0.00095 0.00111
F12 -0.00016 -0.00022 0.00198
F13 0.00478 0.00469 0.00078
F14 -0.06718 0.00151 0.01535
F15 0.00508 0.00045 0.00898
F16 0.00151 0.00630 0.00065
F17 -0.01361 -0.00045 -0.00504
F18 0.01297 0.00033 -0.00110
F19 -0.00655 -0.00269 -0.00022
F20 0.00004 -0.00177 -0.00047
F21 0.00184 -0.00070 -0.00226
F22 0.00109 -0.00807 -0.00021
F23 0.00197 -0.00019 -0.00194
F24 -0.00005 -0.00001 0.00075
K1 -0.00244 0.01231 0.00734
K2 -0.00262 0.00586 0.00419
K3 -0.00189 -0.01238 0.00490
K4 -0.00223 0.00496 -0.00577
K5 -0.00178 0.00355 -0.00615
K6 -0.00193 -0.00368 -0.00419
K7 -0.00162 -0.00354 -0.00461
K8 -0.00193 -0.00689 0.00567
Mn1 0.20722 -0.00057 0.00579
Co1 -0.00358 -0.00067 -0.00399
Co2 -0.04264 0.00106 0.00437
Cu1 0.00069 0.00011 -0.00803
Cu2 0.00570 0.00022 0.00144
Zn1 0.00176 -0.00029 -0.00384
Zn2 -0.00266 0.00122 0.00225
Pt1 -0.00151 -0.00063 -0.01234

Mn1 moved by -0.00666 0.01344 0.00001
F1 -0.00031 0.05467 -0.00075
F2 -0.03465 0.00392 -0.00010
F3 -0.00225 0.00652 0.00086
F4 -0.00098 0.01016 0.00224
F5 0.01548 0.00083 0.00374
F6 -0.00958 0.00463 -0.00485
F7 0.00243 -0.00686 -0.00011
F8 -0.00812 -0.00568 -0.00010
F9 -0.00159 -0.00292 -0.00682
F10 -0.00151 -0.00669 -0.00173
F11 -0.00601 0.00029 0.00059
F12 0.00006 -0.00314 0.00570
F13 0.00130 0.00355 0.00047
F14 -0.03076 0.00618 0.01004
F15 0.00140 0.00167 0.00840
F16 0.00077 0.00552 0.00153
F17 -0.01449 -0.00132 -0.00526
F18 0.00954 0.00157 -0.00196
F19 -0.00251 0.05549 -0.00070
F20 0.00863 -0.00660 -0.00048
F21 0.00218 -0.00457 0.00190
F22 0.00102 -0.00875 -0.00181
F23 0.00282 0.00018 -0.00124
F24 -0.00012 -0.00385 -0.00290
K1 -0.00723 0.01107 0.00953
K2 -0.00708 0.00441 0.00627
K3 0.00464 -0.00695 -0.00357
K4 -0.00695 0.00355 -0.00824
K5 0.00520 0.00893 0.00257
K6 0.00553 0.00183 0.00474
K7 -0.00593 -0.00455 -0.00717
K8 0.00513 -0.00117 -0.00335
Mn1 0.09223 -0.16328 0.00960
Co1 -0.00356 0.01994 -0.00438
Co2 -0.01883 -0.00088 0.00648
Cu1 -0.00017 -0.00040 -0.00879
Cu2 0.00477 -0.00045 -0.00034
Zn1 0.00163 0.02126 -0.00335
Zn2 -0.00155 0.00194 0.00407
Pt1 -0.00054 -0.00008 -0.01053

Mn1 moved by 0.00666 -0.01344 -0.00001
F1 0.00246 -0.05272 0.00128
F2 0.02867 -0.00807 -0.00464
F3 0.00392 -0.00540 0.00189
F4 0.00034 0.00881 -0.00242
F5 0.01443 0.00069 0.00442
F6 -0.00300 -0.00785 0.00036
F7 -0.00299 -0.00400 -0.00062
F8 0.00965 0.00509 0.00029
F9 -0.00177 0.00403 0.00055
F10 -0.00141 -0.00731 0.00096
F11 -0.00439 0.00003 0.00004
F12 0.00005 0.00273 -0.00157
F13 -0.00399 0.00552 0.00004
F14 0.03601 -0.00583 0.00094
F15 -0.00456 -0.00041 0.00826
F16 -0.00048 0.00732 -0.00016
F17 -0.01310 -0.00133 -0.00579
F18 0.00402 -0.00043 -0.00234
F19 0.00344 -0.05447 0.00020
F20 -0.00805 0.00680 -0.00056
F21 0.00150 0.00374 -0.00605
F22 0.00093 -0.00912 0.00124
F23 0.00131 0.00069 0.00001
F24 -0.00033 0.00369 0.00465
K1 0.00573 0.00138 -0.00676
K2 0.00630 -0.00525 -0.00967
K3 -0.00461 -0.00604 0.00237
K4 0.00705 -0.00588 0.00806
K5 -0.00444 0.00992 -0.00371
K6 -0.00407 0.00332 -0.00101
K7 0.00695 -0.01384 0.00816
K8 -0.00485 0.00034 0.00305
Mn1 -0.09227 0.16262 0.01053
Co1 -0.00321 -0.02094 -0.00319
Co2 0.02068 0.00310 0.00844
Cu1 -0.00193 0.00036 -0.00425
Cu2 0.00309 0.00048 0.00472
Zn1 0.00210 -0.02165 -0.00414
Zn2 0.00017 0.00091 0.00029
Pt1 0.00074 -0.00104 -0.01370

Mn1 moved by -0.00001 -0.00676 0.01339
F1 0.00036 -0.02580 0.00671
F2 -0.00574 -0.00470 0.00367
F3 0.00324 -0.00238 0.03893
F4 -0.00005 0.02044 -0.00702
F5 0.01808 0.00078 0.00059
F6 0.00204 -0.00379 0.06574
F7 -0.00006 -0.00475 0.00107
F8 0.00513 0.00285 0.00153
F9 -0.00188 0.00210 -0.00177
F10 -0.00138 -0.01281 -0.00322
F11 -0.00789 0.00003 -0.00327
F12 0.00004 0.00174 -0.00264
F13 -0.00100 0.00474 0.00185
F14 -0.00462 -0.00274 0.01213
F15 -0.00188 -0.00024 0.00830
F16 0.00010 0.00815 -0.00117
F17 -0.01623 -0.00106 -0.00918
F18 0.00588 -0.00008 -0.00152
F19 0.00021 -0.02904 0.00667
F20 -0.00384 0.00312 0.00075
F21 0.00184 0.00200 -0.00317
F22 0.00126 -0.01618 -0.00331
F23 0.00484 0.00030 -0.00412
F24 -0.00027 0.00133 0.00279
K1 -0.00324 0.01078 0.00045
K2 -0.00290 0.00419 -0.00203
K3 -0.00731 -0.01313 0.00406
K4 0.00814 -0.00794 0.00466
K5 0.00320 0.01450 -0.00157
K6 0.00324 0.00722 0.00101
K7 0.00813 -0.01617 0.00492
K8 -0.00774 -0.00746 0.00514
Mn1 0.00357 0.08324 -0.15276
Co1 -0.00325 -0.01115 -0.00486
Co2 -0.00193 0.00240 0.00353
Cu1 -0.00255 -0.00177 0.01386
Cu2 0.00318 -0.00202 0.02507
Zn1 0.00198 -0.01105 -0.00647
Zn2 -0.00066 0.00335 0.00446
Pt1 0.00001 0.00099 -0.00994

Mn1 moved by 0.00001 0.00676 -0.01339
F1 0.00229 0.03192 -0.00672
F2 0.00148 0.00103 -0.00859
F3 -0.00185 0.00327 -0.04136
F4 -0.00058 -0.00147 0.00684
F5 0.01187 0.00071 0.00752
F6 -0.01379 0.00103 -0.06358
F7 -0.00054 -0.00611 -0.00181
F8 -0.00360 -0.00343 -0.00133
F9 -0.00149 -0.00102 -0.00457
F10 -0.00155 -0.00114 0.00248
F11 -0.00246 0.00030 0.00394
F12 0.00006 -0.00213 0.00684
F13 -0.00166 0.00434 -0.00133
F14 0.00814 0.00257 -0.00082
F15 -0.00128 0.00150 0.00832
F16 0.00019 0.00470 0.00254
F17 -0.01139 -0.00161 -0.00190
F18 0.00767 0.00122 -0.00274
F19 0.00034 0.02554 -0.00677
F20 0.00442 -0.00291 -0.00179
F21 0.00186 -0.00283 -0.00107
F22 0.00070 -0.00173 0.00273
F23 -0.00076 0.00060 0.00293
F24 -0.00017 -0.00145 -0.00097
K1 0.00181 0.00166 0.00214
K2 0.00204 -0.00503 -0.00118
K3 0.00723 0.00002 -0.00525
K4 -0.00810 0.00567 -0.00472
K5 -0.00244 0.00442 0.00036
K6 -0.00179 -0.00213 0.00278
K7 -0.00705 -0.00228 -0.00404
K8 0.00815 0.00677 -0.00545
Mn1 -0.00429 -0.08376 0.17074
Co1 -0.00348 0.01030 -0.00273
Co2 0.00378 -0.00018 0.01139
Cu1 0.00044 0.00179 -0.02665
Cu2 0.00468 0.00198 -0.02098
Zn1 0.00171 0.01049 -0.00100
Zn2 -0.00073 -0.00051 -0.00012
Pt1 0.00020 -0.00210 -0.01427

Co1 moved by 0.01500 -0.00001 -0.00001
F1 0.01272 0.00090 0.00197
F2 -0.00218 -0.00036 -0.00238
F3 0.00080 0.00071 0.00118
F4 -0.00027 0.00975 -0.00011
F5 0.01483 0.00154 0.00456
F6 -0.00645 -0.00199 -0.00185
F7 0.01054 -0.00799 0.00120
F8 0.05632 -0.00116 0.00335
F9 0.00813 -0.00105 -0.00499
F10 -0.00026 -0.00771 -0.00022
F11 -0.00520 0.00073 0.00134
F12 0.01023 -0.00158 0.00433
F13 -0.00813 0.00464 0.00039
F14 0.00222 -0.00171 0.00554
F15 -0.00178 0.00089 0.00833
F16 -0.00012 0.00687 0.00072
F17 -0.01347 -0.00174 -0.00647
F18 0.00668 0.00010 -0.00203
F19 -0.00691 -0.00245 -0.00012
F20 0.07182 0.00019 0.00255
F21 -0.00498 -0.00034 -0.00130
F22 -0.00048 -0.00907 -0.00025
F23 0.00225 -0.00022 -0.00151
F24 -0.00772 -0.00001 0.00072
K1 0.00142 0.00009 0.00709
K2 0.00132 0.00462 -0.00653
K3 0.00235 -0.01259 -0.00659
K4 0.00182 -0.00642 -0.00528
K5 0.00299 0.01576 -0.00656
K6 0.00229 -0.00234 0.00663
K7 0.00242 -0.00294 0.00626
K8 0.00172 0.00478 0.00531
Mn1 0.00013 -0.00042 0.01008
Co1 -0.20742 0.00882 -0.01200
Co2 0.00148 0.00158 0.00751
Cu1 0.00040 -0.00007 -0.00669
Cu2 0.00290 -0.00004 0.00181
Zn1 0.04737 -0.00057 -0.00491
Zn2 0.00128 0.00135 0.00228
Pt1 -0.00094 -0.00055 -0.01308

Co1 moved by -0.01500 0.00001 0.00001
F1 -0.00998 0.00613 -0.00156
F2 -0.00261 -0.00333 -0.00243
F3 0.00083 0.00046 0.00126
F4 -0.00036 0.00930 -0.00004
F5 0.01515 -0.00003 0.00358
F6 -0.00604 -0.00123 -0.00208
F7 -0.01123 -0.00261 -0.00198
F8 -0.06249 0.00065 -0.00355
F9 -0.01148 0.00208 -0.00097
F10 -0.00267 -0.00626 -0.00053
F11 -0.00523 -0.00042 -0.00070
F12 -0.01014 0.00118 -0.00030
F13 0.00547 0.00438 0.00013
F14 0.00179 0.00157 0.00559
F15 -0.00137 0.00033 0.00834
F16 0.00040 0.00592 0.00063
F17 -0.01418 -0.00091 -0.00459
F18 0.00688 0.00101 -0.00230
F19 0.00746 -0.00200 -0.00035
F20 -0.06290 0.00014 -0.00337
F21 0.00867 -0.00046 -0.00277
F22 0.00244 -0.00885 -0.00032
F23 0.00191 0.00109 0.00030
F24 0.00729 -0.00013 0.00095
K1 -0.00291 0.01226 -0.00434
K2 -0.00224 -0.00540 0.00319
K3 -0.00226 -0.00038 0.00548
K4 -0.00172 0.00403 0.00516
K5 -0.00214 0.00308 0.00549
K6 -0.00079 0.00750 -0.00298
K7 -0.00151 -0.01536 -0.00531
K8 -0.00138 -0.00562 -0.00568
Mn1 -0.00030 -0.00022 0.00992
Co1 0.20010 -0.00983 0.00434
Co2 0.00036 0.00085 0.00742
Cu1 -0.00252 0.00001 -0.00627
Cu2 0.00497 0.00004 0.00224
Zn1 -0.04369 0.00005 -0.00259
Zn2 -0.00267 0.00153 0.00212
Pt1 0.00117 -0.00055 -0.01097

Co1 moved by -0.00666 0.01344 0.00001
F1 -0.00549 0.07424 -0.00136
F2 0.00605 -0.00841 -0.00237
F3 0.00090 -0.00223 0.00417
F4 -0.00034 0.00973 -0.00148
F5 0.01575 0.00004 0.00376
F6 -0.00666 -0.00516 -0.00548
F7 -0.00605 0.05410 -0.00044
F8 -0.02804 0.01048 -0.00001
F9 -0.00743 0.01016 0.00049
F10 -0.00197 -0.00548 0.00140
F11 -0.00436 0.00018 -0.00020
F12 -0.00573 0.00989 0.00475
F13 0.00179 0.00342 0.00026
F14 -0.00625 -0.00496 0.00574
F15 -0.00102 -0.00254 0.00479
F16 0.00028 0.00620 -0.00071
F17 -0.01469 -0.00093 -0.00515
F18 0.00636 -0.00304 0.00202
F19 0.00336 -0.00310 -0.00034
F20 -0.03022 0.01063 -0.00031
F21 0.00483 0.00053 -0.00216
F22 0.00160 -0.00978 0.00057
F23 0.00112 0.00076 -0.00034
F24 0.00308 0.00098 0.00083
K1 -0.00742 0.01053 -0.00662
K2 0.00363 -0.00112 -0.00440
K3 -0.00686 -0.00211 0.00751
K4 -0.00578 0.00237 0.00704
K5 0.00536 0.00837 -0.00349
K6 -0.00497 0.00633 -0.00516
K7 0.00558 -0.00998 0.00314
K8 0.00449 -0.00136 0.00234
Mn1 0.00014 0.02052 0.00959
Co1 0.09540 -0.20060 -0.00986
Co2 0.00036 0.02141 0.00830
Cu1 -0.00181 0.00058 -0.00495
Cu2 0.00431 -0.00019 0.00112
Zn1 -0.01805 -0.00169 -0.00297
Zn2 -0.00146 0.00182 0.00372
Pt1 0.00029 -0.00057 -0.01353

Co1 moved by 0.00666 -0.01344 -0.00001
F1 0.00849 -0.05985 0.00148
F2 -0.01084 0.00472 -0.00245
F3 0.00073 0.00335 -0.00165
F4 -0.00031 0.00930 0.00131
F5 0.01422 0.00146 0.00436
F6 -0.00585 0.00188 0.00147
F7 0.00498 -0.07163 -0.00045
F8 0.02819 -0.01147 0.00009
F9 0.00395 -0.00900 -0.00657
F10 -0.00096 -0.00848 -0.00215
F11 -0.00606 0.00014 0.00089
F12 0.00588 -0.01035 -0.00059
F13 -0.00443 0.00580 0.00026
F14 0.01026 0.00483 0.00541
F15 -0.00213 0.00382 0.01197
F16 0.00002 0.00660 0.00208
F17 -0.01296 -0.00172 -0.00593
F18 0.00722 0.00421 -0.00645
F19 -0.00285 -0.00155 -0.00013
F20 0.03210 -0.00988 -0.00065
F21 -0.00114 -0.00134 -0.00205
F22 0.00036 -0.00813 -0.00115
F23 0.00303 0.00011 -0.00084
F24 -0.00352 -0.00112 0.00098
K1 0.00606 0.00192 0.00941
K2 -0.00449 0.00020 0.00109
K3 0.00679 -0.01093 -0.00855
K4 0.00602 -0.00469 -0.00722
K5 -0.00459 0.01064 0.00237
K6 0.00637 -0.00127 0.00877
K7 -0.00462 -0.00848 -0.00223
K8 -0.00420 0.00066 -0.00268
Mn1 -0.00026 -0.02074 0.01040
Co1 -0.10184 0.19909 0.00244
Co2 0.00146 -0.01936 0.00662
Cu1 -0.00030 -0.00062 -0.00791
Cu2 0.00357 0.00020 0.00287
Zn1 0.02173 0.00117 -0.00451
Zn2 0.00006 0.00105 0.00056
Pt1 -0.00007 -0.00054 -0.01045

Co1 moved by -0.00001 -0.00676 0.01339
F1 0.00380 -0.02880 0.01146
F2 -0.00611 0.00109 -0.00148
F3 0.00100 0.00237 -0.00357
F4 -0.00035 0.00321 -0.00292
F5 0.01777 0.00081 0.00209
F6 -0.00579 -0.00001 -0.00014
F7 0.00156 -0.03323 0.00941
F8 0.00686 -0.00427 0.01053
F9 -0.00486 -0.00271 0.06347
F10 -0.00158 0.00279 -0.00586
F11 -0.00181 0.00007 -0.00312
F12 0.00164 -0.00216 0.05167
F13 -0.00141 0.00489 0.00139
F14 0.00563 0.00291 0.00638
F15 -0.00190 0.00180 0.00968
F16 0.00010 0.00093 -0.00105
F17 -0.01694 -0.00148 -0.00753
F18 0.00649 0.00263 -0.00651
F19 0.00022 -0.00196 0.00105
F20 0.00236 -0.00361 0.00914
F21 0.00237 -0.00117 -0.00177
F22 0.00106 -0.00679 -0.00221
F23 -0.00096 0.00054 -0.00387
F24 -0.00015 -0.00091 0.00184
K1 0.00705 -0.00034 0.00592
K2 -0.00698 -0.00629 0.00277
K3 -0.00273 -0.00178 -0.00179
K4 -0.00248 0.00342 -0.00052
K5 -0.00778 0.00270 0.00407
K6 0.00705 -0.00301 0.00601
K7 0.00309 -0.00454 -0.00079
K8 0.00241 0.00378 -0.00084
Mn1 -0.00005 -0.01110 0.00887
Co1 -0.01504 0.08816 -0.19426
Co2 0.00093 -0.00912 0.00632
Cu1 -0.00078 0.00147 -0.00469
Cu2 0.00398 -0.00110 0.02529
Zn1 0.00250 0.00094 -0.00667
Zn2 -0.00094 0.00269 0.00401
Pt1 0.00086 -0.00282 0.00862

Co1 moved by 0.00001 0.00676 -0.01339
F1 -0.00120 0.03794 -0.01075
F2 0.00132 -0.00479 -0.00333
F3 0.00064 -0.00125 0.00596
F4 -0.00029 0.01574 0.00272
F5 0.01215 0.00071 0.00605
F6 -0.00669 -0.00324 -0.00376
F7 -0.00214 0.02095 -0.01063
F8 -0.00500 0.00364 -0.01019
F9 0.00202 0.00320 -0.07711
F10 -0.00136 -0.01673 0.00508
F11 -0.00853 0.00023 0.00374
F12 -0.00149 0.00233 -0.04200
F13 -0.00125 0.00431 -0.00089
F14 -0.00162 -0.00304 0.00475
F15 -0.00126 -0.00056 0.00696
F16 0.00019 0.01193 0.00243
F17 -0.01065 -0.00116 -0.00354
F18 0.00708 -0.00147 0.00223
F19 0.00032 -0.00266 -0.00152
F20 -0.00217 0.00382 -0.01027
F21 0.00132 0.00037 -0.00250
F22 0.00090 -0.01111 0.00164
F23 0.00504 0.00033 0.00265
F24 -0.00029 0.00076 0.00003
K1 -0.00837 0.01272 -0.00328
K2 0.00623 0.00551 -0.00605
K3 0.00275 -0.01126 0.00052
K4 0.00265 -0.00577 0.00052
K5 0.00843 0.01614 -0.00523
K6 -0.00569 0.00815 -0.00227
K7 -0.00211 -0.01383 0.00160
K8 -0.00214 -0.00456 0.00058
Mn1 -0.00013 0.01061 0.01114
Co1 0.00784 -0.08938 0.18866
Co2 0.00092 0.01141 0.00861
Cu1 -0.00134 -0.00151 -0.00819
Cu2 0.00390 0.00117 -0.02089
Zn1 0.00118 -0.00148 -0.00081
Zn2 -0.00046 0.00017 0.00030
Pt1 -0.00065 0.00163 -0.03293

Co2 moved by 0.01500 -0.00001 -0.00001
F1 -0.00480 0.00409 0.00053
F2 0.08032 0.00027 0.00519
F3 -0.00501 0.00062 0.00131
F4 -0.00174 0.00930 -0.00023
F5 0.01545 0.00028 0.00288
F6 -0.01235 -0.00157 -0.00125
F7 0.01131 -0.00337 -0.00165
F8 0.00091 0.00129 0.00030
F9 -0.00165 0.00040 -0.00306
F10 -0.00164 -0.00617 -0.00041
F11 -0.00537 0.00083 0.00097
F12 -0.00021 -0.00018 0.00194
F13 0.01037 0.00576 -0.00111
F14 0.08065 0.00149 0.01359
F15 0.00960 0.00249 0.00159
F16 0.00136 0.00533 0.00084
F17 -0.01416 -0.00045 -0.00519
F18 0.01838 0.00252 -0.01309
F19 -0.00575 -0.00241 0.00016
F20 0.00084 -0.00139 -0.00042
F21 0.00177 -0.00065 -0.00205
F22 0.00115 -0.00837 -0.00022
F23 0.00284 -0.00017 -0.00181
F24 -0.00011 -0.00001 0.00072
K1 0.00062 0.01154 0.00655
K2 0.00106 0.00579 0.00421
K3 0.00155 -0.01212 0.00467
K4 0.00211 0.00458 -0.00520
K5 0.00222 0.00456 -0.00531
K6 0.00299 -0.00376 -0.00399
K7 0.00203 -0.00445 -0.00391
K8 0.00229 -0.00688 0.00564
Mn1 0.04349 -0.00066 0.00661
Co1 -0.00281 -0.00090 -0.00395
Co2 -0.24195 -0.00814 0.01629
Cu1 0.00045 -0.00014 -0.00637
Cu2 0.00556 -0.00014 0.00243
Zn1 0.00203 -0.00049 -0.00404
Zn2 -0.00250 0.00167 0.00091
Pt1 -0.00128 -0.00038 -0.01386

Co2 moved by -0.01500 0.00001 0.00001
F1 0.00748 0.00341 -0.00018
F2 -0.07613 -0.00378 -0.00908
F3 0.00665 0.00053 0.00124
F4 0.00111 0.00970 0.00005
F5 0.01452 0.00122 0.00525
F6 -0.00014 -0.00170 -0.00282
F7 -0.01195 -0.00765 0.00095
F8 0.00062 -0.00188 -0.00011
F9 -0.00172 0.00073 -0.00327
F10 -0.00129 -0.00775 -0.00033
F11 -0.00495 -0.00051 -0.00033
F12 0.00031 -0.00021 0.00227
F13 -0.01299 0.00350 0.00156
F14 -0.08603 -0.00175 -0.00354
F15 -0.01302 -0.00131 0.01546
F16 -0.00108 0.00752 0.00052
F17 -0.01349 -0.00221 -0.00588
F18 -0.00455 -0.00132 0.00849
F19 0.00629 -0.00228 -0.00064
F20 -0.00025 0.00159 -0.00062
F21 0.00192 -0.00021 -0.00216
F22 0.00081 -0.00960 -0.00039
F23 0.00121 0.00105 0.00061
F24 -0.00033 -0.00016 0.00108
K1 -0.00210 0.00099 -0.00384
K2 -0.00185 -0.00671 -0.00755
K3 -0.00159 -0.00101 -0.00580
K4 -0.00200 -0.00683 0.00506
K5 -0.00140 0.01442 0.00421
K6 -0.00161 0.00876 0.00764
K7 -0.00101 -0.01400 0.00486
K8 -0.00193 0.00620 -0.00602
Mn1 -0.04365 0.00024 0.01340
Co1 -0.00393 -0.00021 -0.00362
Co2 0.24412 0.01032 -0.00120
Cu1 -0.00256 0.00013 -0.00645
Cu2 0.00231 0.00014 0.00171
Zn1 0.00167 0.00021 -0.00345
Zn2 0.00112 0.00121 0.00355
Pt1 0.00147 -0.00077 -0.01045

Co2 moved by -0.00666 0.01344 0.00001
F1 0.00421 0.00218 0.00004
F2 -0.03378 0.00739 -0.00368
F3 0.00346 0.00147 0.00095
F4 0.00037 0.00860 0.00074
F5 0.01423 0.00112 0.00452
F6 -0.00351 -0.00065 -0.00223
F7 -0.00432 0.04177 0.00350
F8 0.00970 -0.00695 0.00043
F9 -0.00194 -0.00293 0.00094
F10 -0.00139 -0.00705 -0.00169
F11 -0.00426 -0.00030 0.00005
F12 -0.00004 -0.00291 -0.00121
F13 -0.00667 0.04838 0.00058
F14 -0.03303 0.00861 0.00354
F15 -0.00526 0.00908 0.01375
F16 -0.00049 0.00785 0.00238
F17 -0.01300 -0.00216 -0.00581
F18 0.00312 0.00829 0.00489
F19 0.00306 -0.00323 -0.00049
F20 -0.00871 -0.00501 -0.00030
F21 0.00151 -0.00427 -0.00645
F22 0.00092 -0.00864 -0.00163
F23 0.00100 0.00083 0.00005
F24 -0.00038 -0.00366 0.00481
K1 0.00360 0.00527 0.00365
K2 0.00434 -0.00162 0.00088
K3 -0.00578 -0.00227 -0.00796
K4 0.00452 -0.00186 -0.00273
K5 -0.00539 0.01320 0.00620
K6 -0.00604 0.00725 0.00975
K7 0.00461 -0.00970 -0.00225
K8 -0.00650 0.00471 -0.00828
Mn1 -0.01938 -0.00199 0.01180
Co1 -0.00326 0.02035 -0.00363
Co2 0.10034 -0.15367 -0.00747
Cu1 -0.00188 0.00061 -0.00477
Cu2 0.00310 0.00043 0.00359
Zn1 0.00210 0.02136 -0.00387
Zn2 0.00021 0.00095 0.00105
Pt1 0.00068 -0.00084 -0.01344

Co2 moved by 0.00666 -0.01344 -0.00001
F1 -0.00156 0.00510 0.00031
F2 0.03038 -0.01061 -0.00104
F3 -0.00183 -0.00033 0.00143
F4 -0.00101 0.01039 -0.00092
F5 0.01573 0.00038 0.00363
F6 -0.00898 -0.00261 -0.00168
F7 0.00412 -0.04725 -0.00381
F8 -0.00816 0.00636 -0.00024
F9 -0.00144 0.00400 -0.00718
F10 -0.00155 -0.00689 0.00093
F11 -0.00608 0.00062 0.00056
F12 0.00013 0.00247 0.00534
F13 0.00373 -0.04489 0.00013
F14 0.03559 -0.00929 0.00748
F15 0.00201 -0.00771 0.00345
F16 0.00077 0.00499 -0.00102
F17 -0.01464 -0.00049 -0.00524
F18 0.01056 -0.00729 -0.00968
F19 -0.00250 -0.00125 0.00001
F20 0.00929 0.00522 -0.00074
F21 0.00220 0.00348 0.00232
F22 0.00105 -0.00930 0.00105
F23 0.00308 0.00004 -0.00128
F24 -0.00005 0.00354 -0.00308
K1 -0.00501 0.00713 -0.00097
K2 -0.00522 0.00084 -0.00418
K3 0.00588 -0.01077 0.00687
K4 -0.00434 -0.00055 0.00266
K5 0.00610 0.00571 -0.00726
K6 0.00757 -0.00218 -0.00615
K7 -0.00366 -0.00862 0.00314
K8 0.00671 -0.00548 0.00785
Mn1 0.01922 0.00155 0.00819
Co1 -0.00344 -0.02106 -0.00393
Co2 -0.09861 0.15625 0.02181
Cu1 -0.00025 -0.00064 -0.00817
Cu2 0.00478 -0.00041 0.00069
Zn1 0.00155 -0.02207 -0.00361
Zn2 -0.00161 0.00192 0.00344
Pt1 -0.00047 -0.00029 -0.01093

Co2 moved by -0.00001 -0.00676 0.01339
F1 0.00093 0.00388 0.00141
F2 0.00005 -0.00495 0.00741
F3 0.00103 -0.00014 0.00119
F4 -0.00031 0.01283 -0.00193
F5 0.01189 0.00055 0.00208
F6 -0.00550 -0.00240 -0.00197
F7 -0.00207 -0.02308 0.00874
F8 -0.00336 0.00271 0.00097
F9 -0.00184 0.00259 -0.00728
F10 -0.00164 -0.01368 -0.00210
F11 -0.00023 0.00038 -0.00403
F12 0.00023 0.00092 0.00302
F13 -0.00236 -0.01917 0.01049
F14 0.00517 -0.00293 0.01530
F15 -0.00900 -0.00406 0.07597
F16 -0.00003 0.01603 -0.00521
F17 -0.01089 -0.00126 -0.00768
F18 -0.00577 -0.00267 0.07361
F19 -0.00009 -0.00166 0.00119
F20 0.00410 0.00298 0.00039
F21 0.00225 0.00131 0.00069
F22 0.00084 -0.01499 -0.00354
F23 -0.00279 0.00059 -0.00471
F24 -0.00015 0.00214 -0.00220
K1 0.00126 0.01013 0.00088
K2 0.00237 0.00475 -0.00228
K3 0.00677 -0.01258 0.00407
K4 -0.00719 -0.00789 0.00378
K5 -0.00178 0.01360 -0.00128
K6 -0.00200 0.00760 0.00048
K7 -0.00613 -0.01516 0.00449
K8 0.00768 -0.00757 0.00455
Mn1 0.00262 0.00117 0.00611
Co1 -0.00350 -0.00997 -0.00453
Co2 0.01320 0.07082 -0.20615
Cu1 -0.00095 0.00118 -0.00476
Cu2 0.00375 0.00093 0.00421
Zn1 0.00166 -0.01155 -0.00532
Zn2 0.00022 0.00047 0.02529
Pt1 0.00162 -0.00185 0.00890

Co2 moved by 0.00001 0.00676 -0.01339
F1 0.00175 0.00343 -0.00105
F2 -0.00533 0.00128 -0.01231
F3 0.00059 0.00129 0.00118
F4 -0.00033 0.00615 0.00175
F5 0.01802 0.00095 0.00605
F6 -0.00697 -0.00087 -0.00191
F7 0.00149 0.01306 -0.00910
F8 0.00490 -0.00329 -0.00077
F9 -0.00153 -0.00151 0.00091
F10 -0.00130 -0.00030 0.00134
F11 -0.01017 -0.00006 0.00470
F12 -0.00013 -0.00133 0.00120
F13 -0.00033 0.02688 -0.01023
F14 -0.00066 0.00277 -0.00408
F15 0.00648 0.00476 -0.06649
F16 0.00031 -0.00321 0.00660
F17 -0.01670 -0.00140 -0.00340
F18 0.01829 0.00433 -0.07048
F19 0.00064 -0.00285 -0.00167
F20 -0.00352 -0.00277 -0.00142
F21 0.00145 -0.00213 -0.00493
F22 0.00113 -0.00289 0.00299
F23 0.00693 0.00030 0.00353
F24 -0.00029 -0.00227 0.00405
K1 -0.00269 0.00232 0.00171
K2 -0.00323 -0.00560 -0.00092
K3 -0.00664 -0.00054 -0.00527
K4 0.00745 0.00562 -0.00383
K5 0.00254 0.00534 0.00008
K6 0.00346 -0.00253 0.00330
K7 0.00700 -0.00329 -0.00361
K8 -0.00750 0.00687 -0.00483
Mn1 -0.00278 -0.00160 0.01387
Co1 -0.00323 0.00900 -0.00303
Co2 -0.01097 -0.06801 0.22067
Cu1 -0.00117 -0.00122 -0.00814
Cu2 0.00412 -0.00091 0.00002
Zn1 0.00203 0.01109 -0.00218
Zn2 -0.00161 0.00234 -0.02114
Pt1 -0.00143 0.00079 -0.03296

Cu1 moved by 0.01500 -0.00001 -0.00001
F1 0.00136 0.00413 0.00019
F2 -0.00194 -0.00239 -0.00355
F3 0.00090 0.00037 0.00155
F4 0.01093 0.00771 0.00045
F5 0.12500 0.00218 0.01663
F6 0.00479 -0.00155 -0.00515
F7 -0.00159 -0.00545 -0.00046
F8 0.00132 -0.00090 -0.00093
F9 -0.00565 0.00057 -0.00316
F10 -0.00543 -0.00688 -0.00010
F11 -0.00456 -0.00136 0.00038
F12 -0.00001 -0.00022 0.00198
F13 -0.00127 0.00499 0.00026
F14 0.00164 0.00087 0.00609
F15 -0.00168 0.00049 0.00859
F16 -0.00365 0.00634 0.00096
F17 0.11339 0.00069 0.00924
F18 0.00296 0.00067 -0.00190
F19 0.00160 -0.00312 0.00004
F20 0.00014 0.00085 -0.00006
F21 0.01268 -0.00045 -0.00591
F22 0.01180 -0.00807 0.00018
F23 0.00239 0.00192 -0.00047
F24 -0.00008 -0.00006 0.00069
K1 0.00083 0.00096 0.00620
K2 0.00171 -0.00594 -0.00695
K3 0.00150 -0.00124 0.00441
K4 0.00217 0.00394 -0.00489
K5 0.00224 0.01473 -0.00510
K6 0.00217 0.00837 0.00721
K7 0.00247 -0.01444 -0.00417
K8 0.00198 -0.00616 0.00496
Mn1 -0.00182 -0.00009 0.00838
Co1 -0.00190 -0.00056 -0.00352
Co2 0.00243 0.00094 0.00750
Cu1 -0.32691 -0.00190 -0.02357
Cu2 0.00399 0.00024 0.00191
Zn1 0.00036 -0.00008 -0.00466
Zn2 -0.00073 0.00093 0.00202
Pt1 0.04454 -0.00102 -0.01505

Cu1 moved by -0.01500 0.00001 0.00001
F1 0.00132 0.00322 0.00015
F2 -0.00286 -0.00130 -0.00126
F3 0.00074 0.00076 0.00091
F4 -0.01162 0.01167 -0.00064
F5 -0.10929 -0.00086 -0.01022
F6 -0.01739 -0.00172 0.00167
F7 0.00100 -0.00547 -0.00027
F8 0.00023 0.00032 0.00113
F9 0.00229 0.00052 -0.00311
F10 0.00250 -0.00705 -0.00066
F11 -0.00582 0.00167 0.00026
F12 0.00011 -0.00021 0.00217
F13 -0.00139 0.00417 0.00026
F14 0.00239 -0.00100 0.00504
F15 -0.00148 0.00078 0.00814
F16 0.00394 0.00648 0.00041
F17 -0.12655 -0.00311 -0.01854
F18 0.01059 0.00048 -0.00247
F19 -0.00106 -0.00145 -0.00051
F20 0.00042 -0.00065 -0.00098
F21 -0.00885 -0.00037 0.00132
F22 -0.00987 -0.01019 -0.00075
F23 0.00172 -0.00104 -0.00073
F24 -0.00036 -0.00006 0.00106
K1 -0.00225 0.01153 -0.00358
K2 -0.00255 0.00515 0.00371
K3 -0.00147 -0.01186 -0.00564
K4 -0.00200 -0.00632 0.00487
K5 -0.00148 0.00424 0.00391
K6 -0.00073 -0.00324 -0.00345
K7 -0.00152 -0.00399 0.00502
K8 -0.00170 0.00535 -0.00523
Mn1 0.00167 -0.00033 0.01164
Co1 -0.00482 -0.00032 -0.00403
Co2 -0.00058 0.00127 0.00741
Cu1 0.32462 0.00178 0.01057
Cu2 0.00388 -0.00013 0.00232
Zn1 0.00332 -0.00046 -0.00288
Zn2 -0.00067 0.00185 0.00231
Pt1 -0.04432 -0.00011 -0.00914

Cu1 moved by -0.00666 0.01344 0.00001
F1 0.00133 0.00360 -0.00122
F2 -0.00342 -0.00148 -0.00183
F3 0.00050 -0.00276 0.00499
F4 -0.00580 0.05149 -0.00069
F5 -0.03700 0.01528 -0.00183
F6 -0.01112 0.00325 0.00014
F7 0.00029 -0.00615 0.00042
F8 -0.00042 0.00001 0.00053
F9 0.00005 0.00137 -0.00349
F10 0.00034 -0.00480 -0.00052
F11 -0.01690 -0.00529 0.00015
F12 0.00005 -0.00348 -0.00192
F13 -0.00135 0.00444 -0.00104
F14 0.00311 -0.00094 0.00535
F15 -0.00185 -0.00288 0.00488
F16 0.00183 0.00658 0.00056
F17 -0.06470 0.01377 -0.01139
F18 0.00849 0.00132 -0.00233
F19 -0.00035 -0.00094 0.00157
F20 0.00139 -0.00046 -0.00080
F21 -0.00286 0.00450 -0.00069
F22 -0.00443 0.03528 -0.00054
F23 0.01337 -0.00647 -0.00073
F24 -0.00040 -0.00338 0.00430
K1 -0.00641 0.01040 -0.00573
K2 -0.00689 0.00398 0.00586
K3 0.00431 -0.00728 0.00179
K4 0.00434 -0.00197 -0.00267
K5 0.00464 0.00896 -0.00335
K6 0.00539 0.00176 0.00449
K7 -0.00548 -0.00531 0.00710
K8 -0.00582 0.00369 -0.00739
Mn1 0.00058 -0.00070 0.00886
Co1 -0.00405 0.00020 -0.00214
Co2 0.00013 0.00174 0.00897
Cu1 0.14171 -0.15771 0.00112
Cu2 0.00449 0.02058 0.00267
Zn1 0.00250 -0.00086 -0.00459
Zn2 -0.00037 0.02287 0.00204
Pt1 -0.01917 -0.00224 -0.01069

Cu1 moved by 0.00666 -0.01344 -0.00001
F1 0.00135 0.00372 0.00155
F2 -0.00142 -0.00221 -0.00302
F3 0.00114 0.00394 -0.00265
F4 0.00495 -0.03731 0.00055
F5 0.06473 -0.01447 0.00971
F6 -0.00137 -0.00645 -0.00456
F7 -0.00089 -0.00477 -0.00115
F8 0.00201 -0.00061 -0.00029
F9 -0.00342 -0.00027 -0.00276
F10 -0.00325 -0.00905 -0.00023
F11 0.00652 0.00560 0.00051
F12 0.00006 0.00310 0.00618
F13 -0.00131 0.00477 0.00158
F14 0.00095 0.00081 0.00574
F15 -0.00132 0.00410 0.01172
F16 -0.00157 0.00613 0.00081
F17 0.03929 -0.01571 0.00058
F18 0.00508 -0.00018 -0.00206
F19 0.00089 -0.00365 -0.00204
F20 -0.00087 0.00066 -0.00018
F21 0.00657 -0.00534 -0.00296
F22 0.00656 -0.04873 -0.00009
F23 -0.00927 0.00733 -0.00047
F24 -0.00005 0.00321 -0.00241
K1 0.00492 0.00203 0.00825
K2 0.00596 -0.00485 -0.00900
K3 -0.00430 -0.00571 -0.00303
K4 -0.00417 -0.00029 0.00265
K5 -0.00387 0.00988 0.00216
K6 -0.00393 0.00324 -0.00072
K7 0.00650 -0.01305 -0.00635
K8 0.00617 -0.00443 0.00722
Mn1 -0.00072 0.00029 0.01141
Co1 -0.00268 -0.00107 -0.00549
Co2 0.00172 0.00046 0.00602
Cu1 -0.14379 0.15794 -0.01410
Cu2 0.00335 -0.02082 0.00156
Zn1 0.00118 0.00032 -0.00319
Zn2 -0.00100 -0.01971 0.00227
Pt1 0.01938 0.00113 -0.01350

Cu1 moved by -0.00001 -0.00676 0.01339
F1 0.00113 -0.00109 -0.00242
F2 -0.00596 -0.00185 -0.00561
F3 0.00081 0.00260 -0.00200
F4 0.00047 -0.01291 0.00491
F5 0.02375 -0.00695 0.02094
F6 -0.01160 -0.00462 0.04156
F7 -0.00027 -0.00382 -0.00198
F8 -0.00314 -0.00016 -0.00342
F9 -0.00138 -0.00005 -0.00200
F10 -0.00171 -0.00823 0.00072
F11 0.00031 0.00330 0.00152
F12 0.00013 0.00106 0.00381
F13 -0.00154 -0.00110 -0.00284
F14 0.00516 0.00009 0.00202
F15 -0.00125 0.00206 0.00993
F16 -0.00011 0.00620 0.00176
F17 -0.00531 -0.00897 0.01068
F18 0.00764 -0.00002 -0.00135
F19 -0.00005 0.00610 -0.00704
F20 0.00430 0.00029 -0.00432
F21 -0.00190 -0.00188 0.03729
F22 0.00180 -0.02990 0.00556
F23 -0.00346 0.00353 0.00057
F24 -0.00020 0.00203 -0.00217
K1 0.00585 0.00022 0.00549
K2 -0.00293 0.00422 -0.00303
K3 0.00214 -0.00243 -0.00127
K4 -0.00711 -0.00722 0.00355
K5 -0.00662 0.00301 0.00317
K6 0.00309 0.00694 0.00092
K7 -0.00193 -0.00460 -0.00050
K8 0.00719 -0.00647 0.00397
Mn1 0.00135 -0.00163 0.03035
Co1 -0.00354 0.00065 -0.00224
Co2 0.00102 0.00253 0.00926
Cu1 -0.01533 0.07990 -0.15929
Cu2 0.00357 -0.01036 0.00047
Zn1 0.00289 -0.00155 0.01770
Zn2 -0.00080 -0.00940 0.00068
Pt1 0.00364 0.00047 -0.01517

Cu1 moved by 0.00001 0.00676 -0.01339
F1 0.00155 0.00849 0.00278
F2 0.00123 -0.00183 0.00082
F3 0.00083 -0.00146 0.00455
F4 -0.00107 0.03013 -0.00563
F5 0.00668 0.00840 -0.01260
F6 -0.00030 0.00087 -0.05028
F7 -0.00033 -0.00710 0.00125
F8 0.00461 -0.00044 0.00359
F9 -0.00198 0.00114 -0.00421
F10 -0.00122 -0.00566 -0.00149
F11 -0.01071 -0.00298 -0.00088
F12 -0.00003 -0.00151 0.00027
F13 -0.00112 0.01019 0.00333
F14 -0.00119 -0.00021 0.00915
F15 -0.00190 -0.00078 0.00686
F16 0.00039 0.00660 -0.00039
F17 -0.02285 0.00636 -0.02198
F18 0.00591 0.00117 -0.00308
F19 0.00059 -0.01065 0.00655
F20 -0.00366 -0.00010 0.00325
F21 0.00525 0.00159 -0.03736
F22 0.00011 0.01373 -0.00563
F23 0.00759 -0.00265 -0.00178
F24 -0.00024 -0.00217 0.00384
K1 -0.00737 0.01230 -0.00281
K2 0.00207 -0.00504 -0.00034
K3 -0.00212 -0.01063 0.00016
K4 0.00717 0.00479 -0.00363
K5 0.00748 0.01600 -0.00429
K6 -0.00165 -0.00184 0.00272
K7 0.00290 -0.01381 0.00146
K8 -0.00680 0.00562 -0.00432
Mn1 -0.00153 0.00114 -0.01058
Co1 -0.00319 -0.00153 -0.00533
Co2 0.00083 -0.00031 0.00566
Cu1 0.01303 -0.07996 0.14711
Cu2 0.00431 0.01052 0.00374
Zn1 0.00081 0.00108 -0.02494
Zn2 -0.00060 0.01212 0.00367
Pt1 -0.00343 -0.00159 -0.00902

Cu2 moved by 0.01500 -0.00001 -0.00001
F1 0.00253 0.00330 0.00031
F2 -0.00244 -0.00117 -0.00181
F3 0.01951 0.00068 -0.00299
F4 0.00467 0.00820 -0.00036
F5 0.01511 0.00194 0.00417
F6 -0.00613 -0.00209 -0.00162
F7 -0.00027 -0.00528 -0.00034
F8 0.00115 -0.00089 -0.00066
F9 -0.00174 0.00080 -0.00337
F10 0.00335 -0.00598 -0.00053
F11 0.03347 0.00241 0.00194
F12 0.01763 -0.00005 0.00065
F13 -0.00265 0.00453 0.00022
F14 0.00252 -0.00046 0.00457
F15 -0.00807 0.00073 0.00924
F16 -0.00653 0.00662 0.00085
F17 -0.01364 -0.00260 -0.00554
F18 0.00662 0.00026 -0.00195
F19 0.00027 -0.00201 -0.00019
F20 0.00047 0.00056 0.00018
F21 0.00169 -0.00021 -0.00238
F22 -0.00545 -0.00892 -0.00013
F23 0.03847 -0.00106 0.00065
F24 -0.00668 -0.00003 0.00040
K1 0.00114 0.00110 -0.00389
K2 0.00135 -0.00551 0.00311
K3 0.00198 -0.01223 0.00497
K4 0.00201 -0.00679 -0.00529
K5 0.00199 0.01508 0.00458
K6 0.00242 0.00757 -0.00265
K7 0.00270 -0.00366 -0.00509
K8 0.00190 0.00505 0.00537
Mn1 -0.00185 -0.00016 0.00914
Co1 -0.00440 -0.00053 -0.00376
Co2 0.00255 0.00098 0.00725
Cu1 -0.00101 0.00045 -0.00652
Cu2 -0.15131 -0.00017 0.00630
Zn1 0.00333 -0.00033 -0.00343
Zn2 0.04266 0.00117 0.00098
Pt1 0.00076 -0.00131 -0.01215

Cu2 moved by -0.01500 0.00001 0.00001
F1 0.00015 0.00406 0.00003
F2 -0.00240 -0.00252 -0.00302
F3 -0.01782 0.00045 0.00478
F4 -0.00524 0.01140 0.00019
F5 0.01481 -0.00041 0.00396
F6 -0.00634 -0.00112 -0.00243
F7 -0.00033 -0.00569 -0.00042
F8 0.00032 0.00030 0.00087
F9 -0.00163 0.00028 -0.00288
F10 -0.00625 -0.00878 -0.00022
F11 -0.04904 -0.00240 -0.00151
F12 -0.01762 -0.00040 0.00412
F13 -0.00002 0.00462 0.00029
F14 0.00155 0.00033 0.00655
F15 0.00491 0.00052 0.00728
F16 0.00681 0.00592 0.00053
F17 -0.01396 -0.00002 -0.00552
F18 0.00694 0.00086 -0.00247
F19 0.00028 -0.00251 -0.00025
F20 0.00017 -0.00036 -0.00120
F21 0.00200 -0.00055 -0.00169
F22 0.00741 -0.00879 -0.00045
F23 -0.02979 0.00173 -0.00174
F24 0.00624 -0.00011 0.00156
K1 -0.00264 0.01125 0.00648
K2 -0.00227 0.00456 -0.00634
K3 -0.00188 -0.00071 -0.00621
K4 -0.00178 0.00456 0.00528
K5 -0.00116 0.00374 -0.00578
K6 -0.00090 -0.00258 0.00642
K7 -0.00181 -0.01461 0.00591
K8 -0.00167 -0.00571 -0.00563
Mn1 0.00168 -0.00029 0.01079
Co1 -0.00233 -0.00033 -0.00372
Co2 -0.00070 0.00125 0.00780
Cu1 -0.00111 -0.00086 -0.00638
Cu2 0.15969 0.00078 -0.00190
Zn1 0.00035 -0.00022 -0.00419
Zn2 -0.04406 0.00169 0.00335
Pt1 -0.00052 0.00065 -0.01204

Cu2 moved by -0.00666 0.01344 0.00001
F1 0.00077 0.00504 0.00174
F2 -0.00154 -0.00234 -0.00255
F3 -0.00734 0.01823 0.00132
F4 -0.00099 0.07100 0.00070
F5 0.02204 -0.00403 0.00431
F6 -0.00693 -0.00502 0.00385
F7 -0.00029 -0.00517 -0.00153
F8 -0.00025 -0.00006 0.00025
F9 -0.00150 -0.00154 0.00052
F10 -0.00549 0.04398 0.00009
F11 -0.02405 0.00304 -0.00055
F12 -0.00764 0.01650 0.00347
F13 -0.00078 0.00361 0.00093
F14 0.00098 0.00045 0.00619
F15 0.00134 0.00154 0.00864
F16 0.00309 0.00489 0.00059
F17 -0.02088 -0.00495 -0.00576
F18 0.00640 -0.00132 -0.00581
F19 0.00029 -0.00201 -0.00159
F20 0.00111 0.00006 -0.00103
F21 0.00227 -0.00400 -0.00785
F22 0.00387 -0.00869 -0.00039
F23 -0.01166 0.00632 -0.00117
F24 0.00262 0.00086 0.00008
K1 -0.00624 0.01021 0.00820
K2 -0.00590 0.00384 -0.00817
K3 -0.00648 -0.00284 -0.00812
K4 -0.00658 0.00266 0.00719
K5 0.00461 0.00893 0.00171
K6 0.00442 0.00222 -0.00051
K7 0.00526 -0.01044 -0.00205
K8 0.00501 -0.00153 0.00234
Mn1 0.00052 -0.00080 0.00802
Co1 -0.00295 -0.00061 -0.00492
Co2 0.00008 0.00153 0.00866
Cu1 -0.00089 0.02060 -0.00640
Cu2 0.07207 -0.19037 0.00069
Zn1 0.00128 0.00026 -0.00146
Zn2 -0.01980 0.00005 0.00281
Pt1 0.00020 0.01986 -0.01224

Cu2 moved by 0.00666 -0.01344 -0.00001
F1 0.00191 0.00233 -0.00139
F2 -0.00327 -0.00135 -0.00223
F3 0.00901 -0.01709 0.00064
F4 0.00112 -0.04625 -0.00080
F5 0.00789 0.00550 0.00383
F6 -0.00558 0.00172 -0.00772
F7 -0.00029 -0.00577 0.00080
F8 0.00175 -0.00053 -0.00008
F9 -0.00186 0.00266 -0.00689
F10 0.00212 -0.06364 -0.00089
F11 0.01226 -0.00330 0.00113
F12 0.00773 -0.01691 0.00107
F13 -0.00189 0.00553 -0.00041
F14 0.00307 -0.00059 0.00497
F15 -0.00449 -0.00028 0.00817
F16 -0.00278 0.00815 0.00079
F17 -0.00673 0.00227 -0.00532
F18 0.00718 0.00247 0.00153
F19 0.00024 -0.00253 0.00111
F20 -0.00049 0.00014 -0.00005
F21 0.00142 0.00316 0.00360
F22 -0.00194 -0.00939 -0.00018
F23 0.01748 -0.00513 -0.00001
F24 -0.00307 -0.00100 0.00159
K1 0.00489 0.00226 -0.00565
K2 0.00512 -0.00467 0.00498
K3 0.00641 -0.01024 0.00682
K4 0.00666 -0.00502 -0.00715
K5 -0.00387 0.01007 -0.00286
K6 -0.00299 0.00293 0.00424
K7 -0.00428 -0.00802 0.00293
K8 -0.00470 0.00068 -0.00264
Mn1 -0.00069 0.00036 0.01183
Co1 -0.00379 -0.00026 -0.00248
Co2 0.00177 0.00069 0.00620
Cu1 -0.00119 -0.02038 -0.00650
Cu2 -0.06484 0.19068 0.00363
Zn1 0.00242 -0.00079 -0.00595
Zn2 0.01842 0.00281 0.00151
Pt1 -0.00004 -0.02126 -0.01195

Cu2 moved by -0.00001 -0.00676 0.01339
F1 0.00124 0.01314 -0.00718
F2 0.00168 -0.00168 -0.00635
F3 -0.00388 -0.00953 0.10747
F4 -0.00107 -0.01936 0.01125
F5 0.01173 0.00285 0.00490
F6 -0.00638 0.00050 -0.00698
F7 -0.00008 -0.01189 -0.00363
F8 -0.00381 -0.00011 -0.00358
F9 -0.00147 0.00173 -0.00702
F10 -0.00074 -0.03342 0.00725
F11 -0.00448 -0.00197 0.00978
F12 -0.00145 -0.00911 0.08697
F13 -0.00133 0.00688 -0.00165
F14 -0.00296 -0.00006 0.00174
F15 -0.00111 0.00006 0.00911
F16 0.00006 0.00722 0.00179
F17 -0.01059 0.00075 -0.00449
F18 0.00725 0.00136 -0.00075
F19 0.00019 -0.00816 -0.00348
F20 0.00550 -0.00014 -0.00450
F21 0.00154 0.00092 0.00029
F22 0.00085 -0.00949 0.00110
F23 0.00250 -0.00220 0.00894
F24 -0.00023 -0.00089 0.00217
K1 -0.00353 0.01082 0.00026
K2 0.00637 -0.00672 0.00190
K3 0.00804 -0.01307 0.00359
K4 -0.00290 0.00419 -0.00068
K5 0.00315 0.01403 -0.00153
K6 -0.00605 -0.00394 0.00555
K7 -0.00758 -0.01572 0.00440
K8 0.00286 0.00467 -0.00099
Mn1 0.00067 -0.00214 0.03309
Co1 -0.00352 -0.00133 0.01942
Co2 0.00132 0.00254 0.00980
Cu1 -0.00134 -0.01002 -0.00785
Cu2 0.00798 0.09651 -0.25464
Zn1 0.00155 0.00134 -0.00180
Zn2 0.00011 0.00234 -0.00131
Pt1 0.00000 -0.01090 -0.01219

Cu2 moved by 0.00001 0.00676 -0.01339
F1 0.00144 -0.00578 0.00752
F2 -0.00648 -0.00202 0.00153
F3 0.00492 0.01102 -0.09426
F4 0.00046 0.03949 -0.01111
F5 0.01819 -0.00135 0.00324
F6 -0.00610 -0.00379 0.00300
F7 -0.00052 0.00097 0.00291
F8 0.00534 -0.00047 0.00378
F9 -0.00190 -0.00062 0.00073
F10 -0.00217 0.01838 -0.00839
F11 -0.00555 0.00229 -0.00909
F12 0.00167 0.00808 -0.09272
F13 -0.00133 0.00226 0.00216
F14 0.00697 -0.00008 0.00939
F15 -0.00204 0.00119 0.00764
F16 0.00022 0.00568 -0.00043
F17 -0.01702 -0.00340 -0.00658
F18 0.00631 -0.00023 -0.00360
F19 0.00035 0.00360 0.00300
F20 -0.00492 0.00035 0.00346
F21 0.00215 -0.00172 -0.00444
F22 0.00111 -0.00849 -0.00166
F23 0.00137 0.00309 -0.01016
F24 -0.00021 0.00076 -0.00045
K1 0.00210 0.00164 0.00242
K2 -0.00715 0.00583 -0.00518
K3 -0.00811 0.00006 -0.00480
K4 0.00307 -0.00653 0.00058
K5 -0.00239 0.00490 0.00041
K6 0.00742 0.00898 -0.00182
K7 0.00864 -0.00261 -0.00353
K8 -0.00257 -0.00544 0.00064
Mn1 -0.00084 0.00174 -0.01302
Co1 -0.00321 0.00041 -0.02701
Co2 0.00054 -0.00031 0.00511
Cu1 -0.00079 0.00998 -0.00503
Cu2 0.00023 -0.09633 0.25800
Zn1 0.00214 -0.00188 -0.00567
Zn2 -0.00150 0.00053 0.00563
Pt1 0.00022 0.00980 -0.01197

Zn1 moved by 0.01500 -0.00001 -0.00001
F1 -0.00546 0.00333 0.00027
F2 -0.00223 -0.00350 -0.00249
F3 0.00070 0.00040 0.00141
F4 -0.00038 0.00893 -0.00017
F5 0.01486 -0.00001 0.00355
F6 -0.00613 -0.00121 -0.00193
F7 -0.00677 -0.00550 -0.00030
F8 0.04331 -0.00059 -0.00112
F9 -0.00802 0.00031 -0.00357
F10 -0.00275 -0.00693 -0.00034
F11 -0.00505 -0.00040 -0.00057
F12 -0.00548 -0.00040 0.00242
F13 0.00728 0.00471 0.00037
F14 0.00220 0.00161 0.00558
F15 -0.00138 0.00037 0.00843
F16 0.00031 0.00631 0.00069
F17 -0.01340 -0.00090 -0.00459
F18 0.00679 0.00092 -0.00230
F19 0.00899 -0.00238 -0.00024
F20 0.04254 0.00033 -0.00362
F21 0.01049 -0.00044 0.00222
F22 0.00239 -0.00837 -0.00044
F23 0.00239 0.00111 0.00029
F24 0.00817 -0.00004 0.00069
K1 0.00098 0.01218 -0.00427
K2 0.00135 -0.00595 0.00357
K3 0.00215 -0.00059 0.00557
K4 0.00199 0.00448 0.00531
K5 0.00214 0.00381 0.00489
K6 0.00236 0.00826 -0.00377
K7 0.00239 -0.01525 -0.00538
K8 0.00178 -0.00595 -0.00586
Mn1 0.00000 -0.00036 0.01004
Co1 0.04216 -0.00008 -0.00282
Co2 0.00111 0.00140 0.00745
Cu1 -0.00254 0.00000 -0.00523
Cu2 0.00542 0.00012 0.00186
Zn1 -0.15357 -0.00050 -0.00565
Zn2 -0.00252 0.00129 0.00228
Pt1 0.00150 -0.00054 -0.01202

Zn1 moved by -0.01500 0.00001 0.00001
F1 0.00814 0.00393 0.00008
F2 -0.00256 -0.00019 -0.00232
F3 0.00094 0.00072 0.00100
F4 -0.00025 0.01001 -0.00004
F5 0.01503 0.00151 0.00457
F6 -0.00636 -0.00208 -0.00200
F7 0.00617 -0.00531 -0.00043
F8 -0.03546 -0.00008 0.00129
F9 0.00466 0.00080 -0.00263
F10 -0.00018 -0.00705 -0.00042
F11 -0.00527 0.00072 0.00122
F12 0.00559 -0.00003 0.00167
F13 -0.00996 0.00408 0.00015
F14 0.00181 -0.00174 0.00555
F15 -0.00178 0.00091 0.00825
F16 -0.00003 0.00659 0.00071
F17 -0.01418 -0.00175 -0.00648
F18 0.00678 0.00024 -0.00200
F19 -0.00846 -0.00179 -0.00023
F20 -0.04875 -0.00020 0.00311
F21 -0.00668 -0.00037 -0.00599
F22 -0.00043 -0.00953 -0.00013
F23 0.00167 -0.00023 -0.00149
F24 -0.00864 -0.00009 0.00072
K1 -0.00236 0.00021 0.00698
K2 -0.00214 0.00515 -0.00691
K3 -0.00218 -0.01240 -0.00670
K4 -0.00178 -0.00688 -0.00543
K5 -0.00143 0.01505 -0.00598
K6 -0.00097 -0.00312 0.00744
K7 -0.00138 -0.00307 0.00632
K8 -0.00154 0.00512 0.00549
Mn1 -0.00017 0.00011 0.00996
Co1 -0.04889 -0.00081 -0.00474
Co2 0.00074 0.00063 0.00747
Cu1 0.00041 -0.00001 -0.00753
Cu2 0.00245 -0.00008 0.00243
Zn1 0.15766 0.00009 -0.00243
Zn2 0.00113 0.00155 0.00190
Pt1 -0.00129 -0.00060 -0.01224

Zn1 moved by -0.00666 0.01344 0.00001
F1 0.00424 0.00264 0.00012
F2 -0.01144 -0.00714 -0.00217
F3 0.00077 -0.00239 -0.00217
F4 -0.00031 0.00965 -0.00150
F5 0.01427 0.00085 0.00434
F6 -0.00586 -0.00537 0.00170
F7 0.00252 -0.00680 -0.00049
F8 -0.01670 0.00819 0.00048
F9 0.00112 0.00171 -0.00350
F10 -0.00089 -0.00786 0.00046
F11 -0.00605 0.00053 0.00094
F12 0.00251 0.00082 0.00161
F13 -0.00425 0.05383 -0.00011
F14 0.01065 -0.00683 0.00558
F15 -0.00194 -0.00268 0.01233
F16 0.00007 0.00672 -0.00046
F17 -0.01330 -0.00113 -0.00581
F18 0.00756 -0.00298 -0.00648
F19 -0.00448 0.04615 0.00055
F20 -0.01984 0.00763 0.00080
F21 -0.00195 0.00739 -0.00370
F22 0.00036 -0.00812 0.00189
F23 0.00270 0.00003 -0.00083
F24 -0.00396 0.00760 -0.00016
K1 0.00403 0.00535 -0.00173
K2 -0.00661 0.00373 -0.00952
K3 0.00477 -0.00782 0.00222
K4 0.00505 -0.00176 0.00285
K5 -0.00589 0.01367 -0.00831
K6 0.00561 0.00160 -0.00120
K7 -0.00612 -0.00506 0.00848
K8 -0.00608 0.00378 0.00765
Mn1 -0.00019 0.02124 0.00999
Co1 -0.02386 -0.00217 -0.00379
Co2 0.00056 0.02256 0.00699
Cu1 -0.00025 -0.00052 -0.00844
Cu2 0.00322 0.00047 0.00409
Zn1 0.07037 -0.15840 -0.00209
Zn2 0.00001 0.00100 -0.00036
Pt1 -0.00031 -0.00011 -0.01008

Zn1 moved by 0.00666 -0.01344 -0.00001
F1 -0.00153 0.00478 0.00023
F2 0.00666 0.00345 -0.00265
F3 0.00088 0.00354 0.00464
F4 -0.00032 0.00930 0.00131
F5 0.01564 0.00066 0.00378
F6 -0.00661 0.00213 -0.00568
F7 -0.00314 -0.00418 -0.00025
F8 0.01933 -0.00845 -0.00029
F9 -0.00449 -0.00061 -0.00284
F10 -0.00204 -0.00611 -0.00121
F11 -0.00429 -0.00021 -0.00026
F12 -0.00241 -0.00124 0.00259
F13 0.00208 -0.03906 0.00053
F14 -0.00663 0.00669 0.00556
F15 -0.00123 0.00392 0.00441
F16 0.00020 0.00616 0.00184
F17 -0.01428 -0.00153 -0.00528
F18 0.00600 0.00410 0.00209
F19 0.00467 -0.05676 -0.00117
F20 0.01943 -0.00781 -0.00177
F21 0.00570 -0.00824 -0.00005
F22 0.00160 -0.00978 -0.00246
F23 0.00138 0.00085 -0.00034
F24 0.00350 -0.00771 0.00156
K1 -0.00546 0.00716 0.00439
K2 0.00570 -0.00458 0.00612
K3 -0.00475 -0.00529 -0.00341
K4 -0.00488 -0.00052 -0.00291
K5 0.00671 0.00526 0.00727
K6 -0.00417 0.00342 0.00491
K7 0.00702 -0.01332 -0.00749
K8 0.00643 -0.00454 -0.00806
Mn1 -0.00001 -0.02182 0.01001
Co1 0.01714 0.00129 -0.00378
Co2 0.00133 -0.02022 0.00793
Cu1 -0.00189 0.00049 -0.00430
Cu2 0.00464 -0.00044 0.00010
Zn1 -0.06695 0.15839 -0.00530
Zn2 -0.00140 0.00185 0.00451
Pt1 0.00053 -0.00102 -0.01408

Zn1 moved by -0.00001 -0.00676 0.01339
F1 0.00152 0.00394 0.00166
F2 0.00204 0.00116 -0.00125
F3 0.00094 0.00164 0.00242
F4 -0.00016 0.00040 -0.00324
F5 0.01207 0.00090 0.00034
F6 -0.00632 0.00051 -0.00272
F7 -0.00011 -0.00456 0.00107
F8 0.00095 -0.00457 0.00842
F9 -0.00211 -0.00004 -0.00237
F10 -0.00154 -0.00413 -0.00219
F11 -0.01062 0.00000 -0.00416
F12 0.00011 -0.00091 0.00188
F13 -0.00155 -0.01895 0.00851
F14 -0.00225 0.00299 0.00681
F15 -0.00165 0.00279 0.00524
F16 0.00013 0.00045 -0.00266
F17 -0.01018 -0.00140 -0.00908
F18 0.00606 0.00204 -0.00031
F19 0.00060 -0.02761 0.00715
F20 -0.00228 -0.00399 0.00762
F21 0.00604 -0.00456 0.05300
F22 0.00112 0.00235 -0.00784
F23 0.00691 0.00046 -0.00492
F24 0.00059 -0.00394 0.05658
K1 -0.00849 -0.00059 0.00611
K2 0.00731 -0.00721 0.00298
K3 0.00283 -0.00142 -0.00149
K4 0.00272 0.00358 -0.00106
K5 0.00807 0.00287 0.00386
K6 -0.00696 -0.00382 0.00642
K7 -0.00224 -0.00410 -0.00025
K8 -0.00227 0.00403 -0.00118
Mn1 0.00002 -0.01055 0.00747
Co1 -0.00429 0.00061 -0.00680
Co2 0.00081 -0.01002 0.00601
Cu1 -0.00193 -0.00089 0.01505
Cu2 0.00430 0.00217 0.00431
Zn1 0.00076 0.08039 -0.17732
Zn2 -0.00068 -0.00085 0.02648
Pt1 -0.00022 0.00081 -0.01034

Zn1 moved by 0.00001 0.00676 -0.01339
F1 0.00116 0.00347 -0.00132
F2 -0.00682 -0.00485 -0.00356
F3 0.00070 -0.00051 -0.00002
F4 -0.00048 0.01858 0.00307
F5 0.01786 0.00062 0.00781
F6 -0.00617 -0.00376 -0.00118
F7 -0.00049 -0.00641 -0.00180
F8 0.00026 0.00399 -0.00821
F9 -0.00125 0.00114 -0.00402
F10 -0.00139 -0.00984 0.00143
F11 0.00022 0.00031 0.00479
F12 -0.00001 0.00048 0.00237
F13 -0.00109 0.02938 -0.00758
F14 0.00627 -0.00313 0.00432
F15 -0.00151 -0.00156 0.01141
F16 0.00015 0.01237 0.00402
F17 -0.01745 -0.00124 -0.00197
F18 0.00750 -0.00088 -0.00399
F19 -0.00004 0.02197 -0.00809
F20 0.00317 0.00423 -0.00873
F21 -0.00286 0.00324 -0.06395
F22 0.00084 -0.02023 0.00726
F23 -0.00278 0.00040 0.00370
F24 -0.00096 0.00414 -0.04857
K1 0.00694 0.01297 -0.00346
K2 -0.00827 0.00643 -0.00627
K3 -0.00280 -0.01163 0.00023
K4 -0.00255 -0.00591 0.00106
K5 -0.00720 0.01599 -0.00501
K6 0.00851 0.00896 -0.00269
K7 0.00319 -0.01428 0.00107
K8 0.00255 -0.00479 0.00093
Mn1 -0.00019 0.01015 0.01251
Co1 -0.00244 -0.00148 -0.00077
Co2 0.00104 0.01220 0.00894
Cu1 -0.00020 0.00081 -0.02805
Cu2 0.00357 -0.00213 -0.00011
Zn1 0.00336 -0.08100 0.17043
Zn2 -0.00071 0.00375 -0.02200
Pt1 0.00043 -0.00194 -0.01385

Zn2 moved by 0.01500 -0.00001 -0.00001
F1 -0.00016 0.00371 0.00021
F2 -0.00252 -0.00265 -0.00323
F3 -0.00601 0.00053 0.00083
F4 -0.00688 0.00953 -0.00022
F5 0.01506 -0.00065 0.00400
F6 -0.00627 -0.00126 -0.00219
F7 -0.00052 -0.00574 -0.00043
F8 0.00101 0.00033 0.00104
F9 -0.00184 0.00033 -0.00304
F10 -0.00837 -0.00698 -0.00051
F11 0.06825 0.00133 -0.00234
F12 -0.00683 -0.00027 0.00217
F13 0.00016 0.00491 0.00016
F14 0.00250 0.00045 0.00687
F15 0.00641 0.00060 0.01188
F16 0.00652 0.00628 0.00068
F17 -0.01361 0.00005 -0.00550
F18 0.00685 0.00096 -0.00231
F19 0.00031 -0.00236 -0.00021
F20 0.00041 -0.00038 -0.00149
F21 0.00212 -0.00070 -0.00189
F22 0.00844 -0.00815 -0.00029
F23 0.06370 -0.00132 -0.00289
F24 0.00792 -0.00002 0.00033
K1 0.00166 0.01249 0.00781
K2 0.00144 0.00569 -0.00753
K3 0.00189 -0.00052 -0.00616
K4 0.00186 0.00456 0.00516
K5 0.00253 0.00270 -0.00699
K6 0.00260 -0.00341 0.00747
K7 0.00247 -0.01502 0.00585
K8 0.00176 -0.00597 -0.00552
Mn1 0.00188 -0.00020 0.01007
Co1 -0.00139 -0.00032 -0.00402
Co2 -0.00088 0.00122 0.00847
Cu1 -0.00109 0.00039 -0.00639
Cu2 0.04730 0.00018 0.00313
Zn1 0.00002 -0.00037 -0.00375
Zn2 -0.19925 0.00082 0.00299
Pt1 0.00058 -0.00081 -0.01204

Zn2 moved by -0.01500 0.00001 0.00001
F1 0.00284 0.00365 0.00014
F2 -0.00223 -0.00104 -0.00158
F3 0.00764 0.00061 0.00154
F4 0.00624 0.00944 0.00004
F5 0.01487 0.00214 0.00413
F6 -0.00621 -0.00203 -0.00180
F7 -0.00007 -0.00514 -0.00028
F8 0.00057 -0.00091 -0.00084
F9 -0.00153 0.00078 -0.00325
F10 0.00544 -0.00695 -0.00025
F11 -0.06990 -0.00081 0.00267
F12 0.00694 -0.00015 0.00207
F13 -0.00283 0.00424 0.00035
F14 0.00147 -0.00059 0.00426
F15 -0.00967 0.00065 0.00446
F16 -0.00624 0.00618 0.00070
F17 -0.01400 -0.00271 -0.00557
F18 0.00671 0.00019 -0.00204
F19 0.00023 -0.00225 -0.00029
F20 0.00012 0.00058 0.00045
F21 0.00157 -0.00013 -0.00227
F22 -0.00645 -0.00928 -0.00029
F23 -0.06808 0.00251 0.00200
F24 -0.00835 -0.00013 0.00179
K1 -0.00305 -0.00011 -0.00522
K2 -0.00225 -0.00660 0.00431
K3 -0.00191 -0.01246 0.00491
K4 -0.00174 -0.00684 -0.00517
K5 -0.00181 0.01615 0.00578
K6 -0.00121 0.00843 -0.00369
K7 -0.00147 -0.00330 -0.00503
K8 -0.00143 0.00526 0.00526
Mn1 -0.00205 -0.00022 0.00998
Co1 -0.00534 -0.00058 -0.00361
Co2 0.00274 0.00098 0.00634
Cu1 -0.00104 -0.00026 -0.00650
Cu2 -0.03942 -0.00015 0.00109
Zn1 0.00367 -0.00014 -0.00362
Zn2 0.19768 0.00147 0.00138
Pt1 -0.00036 -0.00048 -0.01216

Zn2 moved by -0.00666 0.01344 0.00001
F1 0.00202 0.00281 0.00094
F2 -0.00328 -0.00172 -0.00220
F3 0.00388 0.00150 0.00079
F4 0.00266 0.01066 -0.00004
F5 0.00751 -0.00310 0.00384
F6 -0.00554 -0.00564 -0.00799
F7 -0.00025 -0.00537 -0.00170
F8 0.00171 -0.00057 -0.00019
F9 -0.00180 -0.00153 -0.00723
F10 0.00149 -0.00939 -0.00032
F11 -0.03294 0.00726 0.00140
F12 0.00313 0.00074 0.00225
F13 -0.00193 0.00564 0.00233
F14 0.00270 0.00015 0.00495
F15 -0.00513 0.00768 0.00854
F16 -0.00275 0.06020 0.00068
F17 -0.00658 -0.00627 -0.00533
F18 0.00722 -0.00177 0.00187
F19 0.00026 -0.00226 -0.00155
F20 -0.00086 0.00057 0.00008
F21 0.00145 -0.00364 0.00384
F22 -0.00154 0.04781 -0.00067
F23 -0.03077 0.00868 0.00061
F24 -0.00380 0.00724 0.00002
K1 0.00448 0.00493 0.00404
K2 0.00476 -0.00155 -0.00447
K3 0.00443 -0.00730 -0.00329
K4 0.00454 -0.00167 0.00245
K5 -0.00699 0.01412 0.00773
K6 -0.00581 0.00674 -0.00595
K7 -0.00581 -0.00463 -0.00705
K8 -0.00564 0.00406 0.00703
Mn1 -0.00078 0.00039 0.01221
Co1 -0.00432 -0.00016 -0.00224
Co2 0.00194 0.00067 0.00580
Cu1 -0.00147 0.02087 -0.00662
Cu2 -0.01557 -0.00156 0.00181
Zn1 0.00254 -0.00069 -0.00618
Zn2 0.08725 -0.17503 0.00191
Pt1 -0.00034 0.02114 -0.01192

Zn2 moved by 0.00666 -0.01344 -0.00001
F1 0.00066 0.00455 -0.00060
F2 -0.00148 -0.00198 -0.00260
F3 -0.00224 -0.00036 0.00166
F4 -0.00327 0.00845 -0.00014
F5 0.02240 0.00462 0.00431
F6 -0.00693 0.00239 0.00404
F7 -0.00036 -0.00552 0.00098
F8 -0.00015 -0.00002 0.00036
F9 -0.00157 0.00261 0.00090
F10 -0.00445 -0.00469 -0.00044
F11 0.02376 -0.00639 -0.00079
F12 -0.00303 -0.00116 0.00190
F13 -0.00073 0.00351 -0.00182
F14 0.00129 -0.00027 0.00621
F15 0.00193 -0.00642 0.00776
F16 0.00347 -0.04117 0.00070
F17 -0.02102 0.00364 -0.00575
F18 0.00634 0.00290 -0.00617
F19 0.00029 -0.00233 0.00106
F20 0.00141 -0.00036 -0.00114
F21 0.00226 0.00285 -0.00802
F22 0.00284 -0.07251 0.00018
F23 0.03326 -0.00826 -0.00176
F24 0.00337 -0.00739 0.00210
K1 -0.00591 0.00758 -0.00139
K2 -0.00561 0.00076 0.00119
K3 -0.00441 -0.00581 0.00209
K4 -0.00437 -0.00072 -0.00250
K5 0.00783 0.00479 -0.00899
K6 0.00732 -0.00167 0.00979
K7 0.00671 -0.01374 0.00782
K8 0.00587 -0.00482 -0.00724
Mn1 0.00061 -0.00081 0.00776
Co1 -0.00240 -0.00073 -0.00530
Co2 -0.00007 0.00154 0.00898
Cu1 -0.00069 -0.02102 -0.00627
Cu2 0.02342 0.00158 0.00242
Zn1 0.00115 0.00017 -0.00116
Zn2 -0.08800 0.17832 0.00237
Pt1 0.00059 -0.02212 -0.01228

Zn2 moved by -0.00001 -0.00676 0.01339
F1 0.00134 0.00572 -0.00177
F2 -0.00646 -0.00186 -0.00648
F3 0.00052 -0.00016 0.00267
F4 -0.00021 0.00879 0.00125
F5 0.01850 0.00303 0.00520
F6 -0.00685 -0.00022 0.00093
F7 -0.00038 -0.01101 -0.00336
F8 0.00514 -0.00016 -0.00390
F9 -0.00145 0.00116 -0.00163
F10 -0.00127 -0.00608 0.00085
F11 -0.00805 -0.00353 0.00830
F12 0.00005 -0.00078 0.00307
F13 -0.00118 0.01406 -0.00712
F14 0.00672 0.00000 0.00195
F15 0.00272 -0.00089 0.05813
F16 0.00025 -0.01804 0.00689
F17 -0.01725 0.00091 -0.00465
F18 0.00698 0.00198 -0.00602
F19 0.00026 -0.00812 -0.00391
F20 -0.00459 0.00005 -0.00459
F21 0.00176 0.00188 -0.00665
F22 0.00038 -0.04063 0.00683
F23 0.00179 -0.00334 0.00750
F24 -0.00017 -0.00454 0.04166
K1 0.00226 0.01159 0.00035
K2 -0.00851 -0.00719 0.00292
K3 -0.00746 -0.01330 0.00361
K4 0.00275 0.00349 -0.00099
K5 -0.00251 0.01491 -0.00151
K6 0.00877 -0.00447 0.00650
K7 0.00791 -0.01580 0.00432
K8 -0.00226 0.00390 -0.00111
Mn1 -0.00028 0.00132 0.01209
Co1 -0.00325 0.00100 -0.00183
Co2 -0.00034 -0.00047 0.03041
Cu1 -0.00099 -0.01078 -0.00796
Cu2 0.00296 0.00088 -0.00137
Zn1 0.00209 -0.00240 0.02050
Zn2 0.00000 0.09048 -0.14745
Pt1 0.00039 -0.01139 -0.01342

Zn2 moved by 0.00001 0.00676 -0.01339
F1 0.00134 0.00164 0.00212
F2 0.00164 -0.00185 0.00165
F3 0.00111 0.00129 -0.00016
F4 -0.00042 0.01033 -0.00144
F5 0.01143 -0.00153 0.00294
F6 -0.00563 -0.00307 -0.00495
F7 -0.00021 0.00007 0.00261
F8 -0.00364 -0.00041 0.00412
F9 -0.00192 -0.00005 -0.00463
F10 -0.00166 -0.00799 -0.00160
F11 -0.00274 0.00383 -0.00758
F12 0.00005 0.00037 0.00103
F13 -0.00149 -0.00491 0.00763
F14 -0.00266 -0.00015 0.00917
F15 -0.00544 0.00276 -0.03597
F16 0.00002 0.03214 -0.00506
F17 -0.01036 -0.00357 -0.00642
F18 0.00659 -0.00086 0.00162
F19 0.00028 0.00357 0.00345
F20 0.00521 0.00017 0.00357
F21 0.00194 -0.00266 0.00256
F22 0.00156 0.02123 -0.00792
F23 0.00275 0.00422 -0.00874
F24 -0.00026 0.00417 -0.04535
K1 -0.00369 0.00086 0.00238
K2 0.00754 0.00627 -0.00621
K3 0.00760 0.00032 -0.00479
K4 -0.00259 -0.00583 0.00087
K5 0.00327 0.00402 0.00044
K6 -0.00721 0.00948 -0.00278
K7 -0.00706 -0.00251 -0.00342
K8 0.00255 -0.00467 0.00074
Mn1 0.00011 -0.00174 0.00791
Co1 -0.00348 -0.00188 -0.00572
Co2 0.00219 0.00273 -0.01534
Cu1 -0.00113 0.01079 -0.00495
Cu2 0.00490 -0.00088 0.00559
Zn1 0.00160 0.00183 -0.02817
Zn2 -0.00185 -0.08774 0.15179
Pt1 -0.00018 0.01023 -0.01076

Pt1 moved by 0.01500 -0.00001 -0.00001
F1 0.00128 0.00334 0.00022
F2 -0.00143 -0.00130 -0.00131
F3 0.00065 0.00065 0.00095
F4 -0.00630 0.00969 -0.00052
F5 0.09377 -0.00037 -0.00524
F6 -0.01259 -0.00170 -0.00225
F7 0.00085 -0.00441 -0.00064
F8 0.00135 0.00026 0.00104
F9 0.00659 0.00050 0.00310
F10 0.00542 -0.00742 -0.00037
F11 -0.00394 0.00155 0.00029
F12 -0.00003 -0.00020 0.00223
F13 -0.00143 0.00384 0.00017
F14 0.00158 -0.00093 0.00512
F15 -0.00159 0.00087 0.00806
F16 0.00752 0.00797 0.00072
F17 0.06192 -0.00292 -0.01577
F18 0.01617 0.00042 0.00770
F19 -0.00101 -0.00223 -0.00016
F20 0.00029 -0.00061 -0.00088
F21 -0.00412 -0.00049 -0.00223
F22 -0.00476 -0.00897 -0.00072
F23 0.00274 -0.00080 -0.00074
F24 -0.00043 -0.00006 0.00109
K1 0.00087 0.01150 -0.00356
K2 0.00184 0.00503 0.00371
K3 0.00138 -0.01191 -0.00576
K4 0.00207 -0.00642 0.00510
K5 0.00241 0.00419 0.00398
K6 0.00238 -0.00293 -0.00319
K7 0.00245 -0.00376 0.00521
K8 0.00189 0.00523 -0.00519
Mn1 0.00154 -0.00014 0.00991
Co1 -0.00441 -0.00077 -0.00316
Co2 -0.00046 0.00107 0.00917
Cu1 0.04338 0.00050 -0.00219
Cu2 0.00458 0.00037 0.00222
Zn1 0.00323 -0.00004 -0.00397
Zn2 -0.00023 0.00121 0.00234
Pt1 -0.22536 0.00017 -0.01426

Pt1 moved by -0.01500 0.00001 0.00001
F1 0.00139 0.00405 0.00015
F2 -0.00333 -0.00239 -0.00349
F3 0.00099 0.00051 0.00152
F4 0.00566 0.00932 0.00034
F5 -0.05602 0.00178 0.01258
F6 0.00011 -0.00156 -0.00165
F7 -0.00144 -0.00651 -0.00009
F8 0.00015 -0.00084 -0.00085
F9 -0.01016 0.00061 -0.00981
F10 -0.00837 -0.00688 -0.00038
F11 -0.00647 -0.00124 0.00036
F12 0.00013 -0.00020 0.00192
F13 -0.00123 0.00527 0.00032
F14 0.00239 0.00080 0.00601
F15 -0.00157 0.00036 0.00867
F16 -0.00720 0.00524 0.00065
F17 -0.09769 0.00042 0.00575
F18 -0.00239 0.00072 -0.01174
F19 0.00155 -0.00234 -0.00031
F20 0.00033 0.00082 -0.00016
F21 0.00781 -0.00032 -0.00200
F22 0.00672 -0.00900 0.00015
F23 0.00141 0.00167 -0.00046
F24 0.00000 -0.00011 0.00065
K1 -0.00232 0.00103 0.00615
K2 -0.00271 -0.00580 -0.00692
K3 -0.00137 -0.00122 0.00451
K4 -0.00193 0.00401 -0.00509
K5 -0.00162 0.01480 -0.00519
K6 -0.00092 0.00808 0.00697
K7 -0.00147 -0.01469 -0.00439
K8 -0.00159 -0.00608 0.00495
Mn1 -0.00169 -0.00031 0.01004
Co1 -0.00231 -0.00013 -0.00450
Co2 0.00228 0.00115 0.00583
Cu1 -0.04549 -0.00053 -0.01070
Cu2 0.00330 -0.00052 0.00200
Zn1 0.00045 -0.00048 -0.00347
Zn2 -0.00117 0.00181 0.00198
Pt1 0.22591 -0.00134 -0.01011

Pt1 moved by -0.00666 0.01344 0.00001
F1 0.00135 0.00427 -0.00113
F2 -0.00198 -0.00192 -0.00289
F3 0.00120 -0.00307 -0.00249
F4 0.00238 0.01258 0.00014
F5 -0.01811 0.00847 0.00801
F6 -0.00337 -0.00051 -0.00230
F7 -0.00073 -0.00464 0.00165
F8 0.00126 -0.00062 -0.00024
F9 -0.00546 0.00767 -0.00635
F10 -0.00217 0.09132 -0.00080
F11 0.00714 -0.00649 0.00052
F12 0.00013 -0.00365 0.00594
F13 -0.00136 0.00514 -0.00110
F14 0.00121 -0.00022 0.00564
F15 -0.00125 -0.00315 0.01196
F16 -0.00377 0.09761 0.00133
F17 -0.05093 0.00580 -0.00052
F18 0.00251 0.00770 -0.00683
F19 0.00084 -0.00309 0.00051
F20 -0.00052 0.00008 -0.00026
F21 0.00451 0.00064 -0.00196
F22 0.00345 -0.00884 -0.00013
F23 -0.01115 -0.00517 -0.00048
F24 -0.00003 -0.00375 -0.00259
K1 0.00386 0.00562 -0.00154
K2 0.00415 -0.00131 0.00115
K3 -0.00607 -0.00209 0.00669
K4 -0.00628 0.00302 -0.00742
K5 -0.00593 0.01355 -0.00768
K6 -0.00539 0.00643 0.00905
K7 0.00524 -0.00951 0.00339
K8 0.00481 -0.00100 -0.00306
Mn1 -0.00072 0.00026 0.01185
Co1 -0.00289 -0.00031 -0.00639
Co2 0.00170 0.00094 0.00540
Cu1 -0.02120 -0.00213 -0.00826
Cu2 0.00279 0.01999 0.00184
Zn1 0.00125 0.00011 -0.00202
Zn2 -0.00105 0.02305 0.00212
Pt1 0.10067 -0.25277 -0.01057

Pt1 moved by 0.00666 -0.01344 -0.00001
F1 0.00132 0.00313 0.00149
F2 -0.00278 -0.00177 -0.00195
F3 0.00043 0.00418 0.00492
F4 -0.00303 0.00632 -0.00033
F5 0.04957 -0.00642 -0.00001
F6 -0.00912 -0.00275 -0.00166
F7 0.00013 -0.00627 -0.00237
F8 0.00023 0.00004 0.00046
F9 0.00202 -0.00651 -0.00003
F10 0.00016 -0.09732 0.00001
F11 -0.01755 0.00681 0.00013
F12 -0.00003 0.00320 -0.00175
F13 -0.00130 0.00397 0.00161
F14 0.00277 0.00009 0.00547
F15 -0.00190 0.00442 0.00469
F16 0.00333 -0.09267 -0.00004
F17 0.02171 -0.00903 -0.01037
F18 0.01113 -0.00664 0.00258
F19 -0.00030 -0.00147 -0.00099
F20 0.00115 0.00012 -0.00076
F21 -0.00082 -0.00146 -0.00221
F22 -0.00148 -0.00903 -0.00045
F23 0.01529 0.00605 -0.00073
F24 -0.00041 0.00363 0.00440
K1 -0.00528 0.00680 0.00414
K2 -0.00498 0.00043 -0.00440
K3 0.00617 -0.01098 -0.00798
K4 0.00652 -0.00538 0.00748
K5 0.00662 0.00539 0.00642
K6 0.00676 -0.00134 -0.00523
K7 -0.00429 -0.00883 -0.00255
K8 -0.00453 0.00027 0.00279
Mn1 0.00056 -0.00070 0.00817
Co1 -0.00382 -0.00058 -0.00135
Co2 0.00013 0.00128 0.00969
Cu1 0.01909 0.00210 -0.00464
Cu2 0.00510 -0.01987 0.00238
Zn1 0.00244 -0.00063 -0.00549
Zn2 -0.00036 -0.02033 0.00221
Pt1 -0.10057 0.25174 -0.01358

Pt1 moved by -0.00001 -0.00676 0.01339
F1 0.00170 -0.00200 -0.00276
F2 0.00165 -0.00160 -0.00586
F3 0.00046 0.00241 0.00311
F4 -0.00006 0.00776 0.00121
F5 0.00959 -0.00270 0.01167
F6 -0.00725 -0.00241 -0.00071
F7 0.00003 0.00410 -0.00708
F8 0.00496 -0.00029 -0.00352
F9 0.00389 -0.00428 0.09420
F10 -0.00245 -0.05306 0.00635
F11 -0.01142 0.00325 0.00129
F12 0.00003 0.00138 -0.00119
F13 -0.00126 -0.00128 -0.00255
F14 -0.00202 0.00014 0.00147
F15 -0.00148 0.00272 0.00523
F16 0.00025 -0.04220 0.00726
F17 -0.01944 -0.00452 0.00258
F18 0.01895 -0.00294 0.08922
F19 0.00021 -0.00038 -0.00211
F20 -0.00401 0.00036 -0.00429
F21 0.00133 -0.00122 -0.00142
F22 0.00130 -0.00921 0.00109
F23 0.00832 0.00347 0.00042
F24 -0.00034 0.00150 0.00232
K1 -0.00754 0.00015 0.00545
K2 0.00215 0.00441 -0.00280
K3 -0.00224 -0.00228 -0.00148
K4 0.00772 -0.00788 0.00403
K5 0.00771 0.00289 0.00326
K6 -0.00183 0.00724 0.00104
K7 0.00307 -0.00426 -0.00065
K8 -0.00742 -0.00722 0.00434
Mn1 0.00012 0.00123 0.01211
Co1 -0.00430 -0.00243 0.01716
Co2 -0.00067 -0.00084 0.02801
Cu1 -0.00352 0.00103 -0.00952
Cu2 0.00433 -0.01034 0.00202
Zn1 0.00193 0.00154 -0.00177
Zn2 -0.00058 -0.00917 0.00092
Pt1 -0.00181 0.12690 -0.25781

Pt1 moved by 0.00001 0.00676 -0.01339
F1 0.00098 0.00935 0.00309
F2 -0.00646 -0.00209 0.00107
F3 0.00118 -0.00127 -0.00061
F4 -0.00058 0.01117 -0.00139
F5 0.02023 0.00416 -0.00340
F6 -0.00522 -0.00085 -0.00328
F7 -0.00062 -0.01502 0.00636
F8 -0.00341 -0.00031 0.00370
F9 -0.00677 0.00597 -0.09270
F10 -0.00044 0.04119 -0.00630
F11 0.00100 -0.00294 -0.00064
F12 0.00007 -0.00181 0.00530
F13 -0.00141 0.01044 0.00308
F14 0.00604 -0.00027 0.00968
F15 -0.00168 -0.00145 0.01154
F16 0.00004 0.05313 -0.00669
F17 -0.00807 0.00191 -0.01377
F18 -0.00646 0.00327 -0.10116
F19 0.00033 -0.00419 0.00163
F20 0.00458 -0.00016 0.00323
F21 0.00236 0.00041 -0.00271
F22 0.00066 -0.00869 -0.00167
F23 -0.00417 -0.00260 -0.00162
F24 -0.00010 -0.00165 -0.00060
K1 0.00620 0.01238 -0.00279
K2 -0.00298 -0.00523 -0.00052
K3 0.00228 -0.01079 0.00034
K4 -0.00746 0.00546 -0.00407
K5 -0.00704 0.01612 -0.00441
K6 0.00325 -0.00214 0.00264
K7 -0.00213 -0.01414 0.00157
K8 0.00760 0.00637 -0.00464
Mn1 -0.00029 -0.00166 0.00788
Co1 -0.00244 0.00159 -0.02460
Co2 0.00252 0.00302 -0.01322
Cu1 0.00141 -0.00106 -0.00338
Cu2 0.00355 0.01026 0.00219
Zn1 0.00175 -0.00207 -0.00571
Zn2 -0.00082 0.01211 0.00340
Pt1 0.00257 -0.12792 0.23341
```

### The stretched cell

Its vectors, as rows in Å, are:

```
 8.2138  -0.0015  -0.0003
-4.1054   8.2448   0.0031
-0.0023  -4.1236   8.1978
```

It returned this stress in GPa, positive in tension:

```
 0.9314  -0.0009  -0.0018
-0.0009   0.8725  -0.0029
-0.0018  -0.0029   0.9260
```

So its pressure is -0.9104 GPa from the relaxed cell's 0.0004, at a volume +1.20% from it. The largest force left on an atom is 14.9 meV/Å. Its displaced cells returned these forces in eV/Å, with the shifts in Å:

```
at rest
F1 0.00108 0.00360 0.00018
F2 -0.00261 -0.00155 0.00082
F3 0.00007 0.00040 0.00124
F4 -0.00027 0.00911 -0.00002
F5 0.01492 0.00002 -0.00007
F6 -0.00172 -0.00177 -0.00183
F7 -0.00039 -0.00534 -0.00036
F8 0.00096 -0.00036 -0.00030
F9 -0.00039 0.00086 -0.00319
F10 -0.00128 -0.00672 -0.00029
F11 -0.00488 0.00003 0.00001
F12 0.00008 -0.00022 0.00191
F13 -0.00105 0.00456 0.00021
F14 0.00221 -0.00060 0.00240
F15 0.00001 0.00093 0.00825
F16 0.00010 0.00639 0.00067
F17 -0.01410 -0.00021 -0.00143
F18 0.00154 0.00072 -0.00163
F19 0.00027 -0.00231 -0.00027
F20 0.00006 0.00014 -0.00022
F21 0.00033 -0.00051 -0.00236
F22 0.00071 -0.00888 -0.00026
F23 0.00185 0.00051 -0.00020
F24 -0.00019 -0.00006 0.00089
K1 -0.00079 0.00582 0.00104
K2 -0.00071 -0.00032 -0.00106
K3 0.00007 -0.00591 -0.00037
K4 0.00004 -0.00101 -0.00006
K5 0.00051 0.00837 -0.00036
K6 0.00077 0.00197 0.00119
K7 0.00035 -0.00810 0.00017
K8 0.00010 -0.00056 -0.00006
Mn1 -0.00127 -0.00019 0.00895
Co1 -0.00343 -0.00053 -0.00313
Co2 0.00194 0.00111 0.00656
Cu1 -0.00149 0.00002 -0.00572
Cu2 0.00387 0.00006 0.00176
Zn1 0.00195 -0.00021 -0.00324
Zn2 -0.00077 0.00135 0.00164
Pt1 0.00154 -0.00063 -0.01137

F1 moved by 0.01500 0.00000 0.00000
F1 -0.02757 0.00346 -0.00069
F2 0.00239 -0.00789 0.00106
F3 -0.00164 0.00041 0.00128
F4 -0.00097 0.00909 -0.00003
F5 0.01493 -0.00053 -0.00059
F6 -0.00409 -0.00164 -0.00168
F7 -0.00139 -0.00492 -0.00111
F8 0.00740 0.00806 -0.00017
F9 -0.00291 0.00048 -0.00399
F10 -0.00189 -0.00667 -0.00030
F11 -0.00486 0.00011 -0.00006
F12 -0.00194 -0.00044 0.00196
F13 0.00236 0.00453 0.00025
F14 0.00740 0.00579 0.00197
F15 0.00129 0.00083 0.00825
F16 0.00099 0.00632 0.00063
F17 -0.01417 0.00034 -0.00094
F18 0.00267 0.00075 -0.00167
F19 0.00082 -0.00224 -0.00026
F20 0.00635 -0.00762 0.00024
F21 0.00164 -0.00053 -0.00233
F22 0.00160 -0.00886 -0.00026
F23 0.00192 0.00048 -0.00018
F24 0.00127 -0.00004 0.00085
K1 -0.00079 0.00676 0.00116
K2 -0.00145 -0.00034 0.00169
K3 0.00059 -0.00596 0.00152
K4 0.00000 -0.00003 0.00011
K5 0.00052 0.00741 -0.00039
K6 0.00054 0.00193 -0.00130
K7 0.00072 -0.00808 -0.00170
K8 0.00018 -0.00147 -0.00026
Mn1 0.00592 0.00028 0.00880
Co1 0.00836 -0.00147 -0.00149
Co2 -0.00415 0.00117 0.00642
Cu1 -0.00151 0.00003 -0.00574
Cu2 0.00499 0.00001 0.00171
Zn1 -0.00480 -0.00025 -0.00322
Zn2 -0.00221 0.00137 0.00167
Pt1 0.00148 -0.00063 -0.01112

F1 moved by -0.01500 0.00000 0.00000
F1 0.02980 0.00378 0.00096
F2 -0.00762 0.00492 0.00057
F3 0.00179 0.00038 0.00127
F4 0.00044 0.00912 -0.00001
F5 0.01490 0.00057 0.00045
F6 0.00065 -0.00194 -0.00206
F7 0.00062 -0.00574 0.00039
F8 -0.00550 -0.00899 -0.00043
F9 0.00214 0.00130 -0.00227
F10 -0.00067 -0.00676 -0.00027
F11 -0.00488 -0.00004 0.00008
F12 0.00210 0.00003 0.00175
F13 -0.00446 0.00459 0.00016
F14 -0.00298 -0.00684 0.00282
F15 -0.00127 0.00104 0.00823
F16 -0.00080 0.00647 0.00073
F17 -0.01403 -0.00077 -0.00192
F18 0.00041 0.00070 -0.00159
F19 -0.00029 -0.00243 -0.00028
F20 -0.00619 0.00769 -0.00068
F21 -0.00097 -0.00051 -0.00239
F22 -0.00018 -0.00891 -0.00027
F23 0.00178 0.00055 -0.00022
F24 -0.00166 -0.00009 0.00093
K1 -0.00079 0.00488 0.00092
K2 0.00014 -0.00030 -0.00388
K3 -0.00062 -0.00586 -0.00213
K4 0.00009 -0.00199 -0.00022
K5 0.00049 0.00934 -0.00033
K6 0.00088 0.00202 0.00358
K7 0.00014 -0.00812 0.00216
K8 0.00002 0.00035 0.00013
Mn1 -0.00847 -0.00116 0.00912
Co1 -0.01527 0.00101 -0.00477
Co2 0.00803 0.00100 0.00670
Cu1 -0.00147 0.00003 -0.00566
Cu2 0.00275 0.00011 0.00182
Zn1 0.00869 -0.00014 -0.00326
Zn2 0.00067 0.00133 0.00160
Pt1 0.00161 -0.00064 -0.01166

F1 moved by -0.00669 0.01343 0.00001
F1 0.01362 -0.15962 0.00079
F2 -0.01916 0.00633 0.00048
F3 0.00086 0.00348 -0.01145
F4 0.00006 0.00785 -0.00030
F5 0.01334 0.00023 0.00102
F6 -0.00032 0.00341 0.01260
F7 0.00009 0.00227 -0.00008
F8 0.01459 0.00117 -0.00012
F9 0.00112 0.00631 0.01391
F10 -0.00100 -0.00759 -0.00098
F11 -0.00480 0.00003 -0.00106
F12 0.00092 0.00298 -0.01440
F13 -0.00254 0.00045 0.00034
F14 0.01389 0.00121 0.00191
F15 -0.00062 0.00117 0.00647
F16 -0.00032 0.00749 0.00091
F17 -0.01249 -0.00051 -0.00076
F18 0.00112 0.00093 0.00102
F19 0.00008 0.00721 -0.00018
F20 -0.01818 0.00824 -0.00094
F21 -0.00022 -0.00039 -0.00091
F22 0.00030 -0.00757 0.00013
F23 0.00175 0.00056 -0.00132
F24 -0.00086 0.00026 -0.00095
K1 0.00101 0.00258 0.00109
K2 -0.00059 0.00330 -0.00191
K3 0.00011 -0.00204 -0.00133
K4 0.00163 -0.00409 -0.00007
K5 -0.00123 0.00610 -0.00030
K6 0.00113 0.00567 0.00265
K7 -0.00013 -0.00428 0.00088
K8 -0.00155 -0.00289 -0.00002
Mn1 -0.00391 0.05164 0.00711
Co1 -0.01059 0.05806 -0.00417
Co2 0.00483 -0.00025 0.00613
Cu1 -0.00140 0.00019 -0.01043
Cu2 0.00328 0.00127 0.01173
Zn1 0.00479 -0.00143 -0.00364
Zn2 -0.00011 0.00046 0.00321
Pt1 0.00153 -0.00019 -0.01696

F1 moved by 0.00669 -0.01343 -0.00001
F1 -0.01157 0.16813 -0.00052
F2 0.01362 -0.00929 0.00114
F3 -0.00070 -0.00269 0.01384
F4 -0.00059 0.01037 0.00024
F5 0.01649 -0.00019 -0.00115
F6 -0.00309 -0.00695 -0.01609
F7 -0.00089 -0.01295 -0.00065
F8 -0.01272 -0.00178 -0.00049
F9 -0.00195 -0.00459 -0.02052
F10 -0.00155 -0.00585 0.00042
F11 -0.00496 0.00004 0.00108
F12 -0.00078 -0.00341 0.01838
F13 0.00044 0.00868 0.00007
F14 -0.00943 -0.00249 0.00289
F15 0.00063 0.00068 0.01001
F16 0.00051 0.00529 0.00043
F17 -0.01571 0.00009 -0.00209
F18 0.00195 0.00050 -0.00430
F19 0.00047 -0.01183 -0.00036
F20 0.01870 -0.00813 0.00053
F21 0.00089 -0.00062 -0.00382
F22 0.00113 -0.01018 -0.00064
F23 0.00197 0.00047 0.00091
F24 0.00049 -0.00036 0.00275
K1 -0.00260 0.00907 0.00095
K2 -0.00077 -0.00395 -0.00028
K3 -0.00005 -0.00977 0.00066
K4 -0.00154 0.00207 -0.00003
K5 0.00225 0.01065 -0.00043
K6 0.00036 -0.00171 -0.00034
K7 0.00091 -0.01194 -0.00047
K8 0.00175 0.00177 -0.00009
Mn1 0.00175 -0.04672 0.01059
Co1 0.00343 -0.06573 -0.00181
Co2 -0.00088 0.00250 0.00699
Cu1 -0.00158 -0.00014 -0.00100
Cu2 0.00446 -0.00117 -0.00821
Zn1 -0.00097 0.00096 -0.00283
Zn2 -0.00142 0.00224 0.00006
Pt1 0.00155 -0.00107 -0.00575

F1 moved by 0.00000 -0.00674 0.01340
F1 0.00042 0.08633 -0.02462
F2 0.00508 -0.00431 -0.00117
F3 0.00004 -0.00539 0.01235
F4 -0.00026 0.00925 0.00204
F5 0.01492 0.00059 0.00046
F6 -0.00173 0.00194 -0.00498
F7 -0.00117 -0.00984 -0.00215
F8 -0.00797 -0.00295 -0.00278
F9 -0.00039 0.00562 -0.00628
F10 -0.00128 -0.00687 0.00180
F11 -0.00510 -0.00068 0.00182
F12 0.00029 -0.00822 0.01678
F13 -0.00111 0.00685 -0.00115
F14 -0.00569 -0.00348 0.00072
F15 0.00007 0.00030 0.00930
F16 0.00007 0.00651 0.00164
F17 -0.01410 0.00035 -0.00091
F18 0.00156 0.00109 -0.00271
F19 0.00022 -0.00742 -0.00083
F20 0.00802 -0.00224 -0.00238
F21 0.00028 0.00003 -0.00316
F22 0.00071 -0.00896 0.00080
F23 0.00206 -0.00018 0.00157
F24 -0.00023 -0.00075 0.00173
K1 -0.00161 0.00730 0.00092
K2 0.00187 -0.00213 -0.00184
K3 0.00137 -0.00784 0.00053
K4 -0.00060 0.00030 -0.00038
K5 0.00132 0.00986 -0.00051
K6 -0.00145 0.00007 0.00091
K7 -0.00124 -0.01004 0.00092
K8 0.00079 0.00084 -0.00030
Mn1 -0.00155 -0.02552 0.01673
Co1 -0.00097 -0.03275 0.00797
Co2 0.00194 0.00181 0.00795
Cu1 -0.00154 -0.00136 -0.00657
Cu2 0.00394 0.00105 -0.00971
Zn1 0.00219 0.00038 -0.00162
Zn2 -0.00075 0.00249 -0.00064
Pt1 0.00158 -0.00206 -0.01217

F1 moved by 0.00000 0.00674 -0.01340
F1 0.00172 -0.07874 0.02484
F2 -0.01030 0.00118 0.00284
F3 0.00010 0.00635 -0.00999
F4 -0.00028 0.00901 -0.00208
F5 0.01492 -0.00055 -0.00060
F6 -0.00172 -0.00550 0.00124
F7 0.00038 -0.00085 0.00140
F8 0.00993 0.00227 0.00214
F9 -0.00038 -0.00389 -0.00002
F10 -0.00128 -0.00660 -0.00238
F11 -0.00468 0.00074 -0.00180
F12 -0.00012 0.00751 -0.01272
F13 -0.00099 0.00227 0.00157
F14 0.01009 0.00227 0.00411
F15 -0.00006 0.00156 0.00720
F16 0.00012 0.00628 -0.00029
F17 -0.01410 -0.00078 -0.00195
F18 0.00153 0.00035 -0.00057
F19 0.00032 0.00278 0.00029
F20 -0.00793 0.00255 0.00190
F21 0.00038 -0.00105 -0.00153
F22 0.00071 -0.00882 -0.00133
F23 0.00167 0.00121 -0.00198
F24 -0.00015 0.00063 0.00003
K1 0.00002 0.00435 0.00117
K2 -0.00323 0.00151 -0.00038
K3 -0.00137 -0.00399 -0.00113
K4 0.00070 -0.00233 0.00025
K5 -0.00030 0.00689 -0.00020
K6 0.00292 0.00390 0.00134
K7 0.00206 -0.00618 -0.00045
K8 -0.00060 -0.00197 0.00016
Mn1 -0.00097 0.02631 0.00146
Co1 -0.00585 0.03022 -0.01450
Co2 0.00194 0.00041 0.00516
Cu1 -0.00144 0.00140 -0.00484
Cu2 0.00380 -0.00095 0.01322
Zn1 0.00171 -0.00081 -0.00487
Zn2 -0.00078 0.00021 0.00392
Pt1 0.00150 0.00083 -0.01058

F2 moved by 0.01500 0.00000 0.00000
F1 0.00608 -0.01233 0.00084
F2 -0.20328 -0.00189 -0.00178
F3 0.00446 0.00052 -0.01336
F4 -0.00026 0.00871 0.00006
F5 0.01303 0.00012 0.00029
F6 0.00348 -0.00157 0.01326
F7 0.00502 -0.02323 -0.00169
F8 0.00118 -0.00034 -0.00033
F9 -0.00053 -0.00037 -0.00419
F10 -0.00130 -0.00922 -0.00110
F11 -0.00736 -0.00005 0.00026
F12 -0.00002 -0.00132 0.00062
F13 0.00392 0.02129 0.00045
F14 0.01646 -0.00097 0.00253
F15 0.00599 0.00133 0.02691
F16 0.00003 0.00637 0.00107
F17 -0.01213 -0.00015 -0.00106
F18 0.00705 0.00008 -0.01864
F19 0.00550 0.01350 0.00004
F20 0.00022 0.00026 -0.00029
F21 0.00028 0.00108 -0.00244
F22 0.00067 -0.00616 0.00101
F23 0.00454 0.00046 0.00015
F24 -0.00023 0.00134 0.00114
K1 0.00293 0.00543 0.00069
K2 -0.00356 -0.00046 -0.00120
K3 0.00416 -0.00562 -0.00063
K4 0.00455 -0.00136 0.00025
K5 -0.00221 0.00833 -0.00038
K6 0.00484 0.00218 0.00140
K7 -0.00266 -0.00804 0.00013
K8 -0.00310 -0.00061 0.00000
Mn1 0.06820 -0.00072 0.00903
Co1 -0.00320 0.00900 -0.00247
Co2 0.07098 0.00375 0.00586
Cu1 -0.00132 -0.00093 -0.01004
Cu2 0.00404 0.00104 0.00716
Zn1 0.00215 -0.01013 -0.00336
Zn2 -0.00067 0.00029 -0.00375
Pt1 0.00207 0.00037 -0.00639

F2 moved by -0.01500 0.00000 0.00000
F1 -0.00392 0.01931 -0.00046
F2 0.19924 -0.00108 0.00343
F3 -0.00433 0.00029 0.01565
F4 -0.00029 0.00951 -0.00010
F5 0.01680 -0.00008 -0.00044
F6 -0.00693 -0.00196 -0.01670
F7 -0.00579 0.01283 0.00101
F8 0.00074 -0.00036 -0.00028
F9 -0.00024 0.00209 -0.00219
F10 -0.00126 -0.00421 0.00052
F11 -0.00240 0.00012 -0.00023
F12 0.00018 0.00087 0.00319
F13 -0.00601 -0.01245 -0.00006
F14 -0.01205 -0.00021 0.00226
F15 -0.00598 0.00051 -0.01073
F16 0.00018 0.00640 0.00028
F17 -0.01607 -0.00027 -0.00179
F18 -0.00397 0.00139 0.01564
F19 -0.00497 -0.01789 -0.00058
F20 -0.00010 -0.00001 -0.00016
F21 0.00038 -0.00211 -0.00229
F22 0.00075 -0.01160 -0.00154
F23 -0.00083 0.00056 -0.00057
F24 -0.00016 -0.00146 0.00065
K1 -0.00451 0.00628 0.00145
K2 0.00214 -0.00016 -0.00090
K3 -0.00403 -0.00626 -0.00007
K4 -0.00446 -0.00060 -0.00042
K5 0.00323 0.00839 -0.00036
K6 -0.00329 0.00170 0.00092
K7 0.00336 -0.00816 0.00020
K8 0.00331 -0.00053 -0.00011
Mn1 -0.06304 0.00027 0.00892
Co1 -0.00368 -0.01006 -0.00378
Co2 -0.07595 -0.00167 0.00718
Cu1 -0.00163 0.00098 -0.00140
Cu2 0.00373 -0.00093 -0.00363
Zn1 0.00175 0.00971 -0.00312
Zn2 -0.00089 0.00242 0.00704
Pt1 0.00098 -0.00163 -0.01638

F2 moved by -0.00669 0.01343 0.00001
F1 -0.00677 0.01552 -0.00036
F2 0.08672 -0.02588 0.00133
F3 -0.00189 -0.00145 0.00767
F4 -0.00021 0.00927 -0.00072
F5 0.01574 -0.00009 -0.00055
F6 -0.00400 -0.00384 -0.00853
F7 -0.01026 0.00845 0.00090
F8 0.00082 0.00188 -0.00036
F9 -0.00088 0.00257 -0.00290
F10 -0.00177 -0.00567 0.00065
F11 -0.00377 -0.00011 -0.00037
F12 -0.00035 0.00121 0.00252
F13 0.00314 0.00249 0.00022
F14 -0.00443 -0.00260 0.00156
F15 -0.00233 -0.00152 -0.00005
F16 0.00011 0.00641 -0.00013
F17 -0.01495 0.00012 -0.00131
F18 -0.00051 -0.00105 0.00520
F19 0.00374 -0.00465 -0.00029
F20 0.00009 0.00235 -0.00022
F21 0.00101 0.00011 -0.00231
F22 0.00132 -0.01014 -0.00016
F23 0.00071 0.00085 -0.00005
F24 0.00040 0.00048 0.00080
K1 -0.00251 0.00597 -0.00116
K2 0.00052 -0.00038 -0.00167
K3 -0.00171 -0.00662 0.00251
K4 -0.00196 0.00016 0.00129
K5 0.00170 0.00833 -0.00110
K6 -0.00118 0.00240 -0.00065
K7 0.00164 -0.00839 0.00078
K8 0.00154 -0.00071 0.00056
Mn1 -0.03058 0.00618 0.00876
Co1 -0.00221 -0.01058 -0.00344
Co2 -0.02992 0.00998 0.00852
Cu1 -0.00216 0.00033 -0.00376
Cu2 0.00426 -0.00036 -0.00059
Zn1 0.00039 -0.00171 -0.00320
Zn2 -0.00137 0.00186 0.00392
Pt1 0.00188 -0.00118 -0.01326

F2 moved by 0.00669 -0.01343 -0.00001
F1 0.00916 -0.00850 0.00074
F2 -0.09179 0.02270 0.00036
F3 0.00201 0.00228 -0.00516
F4 -0.00032 0.00895 0.00068
F5 0.01410 0.00013 0.00040
F6 0.00052 0.00033 0.00485
F7 0.00917 -0.01889 -0.00158
F8 0.00108 -0.00261 -0.00025
F9 0.00010 -0.00085 -0.00352
F10 -0.00078 -0.00777 -0.00123
F11 -0.00599 0.00018 0.00041
F12 0.00052 -0.00166 0.00133
F13 -0.00526 0.00671 0.00019
F14 0.00881 0.00138 0.00322
F15 0.00239 0.00335 0.01659
F16 0.00007 0.00637 0.00147
F17 -0.01326 -0.00055 -0.00155
F18 0.00364 0.00246 -0.00852
F19 -0.00321 -0.00006 -0.00026
F20 0.00007 -0.00208 -0.00023
F21 -0.00035 -0.00113 -0.00240
F22 0.00011 -0.00762 -0.00036
F23 0.00300 0.00018 -0.00035
F24 -0.00078 -0.00060 0.00098
K1 0.00091 0.00578 0.00331
K2 -0.00195 -0.00027 -0.00045
K3 0.00186 -0.00530 -0.00320
K4 0.00204 -0.00202 -0.00154
K5 -0.00068 0.00842 0.00037
K6 0.00274 0.00140 0.00291
K7 -0.00095 -0.00782 -0.00045
K8 -0.00132 -0.00040 -0.00068
Mn1 0.02914 -0.00618 0.00915
Co1 -0.00466 0.00953 -0.00282
Co2 0.03266 -0.00813 0.00463
Cu1 -0.00082 -0.00028 -0.00766
Cu2 0.00348 0.00047 0.00407
Zn1 0.00351 0.00128 -0.00327
Zn2 -0.00016 0.00085 -0.00067
Pt1 0.00121 -0.00008 -0.00944

F2 moved by 0.00000 -0.00674 0.01340
F1 0.00418 0.00094 -0.00182
F2 -0.00469 0.01000 -0.02282
F3 -0.00509 0.00122 0.00606
F4 -0.00035 0.00735 0.00152
F5 0.01495 -0.00023 0.00168
F6 0.00378 -0.00075 0.00251
F7 0.00273 -0.00803 -0.00282
F8 0.00095 -0.00154 -0.00098
F9 -0.00005 0.00019 -0.00275
F10 -0.00151 -0.00513 0.00044
F11 -0.00510 -0.00018 0.00219
F12 0.00030 -0.00072 0.00253
F13 -0.00466 0.00133 -0.00217
F14 0.00297 -0.00030 0.00063
F15 0.00757 0.00240 0.01408
F16 0.00016 0.00502 0.00210
F17 -0.01410 -0.00009 -0.00058
F18 -0.00513 0.00196 0.00380
F19 -0.00261 -0.00470 -0.00251
F20 0.00005 -0.00098 -0.00093
F21 0.00005 -0.00122 -0.00262
F22 0.00098 -0.00730 0.00072
F23 0.00217 0.00067 0.00093
F24 -0.00039 -0.00066 0.00114
K1 -0.00074 0.00355 0.00205
K2 -0.00076 -0.00092 -0.00075
K3 0.00003 -0.00301 -0.00242
K4 0.00005 0.00024 -0.00013
K5 0.00046 0.00776 -0.00020
K6 0.00077 -0.00015 0.00272
K7 0.00041 -0.00739 -0.00025
K8 0.00010 0.00017 -0.00035
Mn1 -0.00064 -0.00336 0.01523
Co1 -0.00412 0.00239 -0.00221
Co2 0.00178 -0.00249 0.01641
Cu1 -0.00184 0.00017 -0.00895
Cu2 0.00424 0.00016 -0.00210
Zn1 0.00265 0.00299 -0.00200
Zn2 -0.00130 0.00122 -0.00227
Pt1 0.00180 -0.00060 -0.01506

F2 moved by 0.00000 0.00674 -0.01340
F1 -0.00201 0.00634 0.00215
F2 -0.00050 -0.01325 0.02463
F3 0.00534 -0.00044 -0.00357
F4 -0.00016 0.01086 -0.00157
F5 0.01489 0.00029 -0.00182
F6 -0.00712 -0.00276 -0.00618
F7 -0.00350 -0.00275 0.00214
F8 0.00098 0.00082 0.00037
F9 -0.00074 0.00154 -0.00361
F10 -0.00105 -0.00830 -0.00101
F11 -0.00466 0.00022 -0.00217
F12 -0.00013 0.00027 0.00128
F13 0.00256 0.00787 0.00254
F14 0.00143 -0.00090 0.00417
F15 -0.00772 -0.00059 0.00242
F16 0.00002 0.00776 -0.00076
F17 -0.01410 -0.00033 -0.00227
F18 0.00808 -0.00049 -0.00708
F19 0.00314 0.00000 0.00199
F20 0.00008 0.00126 0.00049
F21 0.00062 0.00021 -0.00207
F22 0.00044 -0.01046 -0.00124
F23 0.00154 0.00036 -0.00134
F24 0.00000 0.00053 0.00062
K1 -0.00084 0.00811 0.00007
K2 -0.00066 0.00027 -0.00139
K3 0.00011 -0.00895 0.00184
K4 0.00004 -0.00197 -0.00028
K5 0.00055 0.00899 -0.00051
K6 0.00078 0.00407 -0.00039
K7 0.00030 -0.00881 0.00060
K8 0.00011 -0.00128 0.00021
Mn1 -0.00249 0.00298 0.00267
Co1 -0.00275 -0.00343 -0.00405
Co2 0.00278 0.00473 -0.00330
Cu1 -0.00117 -0.00014 -0.00249
Cu2 0.00349 -0.00004 0.00561
Zn1 0.00125 -0.00342 -0.00448
Zn2 -0.00022 0.00150 0.00554
Pt1 0.00130 -0.00067 -0.00768

F3 moved by 0.01500 0.00000 0.00000
F1 -0.00063 0.00364 0.00015
F2 0.00177 -0.00154 -0.00495
F3 -0.03332 0.00049 0.00115
F4 -0.00311 0.00923 -0.00007
F5 0.01489 -0.00049 -0.00009
F6 -0.00215 -0.00176 -0.00182
F7 0.00061 -0.00538 -0.00036
F8 0.00089 0.00021 -0.00024
F9 -0.00007 0.00081 -0.00316
F10 -0.00395 -0.00688 -0.00038
F11 0.00193 0.00030 0.00793
F12 -0.00407 -0.00024 0.00180
F13 0.00008 0.00456 0.00022
F14 0.00729 -0.00066 0.00862
F15 0.00304 0.00089 0.00824
F16 0.00141 0.00639 0.00069
F17 -0.01413 0.00037 -0.00140
F18 0.00223 0.00070 -0.00155
F19 -0.00160 -0.00227 -0.00023
F20 0.00000 -0.00040 -0.00031
F21 0.00049 -0.00056 -0.00234
F22 0.00197 -0.00889 -0.00026
F23 0.00906 0.00026 -0.00808
F24 0.00077 -0.00006 0.00089
K1 -0.00079 0.00654 0.00192
K2 -0.00113 0.00217 -0.00114
K3 0.00007 -0.00579 -0.00052
K4 0.00073 0.00060 0.00004
K5 0.00051 0.00765 -0.00122
K6 0.00058 -0.00034 0.00127
K7 0.00034 -0.00821 0.00031
K8 0.00060 -0.00241 -0.00016
Mn1 0.00611 -0.00020 0.00923
Co1 -0.00346 -0.00048 -0.00311
Co2 -0.00372 0.00114 0.00655
Cu1 -0.00139 0.00000 -0.00573
Cu2 0.02255 0.00008 0.00122
Zn1 0.00185 -0.00024 -0.00323
Zn2 -0.00759 0.00136 0.00159
Pt1 0.00136 -0.00059 -0.01142

F3 moved by -0.01500 0.00000 0.00000
F1 0.00280 0.00360 0.00020
F2 -0.00702 -0.00157 0.00671
F3 0.03351 0.00025 0.00093
F4 0.00257 0.00878 0.00008
F5 0.01495 0.00053 -0.00006
F6 -0.00130 -0.00179 -0.00183
F7 -0.00139 -0.00529 -0.00034
F8 0.00104 -0.00093 -0.00036
F9 -0.00070 0.00093 -0.00324
F10 0.00139 -0.00635 -0.00014
F11 -0.01180 -0.00024 -0.00813
F12 0.00423 -0.00020 0.00203
F13 -0.00218 0.00456 0.00021
F14 -0.00283 -0.00054 -0.00368
F15 -0.00303 0.00097 0.00825
F16 -0.00122 0.00641 0.00065
F17 -0.01407 -0.00080 -0.00146
F18 0.00086 0.00075 -0.00169
F19 0.00213 -0.00241 -0.00034
F20 0.00012 0.00067 -0.00013
F21 0.00017 -0.00047 -0.00239
F22 -0.00054 -0.00888 -0.00027
F23 -0.00523 0.00077 0.00746
F24 -0.00115 -0.00006 0.00088
K1 -0.00078 0.00511 0.00015
K2 -0.00018 -0.00288 -0.00098
K3 0.00005 -0.00604 -0.00024
K4 -0.00080 -0.00248 -0.00015
K5 0.00049 0.00910 0.00049
K6 0.00084 0.00420 0.00111
K7 0.00038 -0.00799 0.00002
K8 -0.00025 0.00141 0.00004
Mn1 -0.00865 -0.00018 0.00830
Co1 -0.00341 -0.00059 -0.00318
Co2 0.00760 0.00107 0.00653
Cu1 -0.00159 0.00011 -0.00568
Cu2 -0.01483 0.00003 0.00316
Zn1 0.00204 -0.00017 -0.00325
Zn2 0.00606 0.00134 0.00171
Pt1 0.00172 -0.00073 -0.01131

F3 moved by -0.00669 0.01343 0.00001
F1 0.00185 0.00668 -0.00409
F2 -0.00446 -0.00339 0.00334
F3 0.01512 -0.03163 0.00181
F4 0.00112 0.01603 -0.00950
F5 0.01389 0.00113 -0.00012
F6 -0.00151 -0.00164 -0.00284
F7 -0.00086 -0.00532 0.00015
F8 0.00195 0.00035 -0.00031
F9 -0.00055 0.00267 -0.00344
F10 -0.00023 0.00087 0.00884
F11 -0.00805 -0.00227 -0.00338
F12 0.00191 -0.00341 0.00143
F13 -0.00152 0.00488 -0.00026
F14 -0.00025 -0.00246 -0.00049
F15 -0.00134 -0.00012 0.00831
F16 -0.00051 0.00687 0.00016
F17 -0.01305 0.00047 -0.00146
F18 0.00126 0.00093 -0.00108
F19 0.00117 0.00097 0.00471
F20 -0.00085 0.00129 -0.00015
F21 0.00027 0.00163 -0.00204
F22 0.00016 -0.00902 0.00028
F23 -0.00118 -0.00148 0.00341
F24 -0.00062 0.00021 0.00136
K1 -0.00014 0.00553 -0.00017
K2 0.00180 -0.00186 -0.00097
K3 0.00023 -0.00601 0.00056
K4 0.00093 -0.00081 -0.00021
K5 -0.00015 0.00873 -0.00079
K6 -0.00119 0.00286 0.00121
K7 0.00019 -0.00811 0.00094
K8 -0.00172 0.00069 -0.00012
Mn1 -0.00455 0.00632 0.00873
Co1 -0.00342 -0.00321 -0.00270
Co2 0.00447 0.00195 0.00629
Cu1 -0.00157 -0.00337 -0.00538
Cu2 -0.00444 0.01823 0.00169
Zn1 0.00196 -0.00315 -0.00375
Zn2 0.00226 0.00220 0.00141
Pt1 0.00162 -0.00426 -0.01130

F3 moved by 0.00669 -0.01343 -0.00001
F1 0.00030 0.00051 0.00454
F2 -0.00074 0.00026 -0.00170
F3 -0.01488 0.03234 0.00048
F4 -0.00160 0.00221 0.00925
F5 0.01595 -0.00109 -0.00003
F6 -0.00193 -0.00190 -0.00083
F7 0.00008 -0.00536 -0.00085
F8 -0.00002 -0.00107 -0.00029
F9 -0.00024 -0.00095 -0.00295
F10 -0.00237 -0.01434 -0.00963
F11 -0.00164 0.00231 0.00340
F12 -0.00175 0.00296 0.00244
F13 -0.00057 0.00425 0.00068
F14 0.00464 0.00129 0.00529
F15 0.00136 0.00197 0.00817
F16 0.00069 0.00589 0.00118
F17 -0.01515 -0.00089 -0.00140
F18 0.00183 0.00051 -0.00220
F19 -0.00061 -0.00558 -0.00517
F20 0.00096 -0.00102 -0.00028
F21 0.00041 -0.00265 -0.00268
F22 0.00127 -0.00872 -0.00081
F23 0.00483 0.00254 -0.00383
F24 0.00023 -0.00033 0.00043
K1 -0.00144 0.00610 0.00224
K2 -0.00307 0.00105 -0.00114
K3 -0.00010 -0.00580 -0.00130
K4 -0.00111 -0.00093 0.00011
K5 0.00116 0.00801 0.00006
K6 0.00271 0.00105 0.00117
K7 0.00052 -0.00809 -0.00062
K8 0.00196 -0.00177 0.00000
Mn1 0.00201 -0.00670 0.00880
Co1 -0.00344 0.00216 -0.00359
Co2 -0.00059 0.00026 0.00682
Cu1 -0.00143 0.00342 -0.00603
Cu2 0.01217 -0.01814 0.00263
Zn1 0.00192 0.00272 -0.00276
Zn2 -0.00380 0.00050 0.00188
Pt1 0.00147 0.00300 -0.01142

F3 moved by 0.00000 -0.00674 0.01340
F1 0.00108 -0.01068 0.00723
F2 -0.01570 -0.00067 0.00565
F3 0.00005 0.01717 -0.17810
F4 -0.00040 -0.01512 0.00927
F5 0.01523 -0.00072 0.00007
F6 -0.00166 -0.00250 0.00858
F7 -0.00048 -0.00268 0.00013
F8 0.00145 -0.00086 0.00027
F9 -0.00042 -0.00015 -0.00571
F10 -0.00134 0.00926 0.00038
F11 0.00638 0.00157 0.00382
F12 0.00003 0.00105 0.01277
F13 -0.00103 0.00244 0.00059
F14 0.01580 0.00025 0.00692
F15 -0.00004 0.00145 0.00400
F16 0.00011 0.00527 0.00067
F17 -0.01443 -0.00099 -0.00143
F18 0.00160 0.00099 0.00250
F19 0.00032 0.00878 0.00176
F20 -0.00049 -0.00024 0.00047
F21 0.00033 -0.00162 -0.00669
F22 0.00071 -0.00610 -0.00065
F23 -0.00918 0.00199 0.00318
F24 -0.00017 0.00031 0.00427
K1 0.00058 0.00402 -0.00140
K2 -0.00235 0.00080 0.00261
K3 -0.00041 -0.00409 -0.00376
K4 -0.00003 -0.00232 0.00394
K5 -0.00087 0.00658 -0.00278
K6 0.00234 0.00302 0.00486
K7 0.00080 -0.00632 -0.00315
K8 0.00036 -0.00167 0.00399
Mn1 -0.00112 -0.00346 0.04441
Co1 -0.00342 0.00373 -0.00662
Co2 0.00191 0.00045 0.00656
Cu1 -0.00142 0.00597 -0.00711
Cu2 0.00323 -0.01016 0.09056
Zn1 0.00202 -0.00207 -0.00338
Zn2 -0.00082 0.00032 0.00283
Pt1 0.00144 -0.00301 -0.01141

F3 moved by 0.00000 0.00674 -0.01340
F1 0.00108 0.01766 -0.00675
F2 0.01031 -0.00240 -0.00401
F3 -0.00006 -0.01640 0.18647
F4 -0.00012 0.03373 -0.00953
F5 0.01459 0.00076 -0.00019
F6 -0.00178 -0.00102 -0.01225
F7 -0.00029 -0.00801 -0.00085
F8 0.00045 0.00013 -0.00089
F9 -0.00035 0.00186 -0.00068
F10 -0.00122 -0.02264 -0.00080
F11 -0.01636 -0.00154 -0.00375
F12 0.00013 -0.00158 -0.00917
F13 -0.00107 0.00668 -0.00019
F14 -0.01123 -0.00141 -0.00212
F15 0.00005 0.00041 0.01250
F16 0.00008 0.00753 0.00069
F17 -0.01376 0.00057 -0.00141
F18 0.00149 0.00045 -0.00576
F19 0.00021 -0.01337 -0.00239
F20 0.00064 0.00050 -0.00094
F21 0.00033 0.00060 0.00199
F22 0.00071 -0.01168 0.00014
F23 0.01310 -0.00100 -0.00354
F24 -0.00022 -0.00043 -0.00250
K1 -0.00217 0.00763 0.00347
K2 0.00097 -0.00149 -0.00471
K3 0.00058 -0.00774 0.00301
K4 0.00005 0.00037 -0.00405
K5 0.00188 0.01018 0.00206
K6 -0.00085 0.00086 -0.00246
K7 -0.00012 -0.00989 0.00348
K8 -0.00009 0.00062 -0.00411
Mn1 -0.00137 0.00321 -0.02216
Co1 -0.00345 -0.00473 0.00044
Co2 0.00198 0.00176 0.00658
Cu1 -0.00156 -0.00596 -0.00436
Cu2 0.00463 0.01002 -0.09717
Zn1 0.00187 0.00166 -0.00307
Zn2 -0.00071 0.00238 0.00042
Pt1 0.00164 0.00172 -0.01134

F4 moved by 0.01500 0.00000 0.00000
F1 0.00038 0.00362 0.00020
F2 -0.00259 -0.00149 0.00075
F3 -0.00277 0.00054 0.00109
F4 -0.02988 0.00897 -0.00037
F5 0.02082 -0.00925 0.00001
F6 -0.00403 -0.00166 -0.00186
F7 0.00040 -0.00535 -0.00035
F8 0.00091 0.00029 0.00034
F9 0.00045 0.00085 -0.00318
F10 -0.00236 -0.00689 -0.00029
F11 0.00175 0.00568 0.00022
F12 -0.00245 -0.00025 0.00193
F13 -0.00021 0.00454 0.00020
F14 0.00222 -0.00072 0.00251
F15 0.00136 0.00094 0.00822
F16 0.00302 0.00639 0.00066
F17 -0.00833 0.00920 -0.00127
F18 0.00241 0.00076 -0.00164
F19 -0.00044 -0.00229 -0.00027
F20 0.00005 -0.00051 -0.00085
F21 -0.00169 -0.00063 -0.00265
F22 0.00078 -0.00883 -0.00026
F23 0.00837 -0.00534 -0.00032
F24 0.00105 -0.00006 0.00090
K1 -0.00082 0.00672 0.00129
K2 -0.00076 0.00060 -0.00102
K3 0.00043 -0.00601 -0.00219
K4 0.00061 -0.00089 0.00150
K5 0.00048 0.00746 -0.00062
K6 0.00074 0.00107 0.00113
K7 0.00080 -0.00804 0.00184
K8 0.00115 -0.00070 -0.00129
Mn1 0.00014 -0.00019 0.00899
Co1 -0.00337 -0.00052 -0.00314
Co2 0.00059 0.00116 0.00654
Cu1 0.01038 -0.00026 -0.00558
Cu2 0.01018 0.00056 0.00171
Zn1 0.00185 -0.00023 -0.00318
Zn2 -0.00726 0.00137 0.00168
Pt1 -0.00436 -0.00062 -0.01130

F4 moved by -0.01500 0.00000 0.00000
F1 0.00179 0.00360 0.00017
F2 -0.00262 -0.00162 0.00089
F3 0.00291 0.00033 0.00129
F4 0.02934 0.00882 0.00028
F5 0.00897 0.00952 -0.00015
F6 0.00058 -0.00192 -0.00158
F7 -0.00117 -0.00532 -0.00034
F8 0.00101 -0.00101 -0.00095
F9 -0.00123 0.00088 -0.00320
F10 -0.00020 -0.00670 -0.00028
F11 -0.01140 -0.00575 -0.00020
F12 0.00262 -0.00015 0.00201
F13 -0.00189 0.00457 0.00019
F14 0.00217 -0.00048 0.00229
F15 -0.00135 0.00091 0.00827
F16 -0.00283 0.00638 0.00068
F17 -0.01983 -0.00940 -0.00158
F18 0.00067 0.00068 -0.00164
F19 0.00097 -0.00234 -0.00028
F20 0.00008 0.00078 0.00040
F21 0.00236 -0.00043 -0.00227
F22 0.00064 -0.00883 -0.00026
F23 -0.00476 0.00622 -0.00009
F24 -0.00143 -0.00007 0.00088
K1 -0.00077 0.00492 0.00079
K2 -0.00066 -0.00124 -0.00110
K3 -0.00045 -0.00581 0.00132
K4 -0.00069 -0.00113 -0.00148
K5 0.00054 0.00929 -0.00010
K6 0.00081 0.00287 0.00124
K7 0.00005 -0.00816 -0.00163
K8 -0.00077 -0.00042 0.00132
Mn1 -0.00267 -0.00020 0.00890
Co1 -0.00350 -0.00054 -0.00315
Co2 0.00329 0.00106 0.00658
Cu1 -0.01335 -0.00009 -0.00586
Cu2 -0.00244 0.00025 0.00180
Zn1 0.00204 -0.00019 -0.00325
Zn2 0.00573 0.00136 0.00159
Pt1 0.00744 -0.00064 -0.01144

F4 moved by -0.00669 0.01343 0.00001
F1 0.00138 0.00233 -0.00033
F2 -0.00300 -0.00160 -0.00092
F3 0.00151 0.00739 -0.01928
F4 0.01314 -0.12044 0.00058
F5 -0.00351 0.01087 -0.00044
F6 -0.00012 0.00459 -0.03275
F7 -0.00079 -0.00448 0.00010
F8 0.00371 -0.00075 0.00134
F9 -0.00075 0.00068 -0.00054
F10 -0.00077 -0.01538 -0.00019
F11 0.02131 0.00360 0.00064
F12 0.00115 0.00588 0.02194
F13 -0.00138 0.00662 0.00113
F14 0.00251 -0.00055 0.00053
F15 -0.00061 0.00082 0.00364
F16 -0.00121 -0.00162 0.00062
F17 -0.00113 0.00212 -0.00107
F18 0.00115 0.00074 -0.00386
F19 0.00058 -0.00359 -0.00043
F20 -0.00276 0.00036 0.00208
F21 0.00095 0.00553 0.02703
F22 0.00073 -0.01178 -0.00017
F23 -0.02982 0.00898 0.00017
F24 -0.00070 -0.00026 0.00595
K1 0.00048 0.00165 0.00034
K2 0.00060 -0.00466 -0.00051
K3 -0.00003 -0.00107 -0.00019
K4 0.00037 0.00379 -0.00029
K5 -0.00077 0.00491 -0.00087
K6 -0.00049 -0.00150 0.00172
K7 0.00005 -0.00336 -0.00119
K8 -0.00093 0.00439 0.00094
Mn1 -0.00168 0.00099 0.02059
Co1 -0.00340 -0.00024 -0.00943
Co2 0.00251 0.00008 0.00932
Cu1 -0.00709 0.03898 -0.00527
Cu2 0.00059 0.05128 0.00142
Zn1 0.00187 -0.00025 -0.01224
Zn2 0.00208 0.00245 0.00143
Pt1 0.00426 0.00248 -0.01144

F4 moved by 0.00669 -0.01343 -0.00001
F1 0.00078 0.00487 0.00071
F2 -0.00226 -0.00151 0.00256
F3 -0.00143 -0.00655 0.02253
F4 -0.01332 0.13933 -0.00058
F5 0.03268 -0.01055 0.00029
F6 -0.00328 -0.00813 0.02853
F7 0.00002 -0.00622 -0.00083
F8 -0.00178 0.00003 -0.00195
F9 -0.00002 0.00103 -0.00587
F10 -0.00185 0.00281 -0.00039
F11 -0.03152 -0.00347 -0.00062
F12 -0.00103 -0.00628 -0.01886
F13 -0.00072 0.00253 -0.00069
F14 0.00193 -0.00064 0.00427
F15 0.00063 0.00104 0.01287
F16 0.00140 0.01448 0.00073
F17 -0.02677 -0.00275 -0.00178
F18 0.00193 0.00070 0.00062
F19 -0.00005 -0.00104 -0.00012
F20 0.00288 -0.00008 -0.00253
F21 -0.00026 -0.00655 -0.03119
F22 0.00074 -0.00658 -0.00034
F23 0.03432 -0.00808 -0.00059
F24 0.00033 0.00015 -0.00419
K1 -0.00206 0.01001 0.00174
K2 -0.00203 0.00404 -0.00162
K3 0.00009 -0.01076 -0.00066
K4 -0.00037 -0.00581 0.00028
K5 0.00178 0.01185 0.00013
K6 0.00204 0.00545 0.00067
K7 0.00074 -0.01287 0.00142
K8 0.00122 -0.00553 -0.00095
Mn1 -0.00085 -0.00137 -0.00270
Co1 -0.00347 -0.00081 0.00326
Co2 0.00137 0.00213 0.00378
Cu1 0.00408 -0.03415 -0.00615
Cu2 0.00689 -0.05696 0.00206
Zn1 0.00202 -0.00018 0.00571
Zn2 -0.00369 0.00029 0.00184
Pt1 -0.00111 -0.00386 -0.01129

F4 moved by 0.00000 -0.00674 0.01340
F1 0.00108 0.00395 0.00236
F2 -0.00238 -0.00221 0.00291
F3 -0.00010 -0.01275 0.01661
F4 -0.00057 0.07489 -0.02897
F5 0.02266 -0.00339 -0.00216
F6 -0.00211 -0.01058 0.01883
F7 -0.00039 -0.00527 0.00059
F8 0.00067 0.00033 0.00001
F9 -0.00038 0.00154 -0.00447
F10 -0.00131 -0.00231 -0.00147
F11 -0.01902 -0.00281 -0.00246
F12 0.00013 0.00549 -0.00321
F13 -0.00105 0.00411 0.00102
F14 0.00202 -0.00126 0.00453
F15 -0.00001 0.00046 0.01039
F16 0.00011 0.01034 -0.00045
F17 -0.02149 -0.00331 -0.00386
F18 0.00149 0.00023 -0.00060
F19 0.00027 -0.00221 0.00186
F20 0.00038 0.00082 0.00005
F21 0.00040 0.00167 -0.01145
F22 0.00072 -0.00764 -0.00160
F23 0.01601 -0.00234 -0.00250
F24 -0.00020 0.00063 -0.00145
K1 -0.00136 0.00769 0.00112
K2 -0.00123 0.00158 -0.00148
K3 -0.00162 -0.00839 0.00044
K4 0.00103 -0.00342 0.00068
K5 0.00111 0.01032 -0.00026
K6 0.00129 0.00385 0.00077
K7 0.00212 -0.01054 0.00092
K8 -0.00063 -0.00301 0.00091
Mn1 -0.00140 0.00137 -0.00258
Co1 -0.00348 -0.00200 -0.00344
Co2 0.00189 0.00231 0.00381
Cu1 -0.00124 -0.01807 -0.00010
Cu2 0.00398 -0.02717 0.01447
Zn1 0.00199 -0.00155 -0.00252
Zn2 -0.00080 0.00081 0.00301
Pt1 0.00143 -0.00217 -0.01016

F4 moved by 0.00000 0.00674 -0.01340
F1 0.00109 0.00323 -0.00200
F2 -0.00287 -0.00090 -0.00128
F3 0.00024 0.01310 -0.01376
F4 0.00004 -0.05632 0.02871
F5 0.00712 0.00340 0.00207
F6 -0.00132 0.00730 -0.02276
F7 -0.00038 -0.00540 -0.00129
F8 0.00125 -0.00105 -0.00062
F9 -0.00039 0.00019 -0.00193
F10 -0.00125 -0.01104 0.00086
F11 0.00930 0.00292 0.00246
F12 0.00004 -0.00588 0.00701
F13 -0.00105 0.00500 -0.00061
F14 0.00242 0.00007 0.00026
F15 0.00002 0.00139 0.00608
F16 0.00009 0.00243 0.00180
F17 -0.00667 0.00284 0.00105
F18 0.00160 0.00121 -0.00265
F19 0.00027 -0.00238 -0.00240
F20 -0.00025 -0.00055 -0.00050
F21 0.00026 -0.00268 0.00665
F22 0.00071 -0.01016 0.00113
F23 -0.01234 0.00341 0.00207
F24 -0.00018 -0.00075 0.00325
K1 -0.00021 0.00394 0.00094
K2 -0.00021 -0.00221 -0.00063
K3 0.00164 -0.00343 -0.00132
K4 -0.00106 0.00139 -0.00065
K5 -0.00011 0.00641 -0.00048
K6 0.00027 0.00010 0.00161
K7 -0.00131 -0.00565 -0.00072
K8 0.00097 0.00189 -0.00089
Mn1 -0.00113 -0.00176 0.02049
Co1 -0.00339 0.00097 -0.00281
Co2 0.00199 -0.00009 0.00931
Cu1 -0.00174 0.01887 -0.01112
Cu2 0.00376 0.02627 -0.01099
Zn1 0.00191 0.00111 -0.00393
Zn2 -0.00074 0.00189 0.00027
Pt1 0.00165 0.00091 -0.01258

F5 moved by 0.01500 0.00000 0.00000
F1 0.00110 0.00185 -0.00071
F2 -0.00450 -0.00158 0.00084
F3 0.00004 -0.00076 0.00102
F4 0.00564 -0.00834 -0.00001
F5 -0.22151 -0.00005 -0.00114
F6 0.00486 -0.00168 -0.01611
F7 -0.00042 -0.00540 -0.00040
F8 0.00316 -0.00038 -0.00019
F9 0.00093 0.00103 -0.01597
F10 0.00036 -0.02085 -0.00021
F11 -0.00496 0.00034 0.00001
F12 0.00004 -0.00131 0.00131
F13 -0.00103 0.00658 0.00116
F14 0.00423 -0.00058 0.00241
F15 -0.00004 0.00211 0.00881
F16 0.00176 0.02043 0.00089
F17 0.00340 -0.00021 -0.00101
F18 0.00321 0.00084 0.01093
F19 0.00022 -0.00251 -0.00017
F20 -0.00196 0.00013 -0.00015
F21 0.00538 -0.00020 0.01174
F22 0.00641 0.00786 -0.00028
F23 0.00236 0.00071 -0.00021
F24 -0.00022 0.00110 0.00103
K1 0.00249 0.00557 0.00139
K2 0.00233 -0.00070 -0.00149
K3 0.00303 -0.00569 -0.00008
K4 0.00341 -0.00075 -0.00039
K5 -0.00219 0.00841 -0.00033
K6 -0.00157 0.00199 0.00112
K7 -0.00201 -0.00821 0.00014
K8 -0.00259 -0.00066 -0.00006
Mn1 -0.00111 0.00062 0.01253
Co1 -0.00344 0.00025 0.00064
Co2 0.00209 0.00043 0.00280
Cu1 0.11867 0.00026 -0.00347
Cu2 0.00404 0.00826 0.00213
Zn1 0.00204 -0.00101 -0.00723
Zn2 -0.00064 -0.00707 0.00140
Pt1 0.06698 -0.00084 -0.01261

F5 moved by -0.01500 0.00000 0.00000
F1 0.00106 0.00535 0.00106
F2 -0.00073 -0.00152 0.00080
F3 0.00010 0.00157 0.00148
F4 -0.00620 0.02618 -0.00004
F5 0.24398 0.00004 0.00060
F6 -0.00833 -0.00185 0.01205
F7 -0.00034 -0.00528 -0.00031
F8 -0.00122 -0.00033 -0.00040
F9 -0.00165 0.00069 0.00979
F10 -0.00286 0.00760 -0.00037
F11 -0.00481 -0.00025 0.00002
F12 0.00012 0.00086 0.00250
F13 -0.00107 0.00256 -0.00074
F14 0.00019 -0.00062 0.00237
F15 0.00006 -0.00025 0.00770
F16 -0.00151 -0.00783 0.00046
F17 -0.03073 -0.00022 -0.00185
F18 -0.00007 0.00060 -0.01440
F19 0.00029 -0.00213 -0.00037
F20 0.00207 0.00013 -0.00029
F21 -0.00477 -0.00081 -0.01608
F22 -0.00502 -0.02526 -0.00025
F23 0.00136 0.00030 -0.00020
F24 -0.00016 -0.00121 0.00074
K1 -0.00406 0.00614 0.00062
K2 -0.00373 0.00012 -0.00058
K3 -0.00288 -0.00620 -0.00072
K4 -0.00331 -0.00132 0.00033
K5 0.00319 0.00830 -0.00037
K6 0.00310 0.00192 0.00122
K7 0.00270 -0.00796 0.00022
K8 0.00277 -0.00043 -0.00009
Mn1 -0.00139 -0.00100 0.00541
Co1 -0.00345 -0.00130 -0.00689
Co2 0.00177 0.00178 0.01032
Cu1 -0.10765 -0.00019 -0.00762
Cu2 0.00371 -0.00809 0.00139
Zn1 0.00187 0.00057 0.00070
Zn2 -0.00090 0.00973 0.00188
Pt1 -0.07150 -0.00039 -0.01000

F5 moved by -0.00669 0.01343 0.00001
F1 0.00058 0.00435 0.00113
F2 -0.00168 -0.00161 0.00052
F3 -0.00037 0.00181 0.00106
F4 -0.01112 0.02314 -0.00015
F5 0.11783 -0.02612 0.00030
F6 -0.00464 -0.00401 0.00436
F7 -0.00040 -0.00529 -0.00084
F8 0.00006 -0.00002 -0.00005
F9 -0.00096 0.00004 0.00258
F10 -0.00453 0.00004 -0.00030
F11 -0.00393 0.00172 0.00000
F12 -0.00038 0.00112 0.00247
F13 -0.00055 0.00364 0.00033
F14 0.00125 -0.00024 0.00269
F15 0.00054 0.00133 0.00824
F16 0.00190 0.00053 0.00055
F17 -0.02161 -0.00666 -0.00161
F18 0.00087 -0.00003 -0.00729
F19 0.00028 -0.00232 -0.00089
F20 0.00088 0.00014 -0.00055
F21 -0.00181 -0.00266 -0.00846
F22 0.00633 -0.00996 -0.00019
F23 0.00085 0.00222 -0.00019
F24 0.00036 0.00034 0.00059
K1 -0.00189 0.00680 0.00184
K2 -0.00176 0.00071 -0.00175
K3 -0.00163 -0.00527 -0.00141
K4 -0.00185 -0.00028 0.00116
K5 0.00148 0.00815 0.00011
K6 0.00156 0.00182 0.00062
K7 0.00162 -0.00819 -0.00038
K8 0.00151 -0.00067 0.00041
Mn1 -0.00079 -0.00054 0.00751
Co1 -0.00290 -0.00100 -0.00492
Co2 0.00134 0.00134 0.00810
Cu1 -0.05059 0.01605 -0.00660
Cu2 0.00485 -0.00782 0.00156
Zn1 0.00139 0.00014 -0.00141
Zn2 -0.00207 0.00071 0.00178
Pt1 -0.03000 0.00653 -0.01080

F5 moved by 0.00669 -0.01343 -0.00001
F1 0.00158 0.00286 -0.00076
F2 -0.00354 -0.00150 0.00112
F3 0.00051 -0.00100 0.00145
F4 0.01097 -0.00530 0.00011
F5 -0.08933 0.02607 -0.00049
F6 0.00115 0.00051 -0.00797
F7 -0.00037 -0.00539 0.00013
F8 0.00186 -0.00070 -0.00057
F9 0.00019 0.00167 -0.00896
F10 0.00186 -0.01341 -0.00028
F11 -0.00587 -0.00166 0.00003
F12 0.00054 -0.00157 0.00133
F13 -0.00155 0.00548 0.00008
F14 0.00316 -0.00094 0.00212
F15 -0.00052 0.00052 0.00825
F16 -0.00173 0.01227 0.00079
F17 -0.00650 0.00625 -0.00125
F18 0.00222 0.00147 0.00401
F19 0.00026 -0.00230 0.00035
F20 -0.00075 0.00014 0.00010
F21 0.00243 0.00168 0.00370
F22 -0.00489 -0.00786 -0.00033
F23 0.00289 -0.00119 -0.00022
F24 -0.00074 -0.00046 0.00120
K1 0.00029 0.00499 0.00011
K2 0.00033 -0.00121 -0.00025
K3 0.00176 -0.00667 0.00056
K4 0.00193 -0.00185 -0.00117
K5 -0.00045 0.00861 -0.00083
K6 -0.00001 0.00213 0.00176
K7 -0.00092 -0.00803 0.00071
K8 -0.00131 -0.00047 -0.00054
Mn1 -0.00174 0.00015 0.01037
Co1 -0.00397 -0.00005 -0.00131
Co2 0.00254 0.00087 0.00501
Cu1 0.04959 -0.01547 -0.00479
Cu2 0.00290 0.00796 0.00196
Zn1 0.00250 -0.00057 -0.00504
Zn2 0.00053 0.00201 0.00150
Pt1 0.03220 -0.00802 -0.01193

F5 moved by 0.00000 -0.00674 0.01340
F1 0.00086 0.00447 0.00087
F2 -0.00233 -0.00184 0.00255
F3 0.00029 -0.00009 0.00149
F4 0.00404 0.00557 -0.00226
F5 0.01429 0.01314 -0.02478
F6 -0.00983 -0.00081 0.00368
F7 -0.00034 -0.00597 0.00071
F8 0.00133 -0.00025 0.00057
F9 -0.00276 0.00124 -0.00290
F10 -0.00003 -0.00687 -0.00118
F11 -0.00533 -0.00085 -0.00061
F12 0.00025 -0.00061 0.00178
F13 -0.00083 0.00554 0.00096
F14 0.00192 -0.00046 0.00325
F15 -0.00020 0.00047 0.00825
F16 -0.00113 0.00617 -0.00022
F17 -0.01399 0.00304 -0.00805
F18 0.00363 0.00105 -0.00152
F19 0.00029 -0.00347 0.00120
F20 -0.00023 -0.00018 0.00145
F21 0.00781 0.00064 0.00395
F22 -0.00332 -0.01187 -0.00255
F23 0.00225 -0.00040 -0.00085
F24 -0.00040 -0.00054 0.00120
K1 -0.00129 0.00662 0.00113
K2 -0.00054 -0.00169 0.00034
K3 -0.00011 -0.00727 0.00096
K4 0.00061 -0.00061 0.00039
K5 0.00082 0.00896 -0.00061
K6 0.00063 0.00151 0.00137
K7 0.00047 -0.00855 0.00034
K8 -0.00019 -0.00001 -0.00031
Mn1 -0.00091 -0.00005 0.00549
Co1 -0.00313 -0.00054 -0.00505
Co2 0.00156 0.00105 0.00459
Cu1 0.00021 -0.00793 0.01006
Cu2 0.00338 0.00224 0.00271
Zn1 0.00167 -0.00012 -0.00685
Zn2 -0.00018 0.00351 0.00260
Pt1 0.00078 -0.00425 -0.00406

F5 moved by 0.00000 0.00674 -0.01340
F1 0.00130 0.00274 -0.00050
F2 -0.00290 -0.00129 -0.00092
F3 -0.00014 0.00090 0.00098
F4 -0.00455 0.01277 0.00218
F5 0.01568 -0.01313 0.02470
F6 0.00657 -0.00277 -0.00738
F7 -0.00045 -0.00471 -0.00142
F8 0.00060 -0.00047 -0.00118
F9 0.00190 0.00049 -0.00351
F10 -0.00256 -0.00661 0.00062
F11 -0.00442 0.00090 0.00063
F12 -0.00009 0.00017 0.00207
F13 -0.00127 0.00359 -0.00055
F14 0.00249 -0.00073 0.00154
F15 0.00021 0.00137 0.00822
F16 0.00129 0.00664 0.00156
F17 -0.01430 -0.00346 0.00519
F18 -0.00063 0.00038 -0.00172
F19 0.00026 -0.00116 -0.00174
F20 0.00036 0.00047 -0.00190
F21 -0.00697 -0.00162 -0.00861
F22 0.00476 -0.00599 0.00207
F23 0.00145 0.00143 0.00045
F24 0.00003 0.00042 0.00060
K1 -0.00032 0.00527 0.00069
K2 -0.00090 0.00107 -0.00243
K3 0.00024 -0.00457 -0.00174
K4 -0.00055 -0.00165 -0.00024
K5 0.00019 0.00780 -0.00013
K6 0.00092 0.00245 0.00102
K7 0.00025 -0.00766 -0.00002
K8 0.00040 -0.00112 0.00021
Mn1 -0.00165 -0.00032 0.01242
Co1 -0.00372 -0.00053 -0.00121
Co2 0.00234 0.00118 0.00853
Cu1 -0.00416 0.00799 -0.02155
Cu2 0.00436 -0.00216 0.00080
Zn1 0.00220 -0.00032 0.00037
Zn2 -0.00136 -0.00078 0.00068
Pt1 0.00311 0.00300 -0.01872

F6 moved by 0.01500 0.00000 0.00000
F1 -0.00129 0.00401 0.00038
F2 0.00259 -0.00149 0.00688
F3 -0.00035 0.00043 0.00133
F4 -0.00257 0.00984 -0.00018
F5 0.02148 0.00007 -0.00911
F6 -0.02866 -0.00221 -0.00256
F7 0.00093 -0.00536 -0.00038
F8 0.00092 0.00039 -0.00031
F9 0.00005 0.00088 -0.00317
F10 -0.00043 -0.00672 -0.00024
F11 -0.00489 0.00080 0.00019
F12 0.00019 -0.00017 0.00198
F13 0.00005 0.00454 0.00019
F14 0.00668 -0.00069 -0.00396
F15 0.00082 0.00087 0.00823
F16 0.00100 0.00638 0.00072
F17 -0.00856 -0.00023 0.00773
F18 0.00455 0.00066 -0.00155
F19 -0.00214 -0.00261 -0.00017
F20 -0.00001 -0.00065 -0.00029
F21 -0.00039 -0.00052 -0.00216
F22 -0.00162 -0.00964 -0.00046
F23 0.00178 -0.00021 -0.00027
F24 -0.00012 -0.00011 0.00093
K1 -0.00087 0.00835 0.00117
K2 -0.00073 0.00037 -0.00019
K3 -0.00058 -0.00892 -0.00026
K4 -0.00002 -0.00094 -0.00010
K5 0.00185 0.00705 -0.00058
K6 0.00074 0.00125 0.00036
K7 0.00071 -0.00587 0.00005
K8 0.00013 -0.00059 0.00000
Mn1 0.00631 -0.00018 0.01091
Co1 -0.00365 -0.00069 -0.00307
Co2 -0.00416 0.00113 0.00671
Cu1 0.00956 0.00004 -0.00704
Cu2 0.00398 -0.00012 0.00164
Zn1 0.00209 -0.00010 -0.00320
Zn2 -0.00081 0.00154 0.00156
Pt1 -0.00457 -0.00061 -0.01165

F6 moved by -0.01500 0.00000 0.00000
F1 0.00345 0.00328 0.00002
F2 -0.00782 -0.00162 -0.00539
F3 0.00050 0.00039 0.00118
F4 0.00204 0.00861 0.00009
F5 0.00829 -0.00003 0.00920
F6 0.02511 -0.00141 -0.00157
F7 -0.00170 -0.00531 -0.00034
F8 0.00100 -0.00111 -0.00030
F9 -0.00082 0.00085 -0.00321
F10 -0.00213 -0.00670 -0.00032
F11 -0.00485 -0.00073 -0.00015
F12 -0.00002 -0.00026 0.00187
F13 -0.00215 0.00457 0.00022
F14 -0.00228 -0.00050 0.00862
F15 -0.00081 0.00097 0.00823
F16 -0.00081 0.00639 0.00063
F17 -0.01961 -0.00020 -0.01038
F18 -0.00146 0.00078 -0.00171
F19 0.00268 -0.00211 -0.00034
F20 0.00013 0.00092 -0.00016
F21 0.00106 -0.00050 -0.00247
F22 0.00305 -0.00834 -0.00011
F23 0.00191 0.00123 -0.00013
F24 -0.00027 -0.00003 0.00086
K1 -0.00086 0.00339 0.00090
K2 -0.00069 -0.00101 -0.00192
K3 0.00060 -0.00297 -0.00049
K4 0.00009 -0.00107 -0.00001
K5 -0.00066 0.00986 -0.00015
K6 0.00080 0.00268 0.00202
K7 0.00013 -0.01045 0.00028
K8 0.00008 -0.00053 -0.00012
Mn1 -0.00880 -0.00020 0.00760
Co1 -0.00322 -0.00040 -0.00318
Co2 0.00804 0.00108 0.00644
Cu1 -0.01252 0.00000 -0.00476
Cu2 0.00376 0.00018 0.00185
Zn1 0.00181 -0.00030 -0.00328
Zn2 -0.00073 0.00123 0.00170
Pt1 0.00765 -0.00064 -0.01113

F6 moved by -0.00669 0.01343 0.00001
F1 0.00226 0.00869 0.00641
F2 -0.00472 -0.00359 -0.00191
F3 0.00028 0.00053 0.00056
F4 0.00087 0.01530 -0.00563
F5 0.01208 -0.00224 0.00388
F6 0.00987 -0.02484 -0.00265
F7 -0.00095 -0.00508 -0.00095
F8 0.00229 0.00059 -0.00034
F9 -0.00054 0.00121 -0.00266
F10 -0.00162 -0.00706 0.00028
F11 -0.00321 0.00106 0.00004
F12 0.00010 0.00188 0.00201
F13 -0.00158 0.00475 0.00077
F14 -0.00009 -0.00258 0.00529
F15 -0.00035 0.00134 0.00878
F16 -0.00034 0.00651 0.00017
F17 -0.01661 -0.00240 -0.00556
F18 0.00021 -0.00032 -0.00161
F19 0.00125 0.00237 -0.00654
F20 -0.00121 0.00178 -0.00019
F21 0.00064 -0.00095 -0.00275
F22 0.00162 -0.00283 0.00613
F23 0.00022 0.00216 -0.00014
F24 -0.00029 0.00236 0.00091
K1 0.00131 0.00472 0.00090
K2 0.00009 -0.00066 -0.00239
K3 -0.00231 -0.00524 -0.00032
K4 0.00004 -0.00102 0.00090
K5 -0.00129 0.00999 -0.00040
K6 -0.00001 0.00227 0.00060
K7 0.00237 -0.00917 0.00029
K8 0.00012 -0.00052 0.00090
Mn1 -0.00460 0.00679 0.00931
Co1 -0.00340 -0.00415 -0.00343
Co2 0.00466 0.00203 0.00624
Cu1 -0.00639 0.00566 -0.00573
Cu2 0.00374 -0.00343 0.00217
Zn1 0.00196 -0.00380 -0.00287
Zn2 -0.00069 -0.00249 0.00111
Pt1 0.00425 0.00036 -0.01151

F6 moved by 0.00669 -0.01343 -0.00001
F1 -0.00013 -0.00149 -0.00617
F2 -0.00044 0.00046 0.00354
F3 -0.00013 0.00028 0.00197
F4 -0.00143 0.00303 0.00570
F5 0.01782 0.00224 -0.00402
F6 -0.01337 0.02132 -0.00126
F7 0.00017 -0.00561 0.00023
F8 -0.00036 -0.00131 -0.00027
F9 -0.00024 0.00052 -0.00374
F10 -0.00094 -0.00639 -0.00084
F11 -0.00654 -0.00100 -0.00001
F12 0.00005 -0.00233 0.00184
F13 -0.00052 0.00439 -0.00037
F14 0.00443 0.00141 -0.00049
F15 0.00036 0.00051 0.00771
F16 0.00054 0.00628 0.00119
F17 -0.01165 0.00202 0.00270
F18 0.00288 0.00176 -0.00166
F19 -0.00069 -0.00700 0.00588
F20 0.00133 -0.00150 -0.00027
F21 0.00003 -0.00007 -0.00190
F22 -0.00016 -0.01502 -0.00651
F23 0.00348 -0.00114 -0.00024
F24 -0.00007 -0.00248 0.00088
K1 -0.00310 0.00714 0.00117
K2 -0.00151 0.00001 0.00028
K3 0.00242 -0.00662 -0.00043
K4 0.00005 -0.00099 -0.00101
K5 0.00234 0.00680 -0.00033
K6 0.00155 0.00167 0.00178
K7 -0.00144 -0.00728 0.00004
K8 0.00009 -0.00060 -0.00103
Mn1 0.00209 -0.00717 0.00919
Co1 -0.00346 0.00310 -0.00280
Co2 -0.00078 0.00018 0.00689
Cu1 0.00342 -0.00562 -0.00616
Cu2 0.00401 0.00352 0.00131
Zn1 0.00191 0.00337 -0.00360
Zn2 -0.00086 0.00520 0.00213
Pt1 -0.00117 -0.00162 -0.01124

F6 moved by 0.00000 -0.00674 0.01340
F1 0.00119 0.01537 0.00118
F2 0.01062 -0.00058 0.00517
F3 0.00007 -0.00068 0.01153
F4 -0.00046 -0.02522 0.00832
F5 0.00211 0.00104 0.00546
F6 -0.00187 0.00914 -0.14600
F7 -0.00034 -0.00699 -0.00025
F8 0.00007 -0.00100 -0.00040
F9 -0.00033 0.00113 0.00051
F10 -0.00129 -0.00371 -0.00046
F11 -0.00611 -0.00049 0.00002
F12 0.00003 -0.00159 -0.00161
F13 -0.00110 0.00583 -0.00010
F14 -0.01113 0.00046 0.00758
F15 0.00001 0.00170 0.01346
F16 0.00012 0.00527 0.00086
F17 -0.00139 0.00087 0.00514
F18 0.00145 0.00121 -0.00641
F19 0.00042 -0.01836 0.00726
F20 0.00096 -0.00057 -0.00050
F21 0.00040 -0.00115 -0.00700
F22 0.00058 0.01743 0.00206
F23 0.00304 0.00005 -0.00005
F24 -0.00015 -0.00102 -0.00352
K1 -0.00213 0.00662 0.00579
K2 0.00046 -0.00164 -0.00433
K3 0.00100 -0.00629 0.00411
K4 -0.00019 0.00028 -0.00414
K5 0.00140 0.00870 0.00451
K6 -0.00040 0.00063 -0.00206
K7 -0.00022 -0.00888 0.00473
K8 0.00029 0.00083 -0.00431
Mn1 -0.00025 -0.00352 0.06410
Co1 -0.00335 -0.00218 -0.00286
Co2 0.00208 0.00071 0.00673
Cu1 -0.00211 -0.00211 0.03654
Cu2 0.00398 0.00778 -0.00035
Zn1 0.00190 0.00529 -0.00239
Zn2 -0.00085 -0.00282 0.00182
Pt1 0.00152 -0.00157 -0.01013

F6 moved by 0.00000 0.00674 -0.01340
F1 0.00098 -0.00816 -0.00070
F2 -0.01596 -0.00256 -0.00351
F3 0.00008 0.00146 -0.00897
F4 -0.00008 0.04252 -0.00819
F5 0.02736 -0.00096 -0.00561
F6 -0.00135 -0.01245 0.14421
F7 -0.00043 -0.00369 -0.00045
F8 0.00185 0.00029 -0.00020
F9 -0.00044 0.00060 -0.00687
F10 -0.00126 -0.00972 -0.00012
F11 -0.00370 0.00054 -0.00001
F12 0.00013 0.00113 0.00533
F13 -0.00100 0.00327 0.00051
F14 0.01567 -0.00168 -0.00277
F15 0.00000 0.00016 0.00306
F16 0.00007 0.00752 0.00047
F17 -0.02643 -0.00125 -0.00797
F18 0.00163 0.00023 0.00311
F19 0.00011 0.01404 -0.00795
F20 -0.00083 0.00085 0.00005
F21 0.00027 0.00016 0.00180
F22 0.00084 -0.03468 -0.00264
F23 0.00073 0.00097 -0.00037
F24 -0.00023 0.00091 0.00527
K1 0.00048 0.00511 -0.00370
K2 -0.00189 0.00101 0.00218
K3 -0.00093 -0.00563 -0.00482
K4 0.00029 -0.00231 0.00400
K5 -0.00032 0.00814 -0.00521
K6 0.00195 0.00333 0.00441
K7 0.00100 -0.00742 -0.00435
K8 -0.00010 -0.00196 0.00416
Mn1 -0.00243 0.00272 -0.05229
Co1 -0.00352 0.00109 -0.00340
Co2 0.00180 0.00152 0.00634
Cu1 -0.00096 0.00239 -0.04351
Cu2 0.00377 -0.00753 0.00393
Zn1 0.00200 -0.00576 -0.00405
Zn2 -0.00069 0.00548 0.00148
Pt1 0.00156 0.00031 -0.01257

F7 moved by 0.01500 0.00000 0.00000
F1 0.00007 0.00364 -0.00066
F2 0.00280 -0.00981 0.00020
F3 0.00107 0.00037 0.00111
F4 0.00052 0.00904 -0.00006
F5 0.01487 -0.00002 -0.00003
F6 -0.00041 -0.00175 -0.00176
F7 -0.03202 -0.00519 -0.00061
F8 0.00653 -0.00741 -0.00004
F9 -0.00275 0.00068 -0.00328
F10 -0.00190 -0.00671 -0.00030
F11 -0.00490 -0.00062 -0.00063
F12 -0.00170 -0.00047 0.00140
F13 -0.00178 0.00446 0.00090
F14 0.00699 0.00622 0.00276
F15 -0.00191 0.00117 0.00874
F16 -0.00041 0.00639 0.00069
F17 -0.01407 -0.00024 -0.00140
F18 -0.00085 0.00127 -0.00200
F19 0.00366 -0.00229 -0.00028
F20 0.00592 0.00806 0.00005
F21 0.00161 -0.00045 -0.00243
F22 0.00163 -0.00882 -0.00020
F23 0.00183 0.00116 0.00047
F24 0.00116 -0.00005 0.00100
K1 0.00010 0.00576 -0.00048
K2 -0.00075 -0.00126 -0.00119
K3 0.00004 -0.00492 -0.00025
K4 0.00017 -0.00095 0.00223
K5 0.00062 0.00836 0.00149
K6 0.00084 0.00281 0.00137
K7 0.00041 -0.00898 -0.00006
K8 -0.00031 -0.00052 -0.00259
Mn1 -0.00735 -0.00011 0.00898
Co1 0.00808 -0.00191 -0.00151
Co2 0.01387 0.00254 0.00514
Cu1 -0.00272 0.00003 -0.00571
Cu2 0.00390 0.00007 0.00203
Zn1 -0.00444 -0.00030 -0.00316
Zn2 -0.00098 0.00132 0.00140
Pt1 0.00257 -0.00061 -0.01125

F7 moved by -0.01500 0.00000 0.00000
F1 0.00208 0.00355 0.00103
F2 -0.00801 0.00651 0.00142
F3 -0.00093 0.00043 0.00136
F4 -0.00105 0.00917 0.00001
F5 0.01495 0.00006 -0.00011
F6 -0.00303 -0.00180 -0.00188
F7 0.03117 -0.00539 -0.00020
F8 -0.00463 0.00687 -0.00056
F9 0.00198 0.00099 -0.00299
F10 -0.00065 -0.00674 -0.00027
F11 -0.00485 0.00069 0.00065
F12 0.00186 -0.00001 0.00233
F13 -0.00032 0.00468 -0.00049
F14 -0.00259 -0.00758 0.00202
F15 0.00191 0.00072 0.00784
F16 0.00060 0.00640 0.00066
F17 -0.01411 -0.00018 -0.00145
F18 0.00395 0.00023 -0.00138
F19 -0.00313 -0.00234 -0.00026
F20 -0.00578 -0.00761 -0.00049
F21 -0.00095 -0.00056 -0.00229
F22 -0.00020 -0.00893 -0.00030
F23 0.00188 -0.00014 -0.00087
F24 -0.00154 -0.00006 0.00079
K1 -0.00151 0.00589 0.00270
K2 -0.00067 0.00062 -0.00094
K3 0.00010 -0.00690 -0.00050
K4 0.00004 -0.00107 -0.00244
K5 0.00024 0.00839 -0.00210
K6 0.00070 0.00113 0.00100
K7 0.00030 -0.00722 0.00040
K8 0.00040 -0.00060 0.00239
Mn1 0.00482 -0.00023 0.00893
Co1 -0.01493 0.00028 -0.00476
Co2 -0.00996 0.00013 0.00801
Cu1 -0.00026 0.00002 -0.00572
Cu2 0.00384 0.00005 0.00152
Zn1 0.00834 -0.00017 -0.00332
Zn2 -0.00056 0.00137 0.00184
Pt1 0.00052 -0.00065 -0.01149

F7 moved by -0.00669 0.01343 0.00001
F1 0.00192 0.01138 -0.00002
F2 -0.02096 0.00761 0.00126
F3 -0.00041 0.00042 0.00397
F4 -0.00063 0.01000 0.00050
F5 0.01489 0.00006 -0.00070
F6 -0.00232 -0.00152 -0.00337
F7 0.01373 -0.15853 -0.00003
F8 -0.01718 0.00792 -0.00143
F9 0.00069 0.00625 -0.02223
F10 -0.00101 -0.00769 -0.00034
F11 -0.00679 0.00025 0.00168
F12 0.00137 0.00357 0.01644
F13 -0.00124 0.01291 -0.00053
F14 0.01476 0.00153 0.00242
F15 0.00028 0.00484 0.02197
F16 0.00033 0.00560 0.00075
F17 -0.01408 -0.00017 -0.00208
F18 0.00305 0.00702 -0.02050
F19 -0.00127 -0.00640 -0.00039
F20 0.01372 0.00193 -0.00061
F21 -0.00023 -0.00024 -0.00411
F22 0.00033 -0.00797 0.00029
F23 0.00376 0.00015 0.00085
F24 -0.00075 0.00004 0.00300
K1 -0.00139 0.00978 0.00170
K2 -0.00225 -0.00263 -0.00101
K3 0.00167 -0.00914 -0.00048
K4 0.00055 0.00282 -0.00134
K5 0.00060 0.01225 -0.00121
K6 0.00248 -0.00134 0.00109
K7 -0.00147 -0.01072 0.00016
K8 -0.00020 0.00318 0.00089
Mn1 0.00168 -0.00157 0.00900
Co1 -0.01065 0.05938 0.00021
Co2 -0.00120 0.03879 0.01129
Cu1 -0.00094 -0.00069 -0.00449
Cu2 0.00394 0.00044 -0.00455
Zn1 0.00466 -0.00152 -0.00302
Zn2 -0.00077 0.00133 -0.00378
Pt1 0.00131 0.00065 -0.00116

F7 moved by 0.00669 -0.01343 -0.00001
F1 0.00029 -0.00417 0.00040
F2 0.01614 -0.01093 0.00035
F3 0.00056 0.00040 -0.00148
F4 0.00010 0.00822 -0.00053
F5 0.01496 -0.00002 0.00057
F6 -0.00111 -0.00200 -0.00027
F7 -0.01452 0.14670 -0.00043
F8 0.01874 -0.00847 0.00079
F9 -0.00144 -0.00452 0.01567
F10 -0.00154 -0.00575 -0.00025
F11 -0.00297 -0.00019 -0.00166
F12 -0.00116 -0.00404 -0.01246
F13 -0.00090 -0.00380 0.00096
F14 -0.01042 -0.00262 0.00239
F15 -0.00028 -0.00296 -0.00563
F16 -0.00014 0.00717 0.00061
F17 -0.01413 -0.00026 -0.00078
F18 -0.00001 -0.00560 0.01745
F19 0.00180 0.00178 -0.00015
F20 -0.01355 -0.00177 0.00016
F21 0.00088 -0.00079 -0.00061
F22 0.00109 -0.00979 -0.00082
F23 -0.00005 0.00088 -0.00126
F24 0.00035 -0.00018 -0.00120
K1 -0.00012 0.00186 0.00046
K2 0.00082 0.00199 -0.00111
K3 -0.00153 -0.00268 -0.00029
K4 -0.00039 -0.00485 0.00115
K5 0.00034 0.00452 0.00056
K6 -0.00094 0.00529 0.00131
K7 0.00217 -0.00548 0.00017
K8 0.00033 -0.00429 -0.00109
Mn1 -0.00427 0.00114 0.00890
Co1 0.00402 -0.05405 -0.00634
Co2 0.00480 -0.04176 0.00143
Cu1 -0.00204 0.00074 -0.00694
Cu2 0.00380 -0.00032 0.00805
Zn1 -0.00069 0.00113 -0.00346
Zn2 -0.00076 0.00137 0.00706
Pt1 0.00177 -0.00191 -0.02159

F7 moved by 0.00000 -0.00674 0.01340
F1 0.00023 -0.00034 -0.00131
F2 0.00426 -0.00372 -0.00145
F3 0.00008 0.00090 0.00065
F4 -0.00026 0.00913 0.00090
F5 0.01492 -0.00049 0.00105
F6 -0.00173 -0.00249 -0.00127
F7 -0.00058 0.07113 -0.02834
F8 0.00766 -0.00255 -0.00212
F9 -0.00026 -0.00949 0.01228
F10 -0.00128 -0.00691 0.00141
F11 -0.00486 0.00072 0.00061
F12 0.00008 0.00290 -0.00054
F13 -0.00026 0.00053 -0.00112
F14 -0.00338 -0.00231 0.00015
F15 0.00004 0.00417 0.00591
F16 0.00010 0.00622 0.00217
F17 -0.01408 -0.00073 -0.00031
F18 0.00094 -0.01079 0.01308
F19 0.00027 -0.00057 -0.00149
F20 -0.00735 -0.00209 -0.00221
F21 0.00026 -0.00113 -0.00165
F22 0.00071 -0.00888 0.00076
F23 0.00184 0.00120 0.00041
F24 -0.00023 0.00051 -0.00007
K1 -0.00171 0.00397 0.00209
K2 -0.00007 0.00088 -0.00138
K3 -0.00059 -0.00470 -0.00052
K4 0.00179 -0.00281 0.00003
K5 0.00193 0.00660 0.00023
K6 0.00006 0.00325 0.00099
K7 0.00113 -0.00677 0.00014
K8 -0.00191 -0.00219 -0.00033
Mn1 -0.00161 0.00049 0.01028
Co1 -0.00096 -0.02751 0.00582
Co2 -0.00032 -0.01697 0.01522
Cu1 -0.00151 0.00106 -0.00751
Cu2 0.00385 -0.00124 0.00104
Zn1 0.00219 0.00039 -0.00204
Zn2 -0.00075 0.00009 0.00081
Pt1 0.00137 0.00054 -0.02228

F7 moved by 0.00000 0.00674 -0.01340
F1 0.00194 0.00757 0.00171
F2 -0.00953 0.00066 0.00305
F3 0.00006 -0.00009 0.00185
F4 -0.00027 0.00908 -0.00095
F5 0.01494 0.00053 -0.00119
F6 -0.00171 -0.00104 -0.00240
F7 -0.00016 -0.08220 0.02750
F8 -0.00569 0.00180 0.00154
F9 -0.00052 0.01158 -0.01893
F10 -0.00128 -0.00650 -0.00198
F11 -0.00490 -0.00066 -0.00058
F12 0.00008 -0.00334 0.00429
F13 -0.00183 0.00858 0.00151
F14 0.00785 0.00116 0.00462
F15 -0.00002 -0.00232 0.01066
F16 0.00009 0.00652 -0.00083
F17 -0.01414 0.00031 -0.00255
F18 0.00212 0.01184 -0.01610
F19 0.00026 -0.00406 0.00095
F20 0.00743 0.00232 0.00178
F21 0.00040 0.00011 -0.00304
F22 0.00071 -0.00887 -0.00127
F23 0.00187 -0.00018 -0.00081
F24 -0.00015 -0.00063 0.00183
K1 0.00025 0.00767 0.00013
K2 -0.00136 -0.00153 -0.00076
K3 0.00072 -0.00711 -0.00021
K4 -0.00161 0.00080 -0.00027
K5 -0.00102 0.01013 -0.00083
K6 0.00150 0.00068 0.00136
K7 -0.00041 -0.00942 0.00021
K8 0.00204 0.00109 0.00010
Mn1 -0.00092 -0.00088 0.00763
Co1 -0.00595 0.02746 -0.01177
Co2 0.00417 0.01857 -0.00231
Cu1 -0.00148 -0.00101 -0.00393
Cu2 0.00389 0.00134 0.00249
Zn1 0.00171 -0.00082 -0.00444
Zn2 -0.00079 0.00263 0.00245
Pt1 0.00172 -0.00180 -0.00046

F8 moved by 0.01500 0.00000 0.00000
F1 0.00755 0.02222 -0.00055
F2 -0.00239 -0.00160 0.00078
F3 -0.00001 0.00146 0.00234
F4 -0.00032 0.01215 0.00119
F5 0.01711 0.00011 0.00038
F6 -0.00176 -0.00031 -0.00207
F7 0.00520 -0.02276 -0.00159
F8 -0.15482 -0.00084 -0.00008
F9 0.00561 0.00062 -0.02168
F10 -0.00129 -0.00648 -0.00005
F11 -0.00753 -0.00011 -0.00024
F12 0.00425 0.00091 0.01769
F13 0.00591 -0.01433 0.00087
F14 0.00254 -0.00065 0.00234
F15 0.00002 -0.00038 0.00794
F16 0.00006 0.00356 -0.00037
F17 -0.01619 -0.00012 -0.00107
F18 0.00149 -0.00060 -0.00268
F19 0.00799 0.01706 0.00049
F20 0.01066 0.00050 -0.00077
F21 0.00758 -0.00044 0.01634
F22 0.00067 -0.00953 -0.00030
F23 0.00473 0.00037 -0.00054
F24 0.00801 0.00018 -0.01936
K1 -0.00415 0.00564 0.00097
K2 -0.00390 -0.00018 -0.00103
K3 0.00428 -0.00581 -0.00041
K4 -0.00284 -0.00095 0.00007
K5 0.00511 0.00821 -0.00042
K6 0.00505 0.00226 0.00103
K7 -0.00269 -0.00806 0.00001
K8 0.00397 -0.00069 -0.00014
Mn1 -0.00117 -0.00996 0.00882
Co1 0.05346 -0.00265 0.00126
Co2 0.00217 0.01104 0.00704
Cu1 -0.00121 -0.00111 -0.01064
Cu2 0.00420 -0.00088 -0.00401
Zn1 0.03132 -0.00063 -0.00270
Zn2 -0.00059 0.00252 0.00730
Pt1 0.00190 0.00026 -0.00610

F8 moved by -0.01500 0.00000 0.00000
F1 -0.00536 -0.01472 0.00090
F2 -0.00283 -0.00153 0.00085
F3 0.00015 -0.00066 0.00015
F4 -0.00022 0.00606 -0.00123
F5 0.01273 -0.00007 -0.00053
F6 -0.00168 -0.00323 -0.00156
F7 -0.00596 0.01181 0.00084
F8 0.15558 0.00014 -0.00052
F9 -0.00636 0.00109 0.01502
F10 -0.00128 -0.00696 -0.00052
F11 -0.00223 0.00017 0.00025
F12 -0.00410 -0.00133 -0.01363
F13 -0.00806 0.02380 -0.00047
F14 0.00187 -0.00052 0.00245
F15 0.00000 0.00223 0.00854
F16 0.00013 0.00922 0.00171
F17 -0.01201 -0.00030 -0.00177
F18 0.00159 0.00204 -0.00059
F19 -0.00751 -0.02205 -0.00105
F20 -0.01040 -0.00023 0.00031
F21 -0.00697 -0.00058 -0.02140
F22 0.00077 -0.00822 -0.00021
F23 -0.00103 0.00067 0.00014
F24 -0.00846 -0.00031 0.02154
K1 0.00256 0.00602 0.00110
K2 0.00248 -0.00047 -0.00108
K3 -0.00414 -0.00596 -0.00028
K4 0.00292 -0.00105 -0.00016
K5 -0.00409 0.00849 -0.00026
K6 -0.00351 0.00174 0.00128
K7 0.00339 -0.00816 0.00031
K8 -0.00377 -0.00050 -0.00005
Mn1 -0.00136 0.00958 0.00908
Co1 -0.05300 0.00150 -0.00730
Co2 0.00171 -0.00883 0.00608
Cu1 -0.00179 0.00115 -0.00077
Cu2 0.00357 0.00100 0.00749
Zn1 -0.03353 0.00026 -0.00392
Zn2 -0.00097 0.00018 -0.00405
Pt1 0.00121 -0.00151 -0.01661

F8 moved by -0.00669 0.01343 0.00001
F1 0.00583 0.00060 0.00055
F2 -0.00268 0.00071 0.00078
F3 0.00061 0.00089 0.00075
F4 0.00034 0.00765 0.00008
F5 0.01392 0.00031 0.00001
F6 -0.00104 -0.00114 -0.00172
F7 -0.00912 0.00727 0.00052
F8 0.06953 -0.03056 -0.00125
F9 -0.00341 -0.00098 0.00521
F10 -0.00130 -0.00680 -0.00102
F11 -0.00366 -0.00023 -0.00020
F12 -0.00183 -0.00255 -0.00552
F13 -0.01115 0.01930 -0.00045
F14 0.00189 0.00168 0.00240
F15 -0.00058 0.00259 0.00827
F16 -0.00042 0.00766 0.00175
F17 -0.01314 -0.00041 -0.00185
F18 0.00097 0.00249 -0.00108
F19 0.00426 -0.00504 -0.00026
F20 -0.00435 -0.00218 -0.00062
F21 -0.00300 -0.00286 -0.01107
F22 0.00077 -0.00861 -0.00096
F23 0.00049 0.00086 0.00018
F24 -0.00386 -0.00279 0.01008
K1 0.00071 0.00572 0.00170
K2 0.00080 -0.00054 -0.00038
K3 -0.00190 -0.00455 -0.00155
K4 0.00127 -0.00116 -0.00085
K5 -0.00167 0.00926 0.00132
K6 -0.00110 0.00199 0.00361
K7 0.00178 -0.00816 -0.00053
K8 -0.00159 -0.00044 -0.00229
Mn1 -0.00295 -0.00190 0.00906
Co1 -0.02740 0.01165 -0.00378
Co2 0.00330 -0.00916 0.00637
Cu1 -0.00219 0.00048 -0.00341
Cu2 0.00326 0.00053 0.00448
Zn1 -0.01290 0.00869 -0.00365
Zn2 -0.00036 0.00091 -0.00077
Pt1 0.00190 -0.00120 -0.01382

F8 moved by 0.00669 -0.01343 -0.00001
F1 -0.00367 0.00651 -0.00018
F2 -0.00250 -0.00382 0.00085
F3 -0.00047 -0.00008 0.00174
F4 -0.00087 0.01056 -0.00012
F5 0.01592 -0.00026 -0.00014
F6 -0.00241 -0.00240 -0.00194
F7 0.00863 -0.01817 -0.00124
F8 -0.06778 0.02974 0.00059
F9 0.00261 0.00274 -0.01156
F10 -0.00125 -0.00664 0.00045
F11 -0.00610 0.00029 0.00022
F12 0.00197 0.00213 0.00932
F13 0.00875 -0.00990 0.00085
F14 0.00248 -0.00287 0.00239
F15 0.00059 -0.00074 0.00820
F16 0.00061 0.00512 -0.00041
F17 -0.01506 -0.00001 -0.00099
F18 0.00211 -0.00105 -0.00216
F19 -0.00372 0.00052 -0.00028
F20 0.00450 0.00246 0.00019
F21 0.00369 0.00180 0.00637
F22 0.00065 -0.00915 0.00044
F23 0.00322 0.00017 -0.00060
F24 0.00351 0.00263 -0.00830
K1 -0.00231 0.00592 0.00037
K2 -0.00221 -0.00008 -0.00174
K3 0.00203 -0.00711 0.00095
K4 -0.00120 -0.00087 0.00074
K5 0.00269 0.00734 -0.00192
K6 0.00263 0.00207 -0.00133
K7 -0.00106 -0.00803 0.00086
K8 0.00181 -0.00079 0.00208
Mn1 0.00042 0.00152 0.00885
Co1 0.02164 -0.01244 -0.00250
Co2 0.00059 0.01136 0.00675
Cu1 -0.00079 -0.00043 -0.00804
Cu2 0.00448 -0.00042 -0.00094
Zn1 0.01584 -0.00934 -0.00285
Zn2 -0.00118 0.00179 0.00407
Pt1 0.00118 -0.00006 -0.00895

F8 moved by 0.00000 -0.00674 0.01340
F1 -0.00263 0.00115 -0.00215
F2 -0.00264 -0.00275 0.00014
F3 -0.00013 -0.00006 0.00184
F4 0.00002 0.01109 0.00094
F5 0.01503 0.00016 0.00082
F6 -0.00207 -0.00245 -0.00195
F7 0.00305 -0.00881 -0.00287
F8 0.00151 0.01412 -0.02910
F9 -0.00718 0.00205 0.00176
F10 -0.00118 -0.00830 0.00107
F11 -0.00468 -0.00008 0.00230
F12 0.00535 0.00115 0.00691
F13 0.00272 0.00082 -0.00200
F14 0.00234 -0.00167 0.00170
F15 0.00026 0.00029 0.00854
F16 -0.00017 0.00775 0.00149
F17 -0.01416 -0.00039 0.00036
F18 0.00189 0.00005 -0.00120
F19 -0.00305 -0.00458 -0.00306
F20 -0.00024 0.00054 -0.00221
F21 0.00687 0.00060 0.00376
F22 0.00063 -0.01055 0.00150
F23 0.00155 0.00066 0.00093
F24 -0.00781 0.00115 0.00669
K1 -0.00077 0.00652 0.00069
K2 -0.00090 0.00043 -0.00149
K3 0.00010 -0.00768 0.00146
K4 -0.00006 -0.00165 0.00017
K5 0.00065 0.00927 -0.00031
K6 0.00079 0.00439 -0.00044
K7 0.00031 -0.00872 0.00047
K8 0.00018 -0.00293 0.00090
Mn1 -0.00047 0.00262 0.01020
Co1 -0.00187 -0.00469 0.00761
Co2 0.00131 0.00446 0.00758
Cu1 -0.00188 -0.00002 -0.00934
Cu2 0.00344 -0.00013 -0.00210
Zn1 0.00213 -0.00481 0.00572
Zn2 -0.00015 0.00146 -0.00230
Pt1 0.00188 -0.00044 -0.01498

F8 moved by 0.00000 0.00674 -0.01340
F1 0.00480 0.00597 0.00256
F2 -0.00259 -0.00035 0.00150
F3 0.00028 0.00087 0.00066
F4 -0.00055 0.00713 -0.00099
F5 0.01481 -0.00012 -0.00096
F6 -0.00139 -0.00110 -0.00172
F7 -0.00383 -0.00181 0.00213
F8 0.00058 -0.01477 0.02842
F9 0.00654 -0.00037 -0.00813
F10 -0.00136 -0.00514 -0.00164
F11 -0.00508 0.00017 -0.00228
F12 -0.00508 -0.00157 -0.00308
F13 -0.00482 0.00823 0.00245
F14 0.00207 0.00048 0.00309
F15 -0.00025 0.00157 0.00797
F16 0.00036 0.00503 -0.00015
F17 -0.01405 -0.00005 -0.00321
F18 0.00120 0.00139 -0.00209
F19 0.00360 0.00004 0.00248
F20 0.00035 -0.00027 0.00177
F21 -0.00633 -0.00165 -0.00846
F22 0.00077 -0.00721 -0.00202
F23 0.00216 0.00037 -0.00134
F24 0.00728 -0.00123 -0.00492
K1 -0.00081 0.00512 0.00140
K2 -0.00052 -0.00106 -0.00065
K3 0.00003 -0.00411 -0.00216
K4 0.00014 -0.00037 -0.00030
K5 0.00036 0.00720 -0.00012
K6 0.00075 -0.00026 0.00259
K7 0.00039 -0.00747 -0.00012
K8 0.00003 0.00179 -0.00106
Mn1 -0.00206 -0.00300 0.00770
Co1 -0.00552 0.00367 -0.01394
Co2 0.00257 -0.00224 0.00553
Cu1 -0.00108 0.00009 -0.00209
Cu2 0.00429 0.00023 0.00561
Zn1 0.00213 0.00437 -0.01219
Zn2 -0.00136 0.00123 0.00558
Pt1 0.00118 -0.00080 -0.00776

F9 moved by 0.01500 0.00000 0.00000
F1 -0.00144 0.00401 0.00038
F2 -0.00276 -0.00217 0.00090
F3 0.00039 0.00038 0.00119
F4 0.00057 0.00911 -0.00001
F5 0.01619 0.00002 -0.00273
F6 -0.00129 -0.00173 -0.00175
F7 -0.00275 -0.00527 -0.00023
F8 0.00693 -0.00074 -0.00807
F9 -0.02173 0.00194 -0.00433
F10 -0.00229 -0.00670 -0.00034
F11 -0.00493 -0.00051 -0.00012
F12 -0.00157 0.00050 0.00144
F13 0.00011 0.00451 0.00024
F14 0.00220 0.00013 0.00237
F15 0.00012 0.00089 0.00824
F16 -0.00092 0.00645 0.00069
F17 -0.01244 -0.00023 0.00151
F18 -0.00196 0.00073 -0.00121
F19 0.00161 -0.00224 -0.00025
F20 0.00540 0.00002 0.00733
F21 0.00324 -0.00051 -0.00231
F22 0.00157 -0.00887 -0.00030
F23 0.00181 0.00109 -0.00014
F24 0.00075 -0.00006 0.00083
K1 -0.00079 0.00594 0.00087
K2 -0.00079 -0.00224 -0.00059
K3 0.00015 -0.00533 0.00027
K4 0.00160 -0.00052 0.00030
K5 0.00048 0.00815 -0.00014
K6 0.00053 0.00415 0.00075
K7 0.00029 -0.00867 -0.00056
K8 0.00093 -0.00173 -0.00051
Mn1 -0.00142 -0.00040 0.00893
Co1 0.00686 -0.00184 -0.00333
Co2 0.00198 0.00107 0.00651
Cu1 -0.00544 0.00001 -0.00569
Cu2 0.00380 0.00011 0.00185
Zn1 -0.00427 -0.00022 -0.00335
Zn2 -0.00089 0.00131 0.00170
Pt1 0.01019 -0.00056 -0.01023

F9 moved by -0.01500 0.00000 0.00000
F1 0.00361 0.00310 -0.00006
F2 -0.00247 -0.00093 0.00075
F3 -0.00024 0.00041 0.00129
F4 -0.00110 0.00910 -0.00004
F5 0.01361 0.00002 0.00249
F6 -0.00216 -0.00182 -0.00191
F7 0.00198 -0.00530 -0.00053
F8 -0.00504 0.00002 0.00767
F9 0.02092 -0.00005 -0.00231
F10 -0.00027 -0.00684 -0.00024
F11 -0.00483 0.00058 0.00013
F12 0.00175 -0.00095 0.00237
F13 -0.00221 0.00462 0.00019
F14 0.00222 -0.00132 0.00244
F15 -0.00011 0.00098 0.00826
F16 0.00111 0.00644 0.00066
F17 -0.01574 -0.00019 -0.00448
F18 0.00505 0.00071 -0.00208
F19 -0.00107 -0.00240 -0.00028
F20 -0.00524 0.00025 -0.00757
F21 -0.00257 -0.00051 -0.00240
F22 -0.00014 -0.00888 -0.00023
F23 0.00190 -0.00006 -0.00028
F24 -0.00114 -0.00005 0.00097
K1 -0.00078 0.00571 0.00121
K2 -0.00052 0.00168 -0.00154
K3 -0.00002 -0.00650 -0.00102
K4 -0.00133 -0.00165 -0.00043
K5 0.00052 0.00860 -0.00059
K6 0.00091 -0.00014 0.00161
K7 0.00042 -0.00753 0.00089
K8 -0.00089 0.00047 0.00037
Mn1 -0.00111 0.00006 0.00896
Co1 -0.01375 0.00076 -0.00359
Co2 0.00190 0.00110 0.00658
Cu1 0.00246 0.00003 -0.00571
Cu2 0.00394 0.00003 0.00170
Zn1 0.00816 -0.00021 -0.00316
Zn2 -0.00065 0.00136 0.00159
Pt1 -0.00707 -0.00071 -0.01158

F9 moved by -0.00669 0.01343 0.00001
F1 0.00186 0.00869 0.00759
F2 -0.00365 -0.00012 0.00070
F3 -0.00011 0.00219 0.00115
F4 -0.00065 0.00893 0.00055
F5 0.01447 -0.00071 0.00109
F6 -0.00190 -0.00144 -0.00142
F7 0.00051 -0.00004 -0.00821
F8 -0.00188 -0.00218 0.00343
F9 0.00992 -0.01971 -0.00311
F10 -0.00086 -0.00547 -0.00267
F11 -0.00558 0.00108 0.00012
F12 0.00147 -0.00179 0.00158
F13 -0.00154 0.00478 0.00062
F14 0.00329 0.00028 0.00235
F15 -0.00008 0.00292 0.00853
F16 0.00056 0.00694 0.00354
F17 -0.01493 -0.00100 -0.00276
F18 0.00314 -0.00202 -0.00232
F19 -0.00031 -0.00229 -0.00081
F20 -0.00158 -0.00195 -0.00315
F21 -0.00093 -0.00158 -0.00244
F22 0.00036 -0.00865 -0.00070
F23 0.00262 0.00109 -0.00017
F24 -0.00058 0.00007 0.00124
K1 -0.00063 0.00584 0.00182
K2 -0.00233 0.00049 -0.00083
K3 0.00056 -0.00618 -0.00137
K4 0.00012 -0.00004 -0.00058
K5 0.00031 0.00848 0.00030
K6 0.00254 0.00101 0.00175
K7 -0.00019 -0.00793 -0.00027
K8 -0.00125 0.00087 -0.00025
Mn1 -0.00118 -0.00346 0.00879
Co1 -0.00927 0.00952 -0.00164
Co2 0.00193 -0.00241 0.00688
Cu1 0.00025 0.00080 -0.00591
Cu2 0.00397 -0.00192 0.00191
Zn1 0.00453 0.00077 -0.00327
Zn2 -0.00075 -0.00075 0.00111
Pt1 -0.00222 0.00687 -0.01312

F9 moved by 0.00669 -0.01343 -0.00001
F1 0.00034 -0.00145 -0.00704
F2 -0.00158 -0.00299 0.00095
F3 0.00027 -0.00139 0.00133
F4 0.00013 0.00930 -0.00061
F5 0.01532 0.00077 -0.00125
F6 -0.00154 -0.00210 -0.00223
F7 -0.00132 -0.01065 0.00767
F8 0.00389 0.00142 -0.00403
F9 -0.01087 0.02167 -0.00362
F10 -0.00169 -0.00806 0.00201
F11 -0.00417 -0.00101 -0.00012
F12 -0.00130 0.00135 0.00224
F13 -0.00057 0.00433 -0.00019
F14 0.00113 -0.00147 0.00245
F15 0.00007 -0.00107 0.00796
F16 -0.00039 0.00592 -0.00230
F17 -0.01322 0.00057 -0.00013
F18 -0.00005 0.00345 -0.00096
F19 0.00085 -0.00232 0.00028
F20 0.00163 0.00226 0.00271
F21 0.00159 0.00056 -0.00227
F22 0.00105 -0.00912 0.00017
F23 0.00108 -0.00007 -0.00024
F24 0.00020 -0.00019 0.00053
K1 -0.00095 0.00580 0.00025
K2 0.00092 -0.00110 -0.00130
K3 -0.00042 -0.00564 0.00063
K4 0.00027 -0.00229 0.00044
K5 0.00070 0.00827 -0.00102
K6 -0.00114 0.00311 0.00061
K7 0.00089 -0.00827 0.00061
K8 0.00144 -0.00201 0.00012
Mn1 -0.00136 0.00307 0.00909
Co1 0.00240 -0.01063 -0.00528
Co2 0.00197 0.00462 0.00620
Cu1 -0.00323 -0.00075 -0.00551
Cu2 0.00376 0.00204 0.00164
Zn1 -0.00064 -0.00120 -0.00323
Zn2 -0.00077 0.00345 0.00219
Pt1 0.00534 -0.00817 -0.00867

F9 moved by 0.00000 -0.00674 0.01340
F1 0.00049 0.01778 0.00170
F2 -0.00295 -0.00228 0.00122
F3 0.00013 -0.00072 -0.00131
F4 -0.00025 0.01185 -0.00024
F5 0.00341 0.00042 0.00027
F6 -0.00171 -0.00140 0.00190
F7 -0.00044 -0.02722 0.00977
F8 -0.01541 0.00085 0.00462
F9 -0.00169 0.01091 -0.19274
F10 -0.00137 -0.02832 0.00241
F11 -0.00437 -0.00022 0.00028
F12 -0.00059 -0.00030 0.01002
F13 -0.00102 0.00730 0.00024
F14 0.00264 -0.00120 0.00286
F15 0.00004 0.00003 0.00496
F16 0.00003 0.02586 0.00088
F17 -0.00240 0.00017 -0.00136
F18 0.00147 0.00119 0.00612
F19 0.00027 -0.00417 -0.00005
F20 0.01568 0.00092 0.00494
F21 0.00032 0.00011 -0.00744
F22 0.00070 -0.01025 -0.00009
F23 0.00137 0.00026 0.00000
F24 -0.00019 0.00043 0.00592
K1 -0.00082 0.00803 -0.00306
K2 -0.00050 -0.00095 0.00286
K3 0.00194 -0.00815 -0.00374
K4 -0.00082 -0.00085 0.00443
K5 0.00041 0.01050 -0.00431
K6 0.00053 0.00135 0.00519
K7 -0.00142 -0.01026 -0.00302
K8 0.00111 -0.00021 0.00445
Mn1 -0.00140 -0.00229 0.00861
Co1 -0.00137 -0.00214 0.06322
Co2 0.00196 0.00706 0.00440
Cu1 -0.00151 -0.00071 -0.00469
Cu2 0.00377 0.00470 -0.00045
Zn1 0.00209 -0.00124 -0.00268
Zn2 -0.00071 -0.00167 0.00136
Pt1 0.00258 -0.00519 0.07263

F9 moved by 0.00000 0.00674 -0.01340
F1 0.00166 -0.01053 -0.00149
F2 -0.00227 -0.00084 0.00040
F3 0.00001 0.00153 0.00384
F4 -0.00028 0.00635 0.00021
F5 0.02658 -0.00038 -0.00035
F6 -0.00173 -0.00214 -0.00558
F7 -0.00033 0.01608 -0.01025
F8 0.01716 -0.00153 -0.00525
F9 0.00101 -0.00912 0.18660
F10 -0.00118 0.01530 -0.00298
F11 -0.00540 0.00029 -0.00024
F12 0.00074 -0.00011 -0.00622
F13 -0.00108 0.00183 0.00016
F14 0.00176 0.00000 0.00192
F15 -0.00002 0.00183 0.01154
F16 0.00016 -0.01340 0.00054
F17 -0.02596 -0.00060 -0.00143
F18 0.00162 0.00017 -0.00915
F19 0.00026 -0.00047 -0.00052
F20 -0.01537 -0.00063 -0.00541
F21 0.00034 -0.00114 0.00275
F22 0.00073 -0.00749 -0.00042
F23 0.00236 0.00077 -0.00039
F24 -0.00019 -0.00055 -0.00414
K1 -0.00078 0.00361 0.00514
K2 -0.00084 0.00041 -0.00500
K3 -0.00181 -0.00368 0.00300
K4 0.00097 -0.00125 -0.00455
K5 0.00063 0.00625 0.00359
K6 0.00093 0.00268 -0.00283
K7 0.00213 -0.00594 0.00337
K8 -0.00097 -0.00098 -0.00458
Mn1 -0.00113 0.00193 0.00932
Co1 -0.00551 0.00155 -0.06258
Co2 0.00193 -0.00480 0.00874
Cu1 -0.00147 0.00076 -0.00678
Cu2 0.00397 -0.00464 0.00393
Zn1 0.00181 0.00081 -0.00376
Zn2 -0.00082 0.00438 0.00189
Pt1 0.00040 0.00368 -0.10286

F10 moved by 0.01500 0.00000 0.00000
F1 0.00047 0.00360 0.00018
F2 -0.00263 -0.00212 0.00027
F3 -0.00260 0.00024 0.00104
F4 -0.00135 0.00922 -0.00002
F5 0.01650 -0.00280 -0.00004
F6 -0.00087 -0.00173 -0.00182
F7 -0.00101 -0.00535 -0.00036
F8 0.00097 -0.00039 -0.00022
F9 -0.00140 0.00082 -0.00338
F10 -0.01990 -0.00705 -0.00030
F11 0.00226 -0.00670 0.00015
F12 -0.00244 -0.00025 0.00198
F13 -0.00020 0.00459 0.00024
F14 0.00220 -0.00002 0.00296
F15 0.00126 0.00092 0.00821
F16 -0.00238 0.00631 0.00066
F17 -0.01234 0.00239 -0.00143
F18 0.00055 0.00084 -0.00134
F19 0.00103 -0.00233 -0.00028
F20 0.00002 0.00021 -0.00034
F21 0.00125 -0.00056 -0.00234
F22 0.00363 -0.00889 -0.00027
F23 0.00889 0.00749 -0.00022
F24 0.00117 -0.00005 0.00090
K1 0.00015 0.00613 0.00208
K2 -0.00021 0.00001 -0.00235
K3 0.00006 -0.00513 -0.00046
K4 0.00003 -0.00025 0.00025
K5 0.00104 0.00799 -0.00166
K6 0.00085 0.00163 0.00282
K7 0.00032 -0.00889 0.00024
K8 0.00008 -0.00134 -0.00036
Mn1 -0.00116 -0.00019 0.00898
Co1 -0.00229 -0.00049 -0.00317
Co2 0.00175 0.00110 0.00646
Cu1 -0.00545 0.00006 -0.00577
Cu2 0.00970 -0.00075 0.00173
Zn1 0.00073 -0.00022 -0.00326
Zn2 -0.00760 0.00130 0.00168
Pt1 0.00890 0.00064 -0.01138

F10 moved by -0.01500 0.00000 0.00000
F1 0.00169 0.00359 0.00018
F2 -0.00259 -0.00099 0.00136
F3 0.00274 0.00050 0.00132
F4 0.00082 0.00908 -0.00002
F5 0.01328 0.00273 -0.00009
F6 -0.00257 -0.00181 -0.00183
F7 0.00024 -0.00533 -0.00035
F8 0.00098 -0.00033 -0.00039
F9 0.00062 0.00090 -0.00314
F10 0.01729 -0.00679 -0.00021
F11 -0.01203 0.00696 -0.00013
F12 0.00260 -0.00026 0.00195
F13 -0.00191 0.00454 0.00019
F14 0.00221 -0.00117 0.00184
F15 -0.00125 0.00095 0.00828
F16 0.00257 0.00644 0.00069
F17 -0.01581 -0.00292 -0.00143
F18 0.00254 0.00061 -0.00180
F19 -0.00049 -0.00231 -0.00028
F20 0.00008 0.00006 -0.00011
F21 -0.00059 -0.00047 -0.00237
F22 -0.00221 -0.00887 -0.00025
F23 -0.00517 -0.00626 -0.00018
F24 -0.00155 -0.00006 0.00088
K1 -0.00157 0.00550 -0.00014
K2 -0.00107 -0.00065 0.00035
K3 0.00008 -0.00670 -0.00029
K4 0.00006 -0.00177 -0.00036
K5 -0.00018 0.00875 0.00081
K6 0.00056 0.00230 -0.00035
K7 0.00038 -0.00732 0.00009
K8 0.00012 0.00022 0.00023
Mn1 -0.00137 -0.00019 0.00895
Co1 -0.00458 -0.00057 -0.00308
Co2 0.00213 0.00111 0.00662
Cu1 0.00247 0.00001 -0.00566
Cu2 -0.00195 0.00019 0.00178
Zn1 0.00316 -0.00021 -0.00322
Zn2 0.00607 0.00136 0.00159
Pt1 -0.00580 -0.00087 -0.01136

F10 moved by -0.00669 0.01343 0.00001
F1 0.00139 0.00276 -0.00039
F2 -0.00485 -0.00137 0.00262
F3 0.00105 0.00794 0.02145
F4 0.00016 -0.00050 -0.00025
F5 0.00156 0.00163 -0.00002
F6 -0.00211 -0.00212 0.00103
F7 -0.00010 -0.00631 -0.00104
F8 0.00117 -0.00032 -0.00192
F9 0.00012 0.00224 -0.02418
F10 0.00703 -0.16840 -0.00099
F11 -0.03969 0.00850 -0.00065
F12 0.00131 0.00662 -0.01866
F13 -0.00141 0.00565 0.00074
F14 0.00456 -0.00086 0.00380
F15 -0.00058 0.00142 0.01211
F16 0.00124 0.01788 0.00063
F17 -0.00237 -0.00111 -0.00169
F18 0.00248 0.00196 0.01913
F19 -0.00006 -0.00136 0.00001
F20 -0.00001 0.00013 -0.00180
F21 -0.00005 -0.00068 -0.00466
F22 -0.00060 -0.01583 -0.00008
F23 0.02993 0.00286 -0.00041
F24 -0.00084 0.00056 -0.00244
K1 -0.00132 0.00995 0.00135
K2 -0.00136 0.00381 -0.00117
K3 0.00185 -0.00997 -0.00056
K4 0.00192 -0.00501 0.00014
K5 0.00034 0.01288 0.00099
K6 0.00113 0.00638 -0.00016
K7 -0.00146 -0.01147 -0.00010
K8 -0.00173 -0.00391 0.00041
Mn1 -0.00139 -0.00005 0.00296
Co1 -0.00424 0.00066 0.00762
Co2 0.00216 0.00135 -0.00005
Cu1 0.00031 0.00216 -0.00594
Cu2 0.00164 0.05331 0.00305
Zn1 0.00249 -0.00111 -0.00084
Zn2 0.00233 -0.00104 0.00136
Pt1 -0.00200 0.08074 -0.01135

F10 moved by 0.00669 -0.01343 -0.00001
F1 0.00077 0.00446 0.00073
F2 -0.00039 -0.00174 -0.00098
F3 -0.00086 -0.00714 -0.01819
F4 -0.00063 0.01783 0.00019
F5 0.02846 -0.00160 -0.00012
F6 -0.00133 -0.00141 -0.00465
F7 -0.00068 -0.00439 0.00034
F8 0.00073 -0.00040 0.00130
F9 -0.00090 -0.00046 0.01807
F10 -0.00921 0.15765 0.00034
F11 0.02901 -0.00828 0.00065
F12 -0.00110 -0.00709 0.02173
F13 -0.00069 0.00347 -0.00034
F14 -0.00013 -0.00033 0.00101
F15 0.00058 0.00042 0.00443
F16 -0.00116 -0.00469 0.00073
F17 -0.02590 0.00076 -0.00117
F18 0.00059 -0.00046 -0.02267
F19 0.00059 -0.00326 -0.00054
F20 0.00016 0.00014 0.00134
F21 0.00072 -0.00034 -0.00008
F22 0.00202 -0.00196 -0.00044
F23 -0.02573 -0.00194 0.00000
F24 0.00045 -0.00069 0.00417
K1 -0.00016 0.00173 0.00062
K2 0.00004 -0.00442 -0.00085
K3 -0.00171 -0.00188 -0.00017
K4 -0.00183 0.00297 -0.00026
K5 0.00059 0.00391 -0.00180
K6 0.00033 -0.00240 0.00261
K7 0.00216 -0.00476 0.00042
K8 0.00193 0.00277 -0.00053
Mn1 -0.00114 -0.00034 0.01486
Co1 -0.00263 -0.00170 -0.01379
Co2 0.00172 0.00086 0.01315
Cu1 -0.00334 -0.00204 -0.00549
Cu2 0.00633 -0.04782 0.00050
Zn1 0.00141 0.00068 -0.00562
Zn2 -0.00378 0.00374 0.00191
Pt1 0.00472 -0.08985 -0.01134

F10 moved by 0.00000 -0.00674 0.01340
F1 0.00105 0.00333 0.00220
F2 -0.00221 -0.00094 0.00105
F3 0.00008 0.00577 -0.00345
F4 -0.00023 0.01371 -0.00101
F5 0.02137 -0.00014 -0.00099
F6 -0.00168 -0.00102 -0.00312
F7 -0.00040 -0.00492 0.00166
F8 0.00105 -0.00100 0.00152
F9 -0.00046 -0.00222 0.00896
F10 -0.00125 0.07457 -0.01884
F11 0.01095 -0.00277 -0.00184
F12 0.00002 -0.01190 0.01695
F13 -0.00104 0.00417 0.00095
F14 0.00178 0.00000 0.00260
F15 -0.00001 0.00125 0.00629
F16 0.00005 0.00086 -0.00266
F17 -0.02054 -0.00040 -0.00217
F18 0.00128 0.00281 -0.01121
F19 0.00025 -0.00237 0.00073
F20 -0.00012 -0.00051 0.00165
F21 0.00035 -0.00093 -0.00112
F22 0.00073 -0.00530 -0.00154
F23 -0.01375 -0.00227 -0.00226
F24 -0.00018 -0.00093 0.00245
K1 0.00027 0.00346 0.00154
K2 -0.00156 -0.00217 0.00013
K3 -0.00088 -0.00387 -0.00042
K4 -0.00068 0.00069 -0.00044
K5 -0.00070 0.00595 0.00003
K6 0.00189 0.00016 0.00206
K7 0.00132 -0.00607 0.00012
K8 0.00083 0.00115 -0.00043
Mn1 -0.00121 -0.00154 0.00849
Co1 -0.00320 0.00066 -0.01299
Co2 0.00186 -0.00027 0.00756
Cu1 -0.00147 -0.00107 -0.00460
Cu2 0.00372 -0.02447 0.01007
Zn1 0.00197 0.00100 -0.00576
Zn2 -0.00081 0.00256 0.00292
Pt1 0.00159 -0.04501 -0.00498

F10 moved by 0.00000 0.00674 -0.01340
F1 0.00112 0.00390 -0.00184
F2 -0.00302 -0.00216 0.00058
F3 0.00006 -0.00504 0.00597
F4 -0.00030 0.00435 0.00101
F5 0.00844 0.00019 0.00085
F6 -0.00176 -0.00252 -0.00051
F7 -0.00037 -0.00579 -0.00238
F8 0.00086 0.00028 -0.00213
F9 -0.00031 0.00384 -0.01532
F10 -0.00132 -0.08772 0.01881
F11 -0.02078 0.00280 0.00190
F12 0.00014 0.01188 -0.01353
F13 -0.00106 0.00496 -0.00053
F14 0.00264 -0.00119 0.00220
F15 0.00003 0.00061 0.01019
F16 0.00014 0.01198 0.00391
F17 -0.00764 -0.00001 -0.00069
F18 0.00180 -0.00141 0.00800
F19 0.00028 -0.00226 -0.00128
F20 0.00027 0.00078 -0.00210
F21 0.00031 -0.00010 -0.00362
F22 0.00070 -0.01245 0.00102
F23 0.01752 0.00326 0.00190
F24 -0.00020 0.00082 -0.00066
K1 -0.00174 0.00819 0.00041
K2 0.00025 0.00153 -0.00211
K3 0.00103 -0.00797 -0.00034
K4 0.00077 -0.00271 0.00034
K5 0.00161 0.01081 -0.00088
K6 -0.00044 0.00378 0.00044
K7 -0.00063 -0.01015 0.00020
K8 -0.00062 -0.00227 0.00032
Mn1 -0.00132 0.00114 0.00942
Co1 -0.00367 -0.00171 0.00679
Co2 0.00203 0.00249 0.00554
Cu1 -0.00151 0.00114 -0.00684
Cu2 0.00403 0.02549 -0.00651
Zn1 0.00192 -0.00143 -0.00072
Zn2 -0.00073 0.00013 0.00035
Pt1 0.00148 0.04252 -0.01809

F11 moved by 0.01500 0.00000 0.00000
F1 0.00108 0.00370 0.00000
F2 -0.00510 -0.00155 0.00056
F3 0.00695 0.00023 0.01406
F4 0.00635 0.04239 0.00063
F5 0.01484 0.00106 -0.00006
F6 -0.00174 0.00009 -0.00229
F7 -0.00041 -0.00749 -0.00141
F8 -0.00169 -0.00032 -0.00006
F9 -0.00044 0.00004 -0.00299
F10 0.00590 -0.04201 -0.00003
F11 -0.15606 -0.00145 0.00054
F12 0.00758 -0.00040 -0.01159
F13 -0.00113 0.00445 0.00029
F14 0.00497 -0.00056 0.00208
F15 0.00691 0.00034 -0.01284
F16 0.00765 -0.01881 0.00037
F17 -0.01363 0.00073 -0.00138
F18 0.00148 -0.00015 -0.00287
F19 0.00023 0.00002 0.00109
F20 0.00312 0.00015 0.00012
F21 0.00027 0.00121 -0.00096
F22 0.00813 0.01337 -0.00070
F23 -0.00052 0.00069 -0.00015
F24 0.00702 -0.00042 0.02198
K1 -0.00379 0.00521 0.00093
K2 -0.00399 -0.00091 -0.00094
K3 0.00459 -0.00547 0.00013
K4 0.00400 -0.00067 -0.00064
K5 0.00464 0.00782 -0.00039
K6 0.00508 0.00149 0.00121
K7 -0.00302 -0.00748 0.00047
K8 -0.00280 -0.00002 -0.00041
Mn1 -0.00131 -0.00112 0.00542
Co1 -0.00340 0.00040 0.00095
Co2 0.00218 0.00203 0.01241
Cu1 -0.00098 -0.01263 -0.00601
Cu2 0.03426 -0.00014 0.00154
Zn1 0.00215 -0.00112 -0.00945
Zn2 0.05805 0.00367 0.00154
Pt1 0.00256 0.01361 -0.01107

F11 moved by -0.01500 0.00000 0.00000
F1 0.00106 0.00351 0.00037
F2 -0.00013 -0.00156 0.00105
F3 -0.00678 0.00056 -0.01124
F4 -0.00680 -0.02318 -0.00065
F5 0.01499 -0.00103 -0.00008
F6 -0.00170 -0.00360 -0.00145
F7 -0.00036 -0.00320 0.00070
F8 0.00361 -0.00040 -0.00053
F9 -0.00034 0.00167 -0.00332
F10 -0.00838 0.02763 -0.00053
F11 0.15070 0.00155 -0.00066
F12 -0.00736 -0.00006 0.01506
F13 -0.00096 0.00468 0.00012
F14 -0.00056 -0.00062 0.00272
F15 -0.00693 0.00151 0.02964
F16 -0.00751 0.03183 0.00098
F17 -0.01457 -0.00112 -0.00147
F18 0.00161 0.00159 -0.00047
F19 0.00031 -0.00465 -0.00163
F20 -0.00299 0.00011 -0.00057
F21 0.00040 -0.00221 -0.00366
F22 -0.00674 -0.03142 0.00019
F23 0.00391 0.00036 -0.00025
F24 -0.00745 0.00030 -0.02052
K1 0.00219 0.00642 0.00115
K2 0.00254 0.00026 -0.00119
K3 -0.00443 -0.00628 -0.00092
K4 -0.00388 -0.00126 0.00057
K5 -0.00361 0.00885 -0.00039
K6 -0.00351 0.00237 0.00121
K7 0.00370 -0.00871 -0.00013
K8 0.00298 -0.00109 0.00027
Mn1 -0.00120 0.00073 0.01249
Co1 -0.00344 -0.00145 -0.00719
Co2 0.00168 0.00019 0.00074
Cu1 -0.00200 0.01254 -0.00542
Cu2 -0.02203 0.00033 0.00201
Zn1 0.00172 0.00069 0.00294
Zn2 -0.06826 -0.00115 0.00181
Pt1 0.00053 -0.01470 -0.01167

F11 moved by -0.00669 0.01343 0.00001
F1 0.00114 0.00359 -0.00043
F2 -0.00158 -0.00173 0.00063
F3 -0.00276 -0.00168 -0.00392
F4 0.00193 0.00053 -0.00012
F5 0.01524 0.00138 -0.00004
F6 -0.00103 -0.00122 -0.00146
F7 -0.00096 -0.00446 0.00077
F8 0.00201 -0.00070 -0.00069
F9 -0.00085 0.00203 -0.00310
F10 -0.01042 0.01401 -0.00050
F11 0.06243 -0.02654 -0.00015
F12 -0.00301 -0.00233 0.00731
F13 -0.00103 0.00454 -0.00054
F14 0.00102 -0.00033 0.00282
F15 -0.00307 -0.00147 0.01729
F16 -0.01162 0.02592 0.00093
F17 -0.01449 0.00119 -0.00145
F18 0.00101 0.00201 -0.00129
F19 0.00089 -0.00332 -0.00015
F20 -0.00116 0.00035 -0.00012
F21 0.00094 -0.00009 -0.00310
F22 0.00508 -0.01114 -0.00029
F23 0.00267 -0.00117 -0.00021
F24 -0.00329 -0.00256 -0.00814
K1 0.00032 0.00597 0.00033
K2 0.00050 -0.00025 -0.00046
K3 -0.00196 -0.00469 0.00059
K4 -0.00175 -0.00113 -0.00199
K5 -0.00109 0.00992 -0.00136
K6 -0.00096 0.00238 0.00339
K7 0.00183 -0.00854 0.00067
K8 0.00136 -0.00094 -0.00068
Mn1 -0.00187 0.00010 0.01032
Co1 -0.00293 -0.00075 -0.00490
Co2 0.00239 0.00065 0.00417
Cu1 -0.00308 -0.00044 -0.00557
Cu2 -0.00704 0.00548 0.00183
Zn1 0.00134 0.00023 -0.00054
Zn2 -0.02843 0.00821 0.00172
Pt1 0.00229 -0.01298 -0.01149

F11 moved by 0.00669 -0.01343 -0.00001
F1 0.00102 0.00362 0.00080
F2 -0.00364 -0.00137 0.00099
F3 0.00287 0.00252 0.00642
F4 -0.00244 0.01758 0.00008
F5 0.01464 -0.00133 -0.00010
F6 -0.00241 -0.00232 -0.00218
F7 0.00019 -0.00622 -0.00148
F8 -0.00010 -0.00002 0.00009
F9 0.00008 -0.00030 -0.00325
F10 0.00817 -0.02772 -0.00007
F11 -0.07146 0.02676 0.00027
F12 0.00315 0.00192 -0.00349
F13 -0.00108 0.00458 0.00096
F14 0.00339 -0.00087 0.00196
F15 0.00312 0.00328 -0.00084
F16 0.01143 -0.01280 0.00042
F17 -0.01375 -0.00162 -0.00140
F18 0.00208 -0.00057 -0.00201
F19 -0.00036 -0.00130 -0.00040
F20 0.00130 -0.00008 -0.00031
F21 -0.00028 -0.00093 -0.00163
F22 -0.00366 -0.00646 -0.00023
F23 0.00104 0.00221 -0.00019
F24 0.00295 0.00239 0.00996
K1 -0.00192 0.00566 0.00174
K2 -0.00194 -0.00040 -0.00166
K3 0.00209 -0.00697 -0.00148
K4 0.00183 -0.00077 0.00196
K5 0.00212 0.00665 0.00048
K6 0.00253 0.00144 -0.00092
K7 -0.00111 -0.00765 -0.00033
K8 -0.00115 -0.00017 0.00055
Mn1 -0.00066 -0.00049 0.00760
Co1 -0.00394 -0.00030 -0.00138
Co2 0.00149 0.00157 0.00899
Cu1 0.00010 0.00048 -0.00587
Cu2 0.01519 -0.00517 0.00169
Zn1 0.00255 -0.00066 -0.00597
Zn2 0.02581 -0.00592 0.00156
Pt1 0.00079 0.01173 -0.01125

F11 moved by 0.00000 -0.00674 0.01340
F1 0.00099 0.00249 0.00179
F2 -0.00236 -0.00173 0.00300
F3 0.00719 0.00170 0.00490
F4 -0.00265 0.00667 -0.00220
F5 0.01478 -0.00091 -0.00071
F6 -0.00191 -0.00235 -0.00183
F7 -0.00066 -0.00392 0.00061
F8 0.00081 -0.00053 0.00196
F9 -0.00025 0.00052 -0.00299
F10 0.00191 -0.00989 -0.00242
F11 -0.00376 0.01378 -0.03002
F12 -0.00720 0.00061 0.00589
F13 -0.00105 0.00297 0.00203
F14 0.00185 -0.00053 0.00349
F15 -0.00797 0.00234 0.01596
F16 0.00406 0.00241 -0.00206
F17 -0.01401 -0.00115 -0.00207
F18 0.00172 0.00032 -0.00139
F19 0.00056 -0.00101 0.00076
F20 0.00031 0.00026 0.00091
F21 0.00010 -0.00114 -0.00186
F22 -0.00329 -0.01292 -0.00293
F23 0.00183 0.00134 -0.00175
F24 0.00739 0.00117 0.00771
K1 -0.00087 0.00515 0.00136
K2 -0.00047 0.00044 -0.00142
K3 0.00022 -0.00514 -0.00002
K4 -0.00011 -0.00335 0.00100
K5 0.00055 0.00665 0.00160
K6 0.00065 0.00392 0.00026
K7 0.00028 -0.00736 -0.00008
K8 0.00021 -0.00121 0.00014
Mn1 -0.00182 -0.00020 0.00555
Co1 -0.00280 -0.00071 -0.00651
Co2 0.00236 0.00117 0.00229
Cu1 -0.00081 0.00299 -0.00462
Cu2 0.00332 -0.00264 0.01127
Zn1 0.00142 -0.00003 -0.00753
Zn2 -0.00146 -0.00272 0.01036
Pt1 0.00095 0.00251 -0.01034

F11 moved by 0.00000 0.00674 -0.01340
F1 0.00119 0.00472 -0.00143
F2 -0.00287 -0.00135 -0.00137
F3 -0.00691 -0.00086 -0.00239
F4 0.00211 0.01135 0.00218
F5 0.01506 0.00095 0.00058
F6 -0.00152 -0.00118 -0.00179
F7 -0.00011 -0.00676 -0.00132
F8 0.00112 -0.00021 -0.00258
F9 -0.00052 0.00119 -0.00343
F10 -0.00447 -0.00337 0.00181
F11 -0.00626 -0.01381 0.03015
F12 0.00751 -0.00109 -0.00209
F13 -0.00107 0.00615 -0.00161
F14 0.00256 -0.00066 0.00131
F15 0.00782 -0.00045 0.00055
F16 -0.00386 0.01029 0.00345
F17 -0.01419 0.00072 -0.00079
F18 0.00135 0.00113 -0.00185
F19 -0.00002 -0.00361 -0.00131
F20 -0.00018 0.00001 -0.00136
F21 0.00056 0.00011 -0.00289
F22 0.00472 -0.00474 0.00237
F23 0.00193 -0.00032 0.00134
F24 -0.00793 -0.00133 -0.00593
K1 -0.00072 0.00649 0.00070
K2 -0.00095 -0.00108 -0.00069
K3 -0.00008 -0.00637 -0.00105
K4 0.00020 0.00135 -0.00108
K5 0.00046 0.01007 -0.00236
K6 0.00090 -0.00019 0.00236
K7 0.00043 -0.00884 0.00040
K8 -0.00001 0.00009 -0.00025
Mn1 -0.00073 -0.00020 0.01235
Co1 -0.00410 -0.00032 0.00027
Co2 0.00155 0.00103 0.01082
Cu1 -0.00217 -0.00293 -0.00681
Cu2 0.00409 0.00275 -0.00775
Zn1 0.00250 -0.00038 0.00107
Zn2 0.00051 0.00544 -0.00710
Pt1 0.00213 -0.00378 -0.01240

F12 moved by 0.01500 0.00000 0.00000
F1 -0.00094 0.00352 0.00040
F2 -0.00271 -0.00209 0.00079
F3 -0.00408 0.00038 0.00118
F4 -0.00280 0.00897 -0.00002
F5 0.01488 -0.00051 -0.00014
F6 -0.00162 -0.00169 -0.00184
F7 -0.00217 -0.00478 -0.00008
F8 0.00513 -0.00040 0.00545
F9 -0.00205 0.00158 -0.00358
F10 -0.00380 -0.00654 -0.00033
F11 0.00253 0.00031 -0.00796
F12 -0.03700 0.00022 0.00299
F13 0.00015 0.00464 0.00020
F14 0.00217 -0.00006 0.00240
F15 0.00099 0.00095 0.00824
F16 0.00138 0.00639 0.00069
F17 -0.01414 0.00026 -0.00136
F18 0.00184 0.00088 -0.00166
F19 0.00132 -0.00239 -0.00029
F20 0.00481 -0.00020 -0.00709
F21 0.00108 -0.00052 -0.00246
F22 0.00202 -0.00887 -0.00025
F23 0.00900 0.00026 0.00781
F24 0.00279 -0.00006 0.00095
K1 -0.00055 0.00782 0.00115
K2 -0.00072 -0.00024 -0.00114
K3 0.00122 -0.00495 -0.00044
K4 0.00011 -0.00031 0.00073
K5 0.00019 0.00609 -0.00044
K6 0.00073 0.00183 0.00129
K7 0.00170 -0.00894 0.00022
K8 0.00006 -0.00125 -0.00093
Mn1 -0.00107 -0.00010 0.00899
Co1 0.00732 -0.00184 -0.00188
Co2 0.00171 0.00089 0.00658
Cu1 -0.00154 0.00005 -0.00569
Cu2 0.02171 0.00021 0.00059
Zn1 -0.00350 -0.00022 -0.00320
Zn2 -0.00761 0.00135 0.00159
Pt1 0.00146 -0.00065 -0.01137

F12 moved by -0.01500 0.00000 0.00000
F1 0.00310 0.00362 0.00000
F2 -0.00251 -0.00102 0.00084
F3 0.00422 0.00043 0.00131
F4 0.00227 0.00906 -0.00007
F5 0.01496 0.00055 0.00001
F6 -0.00183 -0.00186 -0.00180
F7 0.00139 -0.00583 -0.00061
F8 -0.00323 -0.00032 -0.00620
F9 0.00127 0.00014 -0.00282
F10 0.00124 -0.00672 -0.00029
F11 -0.01242 -0.00025 0.00821
F12 0.03712 -0.00081 0.00109
F13 -0.00225 0.00448 0.00020
F14 0.00223 -0.00113 0.00239
F15 -0.00098 0.00091 0.00827
F16 -0.00119 0.00642 0.00067
F17 -0.01407 -0.00068 -0.00149
F18 0.00124 0.00057 -0.00159
F19 -0.00078 -0.00225 -0.00027
F20 -0.00466 0.00047 0.00648
F21 -0.00042 -0.00050 -0.00228
F22 -0.00059 -0.00890 -0.00026
F23 -0.00517 0.00077 -0.00800
F24 -0.00318 -0.00006 0.00083
K1 -0.00090 0.00372 0.00092
K2 -0.00069 -0.00040 -0.00098
K3 -0.00127 -0.00670 -0.00031
K4 -0.00003 -0.00171 -0.00085
K5 0.00071 0.01058 -0.00029
K6 0.00081 0.00211 0.00108
K7 -0.00080 -0.00709 0.00010
K8 0.00015 0.00013 0.00081
Mn1 -0.00146 -0.00026 0.00894
Co1 -0.01416 0.00081 -0.00389
Co2 0.00217 0.00130 0.00654
Cu1 -0.00144 0.00005 -0.00575
Cu2 -0.01396 -0.00010 0.00212
Zn1 0.00740 -0.00021 -0.00325
Zn2 0.00607 0.00135 0.00166
Pt1 0.00162 -0.00066 -0.01139

F12 moved by -0.00669 0.01343 0.00001
F1 0.00178 0.00671 -0.00629
F2 -0.00355 -0.00037 0.00080
F3 0.00190 -0.00278 0.00098
F4 0.00084 0.01520 0.00881
F5 0.01397 0.00112 0.00002
F6 -0.00172 0.00032 -0.00211
F7 0.00019 -0.00187 0.00447
F8 0.00013 -0.00220 -0.00246
F9 0.00100 -0.00071 -0.00374
F10 -0.00017 0.00008 -0.00864
F11 -0.00834 -0.00231 0.00337
F12 0.01711 -0.03460 0.00084
F13 -0.00156 0.00460 -0.00031
F14 0.00318 0.00005 0.00233
F15 -0.00046 0.00111 0.00859
F16 -0.00048 0.00675 0.00127
F17 -0.01310 0.00039 -0.00140
F18 0.00146 0.00239 -0.00145
F19 -0.00018 -0.00208 0.00023
F20 -0.00266 -0.00149 0.00309
F21 0.00001 -0.00018 -0.00142
F22 0.00014 -0.00893 -0.00070
F23 -0.00107 -0.00149 -0.00388
F24 -0.00150 -0.00113 0.00079
K1 0.00092 0.00498 0.00096
K2 -0.00066 -0.00033 -0.00026
K3 0.00025 -0.00483 -0.00026
K4 0.00071 -0.00137 -0.00124
K5 -0.00135 0.00917 -0.00029
K6 0.00073 0.00210 0.00185
K7 -0.00101 -0.00639 0.00026
K8 -0.00059 -0.00035 -0.00056
Mn1 -0.00135 -0.00309 0.00944
Co1 -0.00928 0.00997 -0.00128
Co2 0.00204 -0.00145 0.00629
Cu1 -0.00148 -0.00324 -0.00614
Cu2 -0.00393 0.01733 0.00154
Zn1 0.00423 0.00068 -0.00347
Zn2 0.00224 0.00222 0.00153
Pt1 0.00160 -0.00400 -0.01145

F12 moved by 0.00669 -0.01343 -0.00001
F1 0.00041 0.00050 0.00654
F2 -0.00167 -0.00274 0.00082
F3 -0.00176 0.00359 0.00149
F4 -0.00133 0.00303 -0.00867
F5 0.01587 -0.00108 -0.00014
F6 -0.00170 -0.00385 -0.00154
F7 -0.00099 -0.00882 -0.00528
F8 0.00184 0.00145 0.00185
F9 -0.00178 0.00243 -0.00265
F10 -0.00243 -0.01355 0.00826
F11 -0.00136 0.00235 -0.00334
F12 -0.01686 0.03403 0.00317
F13 -0.00055 0.00451 0.00071
F14 0.00122 -0.00124 0.00246
F15 0.00047 0.00075 0.00789
F16 0.00066 0.00602 0.00008
F17 -0.01510 -0.00082 -0.00146
F18 0.00161 -0.00095 -0.00182
F19 0.00072 -0.00254 -0.00078
F20 0.00274 0.00179 -0.00355
F21 0.00065 -0.00085 -0.00329
F22 0.00130 -0.00881 0.00019
F23 0.00472 0.00256 0.00349
F24 0.00112 0.00101 0.00099
K1 -0.00230 0.00644 0.00110
K2 -0.00076 -0.00032 -0.00186
K3 -0.00043 -0.00668 -0.00050
K4 -0.00063 -0.00065 0.00113
K5 0.00235 0.00754 -0.00043
K6 0.00081 0.00184 0.00052
K7 0.00175 -0.00978 0.00007
K8 0.00080 -0.00077 0.00043
Mn1 -0.00119 0.00270 0.00851
Co1 0.00242 -0.01097 -0.00450
Co2 0.00185 0.00367 0.00684
Cu1 -0.00152 0.00329 -0.00531
Cu2 0.01167 -0.01721 0.00121
Zn1 -0.00033 -0.00111 -0.00299
Zn2 -0.00378 0.00048 0.00173
Pt1 0.00150 0.00275 -0.01131

F12 moved by 0.00000 -0.00674 0.01340
F1 0.00127 -0.01408 0.00978
F2 -0.00328 -0.00200 0.00147
F3 -0.00002 0.00149 0.01219
F4 -0.00027 0.02636 0.00062
F5 0.01489 -0.00011 -0.00009
F6 -0.00169 -0.00272 -0.00508
F7 -0.00070 0.00697 0.00191
F8 0.01437 0.00012 0.00425
F9 -0.00112 0.00094 0.00502
F10 -0.00127 -0.03048 0.00918
F11 -0.01681 0.00061 0.00383
F12 0.00075 0.01617 -0.18101
F13 -0.00108 0.00267 0.00071
F14 0.00284 -0.00112 0.00307
F15 -0.00003 0.00121 0.01171
F16 0.00010 0.00772 0.00023
F17 -0.01406 -0.00030 -0.00133
F18 0.00153 0.00006 -0.00471
F19 0.00023 0.00025 0.00014
F20 -0.01476 0.00101 0.00478
F21 0.00028 -0.00002 0.00278
F22 0.00071 -0.01112 -0.00018
F23 0.01348 0.00108 0.00365
F24 -0.00025 0.00060 -0.00367
K1 -0.00098 0.00490 0.00508
K2 -0.00103 0.00146 -0.00439
K3 -0.00062 -0.00589 0.00386
K4 0.00161 -0.00287 -0.00283
K5 0.00086 0.00774 0.00353
K6 0.00102 0.00377 -0.00221
K7 0.00098 -0.00801 0.00433
K8 -0.00137 -0.00234 -0.00273
Mn1 -0.00120 0.00488 0.00578
Co1 -0.00105 -0.00269 0.03338
Co2 0.00187 -0.00095 0.00598
Cu1 -0.00150 -0.00267 -0.00578
Cu2 0.00326 -0.00813 0.09021
Zn1 0.00221 -0.00099 -0.00360
Zn2 -0.00076 0.00111 0.00283
Pt1 0.00161 0.00534 -0.01264

F12 moved by 0.00000 0.00674 -0.01340
F1 0.00088 0.02165 -0.00965
F2 -0.00197 -0.00110 0.00017
F3 0.00016 -0.00060 -0.00948
F4 -0.00026 -0.00820 -0.00082
F5 0.01497 0.00015 -0.00006
F6 -0.00175 -0.00081 0.00145
F7 -0.00007 -0.01773 -0.00254
F8 -0.01261 -0.00086 -0.00486
F9 0.00037 0.00075 -0.01141
F10 -0.00129 0.01668 -0.00953
F11 0.00684 -0.00052 -0.00386
F12 -0.00050 -0.01664 0.18045
F13 -0.00102 0.00646 -0.00029
F14 0.00159 -0.00006 0.00174
F15 0.00004 0.00065 0.00478
F16 0.00009 0.00507 0.00111
F17 -0.01416 -0.00013 -0.00154
F18 0.00156 0.00138 0.00142
F19 0.00031 -0.00488 -0.00067
F20 0.01507 -0.00077 -0.00523
F21 0.00038 -0.00100 -0.00751
F22 0.00071 -0.00665 -0.00035
F23 -0.00956 -0.00003 -0.00410
F24 -0.00013 -0.00072 0.00545
K1 -0.00054 0.00668 -0.00301
K2 -0.00041 -0.00209 0.00227
K3 0.00068 -0.00586 -0.00463
K4 -0.00152 0.00085 0.00272
K5 0.00009 0.00895 -0.00425
K6 0.00055 0.00017 0.00459
K7 -0.00019 -0.00811 -0.00401
K8 0.00157 0.00121 0.00261
Mn1 -0.00133 -0.00533 0.01205
Co1 -0.00589 0.00125 -0.04463
Co2 0.00202 0.00315 0.00711
Cu1 -0.00148 0.00275 -0.00563
Cu2 0.00443 0.00870 -0.07739
Zn1 0.00168 0.00056 -0.00290
Zn2 -0.00078 0.00159 0.00048
Pt1 0.00148 -0.00657 -0.01005

F13 moved by 0.01500 0.00000 0.00000
F1 0.00449 0.00363 0.00013
F2 0.00236 0.00570 0.00037
F3 0.00120 0.00044 0.00128
F4 0.00057 0.00917 0.00001
F5 0.01494 0.00059 0.00046
F6 -0.00062 -0.00181 -0.00190
F7 -0.00111 -0.00591 0.00025
F8 0.00797 -0.00809 0.00008
F9 0.00077 0.00089 -0.00315
F10 -0.00042 -0.00670 -0.00027
F11 -0.00497 0.00002 0.00002
F12 0.00128 -0.00019 0.00190
F13 -0.03328 0.00478 0.00097
F14 0.00750 -0.00822 0.00257
F15 -0.00214 0.00117 0.00813
F16 -0.00056 0.00639 0.00068
F17 -0.01418 -0.00079 -0.00192
F18 -0.00091 0.00069 -0.00132
F19 0.00020 -0.00234 -0.00030
F20 0.00701 0.00754 -0.00075
F21 -0.00270 -0.00024 -0.00194
F22 -0.00007 -0.00893 -0.00024
F23 0.00173 0.00048 -0.00018
F24 -0.00280 -0.00007 0.00083
K1 -0.00082 0.00483 0.00097
K2 0.00014 -0.00029 -0.00276
K3 0.00022 -0.00590 -0.00248
K4 0.00001 -0.00196 -0.00027
K5 0.00057 0.00926 -0.00025
K6 0.00212 0.00194 0.00234
K7 0.00048 -0.00800 0.00239
K8 0.00014 0.00043 0.00005
Mn1 -0.00735 -0.00023 0.00903
Co1 -0.01017 -0.00050 -0.00308
Co2 0.01390 0.00140 0.00540
Cu1 -0.00143 0.00002 -0.00582
Cu2 0.00262 0.00003 0.00173
Zn1 0.01123 -0.00001 -0.00312
Zn2 0.00067 0.00140 0.00172
Pt1 0.00140 -0.00065 -0.01150

F13 moved by -0.01500 0.00000 0.00000
F1 -0.00232 0.00357 0.00023
F2 -0.00756 -0.00863 0.00125
F3 -0.00106 0.00038 0.00120
F4 -0.00110 0.00907 -0.00004
F5 0.01490 -0.00055 -0.00060
F6 -0.00282 -0.00172 -0.00174
F7 0.00035 -0.00480 -0.00095
F8 -0.00601 0.00719 -0.00068
F9 -0.00155 0.00082 -0.00325
F10 -0.00213 -0.00675 -0.00031
F11 -0.00481 0.00004 0.00001
F12 -0.00112 -0.00026 0.00193
F13 0.03116 0.00430 -0.00048
F14 -0.00310 0.00721 0.00221
F15 0.00215 0.00065 0.00847
F16 0.00075 0.00638 0.00067
F17 -0.01402 0.00036 -0.00094
F18 0.00400 0.00069 -0.00206
F19 0.00034 -0.00227 -0.00025
F20 -0.00692 -0.00744 0.00031
F21 0.00337 -0.00071 -0.00264
F22 0.00149 -0.00882 -0.00028
F23 0.00200 0.00054 -0.00023
F24 0.00242 0.00001 0.00085
K1 -0.00077 0.00681 0.00110
K2 -0.00174 -0.00034 0.00049
K3 0.00005 -0.00593 0.00183
K4 0.00007 -0.00005 0.00016
K5 0.00044 0.00748 -0.00047
K6 -0.00039 0.00200 -0.00013
K7 0.00008 -0.00820 -0.00194
K8 0.00007 -0.00155 -0.00018
Mn1 0.00482 -0.00020 0.00888
Co1 0.00330 -0.00052 -0.00317
Co2 -0.01004 0.00037 0.00771
Cu1 -0.00155 0.00002 -0.00566
Cu2 0.00512 0.00008 0.00178
Zn1 -0.00733 0.00003 -0.00337
Zn2 -0.00220 0.00130 0.00155
Pt1 0.00168 -0.00059 -0.01120

F13 moved by -0.00669 0.01343 0.00001
F1 -0.00046 -0.00054 0.00043
F2 0.01032 0.00061 0.00045
F3 -0.00043 0.00070 -0.00074
F4 -0.00065 0.01112 0.00055
F5 0.01671 -0.00026 0.00066
F6 -0.00223 -0.00158 -0.00041
F7 -0.00013 0.00323 -0.00048
F8 -0.01898 0.00904 -0.00111
F9 -0.00095 0.00105 -0.00038
F10 -0.00164 -0.00562 -0.00013
F11 -0.00494 -0.00003 -0.00162
F12 -0.00038 -0.00015 0.00007
F13 0.01352 -0.13854 -0.00067
F14 -0.01595 0.00837 0.00178
F15 0.00111 0.00517 -0.00762
F16 0.00039 0.00536 -0.00027
F17 -0.01591 0.00001 -0.00025
F18 0.00170 0.00609 0.01532
F19 0.00029 0.00314 -0.00016
F20 0.01375 0.00279 -0.00081
F21 0.00198 0.00703 0.01834
F22 0.00104 -0.01042 -0.00091
F23 0.00199 0.00045 -0.00181
F24 0.00096 0.00626 -0.01704
K1 -0.00242 0.00342 0.00104
K2 -0.00123 0.00375 -0.00007
K3 0.00001 -0.00204 0.00061
K4 -0.00185 -0.00362 0.00021
K5 0.00219 0.00507 -0.00049
K6 0.00029 0.00606 0.00082
K7 0.00032 -0.00422 -0.00078
K8 0.00185 -0.00390 -0.00006
Mn1 0.00150 -0.00119 0.00860
Co1 -0.00050 -0.00170 -0.00347
Co2 -0.00201 0.04507 0.00774
Cu1 -0.00142 0.00005 -0.01133
Cu2 0.00442 -0.00093 0.00356
Zn1 -0.00231 0.03867 -0.00416
Zn2 -0.00133 0.00254 0.01169
Pt1 0.00141 -0.00032 -0.01703

F13 moved by 0.00669 -0.01343 -0.00001
F1 0.00263 0.00775 -0.00006
F2 -0.01545 -0.00382 0.00117
F3 0.00057 0.00010 0.00322
F4 0.00012 0.00708 -0.00060
F5 0.01313 0.00030 -0.00080
F6 -0.00122 -0.00197 -0.00322
F7 -0.00060 -0.01388 -0.00024
F8 0.02138 -0.00998 0.00052
F9 0.00018 0.00068 -0.00601
F10 -0.00092 -0.00781 -0.00043
F11 -0.00481 0.00010 0.00164
F12 0.00055 -0.00029 0.00376
F13 -0.01554 0.14803 0.00111
F14 0.01997 -0.00936 0.00300
F15 -0.00107 -0.00332 0.02392
F16 -0.00020 0.00741 0.00160
F17 -0.01229 -0.00043 -0.00261
F18 0.00140 -0.00463 -0.01837
F19 0.00022 -0.00765 -0.00038
F20 -0.01369 -0.00244 0.00036
F21 -0.00137 -0.00809 -0.02338
F22 0.00038 -0.00733 0.00041
F23 0.00171 0.00057 0.00140
F24 -0.00138 -0.00640 0.01908
K1 0.00083 0.00822 0.00104
K2 -0.00027 -0.00438 -0.00213
K3 0.00020 -0.00980 -0.00130
K4 0.00193 0.00160 -0.00032
K5 -0.00117 0.01168 -0.00026
K6 0.00133 -0.00212 0.00148
K7 0.00032 -0.01197 0.00119
K8 -0.00164 0.00277 -0.00005
Mn1 -0.00396 0.00082 0.00931
Co1 -0.00646 0.00061 -0.00278
Co2 0.00610 -0.03762 0.00529
Cu1 -0.00156 -0.00001 -0.00009
Cu2 0.00333 0.00105 -0.00005
Zn1 0.00588 -0.04474 -0.00221
Zn2 -0.00021 0.00017 -0.00842
Pt1 0.00167 -0.00093 -0.00573

F13 moved by 0.00000 -0.00674 0.01340
F1 0.00114 0.00583 -0.00121
F2 -0.00998 -0.00416 -0.00118
F3 0.00008 -0.00022 0.00239
F4 -0.00025 0.00901 0.00097
F5 0.01487 0.00058 0.00048
F6 -0.00173 -0.00129 -0.00254
F7 0.00028 -0.00994 -0.00195
F8 0.01012 -0.00376 -0.00241
F9 -0.00034 0.00117 -0.00437
F10 -0.00127 -0.00673 0.00065
F11 -0.00473 -0.00064 0.00229
F12 0.00005 -0.00078 0.00308
F13 -0.00050 0.07587 -0.03001
F14 0.01062 -0.00357 0.00055
F15 -0.00024 -0.00751 0.02098
F16 0.00009 0.00660 0.00299
F17 -0.01404 0.00035 -0.00089
F18 0.00156 0.00501 -0.00514
F19 0.00029 -0.00502 -0.00129
F20 -0.00902 -0.00322 -0.00218
F21 0.00031 0.00398 -0.00609
F22 0.00072 -0.00904 0.00224
F23 0.00173 -0.00016 0.00205
F24 -0.00020 -0.01025 0.01662
K1 0.00005 0.00740 0.00076
K2 -0.00211 -0.00230 -0.00045
K3 -0.00171 -0.00790 -0.00023
K4 0.00083 0.00046 -0.00023
K5 -0.00038 0.01002 -0.00057
K6 0.00199 -0.00006 0.00216
K7 0.00209 -0.01016 0.00046
K8 -0.00065 0.00090 -0.00024
Mn1 -0.00152 0.00029 0.01059
Co1 -0.00341 0.00009 -0.00186
Co2 0.00014 -0.01940 0.01702
Cu1 -0.00154 -0.00124 -0.00656
Cu2 0.00386 0.00114 -0.00066
Zn1 0.00203 -0.02202 0.00553
Zn2 -0.00082 0.00272 -0.00974
Pt1 0.00161 -0.00208 -0.01194

F13 moved by 0.00000 0.00674 -0.01340
F1 0.00103 0.00137 0.00157
F2 0.00473 0.00102 0.00285
F3 0.00007 0.00103 0.00011
F4 -0.00028 0.00924 -0.00100
F5 0.01497 -0.00054 -0.00062
F6 -0.00172 -0.00224 -0.00113
F7 -0.00106 -0.00074 0.00127
F8 -0.00820 0.00307 0.00175
F9 -0.00043 0.00055 -0.00200
F10 -0.00129 -0.00672 -0.00122
F11 -0.00499 0.00071 -0.00227
F12 0.00012 0.00033 0.00073
F13 -0.00162 -0.06666 0.03050
F14 -0.00620 0.00234 0.00427
F15 0.00026 0.00963 -0.00470
F16 0.00010 0.00621 -0.00164
F17 -0.01416 -0.00077 -0.00197
F18 0.00154 -0.00358 0.00179
F19 0.00024 0.00042 0.00073
F20 0.00915 0.00351 0.00169
F21 0.00036 -0.00498 0.00152
F22 0.00071 -0.00876 -0.00275
F23 0.00195 0.00118 -0.00245
F24 -0.00018 0.00984 -0.01456
K1 -0.00163 0.00426 0.00132
K2 0.00055 0.00167 -0.00183
K3 0.00194 -0.00394 -0.00039
K4 -0.00076 -0.00249 0.00010
K5 0.00139 0.00674 -0.00014
K6 -0.00029 0.00401 0.00005
K7 -0.00148 -0.00605 0.00000
K8 0.00086 -0.00203 0.00010
Mn1 -0.00101 -0.00068 0.00732
Co1 -0.00346 -0.00115 -0.00439
Co2 0.00376 0.02275 -0.00372
Cu1 -0.00144 0.00130 -0.00490
Cu2 0.00388 -0.00104 0.00418
Zn1 0.00186 0.02039 -0.01231
Zn2 -0.00072 -0.00002 0.01301
Pt1 0.00148 0.00081 -0.01078

F14 moved by 0.01500 0.00000 0.00000
F1 0.00627 0.01910 -0.00079
F2 0.01164 -0.00185 0.00153
F3 0.00513 0.00019 0.01615
F4 -0.00023 0.00945 -0.00007
F5 0.01694 -0.00003 -0.00041
F6 0.00277 -0.00206 -0.01687
F7 0.00439 0.01124 0.00166
F8 0.00130 -0.00054 -0.00024
F9 -0.00040 0.00207 -0.00209
F10 -0.00128 -0.00410 0.00055
F11 -0.00212 0.00008 -0.00037
F12 0.00006 0.00086 0.00315
F13 0.00424 -0.01301 0.00086
F14 -0.20091 -0.00012 0.00405
F15 0.00674 -0.00011 -0.01034
F16 0.00002 0.00632 0.00028
F17 -0.01598 -0.00033 -0.00177
F18 0.00662 0.00068 0.01713
F19 0.00520 -0.01769 -0.00081
F20 0.00022 0.00012 -0.00018
F21 0.00027 -0.00209 -0.00229
F22 0.00065 -0.01160 -0.00154
F23 -0.00067 0.00060 -0.00041
F24 -0.00023 -0.00147 0.00069
K1 -0.00339 0.00581 0.00102
K2 0.00341 -0.00065 -0.00132
K3 -0.00291 -0.00593 -0.00035
K4 -0.00320 -0.00097 -0.00014
K5 0.00410 0.00881 0.00012
K6 -0.00219 0.00215 0.00131
K7 0.00443 -0.00843 0.00050
K8 0.00461 -0.00011 -0.00046
Mn1 0.06070 -0.00059 0.00708
Co1 -0.00325 -0.00984 -0.00364
Co2 0.08108 0.00350 0.00586
Cu1 -0.00152 0.00101 -0.00147
Cu2 0.00413 -0.00093 -0.00380
Zn1 0.00212 0.00971 -0.00310
Zn2 -0.00049 0.00241 0.00712
Pt1 0.00171 -0.00168 -0.01655

F14 moved by -0.01500 0.00000 0.00000
F1 -0.00411 -0.01212 0.00117
F2 -0.01686 -0.00125 0.00011
F3 -0.00499 0.00062 -0.01388
F4 -0.00028 0.00878 0.00003
F5 0.01290 0.00008 0.00028
F6 -0.00619 -0.00148 0.01342
F7 -0.00519 -0.02166 -0.00233
F8 0.00063 -0.00021 -0.00037
F9 -0.00038 -0.00034 -0.00429
F10 -0.00128 -0.00934 -0.00112
F11 -0.00764 -0.00002 0.00037
F12 0.00011 -0.00131 0.00066
F13 -0.00635 0.02185 -0.00044
F14 0.20402 -0.00117 0.00009
F15 -0.00670 0.00193 0.02649
F16 0.00016 0.00646 0.00106
F17 -0.01223 -0.00011 -0.00109
F18 -0.00354 0.00077 -0.02014
F19 -0.00466 0.01328 0.00028
F20 -0.00009 0.00017 -0.00026
F21 0.00039 0.00107 -0.00245
F22 0.00077 -0.00616 0.00102
F23 0.00438 0.00043 0.00002
F24 -0.00016 0.00135 0.00111
K1 0.00180 0.00582 0.00103
K2 -0.00483 -0.00004 -0.00085
K3 0.00304 -0.00588 -0.00041
K4 0.00329 -0.00106 0.00003
K5 -0.00309 0.00800 -0.00078
K6 0.00373 0.00182 0.00108
K7 -0.00373 -0.00784 -0.00010
K8 -0.00440 -0.00097 0.00029
Mn1 -0.07090 0.00027 0.01118
Co1 -0.00363 0.00877 -0.00261
Co2 -0.06825 -0.00121 0.00751
Cu1 -0.00148 -0.00096 -0.00998
Cu2 0.00358 0.00104 0.00734
Zn1 0.00178 -0.01013 -0.00338
Zn2 -0.00102 0.00030 -0.00381
Pt1 0.00139 0.00042 -0.00621

F14 moved by -0.00669 0.01343 0.00001
F1 0.00442 0.00135 0.00008
F2 -0.00929 -0.00356 -0.00028
F3 -0.00222 -0.00142 -0.00556
F4 -0.00039 0.00895 -0.00067
F5 0.01403 0.00040 0.00040
F6 -0.00379 -0.00369 0.00496
F7 0.00366 -0.00756 -0.00039
F8 0.00077 0.00196 -0.00028
F9 0.00027 0.00153 -0.00368
F10 -0.00076 -0.00790 -0.00007
F11 -0.00609 0.00029 0.00039
F12 0.00057 0.00018 0.00127
F13 -0.01017 0.01764 -0.00031
F14 0.09274 -0.02483 0.00061
F15 -0.00280 -0.00114 0.01577
F16 0.00017 0.00645 0.00021
F17 -0.01328 -0.00005 -0.00163
F18 -0.00053 -0.00123 -0.00999
F19 -0.00770 0.00945 0.00028
F20 0.00002 0.00240 -0.00033
F21 -0.00037 0.00160 -0.00233
F22 0.00012 -0.00778 0.00097
F23 0.00292 0.00014 -0.00040
F24 -0.00070 0.00169 0.00094
K1 0.00037 0.00569 0.00033
K2 -0.00238 0.00141 -0.00187
K3 0.00141 -0.00608 0.00027
K4 0.00147 -0.00127 0.00055
K5 -0.00104 0.00762 -0.00332
K6 0.00209 0.00184 0.00043
K7 -0.00145 -0.00855 0.00300
K8 -0.00185 0.00045 0.00125
Mn1 -0.03184 0.00576 0.00975
Co1 -0.00498 -0.00207 -0.00277
Co2 -0.02974 0.01036 0.00872
Cu1 -0.00082 -0.00063 -0.00764
Cu2 0.00333 0.00061 0.00438
Zn1 0.00335 -0.01067 -0.00331
Zn2 -0.00035 0.00105 -0.00058
Pt1 0.00086 -0.00043 -0.00906

F14 moved by 0.00669 -0.01343 -0.00001
F1 -0.00225 0.00593 0.00028
F2 0.00410 0.00049 0.00193
F3 0.00239 0.00219 0.00807
F4 -0.00015 0.00926 0.00062
F5 0.01580 -0.00036 -0.00054
F6 0.00038 0.00013 -0.00864
F7 -0.00442 -0.00320 -0.00033
F8 0.00119 -0.00268 -0.00033
F9 -0.00104 0.00020 -0.00271
F10 -0.00179 -0.00554 -0.00050
F11 -0.00367 -0.00022 -0.00036
F12 -0.00041 -0.00063 0.00255
F13 0.00836 -0.00875 0.00074
F14 -0.08851 0.02368 0.00433
F15 0.00278 0.00304 0.00077
F16 0.00002 0.00633 0.00114
F17 -0.01492 -0.00037 -0.00124
F18 0.00357 0.00270 0.00666
F19 0.00801 -0.01390 -0.00081
F20 0.00007 -0.00213 -0.00011
F21 0.00103 -0.00262 -0.00241
F22 0.00131 -0.00998 -0.00149
F23 0.00079 0.00088 0.00000
F24 0.00031 -0.00181 0.00087
K1 -0.00194 0.00597 0.00174
K2 0.00097 -0.00224 -0.00043
K3 -0.00128 -0.00576 -0.00103
K4 -0.00137 -0.00073 -0.00066
K5 0.00203 0.00920 0.00264
K6 -0.00055 0.00209 0.00194
K7 0.00217 -0.00773 -0.00260
K8 0.00204 -0.00140 -0.00152
Mn1 0.02822 -0.00653 0.00821
Co1 -0.00189 0.00102 -0.00348
Co2 0.03482 -0.00777 0.00440
Cu1 -0.00216 0.00068 -0.00377
Cu2 0.00441 -0.00050 -0.00088
Zn1 0.00055 0.01024 -0.00318
Zn2 -0.00118 0.00165 0.00381
Pt1 0.00222 -0.00083 -0.01366

F14 moved by 0.00000 -0.00674 0.01340
F1 -0.00214 0.00061 -0.00161
F2 -0.00232 -0.00124 -0.00095
F3 0.00554 0.00120 0.00575
F4 -0.00012 0.00729 0.00154
F5 0.01493 0.00014 0.00078
F6 -0.00735 -0.00065 0.00337
F7 -0.00316 -0.00779 -0.00292
F8 0.00095 -0.00150 -0.00103
F9 -0.00074 0.00020 -0.00275
F10 -0.00104 -0.00507 0.00044
F11 -0.00518 0.00018 0.00114
F12 -0.00016 -0.00073 0.00258
F13 0.00258 0.00135 -0.00182
F14 0.00377 0.01041 -0.02280
F15 -0.00745 0.00251 0.01346
F16 0.00000 0.00497 0.00209
F17 -0.01415 -0.00059 0.00022
F18 0.00897 0.00192 0.00522
F19 0.00289 -0.00424 -0.00254
F20 0.00007 -0.00106 -0.00087
F21 0.00058 -0.00115 -0.00271
F22 0.00044 -0.00725 0.00072
F23 0.00204 0.00038 0.00208
F24 -0.00001 -0.00063 0.00120
K1 -0.00072 0.00521 0.00117
K2 -0.00069 -0.00190 0.00102
K3 0.00004 -0.00519 -0.00083
K4 0.00008 -0.00030 -0.00029
K5 0.00048 0.00579 0.00015
K6 0.00087 0.00140 0.00155
K7 0.00032 -0.00500 -0.00219
K8 0.00001 0.00027 0.00026
Mn1 -0.00350 -0.00333 0.01522
Co1 -0.00274 0.00249 -0.00230
Co2 0.00231 -0.00246 0.01626
Cu1 -0.00127 0.00019 -0.00904
Cu2 0.00343 0.00014 -0.00205
Zn1 0.00122 0.00280 -0.00200
Zn2 -0.00014 0.00121 -0.00218
Pt1 0.00139 -0.00058 -0.01524

F14 moved by 0.00000 0.00674 -0.01340
F1 0.00429 0.00666 0.00194
F2 -0.00289 -0.00186 0.00257
F3 -0.00550 -0.00042 -0.00326
F4 -0.00043 0.01092 -0.00158
F5 0.01491 -0.00009 -0.00091
F6 0.00380 -0.00286 -0.00703
F7 0.00237 -0.00298 0.00223
F8 0.00098 0.00079 0.00043
F9 -0.00002 0.00154 -0.00362
F10 -0.00152 -0.00836 -0.00101
F11 -0.00458 -0.00011 -0.00112
F12 0.00031 0.00028 0.00123
F13 -0.00467 0.00785 0.00220
F14 0.00061 -0.01178 0.02784
F15 0.00762 -0.00070 0.00304
F16 0.00021 0.00781 -0.00075
F17 -0.01405 0.00019 -0.00308
F18 -0.00571 -0.00044 -0.00848
F19 -0.00235 -0.00046 0.00202
F20 0.00006 0.00133 0.00042
F21 0.00007 0.00014 -0.00198
F22 0.00098 -0.01051 -0.00124
F23 0.00167 0.00062 -0.00249
F24 -0.00036 0.00050 0.00056
K1 -0.00087 0.00644 0.00092
K2 -0.00073 0.00123 -0.00317
K3 0.00009 -0.00664 0.00010
K4 0.00001 -0.00171 0.00016
K5 0.00053 0.01097 -0.00083
K6 0.00068 0.00253 0.00081
K7 0.00039 -0.01132 0.00268
K8 0.00019 -0.00108 -0.00070
Mn1 0.00157 0.00297 0.00263
Co1 -0.00412 -0.00354 -0.00395
Co2 0.00088 0.00466 -0.00314
Cu1 -0.00169 -0.00016 -0.00240
Cu2 0.00433 -0.00002 0.00557
Zn1 0.00268 -0.00323 -0.00448
Zn2 -0.00142 0.00151 0.00546
Pt1 0.00167 -0.00069 -0.00750

F15 moved by 0.01500 0.00000 0.00000
F1 0.00236 0.00354 0.00023
F2 0.00338 -0.00121 0.00965
F3 0.00311 0.00041 0.00119
F4 0.00109 0.00909 -0.00005
F5 0.01487 0.00059 -0.00002
F6 -0.00091 -0.00176 -0.00181
F7 -0.00230 -0.00603 -0.00066
F8 0.00097 -0.00101 -0.00034
F9 -0.00028 0.00083 -0.00318
F10 -0.00002 -0.00675 -0.00032
F11 0.00206 0.00002 -0.00893
F12 0.00107 -0.00025 0.00186
F13 -0.00319 0.00476 -0.00001
F14 0.00890 -0.00036 -0.00581
F15 -0.03413 0.00018 0.00980
F16 -0.00252 0.00599 0.00089
F17 -0.01412 -0.00084 -0.00152
F18 -0.00031 -0.00013 -0.00139
F19 0.00143 -0.00228 -0.00024
F20 -0.00001 0.00070 -0.00011
F21 0.00038 -0.00040 -0.00235
F22 -0.00189 -0.00857 -0.00013
F23 0.00914 0.00049 0.00803
F24 -0.00100 -0.00004 0.00087
K1 -0.00074 0.00502 0.00013
K2 -0.00007 -0.00227 -0.00105
K3 0.00011 -0.00596 -0.00031
K4 0.00076 -0.00285 -0.00013
K5 0.00046 0.00918 0.00062
K6 0.00224 0.00317 0.00116
K7 0.00032 -0.00801 0.00009
K8 -0.00035 0.00213 -0.00009
Mn1 -0.00785 -0.00017 0.00886
Co1 -0.00364 -0.00024 -0.00315
Co2 0.01335 0.00260 0.00372
Cu1 -0.00159 -0.00006 -0.00569
Cu2 -0.00246 0.00007 0.00192
Zn1 0.00216 -0.00033 -0.00331
Zn2 0.00775 0.00127 0.00297
Pt1 0.00151 -0.00054 -0.01130

F15 moved by -0.01500 0.00000 0.00000
F1 -0.00020 0.00366 0.00015
F2 -0.00859 -0.00189 -0.00781
F3 -0.00296 0.00040 0.00129
F4 -0.00162 0.00913 0.00000
F5 0.01497 -0.00055 -0.00013
F6 -0.00254 -0.00177 -0.00183
F7 0.00152 -0.00475 -0.00008
F8 0.00095 0.00029 -0.00026
F9 -0.00050 0.00088 -0.00321
F10 -0.00253 -0.00671 -0.00026
F11 -0.01179 0.00004 0.00875
F12 -0.00090 -0.00020 0.00196
F13 0.00109 0.00446 0.00039
F14 -0.00454 -0.00083 0.01083
F15 0.03403 0.00174 0.00682
F16 0.00272 0.00668 0.00051
F17 -0.01407 0.00042 -0.00135
F18 0.00339 0.00157 -0.00188
F19 -0.00090 -0.00234 -0.00029
F20 0.00014 -0.00043 -0.00032
F21 0.00028 -0.00060 -0.00236
F22 0.00332 -0.00907 -0.00033
F23 -0.00547 0.00053 -0.00863
F24 0.00062 -0.00007 0.00091
K1 -0.00085 0.00663 0.00194
K2 -0.00151 0.00149 -0.00107
K3 0.00004 -0.00587 -0.00043
K4 -0.00053 0.00097 0.00002
K5 0.00056 0.00757 -0.00134
K6 -0.00052 0.00060 0.00121
K7 0.00037 -0.00820 0.00025
K8 0.00044 -0.00316 -0.00003
Mn1 0.00532 -0.00021 0.00901
Co1 -0.00323 -0.00078 -0.00311
Co2 -0.00940 -0.00040 0.00873
Cu1 -0.00139 0.00008 -0.00574
Cu2 0.01021 0.00005 0.00163
Zn1 0.00174 -0.00014 -0.00319
Zn2 -0.00925 0.00145 0.00078
Pt1 0.00157 -0.00068 -0.01141

F15 moved by -0.00669 0.01343 0.00001
F1 0.00042 0.00383 -0.00036
F2 -0.00495 -0.00394 -0.00271
F3 -0.00132 -0.00066 0.00125
F4 -0.00086 0.00899 -0.00054
F5 0.01600 0.00070 -0.00007
F6 -0.00213 -0.00138 -0.00086
F7 0.00068 -0.00106 0.00509
F8 -0.00021 0.00101 -0.00037
F9 -0.00047 0.00285 -0.00312
F10 -0.00185 -0.00620 0.00029
F11 -0.00854 -0.00259 0.00403
F12 -0.00034 -0.00003 0.00232
F13 0.00012 0.00886 -0.00603
F14 -0.00167 -0.00326 0.00643
F15 0.01442 -0.02529 0.00711
F16 0.00118 0.01328 -0.00715
F17 -0.01516 0.00107 -0.00133
F18 0.00154 -0.00033 -0.00263
F19 -0.00025 -0.00201 0.00032
F20 0.00127 0.00093 -0.00029
F21 0.00039 0.00175 -0.00266
F22 0.00202 -0.00225 0.00693
F23 -0.00097 -0.00204 -0.00397
F24 0.00019 -0.00026 0.00047
K1 -0.00158 0.00615 0.00052
K2 -0.00277 0.00105 -0.00098
K3 0.00004 -0.00584 0.00047
K4 -0.00183 0.00028 -0.00002
K5 0.00131 0.00794 -0.00175
K6 0.00143 0.00231 0.00128
K7 0.00041 -0.00806 0.00099
K8 0.00248 -0.00208 0.00002
Mn1 0.00185 0.00086 0.00869
Co1 -0.00327 -0.00366 -0.00349
Co2 -0.00157 0.01031 0.00792
Cu1 -0.00146 -0.00346 -0.00613
Cu2 0.00675 0.00094 0.00160
Zn1 0.00180 -0.00353 -0.00270
Zn2 -0.00466 0.00911 0.00266
Pt1 0.00158 -0.00430 -0.01114

F15 moved by 0.00669 -0.01343 -0.00001
F1 0.00175 0.00339 0.00073
F2 -0.00036 0.00087 0.00434
F3 0.00146 0.00147 0.00124
F4 0.00033 0.00919 0.00049
F5 0.01384 -0.00066 -0.00007
F6 -0.00132 -0.00216 -0.00280
F7 -0.00143 -0.00963 -0.00570
F8 0.00214 -0.00173 -0.00021
F9 -0.00029 -0.00112 -0.00328
F10 -0.00070 -0.00721 -0.00087
F11 -0.00131 0.00269 -0.00400
F12 0.00050 -0.00042 0.00152
F13 -0.00225 0.00028 0.00657
F14 0.00616 0.00203 -0.00164
F15 -0.01457 0.02731 0.00967
F16 -0.00095 -0.00048 0.00834
F17 -0.01304 -0.00149 -0.00154
F18 0.00154 0.00178 -0.00067
F19 0.00078 -0.00263 -0.00085
F20 -0.00115 -0.00066 -0.00015
F21 0.00025 -0.00277 -0.00206
F22 -0.00063 -0.01551 -0.00759
F23 0.00477 0.00302 0.00357
F24 -0.00057 0.00014 0.00133
K1 0.00000 0.00549 0.00155
K2 0.00132 -0.00173 -0.00114
K3 0.00010 -0.00598 -0.00123
K4 0.00194 -0.00225 -0.00009
K5 -0.00030 0.00881 0.00102
K6 0.00044 0.00129 0.00109
K7 0.00030 -0.00814 -0.00065
K8 -0.00244 0.00115 -0.00014
Mn1 -0.00438 -0.00125 0.00921
Co1 -0.00362 0.00260 -0.00278
Co2 0.00550 -0.00814 0.00453
Cu1 -0.00150 0.00351 -0.00528
Cu2 0.00099 -0.00083 0.00192
Zn1 0.00211 0.00310 -0.00380
Zn2 0.00312 -0.00638 0.00106
Pt1 0.00149 0.00303 -0.01156

F15 moved by 0.00000 -0.00674 0.01340
F1 0.00114 0.00174 0.00060
F2 0.01412 -0.00034 0.00650
F3 0.00008 0.00100 -0.00296
F4 -0.00030 0.00456 0.00008
F5 0.01489 -0.00021 0.00006
F6 -0.00170 -0.00143 0.00316
F7 -0.00008 0.00666 0.00161
F8 0.00129 -0.00100 -0.00002
F9 -0.00037 0.00015 -0.00637
F10 -0.00130 -0.00315 -0.00060
F11 -0.02344 0.00093 0.00745
F12 0.00006 0.00002 0.00536
F13 -0.00133 -0.01362 0.00839
F14 -0.01389 -0.00002 0.00707
F15 0.00182 0.01367 -0.15974
F16 0.00031 -0.01532 0.01099
F17 -0.01408 -0.00046 -0.00145
F18 0.00222 0.00085 0.00750
F19 0.00030 -0.00033 -0.00037
F20 -0.00022 -0.00040 0.00014
F21 0.00029 -0.00185 -0.00670
F22 0.00086 0.00578 0.00221
F23 0.01990 0.00133 0.00644
F24 -0.00016 -0.00064 0.00635
K1 -0.00196 0.00403 -0.00207
K2 0.00016 -0.00047 0.00354
K3 -0.00006 -0.00413 -0.00423
K4 0.00059 -0.00144 0.00431
K5 0.00158 0.00668 -0.00331
K6 0.00020 0.00157 0.00576
K7 0.00055 -0.00636 -0.00365
K8 -0.00080 -0.00055 0.00421
Mn1 -0.00153 -0.00091 0.00904
Co1 -0.00343 -0.00258 -0.00336
Co2 -0.00161 -0.00135 0.07544
Cu1 -0.00144 -0.00158 -0.00562
Cu2 0.00405 0.00022 0.00277
Zn1 0.00197 0.00551 -0.00460
Zn2 -0.00010 -0.00117 0.03933
Pt1 0.00143 0.00461 -0.01291

F15 moved by 0.00000 0.00674 -0.01340
F1 0.00103 0.00547 -0.00025
F2 -0.01913 -0.00273 -0.00487
F3 0.00006 -0.00019 0.00546
F4 -0.00024 0.01368 -0.00011
F5 0.01496 0.00025 -0.00019
F6 -0.00175 -0.00210 -0.00680
F7 -0.00068 -0.01727 -0.00240
F8 0.00065 0.00028 -0.00060
F9 -0.00040 0.00157 0.00001
F10 -0.00125 -0.01029 0.00004
F11 0.01399 -0.00091 -0.00748
F12 0.00011 -0.00047 -0.00154
F13 -0.00079 0.02239 -0.00780
F14 0.01810 -0.00115 -0.00230
F15 -0.00156 -0.01193 0.17485
F16 -0.00013 0.02862 -0.00991
F17 -0.01414 0.00004 -0.00139
F18 0.00088 0.00063 -0.01077
F19 0.00023 -0.00429 -0.00018
F20 0.00034 0.00067 -0.00059
F21 0.00037 0.00083 0.00197
F22 0.00056 -0.02361 -0.00265
F23 -0.01647 -0.00035 -0.00687
F24 -0.00023 0.00049 -0.00445
K1 0.00037 0.00761 0.00414
K2 -0.00165 -0.00025 -0.00565
K3 0.00018 -0.00769 0.00348
K4 -0.00043 -0.00050 -0.00443
K5 -0.00056 0.01007 0.00259
K6 0.00143 0.00229 -0.00338
K7 0.00018 -0.00984 0.00398
K8 0.00094 -0.00050 -0.00434
Mn1 -0.00100 0.00052 0.00889
Co1 -0.00344 0.00154 -0.00287
Co2 0.00527 0.00401 -0.05537
Cu1 -0.00154 0.00161 -0.00583
Cu2 0.00369 -0.00012 0.00070
Zn1 0.00193 -0.00587 -0.00186
Zn2 -0.00153 0.00342 -0.04134
Pt1 0.00165 -0.00592 -0.00988

F16 moved by 0.01500 0.00000 0.00000
F1 0.00198 0.00359 0.00014
F2 -0.00270 -0.00157 0.00089
F3 0.00139 0.00038 0.00125
F4 0.00266 0.00911 -0.00001
F5 0.01653 0.00292 0.00000
F6 -0.00082 -0.00180 -0.00182
F7 -0.00089 -0.00533 -0.00034
F8 0.00093 -0.00095 -0.00090
F9 -0.00140 0.00089 -0.00332
F10 -0.00375 -0.00660 -0.00028
F11 0.00273 -0.00918 -0.00013
F12 0.00137 -0.00023 0.00192
F13 -0.00171 0.00456 0.00020
F14 0.00214 -0.00055 0.00230
F15 -0.00262 0.00084 0.00838
F16 -0.02389 0.00668 0.00061
F17 -0.01245 -0.00284 -0.00146
F18 0.00041 0.00063 -0.00142
F19 0.00104 -0.00232 -0.00028
F20 0.00002 0.00073 0.00035
F21 0.00106 -0.00048 -0.00235
F22 0.00020 -0.00887 -0.00025
F23 0.00959 0.00974 -0.00021
F24 -0.00266 -0.00005 0.00090
K1 -0.00080 0.00501 0.00068
K2 -0.00070 -0.00111 -0.00098
K3 0.00132 -0.00618 0.00036
K4 0.00084 -0.00150 -0.00121
K5 0.00048 0.00921 -0.00002
K6 0.00076 0.00276 0.00112
K7 0.00144 -0.00782 -0.00068
K8 0.00064 -0.00004 0.00130
Mn1 -0.00258 -0.00019 0.00895
Co1 -0.00370 -0.00051 -0.00309
Co2 0.00309 0.00105 0.00653
Cu1 -0.00537 0.00000 -0.00579
Cu2 -0.00263 0.00007 0.00172
Zn1 0.00212 -0.00022 -0.00325
Zn2 0.00631 0.00157 0.00162
Pt1 0.00963 -0.00141 -0.01137

F16 moved by -0.01500 0.00000 0.00000
F1 0.00018 0.00361 0.00020
F2 -0.00255 -0.00154 0.00074
F3 -0.00124 0.00041 0.00123
F4 -0.00319 0.00911 -0.00003
F5 0.01326 -0.00276 -0.00014
F6 -0.00262 -0.00172 -0.00183
F7 0.00012 -0.00535 -0.00037
F8 0.00100 0.00023 0.00029
F9 0.00063 0.00084 -0.00319
F10 0.00120 -0.00681 -0.00029
F11 -0.01244 0.00902 0.00015
F12 -0.00121 -0.00023 0.00190
F13 -0.00039 0.00457 0.00021
F14 0.00229 -0.00064 0.00249
F15 0.00263 0.00107 0.00800
F16 0.02407 0.00660 0.00080
F17 -0.01571 0.00252 -0.00140
F18 0.00268 0.00080 -0.00173
F19 -0.00051 -0.00230 -0.00025
F20 0.00011 -0.00046 -0.00080
F21 -0.00040 -0.00053 -0.00237
F22 0.00123 -0.00889 -0.00027
F23 -0.00593 -0.00894 -0.00019
F24 0.00228 -0.00001 0.00098
K1 -0.00078 0.00664 0.00139
K2 -0.00072 0.00048 -0.00114
K3 -0.00101 -0.00563 -0.00126
K4 -0.00061 -0.00050 0.00122
K5 0.00053 0.00754 -0.00071
K6 0.00079 0.00118 0.00125
K7 -0.00091 -0.00838 0.00086
K8 -0.00059 -0.00107 -0.00130
Mn1 0.00005 -0.00020 0.00896
Co1 -0.00317 -0.00053 -0.00312
Co2 0.00079 0.00117 0.00659
Cu1 0.00239 0.00001 -0.00565
Cu2 0.01038 0.00008 0.00180
Zn1 0.00178 -0.00022 -0.00327
Zn2 -0.00785 0.00167 0.00165
Pt1 -0.00654 -0.00084 -0.01137

F16 moved by -0.00669 0.01343 0.00001
F1 0.00061 0.00468 0.00086
F2 -0.00259 -0.00153 -0.00058
F3 -0.00052 0.00090 0.00036
F4 -0.00156 0.00106 -0.00011
F5 0.02689 -0.00085 -0.00012
F6 -0.00213 -0.00164 -0.00292
F7 -0.00016 -0.00613 -0.00091
F8 -0.00156 -0.00008 0.00133
F9 0.00008 0.00132 0.01694
F10 -0.00018 0.00435 -0.00019
F11 -0.03061 0.01202 0.00018
F12 -0.00050 0.00013 0.00341
F13 -0.00075 0.00354 -0.00010
F14 0.00217 -0.00059 0.00103
F15 0.00084 0.00769 -0.01032
F16 0.01057 -0.17161 0.00012
F17 -0.02737 0.00140 -0.00116
F18 0.00152 0.00162 -0.02237
F19 -0.00009 -0.00113 0.00036
F20 0.00260 -0.00016 0.00090
F21 0.00000 -0.00053 -0.00098
F22 0.00093 -0.00331 -0.00034
F23 0.02136 0.00461 -0.00036
F24 0.00083 0.00635 0.01828
K1 -0.00280 0.00322 0.00134
K2 -0.00265 -0.00293 -0.00127
K3 0.00055 -0.00216 -0.00168
K4 0.00016 0.00286 0.00128
K5 0.00256 0.00496 -0.00038
K6 0.00272 -0.00134 0.00100
K7 -0.00112 -0.00456 -0.00043
K8 -0.00059 0.00284 0.00014
Mn1 -0.00064 -0.00105 0.01018
Co1 -0.00317 -0.00051 -0.00871
Co2 0.00134 0.00214 0.01671
Cu1 0.00021 0.00017 -0.00572
Cu2 0.00678 -0.00157 0.00182
Zn1 0.00184 0.00001 -0.00906
Zn2 -0.00407 0.04221 0.00215
Pt1 -0.00150 0.09359 -0.01062

F16 moved by 0.00669 -0.01343 -0.00001
F1 0.00155 0.00254 -0.00048
F2 -0.00263 -0.00157 0.00221
F3 0.00067 -0.00008 0.00214
F4 0.00104 0.01715 0.00007
F5 0.00305 0.00082 -0.00002
F6 -0.00132 -0.00191 -0.00077
F7 -0.00061 -0.00455 0.00019
F8 0.00348 -0.00063 -0.00193
F9 -0.00084 0.00034 -0.02296
F10 -0.00228 -0.01806 -0.00037
F11 0.02147 -0.01224 -0.00016
F12 0.00067 -0.00058 0.00041
F13 -0.00135 0.00558 0.00053
F14 0.00223 -0.00061 0.00375
F15 -0.00087 -0.00587 0.02709
F16 -0.01077 0.18325 0.00116
F17 -0.00102 -0.00183 -0.00169
F18 0.00157 -0.00023 0.01873
F19 0.00062 -0.00350 -0.00092
F20 -0.00248 0.00043 -0.00134
F21 0.00066 -0.00049 -0.00369
F22 0.00047 -0.01427 -0.00019
F23 -0.01777 -0.00347 -0.00005
F24 -0.00126 -0.00650 -0.01676
K1 0.00121 0.00840 0.00074
K2 0.00122 0.00227 -0.00086
K3 -0.00034 -0.00966 0.00087
K4 0.00000 -0.00487 -0.00133
K5 -0.00154 0.01178 -0.00032
K6 -0.00116 0.00527 0.00135
K7 0.00173 -0.01163 0.00066
K8 0.00070 -0.00394 -0.00017
Mn1 -0.00189 0.00067 0.00774
Co1 -0.00370 -0.00055 0.00242
Co2 0.00254 0.00007 -0.00356
Cu1 -0.00315 -0.00011 -0.00571
Cu2 0.00088 0.00165 0.00169
Zn1 0.00206 -0.00044 0.00257
Zn2 0.00221 -0.04543 0.00109
Pt1 0.00496 -0.08722 -0.01204

F16 moved by 0.00000 -0.00674 0.01340
F1 0.00107 0.00329 0.00093
F2 -0.00224 -0.00218 0.00262
F3 0.00010 -0.00034 0.00142
F4 -0.00028 0.01309 -0.00113
F5 0.00875 -0.00023 -0.00096
F6 -0.00168 -0.00231 -0.00133
F7 -0.00037 -0.00486 0.00146
F8 0.00130 0.00025 0.00014
F9 -0.00038 0.00355 -0.01158
F10 -0.00126 -0.01243 -0.00360
F11 0.00622 -0.00388 -0.00276
F12 0.00010 0.00019 0.00102
F13 -0.00105 0.00413 0.00221
F14 0.00188 -0.00125 0.00420
F15 0.00033 -0.01028 0.02437
F16 0.00001 0.09488 -0.02006
F17 -0.00812 -0.00035 -0.00243
F18 0.00184 -0.00274 0.00982
F19 0.00027 -0.00215 0.00071
F20 -0.00026 0.00076 0.00021
F21 0.00036 0.00001 -0.00276
F22 0.00071 -0.01161 -0.00108
F23 -0.00959 -0.00360 -0.00291
F24 -0.00018 0.00392 -0.00143
K1 -0.00006 0.00705 0.00080
K2 0.00032 0.00135 -0.00116
K3 0.00034 -0.00741 0.00129
K4 -0.00123 -0.00322 0.00044
K5 -0.00026 0.00965 -0.00057
K6 -0.00027 0.00365 0.00109
K7 0.00003 -0.00962 0.00179
K8 0.00139 -0.00276 0.00040
Mn1 -0.00129 0.00103 0.00698
Co1 -0.00348 -0.00184 -0.00276
Co2 0.00195 0.00232 -0.00347
Cu1 -0.00141 -0.00004 -0.00471
Cu2 0.00389 0.00084 0.00277
Zn1 0.00195 -0.00143 -0.00420
Zn2 -0.00078 -0.02108 0.00777
Pt1 0.00138 -0.04434 -0.00347

F16 moved by 0.00000 0.00674 -0.01340
F1 0.00109 0.00391 -0.00057
F2 -0.00296 -0.00092 -0.00098
F3 0.00005 0.00114 0.00105
F4 -0.00026 0.00512 0.00109
F5 0.02107 0.00026 0.00083
F6 -0.00176 -0.00122 -0.00230
F7 -0.00040 -0.00579 -0.00216
F8 0.00062 -0.00097 -0.00074
F9 -0.00039 -0.00178 0.00515
F10 -0.00129 -0.00101 0.00311
F11 -0.01598 0.00398 0.00274
F12 0.00007 -0.00065 0.00281
F13 -0.00105 0.00497 -0.00180
F14 0.00251 0.00006 0.00060
F15 -0.00031 0.01178 -0.00753
F16 0.00017 -0.08201 0.02110
F17 -0.02006 -0.00009 -0.00042
F18 0.00124 0.00432 -0.01315
F19 0.00026 -0.00246 -0.00125
F20 0.00039 -0.00049 -0.00065
F21 0.00030 -0.00103 -0.00196
F22 0.00071 -0.00611 0.00054
F23 0.01330 0.00467 0.00245
F24 -0.00020 -0.00404 0.00333
K1 -0.00153 0.00459 0.00125
K2 -0.00173 -0.00198 -0.00095
K3 -0.00006 -0.00440 -0.00219
K4 0.00142 0.00121 -0.00044
K5 0.00128 0.00709 -0.00017
K6 0.00180 0.00030 0.00129
K7 0.00053 -0.00657 -0.00161
K8 -0.00128 0.00165 -0.00041
Mn1 -0.00124 -0.00142 0.01092
Co1 -0.00339 0.00078 -0.00348
Co2 0.00193 -0.00011 0.01655
Cu1 -0.00157 0.00009 -0.00672
Cu2 0.00385 -0.00072 0.00076
Zn1 0.00194 0.00101 -0.00231
Zn2 -0.00076 0.02274 -0.00482
Pt1 0.00170 0.04411 -0.01888

F17 moved by 0.01500 0.00000 0.00000
F1 0.00101 0.00537 0.00107
F2 -0.00065 -0.00152 0.00083
F3 0.00004 0.00156 0.00146
F4 0.00551 0.02610 0.00033
F5 0.03155 0.00009 0.00013
F6 0.00383 -0.00179 0.01198
F7 -0.00038 -0.00530 -0.00030
F8 -0.00112 -0.00033 -0.00036
F9 0.00123 0.00072 0.01003
F10 0.00043 0.00738 -0.00046
F11 -0.00441 -0.00016 0.00002
F12 0.00005 0.00087 0.00251
F13 -0.00113 0.00251 -0.00076
F14 0.00034 -0.00061 0.00233
F15 -0.00002 -0.00026 0.00768
F16 0.00169 -0.00760 0.00037
F17 -0.24426 -0.00030 -0.00302
F18 0.00248 0.00052 -0.01467
F19 0.00022 -0.00207 -0.00041
F20 0.00230 0.00013 -0.00036
F21 0.00648 -0.00078 -0.01659
F22 0.00655 -0.02531 0.00012
F23 0.00179 0.00020 -0.00021
F24 -0.00022 -0.00121 0.00076
K1 -0.00338 0.00574 0.00102
K2 -0.00312 -0.00033 -0.00101
K3 -0.00217 -0.00579 -0.00034
K4 -0.00267 -0.00088 -0.00009
K5 0.00380 0.00863 -0.00074
K6 0.00382 0.00245 0.00175
K7 0.00328 -0.00825 -0.00011
K8 0.00347 -0.00100 0.00045
Mn1 -0.00125 -0.00103 0.00557
Co1 -0.00323 -0.00134 -0.00696
Co2 0.00197 0.00186 0.01030
Cu1 0.10507 0.00025 -0.00372
Cu2 0.00405 -0.00803 0.00140
Zn1 0.00216 0.00057 0.00086
Zn2 -0.00060 0.00969 0.00189
Pt1 0.07545 -0.00074 -0.01265

F17 moved by -0.01500 0.00000 0.00000
F1 0.00115 0.00183 -0.00071
F2 -0.00459 -0.00160 0.00079
F3 0.00010 -0.00076 0.00105
F4 -0.00600 -0.00825 -0.00037
F5 -0.00258 -0.00005 -0.00029
F6 -0.00721 -0.00174 -0.01601
F7 -0.00041 -0.00538 -0.00041
F8 0.00306 -0.00040 -0.00026
F9 -0.00206 0.00100 -0.01620
F10 -0.00304 -0.02064 -0.00011
F11 -0.00536 0.00020 0.00000
F12 0.00012 -0.00133 0.00130
F13 -0.00097 0.00663 0.00118
F14 0.00408 -0.00057 0.00246
F15 0.00003 0.00213 0.00882
F16 -0.00156 0.02021 0.00098
F17 0.22339 -0.00005 0.00076
F18 0.00054 0.00092 0.01121
F19 0.00033 -0.00256 -0.00014
F20 -0.00220 0.00015 -0.00007
F21 -0.00579 -0.00023 0.01227
F22 -0.00510 0.00791 -0.00064
F23 0.00193 0.00085 -0.00020
F24 -0.00016 0.00110 0.00101
K1 0.00182 0.00587 0.00108
K2 0.00171 -0.00035 -0.00114
K3 0.00233 -0.00600 -0.00038
K4 0.00278 -0.00110 -0.00005
K5 -0.00281 0.00818 -0.00004
K6 -0.00229 0.00155 0.00068
K7 -0.00258 -0.00802 0.00038
K8 -0.00329 -0.00018 -0.00052
Mn1 -0.00130 0.00065 0.01238
Co1 -0.00362 0.00029 0.00071
Co2 0.00193 0.00035 0.00281
Cu1 -0.12208 -0.00027 -0.00808
Cu2 0.00369 0.00820 0.00211
Zn1 0.00172 -0.00100 -0.00739
Zn2 -0.00094 -0.00703 0.00138
Pt1 -0.06475 -0.00054 -0.01029

F17 moved by -0.00669 0.01343 0.00001
F1 0.00161 0.00276 0.00033
F2 -0.00343 -0.00121 0.00111
F3 0.00061 0.00083 0.00084
F4 0.00549 0.00807 0.00005
F5 0.00726 -0.00647 -0.00016
F6 -0.00417 -0.00399 -0.00809
F7 -0.00042 -0.00532 -0.00088
F8 0.00197 -0.00053 -0.00054
F9 -0.00114 0.00013 -0.00904
F10 0.00033 -0.01273 -0.00028
F11 -0.00424 0.00193 -0.00001
F12 0.00052 0.00010 0.00197
F13 -0.00153 0.00544 0.00118
F14 0.00294 -0.00048 0.00210
F15 -0.00054 0.00246 0.00876
F16 -0.00297 0.01298 0.00089
F17 0.09054 -0.02654 -0.00035
F18 0.00105 0.00009 0.00414
F19 0.00036 -0.00253 -0.00081
F20 -0.00102 0.00042 0.00010
F21 -0.00250 -0.00254 0.00410
F22 -0.01028 0.00496 -0.00072
F23 0.00090 0.00247 -0.00015
F24 -0.00065 0.00131 0.00070
K1 0.00059 0.00566 0.00153
K2 0.00064 -0.00047 -0.00166
K3 0.00085 -0.00611 -0.00097
K4 0.00103 -0.00123 0.00042
K5 -0.00133 0.00870 0.00122
K6 -0.00084 0.00357 0.00096
K7 -0.00051 -0.00796 -0.00127
K8 -0.00108 0.00143 -0.00015
Mn1 -0.00189 0.00006 0.01061
Co1 -0.00398 -0.00019 -0.00150
Co2 0.00253 0.00056 0.00476
Cu1 -0.05265 0.01552 -0.00670
Cu2 0.00272 -0.00055 0.00186
Zn1 0.00231 -0.00042 -0.00498
Zn2 0.00039 -0.00676 0.00155
Pt1 -0.02943 0.00658 -0.01087

F17 moved by 0.00669 -0.01343 -0.00001
F1 0.00056 0.00444 0.00004
F2 -0.00178 -0.00190 0.00053
F3 -0.00046 -0.00002 0.00164
F4 -0.00603 0.01022 -0.00009
F5 0.02248 0.00650 0.00002
F6 0.00078 0.00042 0.00448
F7 -0.00035 -0.00536 0.00017
F8 -0.00005 -0.00019 -0.00008
F9 0.00036 0.00160 0.00268
F10 -0.00286 -0.00074 -0.00029
F11 -0.00548 -0.00186 0.00004
F12 -0.00035 -0.00055 0.00186
F13 -0.00057 0.00368 -0.00077
F14 0.00147 -0.00072 0.00271
F15 0.00056 -0.00060 0.00775
F16 0.00328 -0.00025 0.00045
F17 -0.11744 0.02621 -0.00259
F18 0.00202 0.00136 -0.00742
F19 0.00017 -0.00210 0.00027
F20 0.00115 -0.00015 -0.00055
F21 0.00321 0.00148 -0.00885
F22 0.01133 -0.02236 0.00018
F23 0.00277 -0.00144 -0.00026
F24 0.00026 -0.00142 0.00107
K1 -0.00217 0.00599 0.00054
K2 -0.00205 -0.00015 -0.00046
K3 -0.00072 -0.00573 0.00022
K4 -0.00096 -0.00079 -0.00054
K5 0.00235 0.00815 -0.00203
K6 0.00240 0.00052 0.00156
K7 0.00123 -0.00834 0.00152
K8 0.00130 -0.00273 0.00021
Mn1 -0.00064 -0.00044 0.00727
Co1 -0.00289 -0.00086 -0.00474
Co2 0.00135 0.00166 0.00833
Cu1 0.04771 -0.01601 -0.00479
Cu2 0.00503 0.00065 0.00165
Zn1 0.00159 0.00000 -0.00146
Zn2 -0.00193 0.00943 0.00172
Pt1 0.03338 -0.00760 -0.01190

F17 moved by 0.00000 -0.00674 0.01340
F1 0.00127 0.00451 0.00088
F2 -0.00231 -0.00145 0.00166
F3 -0.00017 -0.00009 0.00137
F4 -0.00431 0.00628 -0.00240
F5 0.01533 0.00326 -0.00669
F6 0.00628 -0.00077 0.00467
F7 -0.00034 -0.00599 0.00070
F8 0.00124 -0.00054 0.00147
F9 0.00234 0.00129 -0.00315
F10 -0.00246 -0.00712 -0.00111
F11 -0.00525 -0.00088 -0.00062
F12 -0.00007 -0.00057 0.00189
F13 -0.00123 0.00554 0.00096
F14 0.00195 -0.00101 0.00404
F15 0.00022 0.00049 0.00811
F16 0.00129 0.00645 -0.00025
F17 -0.01574 0.01344 -0.02797
F18 -0.00085 0.00111 -0.00096
F19 0.00015 -0.00346 0.00123
F20 -0.00028 0.00023 0.00064
F21 -0.00759 0.00066 0.00345
F22 0.00498 -0.01251 -0.00236
F23 0.00230 -0.00042 -0.00086
F24 0.00000 -0.00054 0.00132
K1 -0.00111 0.00644 0.00068
K2 -0.00060 -0.00073 -0.00075
K3 -0.00004 -0.00641 -0.00031
K4 0.00032 -0.00049 -0.00020
K5 0.00105 0.00975 -0.00094
K6 0.00067 0.00098 0.00301
K7 0.00058 -0.00975 0.00107
K8 -0.00029 -0.00162 0.00187
Mn1 -0.00147 -0.00001 0.00543
Co1 -0.00380 -0.00059 -0.00505
Co2 0.00208 0.00110 0.00454
Cu1 0.00150 -0.00796 0.01001
Cu2 0.00440 0.00212 0.00271
Zn1 0.00233 -0.00018 -0.00681
Zn2 -0.00137 0.00361 0.00260
Pt1 -0.00099 -0.00419 -0.00379

F17 moved by 0.00000 0.00674 -0.01340
F1 0.00089 0.00269 -0.00051
F2 -0.00291 -0.00166 -0.00003
F3 0.00030 0.00089 0.00109
F4 0.00377 0.01206 0.00232
F5 0.01459 -0.00323 0.00656
F6 -0.00992 -0.00281 -0.00839
F7 -0.00041 -0.00469 -0.00141
F8 0.00069 -0.00016 -0.00208
F9 -0.00303 0.00045 -0.00325
F10 -0.00007 -0.00635 0.00055
F11 -0.00450 0.00095 0.00065
F12 0.00024 0.00013 0.00195
F13 -0.00087 0.00358 -0.00055
F14 0.00246 -0.00020 0.00076
F15 -0.00020 0.00136 0.00836
F16 -0.00107 0.00636 0.00159
F17 -0.01260 -0.01370 0.02489
F18 0.00402 0.00031 -0.00228
F19 0.00036 -0.00117 -0.00178
F20 0.00041 0.00005 -0.00108
F21 0.00808 -0.00163 -0.00812
F22 -0.00358 -0.00536 0.00189
F23 0.00140 0.00144 0.00045
F24 -0.00039 0.00042 0.00048
K1 -0.00048 0.00521 0.00137
K2 -0.00083 0.00010 -0.00135
K3 0.00017 -0.00542 -0.00045
K4 -0.00024 -0.00153 0.00011
K5 -0.00001 0.00719 0.00000
K6 0.00089 0.00298 -0.00061
K7 0.00013 -0.00647 -0.00077
K8 0.00053 0.00015 -0.00165
Mn1 -0.00104 -0.00036 0.01248
Co1 -0.00309 -0.00048 -0.00121
Co2 0.00178 0.00113 0.00858
Cu1 -0.00350 0.00799 -0.02139
Cu2 0.00334 -0.00204 0.00080
Zn1 0.00158 -0.00027 0.00033
Zn2 -0.00016 -0.00088 0.00067
Pt1 0.00326 0.00293 -0.01890

F18 moved by 0.01500 0.00000 0.00000
F1 0.00221 0.00369 0.00024
F2 0.00292 -0.00112 -0.00646
F3 0.00076 0.00042 0.00131
F4 0.00060 0.00910 -0.00008
F5 0.01654 0.00009 0.00240
F6 0.00128 -0.00176 -0.00192
F7 -0.00279 -0.00488 -0.00073
F8 0.00092 -0.00102 -0.00026
F9 -0.00389 0.00090 -0.00325
F10 -0.00227 -0.00621 -0.00029
F11 -0.00494 -0.00059 -0.00009
F12 0.00038 -0.00016 0.00193
F13 -0.00351 0.00355 -0.00030
F14 0.00728 -0.00036 0.01063
F15 -0.00184 0.00001 0.00854
F16 -0.00104 0.00585 0.00071
F17 -0.01311 -0.00027 -0.00413
F18 -0.01780 -0.00038 -0.00146
F19 0.00137 -0.00240 -0.00020
F20 -0.00004 0.00077 -0.00013
F21 0.00071 -0.00058 -0.00242
F22 0.00145 -0.00893 -0.00036
F23 0.00177 0.00110 -0.00019
F24 -0.00004 -0.00018 0.00094
K1 -0.00109 0.00367 0.00060
K2 -0.00062 -0.00092 -0.00168
K3 -0.00006 -0.00392 -0.00087
K4 -0.00003 -0.00113 0.00008
K5 0.00114 0.00983 0.00007
K6 0.00071 0.00252 0.00191
K7 0.00167 -0.00906 0.00047
K8 0.00016 -0.00032 -0.00024
Mn1 -0.00735 -0.00018 0.00873
Co1 -0.00355 -0.00066 -0.00329
Co2 0.01243 0.00263 0.00329
Cu1 -0.00531 0.00003 -0.00546
Cu2 0.00370 -0.00007 0.00179
Zn1 0.00195 0.00022 -0.00334
Zn2 -0.00069 0.00148 0.00172
Pt1 0.01004 -0.00077 -0.00814

F18 moved by -0.01500 0.00000 0.00000
F1 -0.00005 0.00350 0.00011
F2 -0.00810 -0.00198 0.00790
F3 -0.00061 0.00038 0.00116
F4 -0.00114 0.00911 0.00005
F5 0.01326 -0.00004 -0.00244
F6 -0.00473 -0.00177 -0.00173
F7 0.00201 -0.00591 0.00006
F8 0.00102 0.00030 -0.00036
F9 0.00311 0.00082 -0.00312
F10 -0.00029 -0.00734 -0.00028
F11 -0.00482 0.00066 0.00013
F12 -0.00022 -0.00030 0.00189
F13 0.00141 0.00567 0.00075
F14 -0.00289 -0.00083 -0.00603
F15 0.00186 0.00184 0.00797
F16 0.00123 0.00704 0.00064
F17 -0.01505 -0.00015 0.00138
F18 0.02114 0.00187 -0.00155
F19 -0.00083 -0.00222 -0.00035
F20 0.00016 -0.00050 -0.00033
F21 -0.00004 -0.00043 -0.00228
F22 -0.00003 -0.00882 -0.00014
F23 0.00194 -0.00007 -0.00020
F24 -0.00034 0.00008 0.00084
K1 -0.00039 0.00803 0.00147
K2 -0.00080 0.00028 -0.00044
K3 0.00030 -0.00798 0.00013
K4 0.00014 -0.00089 -0.00019
K5 -0.00027 0.00703 -0.00078
K6 0.00084 0.00143 0.00046
K7 -0.00112 -0.00729 -0.00012
K8 0.00003 -0.00081 0.00012
Mn1 0.00482 -0.00020 0.00921
Co1 -0.00332 -0.00035 -0.00293
Co2 -0.00865 -0.00040 0.01050
Cu1 0.00233 0.00002 -0.00601
Cu2 0.00405 0.00021 0.00171
Zn1 0.00195 -0.00069 -0.00313
Zn2 -0.00084 0.00120 0.00153
Pt1 -0.00703 -0.00048 -0.01552

F18 moved by -0.00669 0.01343 0.00001
F1 0.00060 0.00379 0.00062
F2 -0.00569 -0.00378 0.00421
F3 -0.00026 0.00059 0.00158
F4 -0.00061 0.00915 -0.00046
F5 0.01427 -0.00070 -0.00115
F6 -0.00311 -0.00284 -0.00183
F7 0.00118 0.00099 -0.00831
F8 -0.00019 0.00112 -0.00041
F9 0.00118 -0.00189 -0.00402
F10 -0.00073 -0.00575 0.00252
F11 -0.00563 0.00121 0.00011
F12 0.00010 0.00148 0.00212
F13 0.00003 0.01038 0.00735
F14 -0.00006 -0.00270 -0.00114
F15 0.00007 -0.00010 0.00753
F16 0.00052 0.00758 -0.00237
F17 -0.01468 -0.00091 -0.00015
F18 0.00930 -0.01968 -0.00084
F19 -0.00031 -0.00210 -0.00074
F20 0.00130 0.00106 -0.00023
F21 0.00017 -0.00006 -0.00173
F22 0.00033 -0.00886 0.00030
F23 0.00264 0.00111 -0.00028
F24 -0.00038 0.00196 0.00064
K1 -0.00262 0.00654 0.00085
K2 -0.00129 -0.00005 -0.00150
K3 0.00198 -0.00709 0.00030
K4 -0.00008 -0.00090 0.00056
K5 0.00122 0.00850 -0.00093
K6 0.00138 0.00166 0.00009
K7 -0.00085 -0.00657 0.00033
K8 0.00027 -0.00066 0.00081
Mn1 0.00166 0.00081 0.00896
Co1 -0.00354 -0.00423 -0.00287
Co2 -0.00118 0.00954 0.00905
Cu1 0.00026 0.00075 -0.00604
Cu2 0.00388 -0.00193 0.00147
Zn1 0.00203 -0.00378 -0.00347
Zn2 -0.00073 -0.00085 0.00196
Pt1 -0.00241 0.00718 -0.01284

F18 moved by 0.00669 -0.01343 -0.00001
F1 0.00157 0.00342 -0.00027
F2 0.00041 0.00070 -0.00258
F3 0.00040 0.00021 0.00091
F4 0.00009 0.00908 0.00043
F5 0.01551 0.00075 0.00104
F6 -0.00033 -0.00070 -0.00182
F7 -0.00190 -0.01163 0.00741
F8 0.00212 -0.00184 -0.00022
F9 -0.00196 0.00361 -0.00236
F10 -0.00181 -0.00778 -0.00299
F11 -0.00413 -0.00114 -0.00007
F12 0.00009 -0.00193 0.00171
F13 -0.00217 -0.00129 -0.00711
F14 0.00454 0.00147 0.00592
F15 -0.00006 0.00195 0.00900
F16 -0.00034 0.00528 0.00383
F17 -0.01346 0.00048 -0.00268
F18 -0.00605 0.02099 -0.00216
F19 0.00084 -0.00254 0.00018
F20 -0.00118 -0.00079 -0.00022
F21 0.00050 -0.00096 -0.00300
F22 0.00109 -0.00890 -0.00080
F23 0.00107 -0.00009 -0.00012
F24 -0.00003 -0.00208 0.00115
K1 0.00105 0.00513 0.00122
K2 -0.00013 -0.00059 -0.00062
K3 -0.00169 -0.00491 -0.00104
K4 0.00017 -0.00112 -0.00067
K5 -0.00044 0.00851 0.00022
K6 0.00017 0.00228 0.00229
K7 0.00153 -0.00967 0.00000
K8 -0.00008 -0.00045 -0.00093
Mn1 -0.00419 -0.00120 0.00896
Co1 -0.00335 0.00317 -0.00335
Co2 0.00500 -0.00728 0.00474
Cu1 -0.00324 -0.00070 -0.00540
Cu2 0.00384 0.00205 0.00202
Zn1 0.00188 0.00336 -0.00298
Zn2 -0.00079 0.00355 0.00127
Pt1 0.00545 -0.00842 -0.01085

F18 moved by 0.00000 -0.00674 0.01340
F1 0.00104 0.00613 0.00020
F2 -0.01755 -0.00131 0.00577
F3 0.00014 0.00089 0.00549
F4 -0.00029 0.00684 0.00010
F5 0.02626 0.00037 0.00001
F6 -0.00162 -0.00117 -0.00654
F7 -0.00089 -0.02748 0.00857
F8 0.00061 -0.00088 0.00022
F9 0.00000 0.00180 0.00453
F10 -0.00112 0.01376 -0.00077
F11 -0.00555 -0.00059 0.00013
F12 -0.00002 -0.00093 -0.00119
F13 -0.00073 0.01882 0.00184
F14 0.01877 0.00036 0.00914
F15 0.00060 0.00076 0.01726
F16 0.00027 -0.01471 0.00343
F17 -0.02566 0.00017 -0.00081
F18 0.00186 0.01174 -0.19525
F19 0.00032 -0.00434 0.00000
F20 0.00038 -0.00049 0.00008
F21 0.00030 0.00001 0.00181
F22 0.00072 -0.00724 -0.00039
F23 0.00251 -0.00011 0.00006
F24 -0.00015 -0.00099 -0.00265
K1 0.00077 0.00670 0.00539
K2 -0.00256 -0.00261 -0.00447
K3 -0.00007 -0.00665 0.00362
K4 -0.00011 0.00122 -0.00403
K5 -0.00072 0.00894 0.00404
K6 0.00249 -0.00012 -0.00201
K7 -0.00020 -0.00965 0.00428
K8 0.00031 0.00171 -0.00412
Mn1 -0.00172 -0.00101 0.00936
Co1 -0.00333 0.00567 -0.00543
Co2 -0.00233 -0.00159 0.06842
Cu1 -0.00142 -0.00038 -0.00476
Cu2 0.00394 -0.00262 0.00159
Zn1 0.00192 -0.00296 -0.00341
Zn2 -0.00081 0.00652 -0.00033
Pt1 0.00363 -0.00459 0.08070

F18 moved by 0.00000 0.00674 -0.01340
F1 0.00113 0.00108 0.00017
F2 0.01249 -0.00181 -0.00412
F3 0.00000 -0.00009 -0.00300
F4 -0.00024 0.01135 -0.00016
F5 0.00373 -0.00032 -0.00021
F6 -0.00182 -0.00237 0.00286
F7 0.00014 0.01726 -0.00948
F8 0.00130 0.00017 -0.00082
F9 -0.00077 0.00002 -0.01112
F10 -0.00144 -0.02689 0.00012
F11 -0.00419 0.00065 -0.00012
F12 0.00018 0.00048 0.00500
F13 -0.00139 -0.00975 -0.00129
F14 -0.01456 -0.00159 -0.00436
F15 -0.00060 0.00106 -0.00076
F16 -0.00008 0.02708 -0.00207
F17 -0.00271 -0.00058 -0.00210
F18 0.00077 -0.01062 0.19209
F19 0.00021 -0.00028 -0.00053
F20 -0.00024 0.00077 -0.00051
F21 0.00037 -0.00103 -0.00650
F22 0.00071 -0.01050 -0.00015
F23 0.00119 0.00113 -0.00048
F24 -0.00023 0.00087 0.00440
K1 -0.00230 0.00501 -0.00332
K2 0.00114 0.00198 0.00234
K3 0.00029 -0.00526 -0.00435
K4 0.00017 -0.00323 0.00391
K5 0.00166 0.00789 -0.00475
K6 -0.00094 0.00406 0.00437
K7 0.00081 -0.00666 -0.00394
K8 -0.00008 -0.00283 0.00399
Mn1 -0.00081 0.00063 0.00851
Co1 -0.00354 -0.00677 -0.00085
Co2 0.00653 0.00344 -0.06258
Cu1 -0.00156 0.00043 -0.00664
Cu2 0.00381 0.00272 0.00195
Zn1 0.00197 0.00251 -0.00310
Zn2 -0.00073 -0.00377 0.00365
Pt1 -0.00034 0.00374 -0.09609

F19 moved by 0.01500 0.00000 0.00000
F1 0.00164 0.00369 0.00016
F2 0.00261 0.00486 0.00086
F3 -0.00180 0.00048 0.00137
F4 -0.00097 0.00912 -0.00002
F5 0.01489 0.00001 -0.00005
F6 -0.00413 -0.00186 -0.00175
F7 0.00301 -0.00537 -0.00036
F8 0.00873 0.00805 0.00016
F9 0.00095 0.00089 -0.00318
F10 -0.00052 -0.00670 -0.00029
F11 -0.00492 0.00071 0.00068
F12 0.00113 -0.00020 0.00188
F13 -0.00112 0.00456 0.00024
F14 0.00714 -0.00699 0.00215
F15 0.00117 0.00093 0.00829
F16 0.00087 0.00637 0.00066
F17 -0.01416 -0.00013 -0.00151
F18 0.00264 0.00062 -0.00162
F19 -0.02915 -0.00242 -0.00018
F20 0.00777 -0.00785 -0.00079
F21 -0.00285 -0.00075 -0.00199
F22 0.00004 -0.00890 -0.00025
F23 0.00182 -0.00016 -0.00089
F24 -0.00294 -0.00010 0.00077
K1 -0.00071 0.00588 0.00345
K2 -0.00072 0.00065 -0.00096
K3 0.00008 -0.00687 -0.00062
K4 0.00041 -0.00113 -0.00201
K5 0.00091 0.00833 -0.00249
K6 0.00079 0.00100 0.00111
K7 0.00035 -0.00714 0.00042
K8 0.00094 -0.00049 0.00163
Mn1 0.00618 0.00030 0.00895
Co1 -0.01051 -0.00063 -0.00311
Co2 -0.00407 0.00122 0.00646
Cu1 -0.00026 0.00001 -0.00582
Cu2 0.00385 0.00006 0.00173
Zn1 0.01128 -0.00081 -0.00325
Zn2 -0.00072 0.00136 0.00166
Pt1 0.00033 -0.00063 -0.01138

F19 moved by -0.01500 0.00000 0.00000
F1 0.00052 0.00357 0.00021
F2 -0.00785 -0.00811 0.00077
F3 0.00194 0.00036 0.00119
F4 0.00044 0.00912 -0.00002
F5 0.01496 0.00003 -0.00009
F6 0.00069 -0.00163 -0.00198
F7 -0.00378 -0.00531 -0.00035
F8 -0.00676 -0.00857 -0.00076
F9 -0.00173 0.00085 -0.00321
F10 -0.00204 -0.00673 -0.00027
F11 -0.00484 -0.00065 -0.00066
F12 -0.00097 -0.00024 0.00196
F13 -0.00098 0.00454 0.00017
F14 -0.00272 0.00566 0.00264
F15 -0.00116 0.00091 0.00820
F16 -0.00068 0.00639 0.00067
F17 -0.01405 -0.00029 -0.00135
F18 0.00044 0.00081 -0.00164
F19 0.02966 -0.00231 -0.00031
F20 -0.00768 0.00831 0.00036
F21 0.00351 -0.00034 -0.00258
F22 0.00138 -0.00888 -0.00027
F23 0.00189 0.00119 0.00048
F24 0.00256 -0.00008 0.00088
K1 -0.00101 0.00576 -0.00127
K2 -0.00071 -0.00129 -0.00116
K3 0.00006 -0.00496 -0.00012
K4 -0.00049 -0.00089 0.00176
K5 0.00024 0.00841 0.00188
K6 0.00076 0.00295 0.00126
K7 0.00036 -0.00907 -0.00009
K8 -0.00056 -0.00063 -0.00189
Mn1 -0.00870 -0.00019 0.00896
Co1 0.00364 -0.00046 -0.00314
Co2 0.00795 0.00103 0.00666
Cu1 -0.00272 0.00003 -0.00563
Cu2 0.00389 0.00004 0.00175
Zn1 -0.00737 -0.00010 -0.00324
Zn2 -0.00082 0.00136 0.00166
Pt1 0.00275 -0.00063 -0.01135

F19 moved by -0.00669 0.01343 0.00001
F1 0.00091 0.01314 -0.00010
F2 0.00907 0.00029 0.00081
F3 0.00095 0.00368 0.01390
F4 0.00007 0.00784 -0.00056
F5 0.01476 -0.00007 -0.00128
F6 -0.00089 0.00286 -0.01572
F7 -0.00188 -0.00941 -0.00066
F8 0.01505 0.00183 0.00016
F9 -0.00092 0.00090 -0.00503
F10 -0.00163 -0.00578 0.00014
F11 -0.00277 -0.00024 0.00103
F12 -0.00045 -0.00004 0.00460
F13 -0.00104 0.00988 0.00017
F14 -0.01369 0.00692 0.00300
F15 -0.00048 0.00125 0.01036
F16 -0.00025 0.00758 0.00143
F17 -0.01385 -0.00035 -0.00259
F18 0.00098 0.00094 -0.00358
F19 0.01334 -0.15726 -0.00020
F20 -0.02074 0.00957 0.00090
F21 0.00142 0.00720 -0.02314
F22 0.00103 -0.00901 -0.00086
F23 -0.00019 0.00086 0.00142
F24 0.00103 0.00588 0.01945
K1 -0.00092 0.00962 0.00038
K2 0.00101 -0.00356 -0.00124
K3 -0.00164 -0.00821 -0.00028
K4 -0.00065 0.00292 0.00031
K5 0.00048 0.01223 0.00103
K6 -0.00096 -0.00038 0.00112
K7 0.00208 -0.01128 0.00003
K8 0.00024 0.00330 -0.00133
Mn1 -0.00455 0.04694 0.00967
Co1 -0.00035 -0.00137 -0.00318
Co2 0.00462 0.00006 0.00672
Cu1 -0.00221 0.00103 0.00327
Cu2 0.00392 0.00040 -0.00390
Zn1 -0.00222 0.04991 -0.00205
Zn2 -0.00080 0.00137 -0.00422
Pt1 0.00209 -0.00144 -0.00992

F19 moved by 0.00669 -0.01343 -0.00001
F1 0.00123 -0.00594 0.00047
F2 -0.01436 -0.00332 0.00082
F3 -0.00083 -0.00286 -0.01154
F4 -0.00060 0.01037 0.00054
F5 0.01507 0.00011 0.00114
F6 -0.00259 -0.00640 0.01224
F7 0.00111 -0.00128 -0.00005
F8 -0.01305 -0.00263 -0.00077
F9 0.00014 0.00081 -0.00137
F10 -0.00093 -0.00766 -0.00072
F11 -0.00699 0.00030 -0.00101
F12 0.00061 -0.00042 -0.00078
F13 -0.00104 -0.00088 0.00025
F14 0.01842 -0.00827 0.00178
F15 0.00050 0.00061 0.00612
F16 0.00045 0.00521 -0.00007
F17 -0.01434 -0.00007 -0.00027
F18 0.00212 0.00051 0.00032
F19 -0.01268 0.15195 -0.00047
F20 0.02038 -0.00908 -0.00131
F21 -0.00072 -0.00817 0.01808
F22 0.00040 -0.00873 0.00033
F23 0.00390 0.00017 -0.00182
F24 -0.00138 -0.00598 -0.01739
K1 -0.00073 0.00204 0.00176
K2 -0.00244 0.00293 -0.00086
K3 0.00178 -0.00361 -0.00047
K4 0.00067 -0.00493 -0.00050
K5 0.00060 0.00450 -0.00169
K6 0.00251 0.00433 0.00125
K7 -0.00138 -0.00493 0.00028
K8 0.00003 -0.00444 0.00114
Mn1 0.00168 -0.05261 0.00821
Co1 -0.00644 0.00037 -0.00306
Co2 -0.00081 0.00214 0.00639
Cu1 -0.00077 -0.00098 -0.01469
Cu2 0.00382 -0.00029 0.00742
Zn1 0.00643 -0.04440 -0.00428
Zn2 -0.00074 0.00133 0.00749
Pt1 0.00099 0.00019 -0.01282

F19 moved by 0.00000 -0.00674 0.01340
F1 0.00105 -0.00110 -0.00018
F2 -0.00938 -0.00378 -0.00139
F3 0.00009 0.00370 -0.00056
F4 -0.00027 0.00957 0.00231
F5 0.01508 -0.00051 0.00172
F6 -0.00153 -0.01036 0.00977
F7 -0.00041 -0.00342 -0.00149
F8 -0.00716 -0.00301 -0.00322
F9 -0.00041 0.00030 -0.00230
F10 -0.00127 -0.00691 0.00065
F11 -0.00471 0.00075 0.00075
F12 0.00010 0.00018 0.00122
F13 -0.00106 0.00195 -0.00073
F14 0.00866 -0.00268 0.00000
F15 0.00001 0.00136 0.00738
F16 0.00009 0.00642 0.00159
F17 -0.01432 -0.00076 0.00038
F18 0.00165 0.00021 -0.00061
F19 0.00036 0.07536 -0.02783
F20 0.00782 -0.00228 -0.00315
F21 0.00068 -0.01276 0.01468
F22 0.00068 -0.00959 0.00216
F23 0.00169 0.00122 0.00054
F24 -0.00019 0.00448 -0.00113
K1 0.00122 0.00392 0.00105
K2 -0.00160 0.00119 -0.00118
K3 0.00071 -0.00470 -0.00060
K4 -0.00149 -0.00302 0.00076
K5 -0.00144 0.00647 -0.00026
K6 0.00166 0.00347 0.00106
K7 -0.00032 -0.00685 -0.00006
K8 0.00141 -0.00254 0.00088
Mn1 -0.00137 -0.02594 0.01544
Co1 -0.00339 -0.00013 -0.00190
Co2 0.00203 0.00155 0.00779
Cu1 -0.00135 0.00140 -0.01597
Cu2 0.00384 -0.00138 0.00072
Zn1 0.00203 -0.02242 0.00498
Zn2 -0.00074 0.00011 0.00032
Pt1 0.00155 0.00050 -0.01350

F19 moved by 0.00000 0.00674 -0.01340
F1 0.00112 0.00832 0.00054
F2 0.00418 0.00070 0.00299
F3 0.00005 -0.00290 0.00311
F4 -0.00026 0.00860 -0.00235
F5 0.01473 0.00055 -0.00186
F6 -0.00191 0.00658 -0.01323
F7 -0.00037 -0.00726 0.00078
F8 0.00904 0.00225 0.00264
F9 -0.00037 0.00143 -0.00406
F10 -0.00129 -0.00651 -0.00122
F11 -0.00505 -0.00068 -0.00073
F12 0.00006 -0.00062 0.00259
F13 -0.00104 0.00715 0.00116
F14 -0.00428 0.00151 0.00476
F15 0.00000 0.00050 0.00913
F16 0.00011 0.00635 -0.00025
F17 -0.01386 0.00034 -0.00323
F18 0.00144 0.00123 -0.00268
F19 0.00016 -0.08012 0.02742
F20 -0.00766 0.00251 0.00274
F21 -0.00002 0.01213 -0.01973
F22 0.00074 -0.00812 -0.00268
F23 0.00203 -0.00019 -0.00095
F24 -0.00019 -0.00458 0.00279
K1 -0.00290 0.00770 0.00115
K2 0.00019 -0.00184 -0.00096
K3 -0.00056 -0.00711 -0.00013
K4 0.00146 0.00102 -0.00101
K5 0.00256 0.01025 -0.00033
K6 -0.00012 0.00047 0.00130
K7 0.00101 -0.00934 0.00041
K8 -0.00108 0.00143 -0.00115
Mn1 -0.00116 0.02461 0.00215
Co1 -0.00348 -0.00093 -0.00435
Co2 0.00185 0.00067 0.00533
Cu1 -0.00163 -0.00135 0.00454
Cu2 0.00390 0.00150 0.00278
Zn1 0.00186 0.02296 -0.01109
Zn2 -0.00080 0.00257 0.00298
Pt1 0.00153 -0.00175 -0.00924

F20 moved by 0.01500 0.00000 0.00000
F1 0.00734 -0.01373 0.00033
F2 -0.00245 -0.00145 0.00085
F3 0.00001 -0.00064 0.00009
F4 -0.00028 0.00595 -0.00125
F5 0.01291 -0.00007 -0.00044
F6 -0.00179 -0.00322 -0.00154
F7 0.00545 0.01267 0.00049
F8 0.01143 -0.00006 -0.00048
F9 0.00493 0.00170 0.01448
F10 -0.00130 -0.00683 -0.00056
F11 -0.00182 0.00018 0.00037
F12 0.00481 -0.00087 -0.01499
F13 0.00594 0.02353 -0.00051
F14 0.00236 -0.00056 0.00243
F15 -0.00007 0.00224 0.00859
F16 0.00005 0.00920 0.00173
F17 -0.01185 -0.00031 -0.00187
F18 0.00144 0.00205 -0.00062
F19 0.00802 -0.02161 -0.00123
F20 -0.15796 0.00031 -0.00081
F21 0.00715 -0.00058 -0.02203
F22 0.00066 -0.00818 -0.00020
F23 -0.00082 0.00066 0.00003
F24 0.00874 -0.00030 0.02220
K1 0.00387 0.00585 0.00122
K2 0.00350 -0.00058 -0.00097
K3 -0.00303 -0.00596 -0.00021
K4 0.00389 -0.00093 -0.00012
K5 -0.00290 0.00856 -0.00029
K6 -0.00238 0.00182 0.00116
K7 0.00458 -0.00812 0.00021
K8 -0.00272 -0.00058 -0.00014
Mn1 -0.00104 0.00940 0.00908
Co1 0.04785 -0.00196 -0.00252
Co2 0.00237 -0.00882 0.00589
Cu1 -0.00134 0.00119 -0.00073
Cu2 0.00409 0.00101 0.00777
Zn1 0.03920 0.00037 -0.00463
Zn2 -0.00059 0.00018 -0.00421
Pt1 0.00179 -0.00153 -0.01650

F20 moved by -0.01500 0.00000 0.00000
F1 -0.00520 0.02122 0.00005
F2 -0.00277 -0.00163 0.00079
F3 0.00013 0.00144 0.00240
F4 -0.00025 0.01226 0.00121
F5 0.01693 0.00012 0.00031
F6 -0.00165 -0.00031 -0.00209
F7 -0.00624 -0.02363 -0.00122
F8 -0.00963 -0.00066 -0.00013
F9 -0.00570 0.00000 -0.02114
F10 -0.00124 -0.00661 -0.00002
F11 -0.00793 -0.00011 -0.00033
F12 -0.00465 0.00044 0.01907
F13 -0.00799 -0.01406 0.00091
F14 0.00205 -0.00066 0.00236
F15 0.00008 -0.00039 0.00789
F16 0.00014 0.00358 -0.00038
F17 -0.01635 -0.00012 -0.00100
F18 0.00164 -0.00061 -0.00265
F19 -0.00742 0.01663 0.00067
F20 0.15923 -0.00004 0.00065
F21 -0.00646 -0.00044 0.01697
F22 0.00075 -0.00956 -0.00032
F23 0.00452 0.00036 -0.00045
F24 -0.00904 0.00017 -0.02000
K1 -0.00545 0.00574 0.00090
K2 -0.00492 0.00000 -0.00121
K3 0.00318 -0.00588 -0.00055
K4 -0.00381 -0.00115 -0.00006
K5 0.00393 0.00820 -0.00044
K6 0.00393 0.00212 0.00121
K7 -0.00388 -0.00803 0.00017
K8 0.00293 -0.00053 0.00003
Mn1 -0.00149 -0.00979 0.00882
Co1 -0.06215 0.00087 -0.00375
Co2 0.00151 0.01103 0.00723
Cu1 -0.00162 -0.00114 -0.01068
Cu2 0.00363 -0.00090 -0.00429
Zn1 -0.02907 -0.00073 -0.00213
Zn2 -0.00092 0.00252 0.00746
Pt1 0.00128 0.00028 -0.00620

F20 moved by -0.00669 0.01343 0.00001
F1 -0.00872 0.01628 0.00012
F2 -0.00258 0.00068 0.00082
F3 -0.00038 0.00178 0.00184
F4 -0.00083 0.01045 0.00118
F5 0.01581 0.00006 -0.00022
F6 -0.00239 0.00017 -0.00200
F7 0.00402 -0.00803 -0.00026
F8 -0.00341 -0.00265 -0.00092
F9 -0.00284 -0.00169 -0.01142
F10 -0.00120 -0.00664 -0.00080
F11 -0.00622 0.00019 0.00009
F12 -0.00232 -0.00174 0.00948
F13 0.00254 0.00208 0.00015
F14 0.00214 0.00164 0.00232
F15 0.00054 0.00138 0.00808
F16 0.00065 0.00510 0.00082
F17 -0.01511 0.00011 -0.00100
F18 0.00216 0.00134 -0.00211
F19 -0.01025 0.01179 0.00062
F20 0.07091 -0.02984 -0.00068
F21 -0.00264 -0.00283 0.00605
F22 0.00067 -0.00920 -0.00101
F23 0.00306 0.00011 -0.00060
F24 -0.00418 -0.00264 -0.00849
K1 -0.00279 0.00739 0.00201
K2 -0.00271 -0.00053 0.00162
K3 0.00141 -0.00598 -0.00115
K4 -0.00171 -0.00124 -0.00259
K5 0.00203 0.00814 0.00028
K6 0.00214 0.00183 0.00184
K7 -0.00145 -0.00633 -0.00050
K8 0.00143 -0.00061 -0.00082
Mn1 0.00030 -0.01033 0.00894
Co1 -0.02870 0.01094 -0.00205
Co2 0.00040 -0.00026 0.00679
Cu1 -0.00094 -0.00063 -0.00784
Cu2 0.00419 -0.00027 -0.00104
Zn1 -0.01257 0.00837 -0.00285
Zn2 -0.00130 0.00203 0.00433
Pt1 0.00086 -0.00045 -0.00898

F20 moved by 0.00669 -0.01343 -0.00001
F1 0.01057 -0.00885 0.00025
F2 -0.00268 -0.00379 0.00081
F3 0.00053 -0.00097 0.00062
F4 0.00030 0.00777 -0.00122
F5 0.01402 -0.00002 0.00009
F6 -0.00105 -0.00371 -0.00163
F7 -0.00480 -0.00255 -0.00045
F8 0.00532 0.00193 0.00029
F9 0.00210 0.00338 0.00506
F10 -0.00136 -0.00680 0.00023
F11 -0.00354 -0.00013 -0.00008
F12 0.00250 0.00126 -0.00569
F13 -0.00465 0.00694 0.00027
F14 0.00231 -0.00283 0.00247
F15 -0.00053 0.00047 0.00841
F16 -0.00046 0.00768 0.00053
F17 -0.01309 -0.00054 -0.00185
F18 0.00093 0.00010 -0.00116
F19 0.01110 -0.01670 -0.00119
F20 -0.07063 0.03020 0.00005
F21 0.00327 0.00184 -0.01074
F22 0.00076 -0.00855 0.00049
F23 0.00065 0.00091 0.00018
F24 0.00376 0.00257 0.01025
K1 0.00122 0.00407 0.00023
K2 0.00127 -0.00002 -0.00381
K3 -0.00126 -0.00583 0.00040
K4 0.00181 -0.00087 0.00240
K5 -0.00103 0.00860 -0.00101
K6 -0.00058 0.00212 0.00053
K7 0.00215 -0.00969 0.00101
K8 -0.00123 -0.00052 0.00070
Mn1 -0.00283 0.00995 0.00897
Co1 0.02084 -0.01229 -0.00416
Co2 0.00348 0.00247 0.00632
Cu1 -0.00204 0.00067 -0.00362
Cu2 0.00355 0.00038 0.00459
Zn1 0.01733 -0.00855 -0.00367
Zn2 -0.00024 0.00067 -0.00103
Pt1 0.00223 -0.00080 -0.01377

F20 moved by 0.00000 -0.00674 0.01340
F1 0.00493 0.00064 -0.00220
F2 -0.00273 -0.00272 0.00008
F3 0.00023 -0.00003 0.00192
F4 -0.00054 0.01116 0.00094
F5 0.01498 -0.00028 0.00163
F6 -0.00142 -0.00241 -0.00207
F7 -0.00367 -0.00825 -0.00274
F8 0.00032 0.00008 -0.00228
F9 0.00625 0.00231 0.00232
F10 -0.00142 -0.00835 0.00110
F11 -0.00458 0.00017 0.00115
F12 -0.00590 0.00098 0.00707
F13 -0.00489 0.00072 -0.00193
F14 0.00225 -0.00182 0.00174
F15 -0.00015 0.00038 0.00861
F16 0.00034 0.00778 0.00149
F17 -0.01423 -0.00010 -0.00056
F18 0.00134 0.00014 -0.00132
F19 0.00337 -0.00429 -0.00304
F20 -0.00072 0.01460 -0.03055
F21 -0.00646 0.00061 0.00452
F22 0.00083 -0.01062 0.00152
F23 0.00168 0.00041 0.00209
F24 0.00783 0.00123 0.00662
K1 -0.00086 0.00563 0.00221
K2 -0.00065 0.00265 -0.00342
K3 0.00006 -0.00654 0.00002
K4 -0.00005 -0.00339 0.00077
K5 0.00045 0.00911 -0.00064
K6 0.00093 0.00270 0.00071
K7 0.00030 -0.00978 0.00221
K8 0.00016 -0.00122 0.00008
Mn1 -0.00209 0.00277 0.01019
Co1 -0.00201 -0.00467 0.00734
Co2 0.00263 0.00427 0.00763
Cu1 -0.00124 0.00001 -0.00939
Cu2 0.00431 -0.00018 -0.00218
Zn1 0.00050 -0.00478 0.00570
Zn2 -0.00141 0.00143 -0.00233
Pt1 0.00135 -0.00040 -0.01495

F20 moved by 0.00000 0.00674 -0.01340
F1 -0.00277 0.00649 0.00261
F2 -0.00250 -0.00039 0.00154
F3 -0.00009 0.00084 0.00058
F4 0.00000 0.00706 -0.00099
F5 0.01486 0.00031 -0.00176
F6 -0.00201 -0.00113 -0.00160
F7 0.00290 -0.00235 0.00200
F8 0.00162 -0.00080 0.00166
F9 -0.00716 -0.00062 -0.00872
F10 -0.00115 -0.00509 -0.00167
F11 -0.00518 -0.00010 -0.00113
F12 0.00593 -0.00140 -0.00324
F13 0.00279 0.00834 0.00238
F14 0.00216 0.00063 0.00306
F15 0.00017 0.00148 0.00790
F16 -0.00015 0.00500 -0.00015
F17 -0.01397 -0.00033 -0.00230
F18 0.00174 0.00129 -0.00197
F19 -0.00286 -0.00025 0.00247
F20 0.00067 -0.01412 0.02986
F21 0.00726 -0.00167 -0.00923
F22 0.00062 -0.00714 -0.00204
F23 0.00203 0.00063 -0.00250
F24 -0.00806 -0.00131 -0.00486
K1 -0.00072 0.00565 0.00022
K2 -0.00077 -0.00316 0.00113
K3 0.00008 -0.00528 -0.00075
K4 0.00014 0.00136 -0.00093
K5 0.00056 0.00763 -0.00007
K6 0.00061 0.00125 0.00164
K7 0.00041 -0.00639 -0.00184
K8 0.00004 0.00010 -0.00022
Mn1 -0.00044 -0.00316 0.00772
Co1 -0.00432 0.00360 -0.01357
Co2 0.00125 -0.00205 0.00549
Cu1 -0.00176 0.00006 -0.00205
Cu2 0.00345 0.00027 0.00570
Zn1 0.00303 0.00433 -0.01214
Zn2 -0.00014 0.00126 0.00560
Pt1 0.00175 -0.00084 -0.00779

F21 moved by 0.01500 0.00000 0.00000
F1 0.00239 0.00363 0.00014
F2 -0.00267 -0.00082 0.00087
F3 0.00023 0.00041 0.00124
F4 -0.00229 0.00888 -0.00009
F5 0.01998 0.00018 0.00819
F6 -0.00245 -0.00179 -0.00181
F7 0.00089 -0.00533 -0.00042
F8 0.00825 -0.00048 0.00711
F9 0.00252 0.00090 -0.00318
F10 -0.00036 -0.00669 -0.00025
F11 -0.00494 0.00068 0.00008
F12 0.00083 -0.00020 0.00188
F13 -0.00409 0.00485 0.00033
F14 0.00215 -0.00141 0.00228
F15 0.00006 0.00102 0.00825
F16 0.00083 0.00638 0.00070
F17 -0.00793 -0.00034 -0.01037
F18 0.00192 0.00072 -0.00168
F19 -0.00291 -0.00264 -0.00011
F20 0.00686 0.00023 -0.00777
F21 -0.03150 -0.00021 -0.00194
F22 -0.00153 -0.00870 -0.00030
F23 0.00180 -0.00018 -0.00022
F24 -0.00110 -0.00005 0.00090
K1 -0.00077 0.00568 0.00115
K2 0.00087 0.00072 -0.00123
K3 0.00004 -0.00663 -0.00125
K4 0.00046 -0.00301 -0.00027
K5 0.00049 0.00850 -0.00047
K6 0.00162 0.00027 0.00138
K7 0.00034 -0.00737 0.00102
K8 0.00015 0.00178 0.00019
Mn1 -0.00124 -0.00013 0.00899
Co1 -0.01018 -0.00057 -0.00296
Co2 0.00186 0.00105 0.00661
Cu1 0.00939 0.00003 -0.00634
Cu2 0.00371 0.00012 0.00174
Zn1 0.01106 -0.00022 -0.00243
Zn2 -0.00049 0.00131 0.00158
Pt1 -0.00423 -0.00063 -0.01147

F21 moved by -0.01500 0.00000 0.00000
F1 -0.00022 0.00358 0.00023
F2 -0.00256 -0.00229 0.00077
F3 -0.00009 0.00041 0.00123
F4 0.00176 0.00955 0.00009
F5 0.00982 -0.00014 -0.00851
F6 -0.00100 -0.00174 -0.00193
F7 -0.00167 -0.00536 -0.00028
F8 -0.00630 -0.00025 -0.00755
F9 -0.00330 0.00082 -0.00321
F10 -0.00220 -0.00675 -0.00033
F11 -0.00481 -0.00062 -0.00006
F12 -0.00067 -0.00024 0.00197
F13 0.00198 0.00414 0.00002
F14 0.00226 0.00022 0.00253
F15 -0.00004 0.00081 0.00824
F16 -0.00064 0.00639 0.00064
F17 -0.02021 -0.00008 0.00730
F18 0.00117 0.00072 -0.00160
F19 0.00344 -0.00186 -0.00050
F20 -0.00675 0.00004 0.00749
F21 0.03223 -0.00090 -0.00232
F22 0.00296 -0.00926 -0.00017
F23 0.00191 0.00121 -0.00020
F24 0.00071 -0.00007 0.00090
K1 -0.00083 0.00596 0.00092
K2 -0.00248 -0.00118 -0.00090
K3 0.00009 -0.00518 0.00050
K4 -0.00053 0.00086 0.00015
K5 0.00053 0.00824 -0.00026
K6 0.00009 0.00381 0.00099
K7 0.00037 -0.00883 -0.00069
K8 0.00020 -0.00301 -0.00032
Mn1 -0.00129 -0.00030 0.00891
Co1 0.00332 -0.00049 -0.00333
Co2 0.00202 0.00120 0.00650
Cu1 -0.01239 0.00001 -0.00478
Cu2 0.00404 -0.00006 0.00178
Zn1 -0.00720 -0.00020 -0.00463
Zn2 -0.00104 0.00145 0.00171
Pt1 0.00731 -0.00063 -0.01124

F21 moved by -0.00669 0.01343 0.00001
F1 0.00049 0.00369 0.00080
F2 -0.00116 -0.00055 0.00074
F3 -0.00005 0.00252 0.00119
F4 0.00054 0.01531 0.00516
F5 0.01296 -0.00210 -0.00368
F6 -0.00141 -0.00220 -0.00277
F7 -0.00090 -0.00504 -0.00079
F8 -0.00225 -0.00259 -0.00361
F9 -0.00168 -0.00023 -0.00311
F10 -0.00173 -0.00693 -0.00082
F11 -0.00332 0.00093 -0.00005
F12 -0.00026 0.00010 0.00259
F13 0.00054 0.01207 0.00857
F14 0.00082 0.00117 0.00252
F15 0.00009 0.00319 0.00806
F16 -0.00020 0.00639 0.00117
F17 -0.01711 -0.00227 0.00258
F18 0.00131 0.00114 -0.00088
F19 0.00148 0.00544 -0.00892
F20 -0.00300 -0.00229 0.00313
F21 0.01493 -0.03011 -0.00209
F22 0.00181 -0.00432 -0.00584
F23 0.00036 0.00206 -0.00029
F24 0.00022 -0.00053 0.00039
K1 -0.00089 0.00585 0.00198
K2 -0.00085 0.00080 -0.00079
K3 -0.00072 -0.00556 -0.00098
K4 -0.00196 0.00024 -0.00010
K5 0.00060 0.00828 0.00065
K6 -0.00109 0.00341 0.00131
K7 0.00117 -0.00839 -0.00120
K8 0.00236 -0.00174 -0.00037
Mn1 -0.00121 -0.00424 0.00935
Co1 -0.00039 0.00040 -0.00351
Co2 0.00192 -0.00281 0.00621
Cu1 -0.00636 0.00554 -0.00453
Cu2 0.00399 -0.00342 0.00132
Zn1 -0.00214 0.00833 -0.00400
Zn2 -0.00096 -0.00187 0.00231
Pt1 0.00410 0.00032 -0.01163

F21 moved by 0.00669 -0.01343 -0.00001
F1 0.00167 0.00350 -0.00043
F2 -0.00406 -0.00255 0.00089
F3 0.00018 -0.00171 0.00129
F4 -0.00109 0.00300 -0.00531
F5 0.01693 0.00211 0.00354
F6 -0.00203 -0.00133 -0.00095
F7 0.00014 -0.00562 0.00009
F8 0.00409 0.00190 0.00299
F9 0.00091 0.00195 -0.00327
F10 -0.00083 -0.00652 0.00024
F11 -0.00644 -0.00086 0.00007
F12 0.00043 -0.00055 0.00123
F13 -0.00259 -0.00294 -0.00799
F14 0.00359 -0.00236 0.00229
F15 -0.00005 -0.00133 0.00842
F16 0.00040 0.00640 0.00016
F17 -0.01113 0.00189 -0.00544
F18 0.00178 0.00030 -0.00238
F19 -0.00099 -0.01008 0.00855
F20 0.00321 0.00253 -0.00359
F21 -0.01410 0.02892 -0.00249
F22 -0.00035 -0.01354 0.00522
F23 0.00335 -0.00103 -0.00014
F24 -0.00060 0.00041 0.00139
K1 -0.00070 0.00579 0.00010
K2 -0.00093 -0.00107 -0.00134
K3 0.00086 -0.00626 0.00023
K4 0.00201 -0.00229 -0.00001
K5 0.00042 0.00846 -0.00138
K6 0.00267 0.00057 0.00106
K7 -0.00047 -0.00780 0.00154
K8 -0.00195 0.00040 0.00024
Mn1 -0.00130 0.00385 0.00855
Co1 -0.00648 -0.00145 -0.00276
Co2 0.00194 0.00503 0.00688
Cu1 0.00336 -0.00549 -0.00650
Cu2 0.00377 0.00351 0.00222
Zn1 0.00602 -0.00875 -0.00304
Zn2 -0.00059 0.00459 0.00100
Pt1 -0.00102 -0.00157 -0.01110

F21 moved by 0.00000 -0.00674 0.01340
F1 0.00111 0.00502 -0.00020
F2 -0.00340 -0.00222 0.00057
F3 0.00012 -0.00033 -0.00289
F4 -0.00038 0.03481 0.00291
F5 0.02704 0.00114 0.00620
F6 -0.00158 -0.00192 -0.00574
F7 -0.00047 -0.00727 -0.00033
F8 0.01789 0.00050 0.00567
F9 -0.00035 0.00134 -0.00835
F10 -0.00125 -0.00889 0.00008
F11 -0.00444 -0.00069 0.00047
F12 0.00001 0.00050 0.00716
F13 -0.00084 0.02171 0.00271
F14 0.00299 -0.00123 0.00204
F15 -0.00003 -0.00052 0.00388
F16 0.00009 0.00774 0.00070
F17 -0.02670 0.00088 0.00434
F18 0.00151 0.00111 0.00244
F19 0.00063 -0.02685 0.01112
F20 -0.01744 0.00105 0.00654
F21 0.00027 0.01454 -0.13997
F22 0.00057 -0.03861 0.00859
F23 0.00146 -0.00027 0.00020
F24 -0.00017 -0.00065 0.00733
K1 -0.00065 0.00718 -0.00341
K2 -0.00115 -0.00134 0.00380
K3 -0.00099 -0.00723 -0.00375
K4 0.00088 -0.00090 0.00481
K5 0.00039 0.00962 -0.00474
K6 0.00155 0.00134 0.00601
K7 0.00139 -0.00942 -0.00318
K8 -0.00091 -0.00028 0.00486
Mn1 -0.00125 0.00592 0.00969
Co1 -0.00327 -0.00075 -0.00248
Co2 0.00196 -0.00129 0.00734
Cu1 -0.00195 -0.00323 0.02240
Cu2 0.00380 -0.00397 0.00141
Zn1 0.00276 -0.00436 0.05256
Zn2 -0.00069 0.00884 -0.00028
Pt1 0.00151 -0.00104 -0.01044

F21 moved by 0.00000 0.00674 -0.01340
F1 0.00105 0.00220 0.00056
F2 -0.00183 -0.00090 0.00106
F3 0.00002 0.00113 0.00541
F4 -0.00015 -0.01710 -0.00291
F5 0.00245 -0.00114 -0.00637
F6 -0.00187 -0.00167 0.00254
F7 -0.00030 -0.00342 -0.00040
F8 -0.01576 -0.00119 -0.00627
F9 -0.00043 0.00039 0.00199
F10 -0.00131 -0.00453 -0.00064
F11 -0.00531 0.00077 -0.00044
F12 0.00016 -0.00095 -0.00336
F13 -0.00126 -0.01254 -0.00241
F14 0.00143 0.00003 0.00275
F15 0.00005 0.00239 0.01267
F16 0.00010 0.00503 0.00066
F17 -0.00115 -0.00135 -0.00720
F18 0.00157 0.00033 -0.00574
F19 -0.00008 0.02165 -0.01140
F20 0.01734 -0.00074 -0.00696
F21 0.00023 -0.01556 0.13203
F22 0.00086 0.02170 -0.00931
F23 0.00224 0.00131 -0.00060
F24 -0.00022 0.00057 -0.00574
K1 -0.00092 0.00447 0.00551
K2 -0.00035 0.00080 -0.00597
K3 0.00113 -0.00460 0.00303
K4 -0.00085 -0.00120 -0.00495
K5 0.00061 0.00713 0.00404
K6 0.00007 0.00269 -0.00368
K7 -0.00069 -0.00679 0.00354
K8 0.00117 -0.00092 -0.00500
Mn1 -0.00128 -0.00626 0.00819
Co1 -0.00360 -0.00030 -0.00373
Co2 0.00192 0.00354 0.00578
Cu1 -0.00096 0.00306 -0.03759
Cu2 0.00395 0.00413 0.00208
Zn1 0.00125 0.00431 -0.05231
Zn2 -0.00085 -0.00627 0.00354
Pt1 0.00158 -0.00022 -0.01233

F22 moved by 0.01500 0.00000 0.00000
F1 0.00197 0.00359 0.00018
F2 -0.00265 -0.00090 0.00145
F3 0.00133 0.00041 0.00125
F4 -0.00020 0.00909 0.00000
F5 0.02062 0.00903 -0.00001
F6 -0.00406 -0.00191 -0.00196
F7 0.00053 -0.00532 -0.00035
F8 0.00090 -0.00032 -0.00037
F9 0.00047 0.00090 -0.00319
F10 0.00164 -0.00673 -0.00027
F11 0.00256 0.00871 -0.00015
F12 0.00139 -0.00022 0.00191
F13 -0.00183 0.00453 0.00020
F14 0.00214 -0.00129 0.00175
F15 -0.00260 0.00108 0.00845
F16 -0.00042 0.00639 0.00067
F17 -0.00825 -0.00949 -0.00125
F18 0.00229 0.00066 -0.00166
F19 -0.00040 -0.00229 -0.00030
F20 0.00003 0.00006 -0.00014
F21 -0.00191 -0.00040 -0.00257
F22 -0.03468 -0.00881 0.00010
F23 0.00915 -0.00813 -0.00019
F24 -0.00273 -0.00004 0.00086
K1 0.00001 0.00570 -0.00047
K2 0.00077 -0.00040 -0.00011
K3 0.00005 -0.00685 -0.00038
K4 0.00000 -0.00194 -0.00031
K5 0.00152 0.00858 0.00090
K6 0.00195 0.00207 -0.00005
K7 0.00033 -0.00718 0.00018
K8 0.00008 0.00038 0.00018
Mn1 -0.00142 -0.00019 0.00899
Co1 -0.00484 -0.00057 -0.00308
Co2 0.00209 0.00111 0.00654
Cu1 0.01004 0.00007 -0.00561
Cu2 -0.00242 0.00007 0.00172
Zn1 0.00330 -0.00021 -0.00317
Zn2 0.00745 0.00138 0.00162
Pt1 -0.00417 -0.00063 -0.01131

F22 moved by -0.01500 0.00000 0.00000
F1 0.00019 0.00363 0.00020
F2 -0.00257 -0.00221 0.00018
F3 -0.00118 0.00040 0.00125
F4 -0.00033 0.00904 -0.00004
F5 0.00918 -0.00920 -0.00013
F6 0.00061 -0.00157 -0.00148
F7 -0.00130 -0.00537 -0.00038
F8 0.00100 -0.00040 -0.00025
F9 -0.00124 0.00082 -0.00320
F10 -0.00420 -0.00671 -0.00030
F11 -0.01230 -0.00846 0.00017
F12 -0.00122 -0.00022 0.00190
F13 -0.00027 0.00457 0.00021
F14 0.00227 0.00010 0.00305
F15 0.00261 0.00072 0.00794
F16 0.00061 0.00639 0.00067
F17 -0.01991 0.00885 -0.00160
F18 0.00080 0.00077 -0.00161
F19 0.00094 -0.00233 -0.00025
F20 0.00012 0.00021 -0.00031
F21 0.00258 -0.00058 -0.00234
F22 0.03614 -0.00860 -0.00066
F23 -0.00546 0.00935 -0.00022
F24 0.00235 -0.00013 0.00102
K1 -0.00177 0.00594 0.00239
K2 -0.00239 -0.00024 -0.00183
K3 0.00009 -0.00497 -0.00037
K4 0.00008 -0.00008 0.00019
K5 -0.00033 0.00817 -0.00178
K6 -0.00023 0.00188 0.00257
K7 0.00038 -0.00903 0.00016
K8 0.00012 -0.00151 -0.00031
Mn1 -0.00111 -0.00021 0.00886
Co1 -0.00203 -0.00049 -0.00317
Co2 0.00179 0.00112 0.00661
Cu1 -0.01302 0.00035 -0.00583
Cu2 0.01016 0.00003 0.00180
Zn1 0.00059 -0.00021 -0.00329
Zn2 -0.00900 0.00073 0.00166
Pt1 0.00726 -0.00059 -0.01143

F22 moved by -0.00669 0.01343 0.00001
F1 0.00071 0.00492 0.00077
F2 -0.00017 -0.00189 0.00209
F3 -0.00050 0.00024 0.00395
F4 -0.00032 0.00678 -0.00006
F5 0.02704 0.00237 0.00014
F6 -0.00127 0.00409 0.02696
F7 -0.00075 -0.00442 0.00011
F8 0.00041 -0.00040 -0.00196
F9 -0.00076 0.00108 -0.00444
F10 -0.00259 -0.01365 -0.00020
F11 0.01189 0.00380 -0.00016
F12 -0.00049 -0.00028 -0.00034
F13 -0.00075 0.00301 -0.00073
F14 -0.00019 -0.00040 0.00426
F15 0.00142 0.00760 0.02635
F16 0.00035 0.01178 0.00068
F17 -0.03124 0.00998 -0.00194
F18 0.00117 0.00075 0.00000
F19 0.00056 -0.00247 -0.00106
F20 0.00069 0.00015 -0.00200
F21 0.00157 0.00419 -0.02981
F22 0.01620 -0.15353 -0.00070
F23 -0.02201 0.01250 -0.00017
F24 0.00105 0.00587 -0.01670
K1 -0.00140 0.00998 0.00226
K2 -0.00145 0.00401 -0.00195
K3 -0.00140 -0.00860 0.00022
K4 -0.00153 -0.00375 -0.00047
K5 0.00035 0.01249 -0.00036
K6 0.00031 0.00614 0.00132
K7 0.00187 -0.01163 0.00077
K8 0.00165 -0.00412 -0.00071
Mn1 -0.00135 -0.00038 0.00173
Co1 -0.00284 -0.00140 -0.00147
Co2 0.00201 0.00168 0.00084
Cu1 -0.00645 0.03542 -0.00625
Cu2 0.00673 0.00031 0.00144
Zn1 0.00148 0.00087 0.00841
Zn2 -0.00401 0.05741 0.00090
Pt1 0.00407 -0.00053 -0.01164

F22 moved by 0.00669 -0.01343 -0.00001
F1 0.00145 0.00227 -0.00042
F2 -0.00507 -0.00121 -0.00047
F3 0.00063 0.00056 -0.00148
F4 -0.00026 0.01200 0.00003
F5 0.00248 -0.00217 -0.00029
F6 -0.00220 -0.00765 -0.03130
F7 -0.00002 -0.00626 -0.00081
F8 0.00154 -0.00032 0.00136
F9 -0.00001 0.00065 -0.00191
F10 0.00003 0.00023 -0.00037
F11 -0.02157 -0.00383 0.00019
F12 0.00064 -0.00017 0.00419
F13 -0.00135 0.00614 0.00114
F14 0.00462 -0.00080 0.00052
F15 -0.00136 -0.00572 -0.00966
F16 -0.00013 0.00081 0.00067
F17 0.00370 -0.01070 -0.00090
F18 0.00192 0.00070 -0.00330
F19 -0.00002 -0.00217 0.00053
F20 -0.00059 0.00012 0.00157
F21 -0.00094 -0.00522 0.02573
F22 -0.01509 0.13305 0.00024
F23 0.02518 -0.01120 -0.00024
F24 -0.00139 -0.00597 0.01831
K1 -0.00026 0.00165 -0.00027
K2 -0.00005 -0.00467 -0.00009
K3 0.00154 -0.00320 -0.00098
K4 0.00163 0.00176 0.00036
K5 0.00074 0.00422 -0.00045
K6 0.00132 -0.00223 0.00114
K7 -0.00117 -0.00455 -0.00043
K8 -0.00145 0.00303 0.00058
Mn1 -0.00117 -0.00001 0.01626
Co1 -0.00403 0.00035 -0.00480
Co2 0.00187 0.00053 0.01229
Cu1 0.00346 -0.03973 -0.00513
Cu2 0.00110 -0.00025 0.00208
Zn1 0.00242 -0.00131 -0.01498
Zn2 0.00291 -0.04798 0.00227
Pt1 -0.00106 -0.00074 -0.01110

F22 moved by 0.00000 -0.00674 0.01340
F1 0.00107 0.00333 0.00115
F2 -0.00270 -0.00086 0.00135
F3 0.00008 0.00103 -0.00025
F4 -0.00026 0.01052 -0.00134
F5 0.00743 -0.00308 -0.00249
F6 -0.00158 0.00154 -0.01087
F7 -0.00037 -0.00524 0.00071
F8 0.00123 -0.00107 0.00194
F9 -0.00042 0.00029 -0.00263
F10 -0.00129 -0.00305 -0.00152
F11 -0.01535 -0.00405 -0.00260
F12 0.00008 -0.00064 0.00292
F13 -0.00101 0.00472 0.00284
F14 0.00229 0.00012 0.00292
F15 -0.00002 0.00483 0.00518
F16 0.00010 0.00355 -0.00017
F17 -0.00627 -0.00361 -0.00349
F18 0.00147 0.00122 -0.00232
F19 0.00028 -0.00285 0.00226
F20 -0.00021 -0.00058 0.00207
F21 0.00014 -0.00857 0.01791
F22 0.00112 0.06241 -0.02803
F23 0.01232 -0.00360 -0.00301
F24 -0.00028 -0.00964 0.01598
K1 -0.00206 0.00373 0.00156
K2 -0.00002 -0.00249 0.00082
K3 0.00072 -0.00427 -0.00089
K4 0.00074 0.00060 0.00006
K5 0.00176 0.00618 0.00025
K6 -0.00031 -0.00010 0.00258
K7 -0.00029 -0.00647 -0.00035
K8 -0.00058 0.00105 0.00006
Mn1 -0.00119 -0.00157 0.00884
Co1 -0.00337 0.00072 -0.00540
Co2 0.00190 -0.00045 0.00560
Cu1 -0.00149 -0.01927 0.00072
Cu2 0.00391 -0.00014 0.00324
Zn1 0.00183 0.00130 -0.01557
Zn2 -0.00086 -0.02486 0.01005
Pt1 0.00145 -0.00072 -0.00999

F22 moved by 0.00000 0.00674 -0.01340
F1 0.00109 0.00388 -0.00078
F2 -0.00253 -0.00225 0.00028
F3 0.00006 -0.00022 0.00272
F4 -0.00027 0.00775 0.00126
F5 0.02235 0.00316 0.00231
F6 -0.00186 -0.00510 0.00730
F7 -0.00041 -0.00546 -0.00143
F8 0.00072 0.00035 -0.00254
F9 -0.00036 0.00143 -0.00377
F10 -0.00127 -0.01037 0.00095
F11 0.00557 0.00408 0.00267
F12 0.00009 0.00020 0.00093
F13 -0.00109 0.00444 -0.00243
F14 0.00213 -0.00131 0.00188
F15 0.00003 -0.00299 0.01117
F16 0.00009 0.00919 0.00153
F17 -0.02187 0.00322 0.00059
F18 0.00162 0.00021 -0.00094
F19 0.00025 -0.00182 -0.00280
F20 0.00030 0.00085 -0.00251
F21 0.00052 0.00731 -0.02233
F22 0.00030 -0.08081 0.02735
F23 -0.00860 0.00458 0.00266
F24 -0.00010 0.00981 -0.01446
K1 0.00035 0.00793 0.00036
K2 -0.00157 0.00183 -0.00277
K3 -0.00059 -0.00757 0.00012
K4 -0.00064 -0.00260 -0.00016
K5 -0.00062 0.01057 -0.00113
K6 0.00200 0.00403 -0.00005
K7 0.00101 -0.00974 0.00067
K8 0.00077 -0.00215 -0.00017
Mn1 -0.00134 0.00119 0.00905
Co1 -0.00350 -0.00178 -0.00085
Co2 0.00198 0.00265 0.00755
Cu1 -0.00148 0.01856 -0.01236
Cu2 0.00383 0.00024 0.00027
Zn1 0.00206 -0.00173 0.00908
Zn2 -0.00066 0.02894 -0.00639
Pt1 0.00163 -0.00053 -0.01275

F23 moved by 0.01500 0.00000 0.00000
F1 0.00116 0.00352 0.00035
F2 0.00007 -0.00149 0.00120
F3 0.00720 0.00060 -0.01096
F4 0.00626 -0.02296 -0.00052
F5 0.01542 -0.00085 -0.00007
F6 -0.00178 -0.00361 -0.00151
F7 -0.00041 -0.00323 0.00069
F8 0.00384 -0.00046 -0.00069
F9 -0.00043 0.00170 -0.00329
F10 0.00572 0.02741 -0.00039
F11 -0.00694 -0.00014 -0.00013
F12 0.00714 0.00006 0.01479
F13 -0.00119 0.00465 0.00013
F14 -0.00032 -0.00067 0.00256
F15 0.00733 0.00135 0.02897
F16 0.00788 0.03224 0.00080
F17 -0.01416 -0.00129 -0.00147
F18 0.00146 0.00155 -0.00051
F19 0.00023 -0.00461 -0.00162
F20 -0.00261 0.00015 -0.00040
F21 0.00027 -0.00220 -0.00360
F22 0.00803 -0.03175 0.00003
F23 -0.15103 0.00211 -0.00012
F24 0.00658 0.00025 -0.01967
K1 0.00326 0.00619 0.00097
K2 0.00364 0.00005 -0.00105
K3 -0.00328 -0.00653 -0.00063
K4 -0.00288 -0.00158 0.00022
K5 -0.00243 0.00902 -0.00020
K6 -0.00245 0.00255 0.00104
K7 0.00478 -0.00842 -0.00039
K8 0.00403 -0.00072 0.00061
Mn1 -0.00129 0.00071 0.01253
Co1 -0.00335 -0.00151 -0.00706
Co2 0.00239 0.00031 0.00073
Cu1 -0.00104 0.01255 -0.00542
Cu2 0.02807 0.00050 0.00223
Zn1 0.00226 0.00069 0.00276
Zn2 0.06622 -0.00143 0.00082
Pt1 0.00237 -0.01471 -0.01167

F23 moved by -0.01500 0.00000 0.00000
F1 0.00102 0.00369 0.00001
F2 -0.00530 -0.00161 0.00043
F3 -0.00709 0.00019 0.01378
F4 -0.00687 0.04215 0.00049
F5 0.01441 0.00093 -0.00007
F6 -0.00165 0.00009 -0.00223
F7 -0.00036 -0.00746 -0.00140
F8 -0.00192 -0.00027 0.00008
F9 -0.00034 0.00002 -0.00302
F10 -0.00835 -0.04177 -0.00018
F11 -0.00250 0.00023 0.00016
F12 -0.00702 -0.00052 -0.01130
F13 -0.00092 0.00447 0.00028
F14 0.00473 -0.00053 0.00222
F15 -0.00727 0.00051 -0.01217
F16 -0.00764 -0.01921 0.00055
F17 -0.01403 0.00086 -0.00139
F18 0.00163 -0.00012 -0.00283
F19 0.00030 -0.00002 0.00108
F20 0.00274 0.00012 -0.00002
F21 0.00039 0.00120 -0.00101
F22 -0.00657 0.01369 -0.00054
F23 0.15022 -0.00098 -0.00021
F24 -0.00693 -0.00037 0.02115
K1 -0.00487 0.00537 0.00105
K2 -0.00509 -0.00077 -0.00103
K3 0.00344 -0.00528 -0.00010
K4 0.00298 -0.00042 -0.00035
K5 0.00347 0.00771 -0.00052
K6 0.00402 0.00137 0.00132
K7 -0.00410 -0.00771 0.00068
K8 -0.00385 -0.00032 -0.00069
Mn1 -0.00126 -0.00110 0.00538
Co1 -0.00355 0.00046 0.00081
Co2 0.00152 0.00191 0.01241
Cu1 -0.00194 -0.01263 -0.00601
Cu2 -0.02466 -0.00035 0.00124
Zn1 0.00166 -0.00112 -0.00927
Zn2 -0.05911 0.00390 0.00236
Pt1 0.00071 0.01362 -0.01107

F23 moved by -0.00669 0.01343 0.00001
F1 0.00102 0.00367 -0.00057
F2 -0.00386 -0.00127 0.00095
F3 -0.00333 -0.00183 0.00720
F4 -0.00848 0.02974 0.00032
F5 0.01486 0.00222 -0.00008
F6 -0.00234 0.00039 -0.00181
F7 0.00021 -0.00636 -0.00017
F8 -0.00046 -0.00004 0.00016
F9 0.00015 0.00133 -0.00297
F10 0.00174 -0.01665 -0.00026
F11 -0.00373 -0.00150 0.00010
F12 -0.00329 -0.00251 -0.00443
F13 -0.00102 0.00445 -0.00046
F14 0.00341 -0.00090 0.00203
F15 -0.00328 -0.00178 -0.00138
F16 0.00500 0.00305 0.00060
F17 -0.01434 0.00208 -0.00143
F18 0.00210 0.00121 -0.00234
F19 -0.00032 -0.00124 0.00106
F20 0.00139 -0.00021 -0.00041
F21 -0.00027 0.00148 -0.00193
F22 -0.01020 0.00904 -0.00049
F23 0.06986 -0.02835 0.00006
F24 -0.00336 -0.00268 0.01048
K1 -0.00287 0.00659 -0.00042
K2 -0.00281 0.00016 0.00074
K3 0.00160 -0.00578 0.00039
K4 0.00138 -0.00089 -0.00094
K5 0.00204 0.00794 -0.00119
K6 0.00246 0.00150 0.00190
K7 -0.00164 -0.00697 0.00197
K8 -0.00160 -0.00017 -0.00226
Mn1 -0.00067 -0.00064 0.00718
Co1 -0.00401 0.00003 -0.00129
Co2 0.00119 0.00150 0.00935
Cu1 -0.00034 -0.01170 -0.00585
Cu2 -0.00932 0.00515 0.00149
Zn1 0.00236 -0.00065 -0.00598
Zn2 -0.02921 0.01095 0.00200
Pt1 0.00000 -0.00038 -0.01125

F23 moved by 0.00669 -0.01343 -0.00001
F1 0.00114 0.00353 0.00094
F2 -0.00138 -0.00184 0.00067
F3 0.00350 0.00260 -0.00469
F4 0.00771 -0.01119 -0.00035
F5 0.01494 -0.00217 -0.00006
F6 -0.00111 -0.00392 -0.00190
F7 -0.00098 -0.00432 -0.00054
F8 0.00238 -0.00068 -0.00076
F9 -0.00092 0.00040 -0.00342
F10 -0.00430 0.00325 -0.00032
F11 -0.00598 0.00157 -0.00007
F12 0.00348 0.00202 0.00823
F13 -0.00108 0.00468 0.00088
F14 0.00101 -0.00029 0.00275
F15 0.00326 0.00368 0.01783
F16 -0.00481 0.00956 0.00074
F17 -0.01382 -0.00250 -0.00142
F18 0.00098 0.00023 -0.00093
F19 0.00086 -0.00338 -0.00160
F20 -0.00126 0.00047 -0.00003
F21 0.00093 -0.00250 -0.00273
F22 0.01195 -0.02713 -0.00003
F23 -0.06701 0.02930 -0.00042
F24 0.00294 0.00260 -0.00866
K1 0.00129 0.00490 0.00235
K2 0.00140 -0.00094 -0.00274
K3 -0.00144 -0.00603 -0.00113
K4 -0.00127 -0.00112 0.00083
K5 -0.00104 0.00879 0.00046
K6 -0.00092 0.00243 0.00047
K7 0.00233 -0.00908 -0.00177
K8 0.00178 -0.00082 0.00224
Mn1 -0.00186 0.00026 0.01075
Co1 -0.00286 -0.00108 -0.00498
Co2 0.00269 0.00072 0.00380
Cu1 -0.00264 0.01173 -0.00558
Cu2 0.01635 -0.00522 0.00202
Zn1 0.00154 0.00021 -0.00055
Zn2 0.02916 -0.00786 0.00126
Pt1 0.00308 -0.00085 -0.01149

F23 moved by 0.00000 -0.00674 0.01340
F1 0.00111 0.00248 0.00174
F2 -0.00227 -0.00140 0.00195
F3 -0.00682 0.00165 0.00447
F4 0.00223 0.00636 -0.00218
F5 0.01482 -0.00087 -0.00071
F6 -0.00147 -0.00241 -0.00174
F7 -0.00008 -0.00395 0.00061
F8 0.00073 -0.00026 0.00080
F9 -0.00059 0.00050 -0.00306
F10 -0.00438 -0.00959 -0.00248
F11 -0.00493 0.00086 -0.00153
F12 0.00719 0.00067 0.00595
F13 -0.00100 0.00301 0.00201
F14 0.00198 -0.00071 0.00468
F15 0.00753 0.00216 0.01509
F16 -0.00412 0.00206 -0.00206
F17 -0.01396 -0.00107 -0.00204
F18 0.00129 0.00021 -0.00129
F19 -0.00004 -0.00103 0.00076
F20 0.00021 0.00001 0.00207
F21 0.00064 -0.00122 -0.00193
F22 0.00465 -0.01277 -0.00305
F23 0.00139 0.01491 -0.02915
F24 -0.00730 0.00113 0.00758
K1 -0.00085 0.00387 0.00269
K2 -0.00063 0.00097 -0.00123
K3 0.00015 -0.00519 -0.00065
K4 -0.00006 -0.00166 0.00016
K5 0.00057 0.00772 -0.00007
K6 0.00053 0.00273 0.00084
K7 0.00023 -0.00674 -0.00008
K8 0.00025 -0.00276 0.00125
Mn1 -0.00057 -0.00023 0.00556
Co1 -0.00397 -0.00071 -0.00646
Co2 0.00134 0.00119 0.00232
Cu1 -0.00213 0.00301 -0.00461
Cu2 0.00478 -0.00271 0.01133
Zn1 0.00245 -0.00001 -0.00751
Zn2 -0.00096 -0.00273 0.01041
Pt1 0.00208 0.00250 -0.01033

F23 moved by 0.00000 0.00674 -0.01340
F1 0.00104 0.00472 -0.00138
F2 -0.00295 -0.00170 -0.00032
F3 0.00684 -0.00080 -0.00197
F4 -0.00275 0.01166 0.00216
F5 0.01502 0.00091 0.00057
F6 -0.00199 -0.00111 -0.00187
F7 -0.00069 -0.00673 -0.00132
F8 0.00120 -0.00046 -0.00142
F9 -0.00019 0.00121 -0.00335
F10 0.00183 -0.00366 0.00188
F11 -0.00488 -0.00079 0.00155
F12 -0.00716 -0.00115 -0.00215
F13 -0.00108 0.00612 -0.00160
F14 0.00243 -0.00046 0.00012
F15 -0.00737 -0.00027 0.00140
F16 0.00430 0.01063 0.00345
F17 -0.01424 0.00065 -0.00081
F18 0.00181 0.00124 -0.00194
F19 0.00058 -0.00360 -0.00131
F20 -0.00008 0.00024 -0.00252
F21 0.00003 0.00018 -0.00282
F22 -0.00323 -0.00488 0.00249
F23 0.00262 -0.01389 0.02876
F24 0.00706 -0.00129 -0.00580
K1 -0.00074 0.00775 -0.00066
K2 -0.00079 -0.00187 -0.00061
K3 -0.00001 -0.00664 -0.00011
K4 0.00014 -0.00035 -0.00025
K5 0.00045 0.00902 -0.00067
K6 0.00101 0.00122 0.00155
K7 0.00047 -0.00919 0.00012
K8 -0.00004 0.00166 -0.00133
Mn1 -0.00194 -0.00018 0.01234
Co1 -0.00288 -0.00033 0.00022
Co2 0.00252 0.00100 0.01079
Cu1 -0.00086 -0.00295 -0.00683
Cu2 0.00327 0.00282 -0.00780
Zn1 0.00143 -0.00040 0.00104
Zn2 -0.00115 0.00545 -0.00713
Pt1 0.00100 -0.00378 -0.01241

F24 moved by 0.01500 0.00000 0.00000
F1 0.00255 0.00358 0.00012
F2 -0.00265 -0.00091 0.00092
F3 0.00103 0.00041 0.00128
F4 0.00097 0.00915 0.00000
F5 0.01489 0.00062 0.00000
F6 -0.00165 -0.00185 -0.00182
F7 0.00096 -0.00529 -0.00037
F8 0.00923 -0.00037 -0.00886
F9 0.00056 0.00090 -0.00318
F10 0.00008 -0.00676 -0.00029
F11 0.00237 0.00014 0.00875
F12 0.00307 -0.00020 0.00186
F13 -0.00366 0.00451 0.00022
F14 0.00217 -0.00118 0.00229
F15 -0.00081 0.00094 0.00829
F16 -0.00237 0.00627 0.00063
F17 -0.01413 -0.00073 -0.00147
F18 0.00169 0.00059 -0.00165
F19 -0.00248 -0.00228 -0.00026
F20 0.00892 0.00012 0.00855
F21 -0.00057 -0.00050 -0.00233
F22 -0.00183 -0.00873 -0.00033
F23 0.00860 0.00036 -0.00822
F24 -0.03687 -0.00004 -0.00037
K1 0.00004 0.00416 0.00104
K2 -0.00067 -0.00033 -0.00105
K3 0.00072 -0.00766 -0.00047
K4 0.00005 -0.00183 -0.00103
K5 0.00164 0.00982 -0.00036
K6 0.00084 0.00197 0.00119
K7 0.00071 -0.00603 0.00027
K8 0.00009 0.00026 0.00091
Mn1 -0.00142 -0.00020 0.00895
Co1 -0.01084 -0.00057 -0.00303
Co2 0.00204 0.00107 0.00658
Cu1 -0.00136 -0.00004 -0.00575
Cu2 -0.00239 0.00005 0.00174
Zn1 0.01107 -0.00022 -0.00269
Zn2 0.00808 0.00137 0.00141
Pt1 0.00134 -0.00058 -0.01138

F24 moved by -0.01500 0.00000 0.00000
F1 -0.00038 0.00363 0.00024
F2 -0.00258 -0.00220 0.00071
F3 -0.00089 0.00040 0.00122
F4 -0.00150 0.00907 -0.00003
F5 0.01495 -0.00057 -0.00012
F6 -0.00180 -0.00167 -0.00183
F7 -0.00173 -0.00540 -0.00035
F8 -0.00725 -0.00035 0.00804
F9 -0.00133 0.00082 -0.00322
F10 -0.00264 -0.00668 -0.00027
F11 -0.01210 -0.00008 -0.00852
F12 -0.00290 -0.00025 0.00197
F13 0.00156 0.00450 0.00024
F14 0.00224 -0.00001 0.00249
F15 0.00082 0.00091 0.00820
F16 0.00256 0.00640 0.00067
F17 -0.01407 0.00031 -0.00138
F18 0.00140 0.00083 -0.00162
F19 0.00302 -0.00223 -0.00023
F20 -0.00886 0.00015 -0.00923
F21 0.00124 -0.00052 -0.00239
F22 0.00325 -0.00892 -0.00023
F23 -0.00491 0.00066 0.00800
F24 0.03647 -0.00004 0.00211
K1 -0.00180 0.00732 0.00103
K2 -0.00076 -0.00030 -0.00107
K3 -0.00043 -0.00402 -0.00027
K4 0.00004 -0.00019 0.00092
K5 -0.00045 0.00676 -0.00036
K6 0.00073 0.00197 0.00118
K7 -0.00016 -0.01004 0.00007
K8 0.00012 -0.00138 -0.00103
Mn1 -0.00111 -0.00022 0.00896
Co1 0.00397 -0.00048 -0.00320
Co2 0.00184 0.00119 0.00655
Cu1 -0.00162 0.00005 -0.00571
Cu2 0.01013 0.00006 0.00175
Zn1 -0.00717 -0.00022 -0.00327
Zn2 -0.00962 0.00135 0.00144
Pt1 0.00174 -0.00064 -0.01136

F24 moved by -0.00669 0.01343 0.00001
F1 0.00044 0.00392 -0.00032
F2 -0.00134 -0.00067 0.00076
F3 -0.00035 0.00067 0.00173
F4 -0.00081 0.00888 0.00057
F5 0.01597 0.00067 -0.00011
F6 -0.00180 0.00067 -0.00158
F7 -0.00098 -0.00524 0.00028
F8 -0.00254 -0.00294 0.00335
F9 -0.00081 0.00097 -0.00264
F10 -0.00187 -0.00606 -0.00084
F11 -0.00846 -0.00263 -0.00391
F12 -0.00125 -0.00131 0.00206
F13 0.00009 0.01087 -0.00674
F14 0.00096 0.00078 0.00243
F15 0.00038 0.00072 0.00755
F16 0.00119 0.01284 0.00797
F17 -0.01512 0.00087 -0.00145
F18 0.00137 0.00274 -0.00157
F19 0.00146 0.00363 0.00719
F20 -0.00406 -0.00259 -0.00428
F21 0.00074 -0.00098 -0.00321
F22 0.00187 -0.00299 -0.00693
F23 -0.00084 -0.00194 0.00336
F24 0.01613 -0.02906 0.00180
K1 -0.00266 0.00742 0.00102
K2 -0.00075 -0.00034 -0.00005
K3 -0.00183 -0.00447 -0.00049
K4 -0.00073 -0.00064 -0.00051
K5 0.00156 0.00845 -0.00035
K6 0.00076 0.00195 0.00220
K7 0.00183 -0.00844 -0.00003
K8 0.00087 -0.00092 -0.00139
Mn1 -0.00121 -0.00392 0.00842
Co1 -0.00010 0.00051 -0.00345
Co2 0.00195 -0.00237 0.00701
Cu1 -0.00156 -0.00317 -0.00525
Cu2 0.00668 0.00095 0.00141
Zn1 -0.00211 0.00808 -0.00319
Zn2 -0.00470 0.00930 0.00098
Pt1 0.00164 -0.00424 -0.01170

F24 moved by 0.00669 -0.01343 -0.00001
F1 0.00171 0.00327 0.00068
F2 -0.00388 -0.00243 0.00087
F3 0.00050 0.00013 0.00074
F4 0.00028 0.00931 -0.00060
F5 0.01387 -0.00063 -0.00002
F6 -0.00166 -0.00421 -0.00206
F7 0.00021 -0.00542 -0.00100
F8 0.00438 0.00225 -0.00396
F9 0.00004 0.00075 -0.00373
F10 -0.00067 -0.00735 0.00027
F11 -0.00139 0.00274 0.00392
F12 0.00141 0.00086 0.00177
F13 -0.00217 -0.00175 0.00702
F14 0.00345 -0.00198 0.00235
F15 -0.00037 0.00113 0.00893
F16 -0.00097 -0.00005 -0.00648
F17 -0.01308 -0.00130 -0.00139
F18 0.00174 -0.00130 -0.00169
F19 -0.00096 -0.00824 -0.00787
F20 0.00427 0.00282 0.00383
F21 -0.00008 -0.00004 -0.00150
F22 -0.00047 -0.01477 0.00653
F23 0.00464 0.00293 -0.00378
F24 -0.01656 0.02898 -0.00010
K1 0.00104 0.00418 0.00106
K2 -0.00067 -0.00030 -0.00207
K3 0.00200 -0.00731 -0.00025
K4 0.00082 -0.00138 0.00039
K5 -0.00025 0.00798 -0.00037
K6 0.00079 0.00199 0.00017
K7 -0.00137 -0.00749 0.00037
K8 -0.00067 -0.00020 0.00127
Mn1 -0.00131 0.00353 0.00952
Co1 -0.00677 -0.00156 -0.00279
Co2 0.00191 0.00458 0.00613
Cu1 -0.00141 0.00322 -0.00621
Cu2 0.00107 -0.00084 0.00210
Zn1 0.00601 -0.00853 -0.00278
Zn2 0.00316 -0.00657 0.00188
Pt1 0.00143 0.00297 -0.01106

F24 moved by 0.00000 -0.00674 0.01340
F1 0.00103 0.00158 0.00037
F2 -0.00301 -0.00211 0.00109
F3 0.00007 0.00073 0.00461
F4 -0.00026 0.01430 -0.00012
F5 0.01452 -0.00068 0.00011
F6 -0.00167 -0.00294 -0.00634
F7 -0.00030 -0.00326 -0.00054
F8 -0.01728 0.00099 0.00558
F9 -0.00045 0.00112 0.00172
F10 -0.00127 -0.01034 -0.00011
F11 0.01442 0.00180 0.00710
F12 0.00014 0.00024 -0.00275
F13 -0.00104 -0.01639 0.01008
F14 0.00264 -0.00122 0.00269
F15 -0.00002 0.00059 0.01370
F16 0.00007 0.02068 0.00342
F17 -0.01369 -0.00088 -0.00110
F18 0.00165 -0.00050 -0.00530
F19 0.00023 0.01301 0.00326
F20 0.01887 0.00150 0.00558
F21 0.00033 -0.00079 0.00443
F22 0.00062 -0.02961 0.00966
F23 -0.01667 0.00227 0.00677
F24 -0.00128 0.01499 -0.14601
K1 -0.00011 0.00523 0.00569
K2 -0.00078 0.00139 -0.00514
K3 0.00098 -0.00605 0.00422
K4 -0.00094 -0.00268 -0.00302
K5 -0.00017 0.00783 0.00426
K6 0.00089 0.00367 -0.00290
K7 -0.00063 -0.00812 0.00469
K8 0.00108 -0.00224 -0.00306
Mn1 -0.00125 -0.00206 0.00922
Co1 -0.00343 -0.00114 -0.00219
Co2 0.00182 0.00670 0.00514
Cu1 -0.00151 0.00492 -0.00731
Cu2 0.00373 -0.00136 0.00272
Zn1 0.00198 -0.00529 0.04091
Zn2 -0.00095 -0.00372 0.04046
Pt1 0.00162 -0.00217 -0.01147

F24 moved by 0.00000 0.00674 -0.01340
F1 0.00113 0.00564 0.00001
F2 -0.00219 -0.00098 0.00055
F3 0.00007 0.00008 -0.00211
F4 -0.00027 0.00396 0.00007
F5 0.01530 0.00072 -0.00026
F6 -0.00177 -0.00060 0.00266
F7 -0.00048 -0.00743 -0.00016
F8 0.01948 -0.00176 -0.00621
F9 -0.00032 0.00060 -0.00811
F10 -0.00129 -0.00313 -0.00047
F11 -0.02386 -0.00168 -0.00703
F12 0.00003 -0.00069 0.00656
F13 -0.00106 0.02601 -0.00989
F14 0.00175 0.00003 0.00211
F15 0.00003 0.00128 0.00268
F16 0.00012 -0.00781 -0.00215
F17 -0.01450 0.00045 -0.00176
F18 0.00144 0.00194 0.00204
F19 0.00031 -0.01775 -0.00373
F20 -0.01904 -0.00128 -0.00604
F21 0.00034 -0.00026 -0.00899
F22 0.00080 0.01137 -0.00995
F23 0.02007 -0.00119 -0.00713
F24 0.00092 -0.01501 0.14865
K1 -0.00154 0.00634 -0.00360
K2 -0.00063 -0.00203 0.00301
K3 -0.00078 -0.00570 -0.00498
K4 0.00102 0.00066 0.00291
K5 0.00125 0.00884 -0.00497
K6 0.00064 0.00027 0.00527
K7 0.00127 -0.00801 -0.00437
K8 -0.00088 0.00112 0.00293
Mn1 -0.00128 0.00165 0.00867
Co1 -0.00344 0.00009 -0.00409
Co2 0.00206 -0.00455 0.00795
Cu1 -0.00147 -0.00481 -0.00410
Cu2 0.00401 0.00146 0.00082
Zn1 0.00189 0.00463 -0.05352
Zn2 -0.00060 0.00658 -0.03199
Pt1 0.00147 0.00094 -0.01125

K1 moved by 0.01500 0.00000 0.00000
F1 0.00108 0.00562 0.00029
F2 0.00110 -0.00162 0.00084
F3 0.00007 0.00113 0.00314
F4 -0.00029 0.01052 0.00005
F5 0.01820 0.00043 -0.00040
F6 -0.00165 0.00064 -0.00205
F7 0.00032 -0.00565 -0.00169
F8 -0.00239 -0.00035 -0.00027
F9 -0.00040 0.00104 -0.00313
F10 -0.00051 -0.00694 0.00080
F11 -0.00787 -0.00021 -0.00020
F12 0.00018 0.00172 0.00262
F13 -0.00107 0.00273 0.00023
F14 -0.00039 -0.00060 0.00248
F15 0.00006 0.00007 0.00651
F16 0.00008 0.00414 0.00036
F17 -0.01670 0.00004 -0.00166
F18 0.00114 -0.00154 -0.00104
F19 0.00050 -0.00234 0.00196
F20 0.00472 0.00022 -0.00026
F21 0.00037 -0.00060 -0.00225
F22 0.00170 -0.00907 -0.00163
F23 0.00592 0.00022 -0.00041
F24 0.00083 -0.00159 0.00088
K1 -0.03061 0.00578 0.00025
K2 -0.00215 -0.00029 -0.00093
K3 0.00002 -0.00586 -0.00037
K4 -0.00138 -0.00102 0.00001
K5 0.00939 0.00836 -0.00044
K6 0.00194 0.00200 0.00131
K7 0.00002 -0.00811 0.00018
K8 0.00129 -0.00055 -0.00012
Mn1 0.00052 -0.00645 0.00280
Co1 -0.00131 -0.00684 0.00201
Co2 0.00347 0.00648 0.01163
Cu1 0.00006 -0.00546 -0.00099
Cu2 0.00558 -0.00519 -0.00397
Zn1 0.00356 0.00583 -0.00864
Zn2 0.00141 0.00821 0.00832
Pt1 0.00319 0.00508 -0.01615

K1 moved by -0.01500 0.00000 0.00000
F1 0.00109 0.00159 0.00008
F2 -0.00634 -0.00151 0.00078
F3 0.00008 -0.00032 -0.00066
F4 -0.00024 0.00770 -0.00009
F5 0.01164 -0.00040 0.00027
F6 -0.00164 -0.00428 -0.00160
F7 -0.00129 -0.00503 0.00082
F8 0.00432 -0.00039 -0.00033
F9 -0.00038 0.00069 -0.00326
F10 -0.00223 -0.00649 -0.00122
F11 -0.00189 0.00026 0.00021
F12 -0.00017 -0.00206 0.00120
F13 -0.00103 0.00639 0.00019
F14 0.00480 -0.00059 0.00232
F15 -0.00005 0.00178 0.00998
F16 0.00011 0.00864 0.00098
F17 -0.01150 -0.00046 -0.00120
F18 0.00183 0.00290 -0.00224
F19 0.00020 -0.00229 -0.00262
F20 -0.00460 0.00006 -0.00019
F21 0.00031 -0.00042 -0.00246
F22 -0.00008 -0.00868 0.00127
F23 -0.00221 0.00082 0.00001
F24 -0.00101 0.00163 0.00090
K1 0.02897 0.00576 0.00180
K2 0.00073 -0.00035 -0.00121
K3 0.00012 -0.00594 -0.00038
K4 0.00147 -0.00099 -0.00011
K5 -0.00837 0.00839 -0.00029
K6 -0.00039 0.00194 0.00107
K7 0.00068 -0.00812 0.00016
K8 -0.00108 -0.00057 -0.00001
Mn1 -0.00309 0.00602 0.01507
Co1 -0.00552 0.00583 -0.00831
Co2 0.00045 -0.00430 0.00145
Cu1 -0.00308 0.00547 -0.01041
Cu2 0.00220 0.00533 0.00753
Zn1 0.00029 -0.00621 0.00212
Zn2 -0.00298 -0.00545 -0.00499
Pt1 -0.00008 -0.00638 -0.00654

K1 moved by -0.00669 0.01343 0.00001
F1 0.00192 -0.00012 0.00020
F2 -0.00464 -0.00168 -0.00157
F3 0.00072 0.00012 -0.00140
F4 0.00055 0.00470 -0.00008
F5 0.01321 0.00055 0.00121
F6 0.00061 -0.00309 -0.00103
F7 -0.00083 -0.00126 0.00031
F8 0.00230 -0.00055 0.00029
F9 -0.00028 0.00086 -0.00096
F10 -0.00141 -0.00236 -0.00095
F11 -0.00408 0.00003 -0.00063
F12 0.00173 -0.00076 0.00080
F13 -0.00193 0.00254 0.00034
F14 0.00335 -0.00074 0.00167
F15 -0.00074 0.00128 0.00721
F16 -0.00063 0.00444 0.00056
F17 -0.01301 -0.00052 -0.00081
F18 -0.00027 0.00142 -0.00119
F19 0.00027 0.00150 -0.00128
F20 -0.00197 0.00189 0.00055
F21 0.00020 -0.00050 -0.00106
F22 0.00023 -0.00469 0.00037
F23 0.00040 0.00176 -0.00146
F24 -0.00200 0.00160 0.00080
K1 0.01248 -0.02153 0.00311
K2 -0.00002 -0.00090 -0.00153
K3 0.00015 -0.00139 -0.00037
K4 0.00062 -0.00157 -0.00041
K5 -0.00347 0.00610 -0.00026
K6 0.00028 0.00224 0.00136
K7 0.00046 -0.00288 0.00024
K8 -0.00035 -0.00016 0.00025
Mn1 -0.00723 0.00461 0.01727
Co1 -0.00962 0.00385 -0.01094
Co2 0.00575 0.00004 0.00890
Cu1 -0.00669 0.00421 -0.01287
Cu2 -0.00146 0.00410 0.00974
Zn1 0.00632 -0.00127 -0.00646
Zn2 0.00381 -0.00029 0.00459
Pt1 0.00525 -0.00159 -0.01445

K1 moved by 0.00669 -0.01343 -0.00001
F1 0.00024 0.00732 0.00018
F2 -0.00056 -0.00154 0.00312
F3 -0.00057 0.00069 0.00388
F4 -0.00108 0.01352 0.00002
F5 0.01665 -0.00064 -0.00123
F6 -0.00384 -0.00069 -0.00264
F7 0.00000 -0.00940 -0.00106
F8 -0.00035 -0.00016 -0.00090
F9 -0.00050 0.00087 -0.00541
F10 -0.00120 -0.01106 0.00042
F11 -0.00566 0.00005 0.00064
F12 -0.00178 0.00055 0.00302
F13 -0.00018 0.00659 0.00007
F14 0.00104 -0.00046 0.00313
F15 0.00075 0.00057 0.00928
F16 0.00082 0.00834 0.00079
F17 -0.01521 0.00009 -0.00205
F18 0.00333 -0.00003 -0.00208
F19 0.00030 -0.00616 0.00070
F20 0.00207 -0.00142 -0.00117
F21 0.00047 -0.00052 -0.00365
F22 0.00124 -0.01309 -0.00085
F23 0.00329 -0.00057 0.00119
F24 0.00166 -0.00166 0.00098
K1 -0.01408 0.03307 -0.00100
K2 -0.00140 0.00026 -0.00061
K3 -0.00004 -0.01048 -0.00038
K4 -0.00054 -0.00045 0.00032
K5 0.00449 0.01065 -0.00046
K6 0.00127 0.00170 0.00100
K7 0.00027 -0.01328 0.00009
K8 0.00056 -0.00096 -0.00036
Mn1 0.00476 -0.00500 0.00052
Co1 0.00269 -0.00490 0.00456
Co2 -0.00186 0.00222 0.00424
Cu1 0.00376 -0.00417 0.00155
Cu2 0.00915 -0.00399 -0.00612
Zn1 -0.00244 0.00079 0.00001
Zn2 -0.00536 0.00294 -0.00135
Pt1 -0.00216 0.00038 -0.00832

K1 moved by 0.00000 -0.00674 0.01340
F1 0.00077 0.00513 0.00009
F2 -0.00276 -0.00392 0.00174
F3 0.00054 -0.00042 -0.00070
F4 -0.00045 0.01043 -0.00022
F5 0.01541 0.00053 0.00026
F6 -0.00270 -0.00181 0.00254
F7 -0.00184 -0.00739 0.00044
F8 0.00099 0.00037 -0.00065
F9 -0.00059 0.00153 -0.00806
F10 -0.00048 -0.00800 0.00090
F11 -0.00470 -0.00066 0.00033
F12 -0.00075 -0.00032 0.00633
F13 -0.00067 0.00595 -0.00016
F14 0.00220 -0.00123 0.00251
F15 -0.00044 0.00002 0.00559
F16 0.00015 0.00803 0.00065
F17 -0.01410 0.00037 -0.00179
F18 0.00212 0.00046 0.00219
F19 0.00240 -0.00385 -0.00022
F20 0.00017 0.00043 0.00064
F21 0.00049 0.00050 -0.00699
F22 -0.00045 -0.01033 0.00076
F23 0.00164 -0.00139 0.00151
F24 0.00055 -0.00051 0.00556
K1 -0.00147 0.02116 -0.02871
K2 -0.00075 -0.00044 0.00422
K3 0.00004 -0.00820 -0.00198
K4 0.00011 -0.00105 0.00492
K5 0.00062 0.00957 -0.00306
K6 0.00082 0.00224 0.00296
K7 0.00033 -0.01080 -0.00169
K8 -0.00001 -0.00046 0.00178
Mn1 -0.00382 0.00414 0.00799
Co1 0.00402 -0.00652 0.00127
Co2 0.00417 0.00492 0.00605
Cu1 0.00503 -0.00553 -0.00159
Cu2 0.00169 0.00365 0.00027
Zn1 -0.00541 -0.00634 0.00136
Zn2 0.00203 0.00597 0.00035
Pt1 -0.00489 -0.00626 -0.00728

K1 moved by 0.00000 0.00674 -0.01340
F1 0.00140 0.00205 0.00027
F2 -0.00247 0.00079 -0.00017
F3 -0.00039 0.00123 0.00319
F4 -0.00009 0.00781 0.00018
F5 0.01446 -0.00075 -0.00014
F6 -0.00071 -0.00177 -0.00617
F7 0.00095 -0.00326 -0.00130
F8 0.00094 -0.00109 0.00003
F9 -0.00018 0.00019 0.00169
F10 -0.00219 -0.00545 -0.00133
F11 -0.00505 0.00073 -0.00030
F12 0.00088 -0.00009 -0.00253
F13 -0.00144 0.00315 0.00057
F14 0.00221 0.00004 0.00228
F15 0.00046 0.00183 0.01091
F16 0.00005 0.00478 0.00070
F17 -0.01410 -0.00079 -0.00106
F18 0.00093 0.00095 -0.00543
F19 -0.00177 -0.00074 -0.00046
F20 -0.00006 0.00022 -0.00147
F21 0.00016 -0.00152 0.00228
F22 0.00200 -0.00745 -0.00112
F23 0.00207 0.00245 -0.00186
F24 -0.00089 0.00044 -0.00380
K1 -0.00011 -0.00969 0.03088
K2 -0.00068 -0.00018 -0.00630
K3 0.00010 -0.00362 0.00123
K4 -0.00003 -0.00099 -0.00508
K5 0.00039 0.00717 0.00234
K6 0.00072 0.00171 -0.00059
K7 0.00037 -0.00541 0.00204
K8 0.00021 -0.00067 -0.00190
Mn1 0.00126 -0.00451 0.00998
Co1 -0.01101 0.00552 -0.00753
Co2 -0.00026 -0.00270 0.00711
Cu1 -0.00791 0.00552 -0.00984
Cu2 0.00608 -0.00356 0.00320
Zn1 0.00943 0.00597 -0.00784
Zn2 -0.00360 -0.00327 0.00287
Pt1 0.00787 0.00495 -0.01546

K2 moved by 0.01500 0.00000 0.00000
F1 0.00022 0.00330 0.00293
F2 -0.00546 -0.00159 0.00074
F3 -0.00047 0.00293 0.00063
F4 -0.00031 0.01055 0.00013
F5 0.01795 0.00036 0.00030
F6 -0.00174 -0.00089 -0.00007
F7 -0.00043 -0.00708 -0.00051
F8 -0.00223 -0.00026 -0.00047
F9 -0.00059 -0.00106 -0.00394
F10 -0.00093 -0.00728 -0.00165
F11 -0.00814 -0.00023 0.00015
F12 0.00006 -0.00017 0.00159
F13 -0.00001 0.00449 -0.00123
F14 0.00633 -0.00041 0.00252
F15 0.00082 -0.00093 0.00829
F16 0.00011 0.00424 0.00074
F17 -0.01652 0.00009 -0.00114
F18 0.00164 0.00012 -0.00401
F19 0.00026 -0.00039 -0.00031
F20 0.00427 0.00000 -0.00021
F21 0.00212 0.00027 -0.00236
F22 0.00240 -0.00888 0.00051
F23 0.00622 0.00034 -0.00021
F24 -0.00014 -0.00008 0.00079
K1 -0.00223 0.00587 0.00103
K2 -0.03139 0.00046 -0.00074
K3 0.00114 -0.00589 -0.00030
K4 -0.00020 -0.00091 -0.00010
K5 0.00168 0.00833 -0.00046
K6 0.00966 0.00200 0.00122
K7 -0.00092 -0.00810 0.00017
K8 -0.00005 -0.00074 -0.00012
Mn1 0.00113 -0.00649 0.00303
Co1 -0.00166 0.00480 -0.00756
Co2 0.00355 0.00716 0.01287
Cu1 0.00024 -0.00601 -0.01146
Cu2 0.00563 -0.00495 0.00663
Zn1 0.00346 -0.00615 0.00226
Zn2 0.00096 0.00785 -0.00401
Pt1 0.00359 0.00532 -0.00561

K2 moved by -0.01500 0.00000 0.00000
F1 0.00181 0.00390 -0.00249
F2 0.00023 -0.00152 0.00088
F3 0.00049 -0.00204 0.00185
F4 -0.00022 0.00767 -0.00017
F5 0.01189 -0.00032 -0.00045
F6 -0.00170 -0.00265 -0.00359
F7 -0.00035 -0.00360 -0.00020
F8 0.00415 -0.00045 -0.00014
F9 -0.00032 0.00270 -0.00244
F10 -0.00179 -0.00615 0.00095
F11 -0.00161 0.00029 -0.00012
F12 0.00010 -0.00028 0.00224
F13 -0.00189 0.00463 0.00180
F14 -0.00192 -0.00077 0.00228
F15 -0.00062 0.00292 0.00820
F16 0.00009 0.00855 0.00061
F17 -0.01168 -0.00051 -0.00171
F18 0.00145 0.00132 0.00074
F19 0.00028 -0.00424 -0.00024
F20 -0.00415 0.00025 -0.00021
F21 -0.00124 -0.00149 -0.00235
F22 -0.00075 -0.00888 -0.00122
F23 -0.00251 0.00070 -0.00021
F24 -0.00023 -0.00004 0.00099
K1 0.00065 0.00577 0.00106
K2 0.02970 -0.00103 -0.00131
K3 -0.00100 -0.00592 -0.00044
K4 0.00029 -0.00108 -0.00001
K5 -0.00067 0.00841 -0.00028
K6 -0.00809 0.00194 0.00115
K7 0.00163 -0.00811 0.00015
K8 0.00025 -0.00041 -0.00001
Mn1 -0.00362 0.00615 0.01492
Co1 -0.00517 -0.00589 0.00135
Co2 0.00028 -0.00491 0.00029
Cu1 -0.00326 0.00601 -0.00002
Cu2 0.00215 0.00510 -0.00316
Zn1 0.00039 0.00568 -0.00870
Zn2 -0.00254 -0.00511 0.00724
Pt1 -0.00048 -0.00662 -0.01718

K2 moved by -0.00669 0.01343 0.00001
F1 0.00140 0.00736 -0.00101
F2 -0.00147 -0.00165 0.00019
F3 0.00246 -0.00093 0.00250
F4 0.00058 0.00453 -0.00016
F5 0.01322 0.00058 -0.00128
F6 -0.00109 -0.00219 -0.00396
F7 -0.00121 -0.00729 -0.00046
F8 0.00250 -0.00057 0.00043
F9 -0.00210 0.00160 -0.00358
F10 -0.00120 -0.00219 0.00057
F11 -0.00394 -0.00003 0.00062
F12 0.00016 -0.00021 0.00386
F13 -0.00142 0.00865 0.00097
F14 0.00008 0.00111 0.00172
F15 -0.00198 0.00237 0.00840
F16 -0.00062 0.00440 0.00083
F17 -0.01302 -0.00050 -0.00204
F18 0.00097 0.00099 -0.00287
F19 0.00114 -0.00598 -0.00016
F20 -0.00206 -0.00024 0.00252
F21 0.00062 0.00026 -0.00273
F22 -0.00004 -0.00459 -0.00067
F23 0.00027 0.00140 0.00153
F24 -0.00023 -0.00007 0.00263
K1 -0.00013 0.00523 0.00064
K2 0.01345 -0.02825 -0.00485
K3 -0.00044 -0.00560 -0.00011
K4 0.00031 0.00382 0.00000
K5 -0.00004 0.00867 0.00007
K6 -0.00326 -0.00036 0.00119
K7 0.00098 -0.00855 -0.00019
K8 0.00002 0.00446 -0.00007
Mn1 -0.00776 0.00448 0.01702
Co1 0.00012 -0.00139 -0.00595
Co2 0.00664 -0.00010 0.00969
Cu1 -0.00724 0.00459 0.00221
Cu2 -0.00126 0.00411 -0.00561
Zn1 -0.00350 0.00404 -0.01134
Zn2 0.00377 -0.00006 -0.00179
Pt1 0.00532 -0.00189 -0.00867

K2 moved by 0.00669 -0.01343 -0.00001
F1 0.00072 -0.00013 0.00141
F2 -0.00373 -0.00145 0.00143
F3 -0.00248 0.00193 -0.00001
F4 -0.00111 0.01369 0.00014
F5 0.01665 -0.00068 0.00103
F6 -0.00235 -0.00135 0.00030
F7 0.00044 -0.00339 -0.00026
F8 -0.00060 -0.00016 -0.00104
F9 0.00129 0.00007 -0.00281
F10 -0.00141 -0.01122 -0.00118
F11 -0.00580 0.00011 -0.00059
F12 0.00000 -0.00023 -0.00002
F13 -0.00063 0.00044 -0.00052
F14 0.00431 -0.00210 0.00325
F15 0.00203 -0.00046 0.00809
F16 0.00081 0.00838 0.00052
F17 -0.01520 0.00007 -0.00081
F18 0.00212 0.00045 -0.00039
F19 -0.00061 0.00135 -0.00040
F20 0.00221 0.00042 -0.00291
F21 0.00041 -0.00168 -0.00197
F22 0.00151 -0.01319 0.00010
F23 0.00342 -0.00022 -0.00206
F24 -0.00016 -0.00005 -0.00086
K1 -0.00146 0.00641 0.00146
K2 -0.01511 0.02770 0.00271
K3 0.00057 -0.00623 -0.00064
K4 -0.00025 -0.00589 -0.00012
K5 0.00106 0.00808 -0.00079
K6 0.00481 0.00431 0.00118
K7 -0.00027 -0.00765 0.00050
K8 0.00020 -0.00554 -0.00005
Mn1 0.00517 -0.00487 0.00100
Co1 -0.00698 0.00038 -0.00034
Co2 -0.00277 0.00227 0.00340
Cu1 0.00432 -0.00455 -0.01376
Cu2 0.00896 -0.00400 0.00903
Zn1 0.00745 -0.00446 0.00498
Zn2 -0.00531 0.00271 0.00510
Pt1 -0.00223 0.00069 -0.01404

K2 moved by 0.00000 -0.00674 0.01340
F1 0.00354 0.00219 -0.00028
F2 -0.00268 -0.00216 0.00113
F3 -0.00115 0.00064 0.00442
F4 -0.00064 0.01164 -0.00012
F5 0.01469 -0.00134 0.00131
F6 -0.00126 -0.00270 -0.00488
F7 -0.00007 -0.00397 -0.00058
F8 0.00092 0.00041 -0.00070
F9 0.00091 0.00133 0.00134
F10 -0.00268 -0.00960 0.00024
F11 -0.00451 0.00078 -0.00036
F12 -0.00002 0.00052 -0.00194
F13 -0.00245 0.00280 0.00110
F14 0.00213 -0.00225 0.00446
F15 0.00088 0.00076 0.01278
F16 0.00052 0.00769 0.00038
F17 -0.01405 -0.00070 -0.00117
F18 0.00126 0.00000 -0.00424
F19 -0.00009 -0.00104 -0.00050
F20 0.00030 0.00302 -0.00239
F21 -0.00022 -0.00102 0.00283
F22 0.00159 -0.01157 0.00117
F23 0.00167 0.00202 -0.00069
F24 -0.00018 0.00096 -0.00353
K1 -0.00068 0.00570 0.00628
K2 -0.00088 0.00986 -0.02723
K3 0.00009 -0.00574 0.00136
K4 -0.00003 -0.00351 -0.00172
K5 0.00040 0.00849 0.00133
K6 0.00082 0.00313 -0.00152
K7 0.00032 -0.00818 0.00517
K8 0.00020 -0.00296 -0.00179
Mn1 -0.00371 0.00404 0.00823
Co1 -0.00994 -0.00600 0.00111
Co2 0.00442 0.00547 0.00527
Cu1 -0.00372 0.00405 -0.00715
Cu2 0.01004 -0.00508 0.00564
Zn1 0.00907 -0.00644 0.00147
Zn2 -0.00853 -0.00473 0.00645
Pt1 0.00371 0.00346 -0.01260

K2 moved by 0.00000 0.00674 -0.01340
F1 -0.00145 0.00498 0.00075
F2 -0.00255 -0.00094 0.00051
F3 0.00126 0.00021 -0.00197
F4 0.00012 0.00654 0.00007
F5 0.01514 0.00135 -0.00149
F6 -0.00218 -0.00083 0.00123
F7 -0.00069 -0.00669 -0.00012
F8 0.00101 -0.00113 0.00011
F9 -0.00171 0.00035 -0.00770
F10 0.00002 -0.00380 -0.00095
F11 -0.00525 -0.00071 0.00038
F12 0.00020 -0.00097 0.00576
F13 0.00048 0.00629 -0.00052
F14 0.00228 0.00110 0.00039
F15 -0.00083 0.00115 0.00369
F16 -0.00034 0.00506 0.00096
F17 -0.01415 0.00028 -0.00169
F18 0.00183 0.00144 0.00098
F19 0.00061 -0.00357 -0.00003
F20 -0.00018 -0.00289 0.00212
F21 0.00094 -0.00006 -0.00752
F22 -0.00001 -0.00616 -0.00187
F23 0.00205 -0.00071 -0.00002
F24 -0.00022 -0.00108 0.00531
K1 -0.00091 0.00592 -0.00425
K2 -0.00073 -0.01063 0.02529
K3 0.00004 -0.00607 -0.00210
K4 0.00012 0.00149 0.00159
K5 0.00061 0.00824 -0.00205
K6 0.00072 0.00081 0.00389
K7 0.00039 -0.00800 -0.00480
K8 0.00001 0.00184 0.00168
Mn1 0.00121 -0.00444 0.00962
Co1 0.00297 0.00490 -0.00736
Co2 -0.00057 -0.00327 0.00779
Cu1 0.00070 -0.00399 -0.00423
Cu2 -0.00240 0.00524 -0.00210
Zn1 -0.00506 0.00595 -0.00795
Zn2 0.00713 0.00749 -0.00319
Pt1 -0.00059 -0.00471 -0.01009

K3 moved by 0.01500 0.00000 0.00000
F1 0.00179 0.00399 0.00184
F2 0.00148 -0.00150 0.00078
F3 0.00009 0.00060 0.00078
F4 0.00027 0.00926 -0.00170
F5 0.01787 -0.00040 -0.00047
F6 -0.00225 -0.00467 -0.00222
F7 -0.00041 -0.00357 -0.00020
F8 0.00517 -0.00047 -0.00032
F9 -0.00030 0.00145 -0.00080
F10 -0.00128 -0.00473 -0.00036
F11 -0.00037 0.00001 0.00017
F12 0.00143 0.00069 0.00170
F13 -0.00104 0.00450 -0.00193
F14 -0.00077 -0.00058 0.00238
F15 0.00003 0.00091 0.00810
F16 0.00117 0.00746 0.00152
F17 -0.01635 -0.00046 -0.00167
F18 0.00130 0.00273 -0.00085
F19 0.00028 -0.00422 -0.00052
F20 -0.00304 0.00009 -0.00026
F21 0.00031 -0.00141 -0.00399
F22 0.00069 -0.01053 -0.00036
F23 -0.00150 0.00055 -0.00011
F24 0.00029 -0.00199 0.00094
K1 -0.00084 0.00589 0.00105
K2 0.00036 -0.00035 -0.00105
K3 -0.03002 -0.00436 0.00168
K4 -0.00136 -0.00101 -0.00001
K5 0.00019 0.00850 -0.00033
K6 -0.00053 0.00193 0.00118
K7 0.00923 -0.00813 0.00011
K8 0.00124 -0.00050 -0.00003
Mn1 0.00059 0.00573 0.00385
Co1 -0.00135 -0.00689 -0.00937
Co2 0.00355 -0.00438 0.01119
Cu1 0.00013 0.00556 -0.00036
Cu2 0.00583 -0.00619 0.00753
Zn1 0.00394 0.00596 0.00291
Zn2 0.00114 0.00716 -0.00364
Pt1 0.00307 -0.00668 -0.01711

K3 moved by -0.01500 0.00000 0.00000
F1 0.00057 0.00321 -0.00162
F2 -0.00671 -0.00159 0.00083
F3 0.00007 0.00021 0.00170
F4 -0.00062 0.00896 0.00179
F5 0.01196 0.00045 0.00035
F6 -0.00107 0.00120 -0.00143
F7 -0.00036 -0.00711 -0.00051
F8 -0.00325 -0.00027 -0.00030
F9 -0.00047 0.00027 -0.00559
F10 -0.00127 -0.00871 -0.00022
F11 -0.00939 0.00005 -0.00014
F12 -0.00106 -0.00132 0.00213
F13 -0.00122 0.00462 0.00223
F14 0.00518 -0.00062 0.00242
F15 -0.00003 0.00094 0.00839
F16 -0.00117 0.00531 -0.00001
F17 -0.01185 0.00003 -0.00119
F18 0.00166 -0.00120 -0.00243
F19 0.00026 -0.00041 -0.00002
F20 0.00316 0.00020 -0.00018
F21 0.00036 0.00039 -0.00072
F22 0.00073 -0.00722 -0.00016
F23 0.00521 0.00049 -0.00031
F24 -0.00086 0.00172 0.00084
K1 -0.00075 0.00572 0.00102
K2 -0.00178 -0.00029 -0.00108
K3 0.03012 -0.00729 -0.00244
K4 0.00145 -0.00101 -0.00012
K5 0.00082 0.00828 -0.00039
K6 0.00208 0.00202 0.00121
K7 -0.00852 -0.00808 0.00023
K8 -0.00104 -0.00061 -0.00008
Mn1 -0.00316 -0.00608 0.01401
Co1 -0.00556 0.00579 0.00307
Co2 0.00037 0.00663 0.00189
Cu1 -0.00315 -0.00547 -0.01104
Cu2 0.00188 0.00625 -0.00396
Zn1 0.00000 -0.00643 -0.00944
Zn2 -0.00263 -0.00450 0.00696
Pt1 0.00004 0.00547 -0.00559

K3 moved by -0.00669 0.01343 0.00001
F1 0.00079 0.00725 -0.00061
F2 -0.00417 -0.00204 0.00351
F3 0.00018 0.00027 0.00324
F4 -0.00053 0.01383 0.00071
F5 0.01382 0.00109 -0.00077
F6 -0.00411 -0.00107 -0.00230
F7 0.00051 -0.00892 -0.00061
F8 -0.00083 0.00091 -0.00150
F9 0.00010 0.00059 -0.00651
F10 -0.00057 -0.01130 -0.00007
F11 -0.00652 0.00127 0.00130
F12 0.00047 0.00048 0.00266
F13 -0.00110 0.00849 0.00108
F14 0.00352 -0.00077 0.00305
F15 -0.00005 0.00098 0.01012
F16 -0.00069 0.00955 0.00067
F17 -0.01299 -0.00024 -0.00189
F18 0.00335 -0.00024 -0.00278
F19 -0.00059 -0.00419 -0.00032
F20 0.00140 0.00006 -0.00088
F21 -0.00031 -0.00009 -0.00293
F22 -0.00012 -0.01126 -0.00013
F23 0.00278 0.00035 0.00040
F24 -0.00210 0.00134 0.00100
K1 -0.00072 0.01037 0.00103
K2 -0.00117 0.00002 -0.00074
K3 0.01470 -0.03374 -0.00248
K4 0.00071 -0.00156 -0.00035
K5 0.00066 0.01350 -0.00043
K6 0.00134 0.00154 0.00088
K7 -0.00355 -0.01038 0.00017
K8 -0.00048 -0.00030 0.00038
Mn1 0.00280 -0.00087 0.00579
Co1 -0.00967 0.00392 0.00507
Co2 -0.00342 0.00520 -0.00058
Cu1 0.00239 -0.00100 -0.00316
Cu2 -0.00187 0.00396 -0.00655
Zn1 0.00623 -0.00163 -0.00037
Zn2 0.00360 0.00063 -0.00161
Pt1 -0.00378 0.00403 -0.00340

K3 moved by 0.00669 -0.01343 -0.00001
F1 0.00142 -0.00008 0.00093
F2 -0.00109 -0.00097 -0.00195
F3 -0.00003 0.00054 -0.00077
F4 0.00004 0.00436 -0.00071
F5 0.01601 -0.00092 0.00075
F6 0.00069 -0.00241 -0.00135
F7 -0.00128 -0.00176 -0.00008
F8 0.00279 -0.00181 0.00074
F9 -0.00087 0.00114 0.00012
F10 -0.00198 -0.00214 -0.00052
F11 -0.00323 -0.00138 -0.00113
F12 0.00002 -0.00126 0.00118
F13 -0.00105 0.00066 -0.00071
F14 0.00091 -0.00041 0.00175
F15 0.00006 0.00087 0.00638
F16 0.00084 0.00326 0.00072
F17 -0.01519 -0.00017 -0.00097
F18 -0.00044 0.00188 -0.00051
F19 0.00113 -0.00044 -0.00022
F20 -0.00130 0.00020 0.00044
F21 0.00097 -0.00094 -0.00178
F22 0.00155 -0.00649 -0.00039
F23 0.00091 0.00067 -0.00081
F24 0.00168 -0.00152 0.00079
K1 -0.00084 0.00132 0.00104
K2 -0.00025 -0.00066 -0.00138
K3 -0.01473 0.02219 0.00168
K4 -0.00062 -0.00046 0.00021
K5 0.00033 0.00320 -0.00029
K6 0.00021 0.00241 0.00151
K7 0.00426 -0.00582 0.00016
K8 0.00069 -0.00082 -0.00052
Mn1 -0.00534 0.00043 0.01214
Co1 0.00286 -0.00497 -0.01143
Co2 0.00725 -0.00298 0.01359
Cu1 -0.00538 0.00100 -0.00830
Cu2 0.00967 -0.00385 0.01018
Zn1 -0.00232 0.00126 -0.00608
Zn2 -0.00512 0.00213 0.00486
Pt1 0.00679 -0.00527 -0.01922

K3 moved by 0.00000 -0.00674 0.01340
F1 0.00279 0.00150 0.00084
F2 -0.00300 0.00150 -0.00140
F3 -0.00012 0.00130 -0.00260
F4 -0.00174 0.00613 0.00069
F5 0.01509 -0.00122 0.00135
F6 -0.00026 -0.00132 0.00301
F7 -0.00071 -0.00399 -0.00044
F8 0.00087 -0.00232 0.00140
F9 -0.00007 0.00016 -0.00579
F10 -0.00171 -0.00508 -0.00053
F11 -0.00460 0.00046 0.00070
F12 -0.00035 -0.00082 0.00589
F13 -0.00303 0.00262 0.00023
F14 0.00225 0.00015 0.00195
F15 0.00009 0.00178 0.00392
F16 0.00088 0.00364 0.00187
F17 -0.01413 -0.00073 -0.00136
F18 0.00017 0.00128 0.00296
F19 0.00047 -0.00097 -0.00044
F20 0.00024 -0.00052 0.00015
F21 -0.00012 -0.00151 -0.00559
F22 0.00114 -0.00670 -0.00050
F23 0.00190 0.00122 -0.00047
F24 0.00052 -0.00055 0.00536
K1 -0.00081 0.00354 -0.00056
K2 -0.00065 -0.00019 0.00066
K3 0.00125 0.00676 -0.02822
K4 -0.00003 -0.00095 0.00502
K5 0.00048 0.00582 -0.00216
K6 0.00078 0.00183 0.00624
K7 0.00035 -0.00699 -0.00247
K8 0.00018 -0.00035 0.00162
Mn1 -0.00832 -0.00638 0.01355
Co1 -0.00598 0.00379 -0.00432
Co2 0.00865 -0.00455 0.01102
Cu1 0.00053 0.00382 -0.00675
Cu2 0.01120 -0.00535 0.00615
Zn1 0.00460 0.00439 -0.00415
Zn2 -0.00826 -0.00453 0.00583
Pt1 -0.00053 0.00329 -0.01257

K3 moved by 0.00000 0.00674 -0.01340
F1 -0.00051 0.00573 -0.00063
F2 -0.00222 -0.00446 0.00285
F3 0.00024 -0.00049 0.00510
F4 0.00131 0.01204 -0.00059
F5 0.01475 0.00129 -0.00145
F6 -0.00315 -0.00217 -0.00668
F7 -0.00005 -0.00672 -0.00028
F8 0.00106 0.00156 -0.00206
F9 -0.00070 0.00157 -0.00059
F10 -0.00085 -0.00833 -0.00003
F11 -0.00517 -0.00074 -0.00032
F12 0.00056 0.00032 -0.00204
F13 0.00083 0.00653 0.00005
F14 0.00216 -0.00135 0.00284
F15 -0.00006 0.00008 0.01257
F16 -0.00082 0.00911 -0.00037
F17 -0.01407 0.00031 -0.00148
F18 0.00288 0.00020 -0.00625
F19 0.00006 -0.00368 -0.00011
F20 -0.00011 0.00078 -0.00060
F21 0.00078 0.00049 0.00087
F22 0.00030 -0.01103 -0.00001
F23 0.00181 -0.00020 0.00008
F24 -0.00094 0.00038 -0.00355
K1 -0.00078 0.00811 0.00264
K2 -0.00077 -0.00046 -0.00278
K3 -0.00113 -0.01837 0.02731
K4 0.00012 -0.00104 -0.00509
K5 0.00053 0.01093 0.00142
K6 0.00076 0.00209 -0.00391
K7 0.00035 -0.00921 0.00281
K8 0.00002 -0.00076 -0.00174
Mn1 0.00590 0.00606 0.00435
Co1 -0.00093 -0.00483 -0.00188
Co2 -0.00488 0.00682 0.00209
Cu1 -0.00354 -0.00378 -0.00473
Cu2 -0.00333 0.00541 -0.00264
Zn1 -0.00067 -0.00481 -0.00228
Zn2 0.00660 0.00718 -0.00256
Pt1 0.00364 -0.00456 -0.01022

K4 moved by 0.01500 0.00000 0.00000
F1 0.00104 0.00535 0.00033
F2 0.00189 -0.00155 0.00083
F3 0.00093 0.00185 0.00196
F4 0.00048 0.00985 0.00145
F5 0.01828 -0.00042 0.00036
F6 -0.00178 -0.00180 -0.00211
F7 -0.00040 -0.00479 0.00188
F8 -0.00191 -0.00042 -0.00045
F9 0.00097 0.00160 -0.00386
F10 -0.00129 -0.00464 -0.00005
F11 -0.00094 -0.00001 -0.00019
F12 0.00015 0.00056 0.00406
F13 -0.00108 0.00244 0.00003
F14 -0.00104 -0.00062 0.00241
F15 0.00057 -0.00092 0.00792
F16 0.00073 0.00683 -0.00065
F17 -0.01683 -0.00046 -0.00124
F18 0.00146 0.00054 -0.00188
F19 0.00081 -0.00283 -0.00211
F20 0.00391 0.00010 -0.00034
F21 0.00091 -0.00242 -0.00238
F22 0.00067 -0.01066 -0.00038
F23 -0.00108 0.00054 -0.00030
F24 -0.00019 -0.00092 -0.00064
K1 -0.00222 0.00576 0.00107
K2 -0.00096 -0.00015 -0.00105
K3 -0.00134 -0.00586 -0.00042
K4 -0.03143 0.00126 -0.00131
K5 0.00171 0.00829 -0.00025
K6 0.00058 0.00212 0.00117
K7 0.00152 -0.00801 0.00013
K8 0.00896 -0.00060 -0.00003
Mn1 0.00092 -0.00672 0.01457
Co1 -0.00182 -0.00606 -0.00867
Co2 0.00383 0.00694 0.00154
Cu1 0.00044 0.00566 -0.01060
Cu2 0.00565 -0.00615 -0.00460
Zn1 0.00365 0.00599 0.00269
Zn2 0.00089 0.00695 0.00733
Pt1 0.00335 -0.00662 -0.00612

K4 moved by -0.01500 0.00000 0.00000
F1 0.00113 0.00186 0.00003
F2 -0.00712 -0.00157 0.00081
F3 -0.00060 -0.00119 0.00051
F4 -0.00082 0.00838 -0.00163
F5 0.01156 0.00047 -0.00050
F6 -0.00166 -0.00173 -0.00154
F7 -0.00052 -0.00589 -0.00249
F8 0.00384 -0.00031 -0.00017
F9 -0.00195 0.00031 -0.00251
F10 -0.00126 -0.00881 -0.00052
F11 -0.00882 0.00006 0.00019
F12 0.00001 -0.00101 -0.00023
F13 -0.00102 0.00668 0.00038
F14 0.00545 -0.00055 0.00237
F15 -0.00073 0.00264 0.00857
F16 -0.00071 0.00593 0.00186
F17 -0.01137 0.00003 -0.00161
F18 0.00162 0.00090 -0.00139
F19 -0.00009 -0.00180 0.00171
F20 -0.00379 0.00019 -0.00009
F21 -0.00008 0.00153 -0.00233
F22 0.00075 -0.00710 -0.00013
F23 0.00478 0.00050 -0.00010
F24 -0.00020 0.00080 0.00242
K1 0.00063 0.00588 0.00098
K2 -0.00047 -0.00052 -0.00107
K3 0.00147 -0.00596 -0.00030
K4 0.03149 -0.00329 0.00122
K5 -0.00070 0.00846 -0.00046
K6 0.00096 0.00185 0.00120
K7 -0.00082 -0.00820 0.00020
K8 -0.00875 -0.00052 -0.00009
Mn1 -0.00349 0.00629 0.00339
Co1 -0.00501 0.00504 0.00245
Co2 0.00010 -0.00477 0.01162
Cu1 -0.00346 -0.00557 -0.00087
Cu2 0.00206 0.00622 0.00808
Zn1 0.00021 -0.00637 -0.00912
Zn2 -0.00238 -0.00429 -0.00409
Pt1 -0.00023 0.00541 -0.01666

K4 moved by -0.00669 0.01343 0.00001
F1 0.00198 0.00018 0.00010
F2 -0.00495 -0.00072 0.00245
F3 0.00125 0.00032 -0.00006
F4 -0.00042 0.01362 -0.00069
F5 0.01368 0.00119 0.00066
F6 -0.00164 -0.00174 -0.00040
F7 -0.00038 -0.00171 -0.00118
F8 0.00230 -0.00046 -0.00095
F9 -0.00070 0.00212 -0.00198
F10 -0.00059 -0.01130 -0.00052
F11 -0.00636 -0.00006 -0.00232
F12 0.00068 -0.00062 -0.00094
F13 -0.00189 0.00247 0.00023
F14 0.00368 -0.00083 0.00297
F15 -0.00201 0.00210 0.00813
F16 -0.00069 0.00984 0.00083
F17 -0.01278 -0.00027 -0.00107
F18 0.00148 0.00086 0.00074
F19 -0.00002 0.00178 0.00052
F20 -0.00157 0.00007 -0.00258
F21 -0.00160 0.00080 -0.00199
F22 -0.00010 -0.01125 -0.00019
F23 0.00264 0.00036 -0.00088
F24 -0.00093 0.00033 -0.00010
K1 -0.00017 0.00528 0.00069
K2 -0.00052 0.00451 -0.00111
K3 0.00070 -0.00648 -0.00056
K4 0.01611 -0.02967 0.00422
K5 -0.00004 0.00882 -0.00011
K6 0.00094 0.00680 0.00124
K7 -0.00022 -0.00785 0.00050
K8 -0.00378 -0.00285 -0.00006
Mn1 -0.00772 0.00467 0.00085
Co1 -0.00870 0.00309 0.00437
Co2 0.00623 0.00033 0.00313
Cu1 0.00231 -0.00113 -0.00860
Cu2 -0.00161 0.00400 0.01022
Zn1 0.00600 -0.00127 -0.00056
Zn2 0.00342 0.00074 0.00450
Pt1 -0.00396 0.00390 -0.01942

K4 moved by 0.00669 -0.01343 -0.00001
F1 0.00019 0.00703 0.00025
F2 -0.00025 -0.00255 -0.00069
F3 -0.00082 0.00018 0.00253
F4 -0.00006 0.00456 0.00061
F5 0.01615 -0.00103 -0.00091
F6 -0.00180 -0.00180 -0.00326
F7 -0.00043 -0.00894 0.00050
F8 -0.00035 -0.00026 0.00034
F9 -0.00040 -0.00006 -0.00437
F10 -0.00197 -0.00213 -0.00004
F11 -0.00337 0.00001 0.00226
F12 -0.00052 0.00017 0.00476
F13 -0.00021 0.00665 0.00018
F14 0.00071 -0.00037 0.00182
F15 0.00199 -0.00031 0.00836
F16 0.00085 0.00296 0.00048
F17 -0.01540 -0.00015 -0.00178
F18 0.00161 0.00058 -0.00399
F19 0.00060 -0.00643 -0.00103
F20 0.00167 0.00030 0.00220
F21 0.00230 -0.00176 -0.00272
F22 0.00153 -0.00651 -0.00032
F23 0.00106 0.00066 0.00048
F24 0.00055 -0.00045 0.00188
K1 -0.00141 0.00636 0.00136
K2 -0.00088 -0.00511 -0.00101
K3 -0.00056 -0.00534 -0.00016
K4 -0.01600 0.02766 -0.00436
K5 0.00105 0.00793 -0.00062
K6 0.00058 -0.00290 0.00114
K7 0.00093 -0.00835 -0.00016
K8 0.00398 0.00173 -0.00006
Mn1 0.00526 -0.00507 0.01718
Co1 0.00178 -0.00415 -0.01053
Co2 -0.00234 0.00193 0.00996
Cu1 -0.00531 0.00113 -0.00280
Cu2 0.00942 -0.00389 -0.00682
Zn1 -0.00211 0.00079 -0.00594
Zn2 -0.00495 0.00201 -0.00120
Pt1 0.00697 -0.00514 -0.00345

K4 moved by 0.00000 -0.00674 0.01340
F1 0.00079 0.00500 -0.00010
F2 -0.00214 -0.00061 0.00105
F3 -0.00052 -0.00011 0.00568
F4 0.00107 0.00706 0.00074
F5 0.01448 0.00069 0.00012
F6 -0.00180 -0.00084 -0.00608
F7 0.00163 -0.00750 -0.00031
F8 0.00104 -0.00104 -0.00008
F9 -0.00034 -0.00016 0.00066
F10 -0.00135 -0.00457 -0.00044
F11 -0.00555 -0.00220 0.00109
F12 0.00047 -0.00103 -0.00033
F13 -0.00081 0.00627 0.00015
F14 0.00211 0.00009 0.00217
F15 0.00078 0.00070 0.01276
F16 -0.00082 0.00533 0.00162
F17 -0.01416 0.00034 -0.00157
F18 0.00172 0.00137 -0.00640
F19 -0.00131 -0.00471 0.00050
F20 -0.00001 -0.00228 0.00062
F21 0.00103 -0.00083 0.00227
F22 0.00091 -0.00782 -0.00042
F23 0.00237 -0.00017 -0.00002
F24 -0.00069 -0.00094 -0.00168
K1 -0.00073 0.00578 0.00604
K2 -0.00079 -0.00274 -0.00267
K3 0.00012 -0.00590 0.00465
K4 -0.00211 0.01664 -0.02847
K5 0.00053 0.00846 0.00143
K6 0.00080 -0.00053 -0.00057
K7 0.00037 -0.00778 0.00187
K8 0.00001 0.00059 -0.00271
Mn1 0.00667 -0.00670 0.01373
Co1 -0.00579 0.00365 -0.00379
Co2 -0.00534 -0.00476 0.01084
Cu1 -0.00818 -0.00534 -0.00192
Cu2 0.00159 0.00413 0.00065
Zn1 0.00425 0.00396 -0.00440
Zn2 0.00142 0.00506 0.00041
Pt1 0.00830 -0.00656 -0.00702

K4 moved by 0.00000 0.00674 -0.01340
F1 0.00137 0.00223 0.00047
F2 -0.00308 -0.00280 0.00091
F3 0.00070 0.00088 -0.00318
F4 -0.00148 0.01118 -0.00093
F5 0.01539 -0.00039 -0.00053
F6 -0.00166 -0.00270 0.00243
F7 -0.00249 -0.00322 -0.00027
F8 0.00088 0.00032 -0.00052
F9 -0.00048 0.00192 -0.00707
F10 -0.00120 -0.00890 -0.00013
F11 -0.00420 0.00224 -0.00112
F12 -0.00031 0.00058 0.00415
F13 -0.00128 0.00288 0.00027
F14 0.00230 -0.00128 0.00264
F15 -0.00080 0.00111 0.00376
F16 0.00090 0.00746 -0.00041
F17 -0.01403 -0.00077 -0.00129
F18 0.00137 0.00007 0.00313
F19 0.00196 0.00005 -0.00090
F20 0.00014 0.00258 -0.00101
F21 -0.00033 -0.00015 -0.00700
F22 0.00051 -0.00995 -0.00011
F23 0.00134 0.00120 -0.00040
F24 0.00031 0.00082 0.00346
K1 -0.00085 0.00589 -0.00393
K2 -0.00063 0.00210 0.00056
K3 0.00002 -0.00595 -0.00544
K4 0.00216 -0.01859 0.02832
K5 0.00048 0.00830 -0.00216
K6 0.00075 0.00447 0.00293
K7 0.00033 -0.00843 -0.00154
K8 0.00019 -0.00171 0.00259
Mn1 -0.00908 0.00625 0.00418
Co1 -0.00106 -0.00471 -0.00251
Co2 0.00911 0.00692 0.00228
Cu1 0.00530 0.00544 -0.00951
Cu2 0.00613 -0.00401 0.00292
Zn1 -0.00038 -0.00440 -0.00213
Zn2 -0.00292 -0.00234 0.00291
Pt1 -0.00534 0.00537 -0.01573

K5 moved by 0.01500 0.00000 0.00000
F1 0.00110 0.00167 0.00012
F2 -0.00534 -0.00158 0.00075
F3 0.00008 -0.00032 -0.00066
F4 -0.00030 0.00768 -0.00006
F5 0.01222 -0.00024 0.00015
F6 -0.00057 -0.00326 -0.00157
F7 -0.00010 -0.00510 0.00135
F8 0.00556 -0.00050 -0.00022
F9 -0.00040 0.00064 -0.00343
F10 -0.00058 -0.00655 -0.00143
F11 -0.00076 0.00030 0.00020
F12 -0.00011 -0.00238 0.00124
F13 -0.00099 0.00647 0.00018
F14 0.00581 -0.00053 0.00240
F15 -0.00004 0.00180 0.00988
F16 0.00007 0.00868 0.00096
F17 -0.01080 -0.00063 -0.00103
F18 0.00233 0.00193 -0.00233
F19 0.00052 -0.00222 -0.00252
F20 -0.00335 0.00014 -0.00028
F21 0.00031 -0.00042 -0.00244
F22 0.00154 -0.00864 0.00128
F23 -0.00110 0.00076 -0.00002
F24 0.00075 0.00156 0.00087
K1 0.00808 0.00580 0.00116
K2 0.00047 -0.00035 -0.00119
K3 -0.00025 -0.00590 -0.00039
K4 0.00125 -0.00102 -0.00004
K5 -0.03083 0.00847 0.00028
K6 -0.00064 0.00197 0.00103
K7 0.00017 -0.00816 0.00018
K8 -0.00128 -0.00056 -0.00009
Mn1 0.00066 0.00600 0.01521
Co1 -0.00102 0.00609 -0.00852
Co2 0.00357 -0.00432 0.00143
Cu1 0.00020 0.00556 -0.01060
Cu2 0.00550 0.00538 0.00743
Zn1 0.00359 -0.00621 0.00204
Zn2 0.00134 -0.00558 -0.00496
Pt1 0.00334 -0.00647 -0.00630

K5 moved by -0.01500 0.00000 0.00000
F1 0.00106 0.00554 0.00025
F2 0.00011 -0.00152 0.00089
F3 0.00006 0.00113 0.00315
F4 -0.00023 0.01054 0.00002
F5 0.01761 0.00029 -0.00029
F6 -0.00308 -0.00046 -0.00208
F7 -0.00049 -0.00558 -0.00220
F8 -0.00363 -0.00021 -0.00040
F9 -0.00036 0.00109 -0.00296
F10 -0.00180 -0.00688 0.00100
F11 -0.00900 -0.00022 -0.00017
F12 0.00041 0.00202 0.00259
F13 -0.00112 0.00265 0.00024
F14 -0.00139 -0.00069 0.00237
F15 0.00006 0.00005 0.00661
F16 0.00012 0.00411 0.00038
F17 -0.01740 0.00019 -0.00181
F18 0.00092 -0.00063 -0.00095
F19 -0.00015 -0.00241 0.00186
F20 0.00348 0.00012 -0.00016
F21 0.00035 -0.00060 -0.00228
F22 -0.00032 -0.00912 -0.00163
F23 0.00480 0.00026 -0.00040
F24 -0.00134 -0.00151 0.00091
K1 -0.00968 0.00585 0.00092
K2 -0.00189 -0.00029 -0.00092
K3 0.00038 -0.00596 -0.00036
K4 -0.00116 -0.00100 -0.00008
K5 0.03195 0.00832 -0.00103
K6 0.00219 0.00197 0.00132
K7 0.00053 -0.00801 0.00015
K8 0.00148 -0.00056 -0.00002
Mn1 -0.00315 -0.00643 0.00266
Co1 -0.00589 -0.00709 0.00221
Co2 0.00027 0.00650 0.01165
Cu1 -0.00314 -0.00556 -0.00080
Cu2 0.00221 -0.00523 -0.00388
Zn1 0.00036 0.00582 -0.00856
Zn2 -0.00283 0.00834 0.00829
Pt1 -0.00029 0.00517 -0.01640

K5 moved by -0.00669 0.01343 0.00001
F1 0.00021 0.00175 0.00034
F2 -0.00144 -0.00160 0.00020
F3 -0.00058 0.00076 0.00031
F4 -0.00107 0.00587 0.00001
F5 0.01616 -0.00007 0.00031
F6 -0.00356 -0.00021 -0.00117
F7 -0.00046 -0.00160 -0.00099
F8 -0.00122 0.00068 0.00108
F9 -0.00058 0.00097 -0.00096
F10 -0.00187 -0.00249 0.00001
F11 -0.00719 0.00142 -0.00100
F12 -0.00180 0.00060 0.00152
F13 -0.00028 0.00080 0.00041
F14 0.00098 -0.00129 -0.00053
F15 0.00075 0.00046 0.00578
F16 0.00086 0.00233 0.00029
F17 -0.01536 0.00029 -0.00008
F18 0.00261 0.00063 -0.00050
F19 0.00006 0.00151 0.00073
F20 0.00176 -0.00002 0.00047
F21 0.00045 -0.00058 -0.00109
F22 0.00046 -0.00475 -0.00096
F23 0.00377 0.00027 -0.00101
F24 0.00055 0.00035 0.00086
K1 -0.00477 0.00355 0.00103
K2 -0.00127 -0.00003 -0.00074
K3 0.00032 -0.00070 -0.00031
K4 -0.00057 -0.00060 0.00022
K5 0.01461 -0.01978 0.00002
K6 0.00139 0.00139 0.00088
K7 0.00030 -0.00342 0.00016
K8 0.00079 -0.00107 -0.00040
Mn1 0.00305 -0.00100 0.01196
Co1 0.00097 -0.00184 -0.00633
Co2 -0.00316 0.00493 0.01339
Cu1 0.00235 -0.00069 -0.00880
Cu2 0.00780 -0.00056 0.00449
Zn1 -0.00378 0.00417 -0.01129
Zn2 -0.00747 0.00605 0.01070
Pt1 -0.00377 0.00351 -0.01892

K5 moved by 0.00669 -0.01343 -0.00001
F1 0.00196 0.00545 0.00003
F2 -0.00381 -0.00151 0.00143
F3 0.00072 0.00005 0.00218
F4 0.00054 0.01235 -0.00005
F5 0.01366 0.00011 -0.00045
F6 0.00007 -0.00339 -0.00248
F7 -0.00027 -0.00910 0.00024
F8 0.00312 -0.00124 -0.00182
F9 -0.00020 0.00076 -0.00544
F10 -0.00064 -0.01097 -0.00054
F11 -0.00260 -0.00117 0.00118
F12 0.00199 -0.00100 0.00231
F13 -0.00182 0.00832 0.00002
F14 0.00347 0.00001 0.00528
F15 -0.00074 0.00140 0.01071
F16 -0.00067 0.01045 0.00104
F17 -0.01282 -0.00083 -0.00268
F18 0.00074 0.00053 -0.00280
F19 0.00042 -0.00610 -0.00131
F20 -0.00161 0.00030 -0.00091
F21 0.00021 -0.00043 -0.00362
F22 0.00092 -0.01299 0.00048
F23 -0.00004 0.00076 0.00060
F24 -0.00125 -0.00013 0.00092
K1 0.00318 0.00809 0.00104
K2 -0.00015 -0.00061 -0.00139
K3 -0.00016 -0.01107 -0.00043
K4 0.00066 -0.00142 -0.00033
K5 -0.01351 0.03633 -0.00084
K6 0.00016 0.00256 0.00147
K7 0.00038 -0.01282 0.00018
K8 -0.00059 -0.00005 0.00030
Mn1 -0.00557 0.00067 0.00598
Co1 -0.00786 0.00073 0.00011
Co2 0.00708 -0.00271 -0.00036
Cu1 -0.00532 0.00079 -0.00266
Cu2 -0.00007 0.00063 -0.00100
Zn1 0.00762 -0.00460 0.00469
Zn2 0.00587 -0.00334 -0.00730
Pt1 0.00691 -0.00478 -0.00370

K5 moved by 0.00000 -0.00674 0.01340
F1 0.00148 0.00500 -0.00001
F2 -0.00261 -0.00226 0.00092
F3 -0.00037 -0.00042 -0.00068
F4 -0.00008 0.01045 -0.00022
F5 0.01491 0.00060 -0.00030
F6 -0.00130 -0.00241 0.00259
F7 0.00128 -0.00735 -0.00002
F8 0.00095 0.00092 -0.00051
F9 -0.00009 0.00162 -0.00783
F10 -0.00216 -0.00806 0.00079
F11 -0.00465 -0.00157 0.00206
F12 0.00104 -0.00008 0.00616
F13 -0.00135 0.00594 -0.00013
F14 0.00243 -0.00308 0.00292
F15 0.00052 0.00002 0.00569
F16 0.00003 0.00805 0.00067
F17 -0.01453 0.00096 -0.00179
F18 0.00131 0.00000 0.00216
F19 -0.00172 -0.00385 -0.00014
F20 0.00005 0.00089 -0.00050
F21 0.00019 0.00047 -0.00688
F22 0.00175 -0.01037 0.00087
F23 0.00170 -0.00017 0.00008
F24 -0.00090 -0.00049 0.00552
K1 -0.00085 0.00703 -0.00166
K2 -0.00078 -0.00007 0.00069
K3 0.00005 -0.00857 -0.00221
K4 0.00018 -0.00091 0.00175
K5 0.00108 0.02311 -0.02805
K6 0.00080 0.00187 0.00639
K7 0.00040 -0.01044 -0.00142
K8 0.00001 -0.00067 0.00486
Mn1 0.00128 0.00429 0.00799
Co1 -0.01132 -0.00670 0.00145
Co2 -0.00028 0.00490 0.00591
Cu1 -0.00803 -0.00557 -0.00161
Cu2 0.00594 0.00354 0.00028
Zn1 0.00913 -0.00633 0.00132
Zn2 -0.00344 0.00593 0.00023
Pt1 0.00799 -0.00625 -0.00727

K5 moved by 0.00000 0.00674 -0.01340
F1 0.00067 0.00218 0.00037
F2 -0.00262 -0.00085 0.00070
F3 0.00051 0.00123 0.00317
F4 -0.00044 0.00779 0.00019
F5 0.01493 -0.00056 0.00017
F6 -0.00219 -0.00118 -0.00622
F7 -0.00194 -0.00330 -0.00082
F8 0.00098 -0.00134 -0.00042
F9 -0.00070 0.00011 0.00145
F10 -0.00029 -0.00540 -0.00123
F11 -0.00511 0.00168 -0.00199
F12 -0.00084 -0.00033 -0.00236
F13 -0.00074 0.00316 0.00054
F14 0.00199 0.00186 0.00182
F15 -0.00051 0.00183 0.01080
F16 0.00016 0.00475 0.00069
F17 -0.01369 -0.00159 -0.00084
F18 0.00181 0.00139 -0.00540
F19 0.00215 -0.00075 -0.00055
F20 0.00008 -0.00062 0.00004
F21 0.00049 -0.00149 0.00217
F22 -0.00046 -0.00741 -0.00123
F23 0.00201 0.00120 -0.00048
F24 0.00048 0.00042 -0.00376
K1 -0.00073 0.00461 0.00373
K2 -0.00065 -0.00056 -0.00281
K3 0.00009 -0.00325 0.00148
K4 -0.00009 -0.00111 -0.00186
K5 -0.00004 -0.00650 0.02739
K6 0.00075 0.00209 -0.00398
K7 0.00030 -0.00577 0.00174
K8 0.00020 -0.00047 -0.00503
Mn1 -0.00378 -0.00467 0.00998
Co1 0.00458 0.00571 -0.00770
Co2 0.00414 -0.00267 0.00725
Cu1 0.00495 0.00556 -0.00982
Cu2 0.00177 -0.00344 0.00318
Zn1 -0.00535 0.00597 -0.00780
Zn2 0.00194 -0.00324 0.00298
Pt1 -0.00479 0.00494 -0.01546

K6 moved by 0.01500 0.00000 0.00000
F1 0.00099 0.00395 -0.00204
F2 0.00145 -0.00171 0.00073
F3 0.00001 -0.00179 0.00190
F4 -0.00030 0.00768 -0.00017
F5 0.01258 -0.00026 -0.00037
F6 -0.00175 -0.00265 -0.00358
F7 -0.00032 -0.00339 -0.00018
F8 0.00525 -0.00032 -0.00025
F9 -0.00051 0.00278 -0.00242
F10 -0.00106 -0.00620 0.00122
F11 -0.00058 0.00023 -0.00004
F12 0.00005 -0.00029 0.00215
F13 0.00010 0.00461 0.00159
F14 -0.00075 -0.00060 0.00249
F15 0.00128 0.00226 0.00818
F16 0.00008 0.00855 0.00061
F17 -0.01104 -0.00050 -0.00170
F18 0.00148 0.00136 0.00061
F19 0.00028 -0.00424 -0.00025
F20 -0.00309 0.00009 -0.00008
F21 0.00100 -0.00230 -0.00239
F22 0.00170 -0.00890 -0.00165
F23 -0.00138 0.00078 -0.00033
F24 -0.00014 -0.00005 0.00103
K1 0.00037 0.00585 0.00110
K2 0.00815 -0.00041 -0.00105
K3 -0.00124 -0.00593 -0.00038
K4 -0.00015 -0.00092 0.00002
K5 -0.00091 0.00836 -0.00034
K6 -0.02949 0.00217 0.00104
K7 0.00146 -0.00812 0.00007
K8 -0.00017 -0.00059 -0.00001
Mn1 0.00119 0.00629 0.01494
Co1 -0.00195 -0.00585 0.00114
Co2 0.00383 -0.00514 0.00041
Cu1 0.00017 0.00590 -0.00006
Cu2 0.00551 0.00497 -0.00309
Zn1 0.00353 0.00582 -0.00871
Zn2 0.00098 -0.00495 0.00716
Pt1 0.00340 -0.00657 -0.01722

K6 moved by -0.01500 0.00000 0.00000
F1 0.00133 0.00326 0.00250
F2 -0.00668 -0.00138 0.00091
F3 0.00027 0.00269 0.00058
F4 -0.00023 0.01054 0.00013
F5 0.01725 0.00031 0.00024
F6 -0.00169 -0.00089 -0.00007
F7 -0.00046 -0.00729 -0.00053
F8 -0.00332 -0.00042 -0.00034
F9 -0.00014 -0.00114 -0.00395
F10 -0.00135 -0.00723 -0.00190
F11 -0.00918 -0.00015 0.00005
F12 0.00013 -0.00016 0.00168
F13 -0.00241 0.00452 -0.00101
F14 0.00517 -0.00060 0.00229
F15 -0.00147 -0.00023 0.00831
F16 0.00011 0.00423 0.00074
F17 -0.01716 0.00007 -0.00116
F18 0.00160 0.00008 -0.00388
F19 0.00025 -0.00039 -0.00030
F20 0.00321 0.00019 -0.00038
F21 -0.00053 0.00113 -0.00232
F22 -0.00048 -0.00885 0.00097
F23 0.00509 0.00024 -0.00006
F24 -0.00025 -0.00006 0.00075
K1 -0.00196 0.00579 0.00096
K2 -0.00959 -0.00023 -0.00108
K3 0.00138 -0.00589 -0.00038
K4 0.00023 -0.00113 -0.00014
K5 0.00192 0.00839 -0.00037
K6 0.03128 0.00170 0.00132
K7 -0.00075 -0.00808 0.00028
K8 0.00038 -0.00051 -0.00011
Mn1 -0.00376 -0.00662 0.00302
Co1 -0.00496 0.00476 -0.00736
Co2 0.00010 0.00739 0.01275
Cu1 -0.00311 -0.00589 -0.01141
Cu2 0.00220 -0.00482 0.00656
Zn1 0.00041 -0.00629 0.00228
Zn2 -0.00247 0.00770 -0.00392
Pt1 -0.00035 0.00526 -0.00556

K6 moved by -0.00669 0.01343 0.00001
F1 0.00114 0.00710 0.00114
F2 -0.00423 -0.00080 -0.00089
F3 -0.00189 0.00132 0.00197
F4 -0.00106 0.00587 -0.00002
F5 0.01598 0.00001 -0.00047
F6 -0.00235 -0.00139 -0.00240
F7 0.00033 -0.00915 -0.00063
F8 -0.00070 -0.00037 0.00209
F9 0.00170 -0.00021 -0.00423
F10 -0.00162 -0.00272 -0.00068
F11 -0.00720 0.00029 0.00218
F12 -0.00003 -0.00013 0.00364
F13 -0.00166 0.00864 -0.00034
F14 0.00369 -0.00064 0.00176
F15 0.00038 0.00164 0.00846
F16 0.00081 0.00247 0.00091
F17 -0.01506 0.00156 -0.00152
F18 0.00206 0.00037 -0.00477
F19 -0.00061 -0.00425 -0.00019
F20 0.00133 -0.00005 0.00033
F21 -0.00161 0.00086 -0.00269
F22 0.00029 -0.00463 0.00036
F23 0.00384 0.00019 0.00051
F24 -0.00022 -0.00008 0.00252
K1 -0.00128 0.00610 0.00142
K2 -0.00464 -0.00261 -0.00108
K3 0.00061 -0.00636 -0.00074
K4 0.00026 0.00388 -0.00013
K5 0.00114 0.00779 -0.00076
K6 0.01464 -0.02568 -0.00251
K7 -0.00011 -0.00777 0.00055
K8 0.00009 0.00438 -0.00005
Mn1 0.00305 -0.00120 0.01168
Co1 -0.00823 0.00329 -0.00957
Co2 -0.00438 0.00572 0.01522
Cu1 0.00276 -0.00081 -0.00294
Cu2 0.00741 -0.00035 -0.00124
Zn1 0.00613 -0.00134 -0.00642
Zn2 -0.00676 0.00570 -0.00684
Pt1 -0.00398 0.00334 -0.00354

K6 moved by 0.00669 -0.01343 -0.00001
F1 0.00107 0.00007 -0.00074
F2 -0.00103 -0.00215 0.00264
F3 0.00206 -0.00046 0.00051
F4 0.00053 0.01234 -0.00001
F5 0.01384 0.00003 0.00034
F6 -0.00110 -0.00215 -0.00125
F7 -0.00110 -0.00154 -0.00009
F8 0.00265 -0.00047 -0.00261
F9 -0.00231 0.00174 -0.00213
F10 -0.00089 -0.01074 0.00008
F11 -0.00258 -0.00009 -0.00225
F12 0.00019 -0.00032 0.00017
F13 -0.00049 0.00052 0.00079
F14 0.00075 -0.00055 0.00303
F15 -0.00070 0.00058 0.00804
F16 -0.00062 0.01031 0.00046
F17 -0.01314 -0.00215 -0.00149
F18 0.00103 0.00108 0.00150
F19 0.00115 -0.00038 -0.00036
F20 -0.00122 0.00032 -0.00078
F21 0.00224 -0.00194 -0.00202
F22 0.00109 -0.01310 -0.00092
F23 -0.00011 0.00084 -0.00091
F24 -0.00017 -0.00003 -0.00073
K1 -0.00030 0.00555 0.00066
K2 0.00322 0.00196 -0.00105
K3 -0.00047 -0.00547 -0.00003
K4 -0.00015 -0.00585 0.00002
K5 -0.00013 0.00895 0.00006
K6 -0.01286 0.02945 0.00494
K7 0.00081 -0.00843 -0.00022
K8 0.00009 -0.00554 -0.00007
Mn1 -0.00559 0.00076 0.00620
Co1 0.00140 -0.00433 0.00341
Co2 0.00819 -0.00349 -0.00198
Cu1 -0.00573 0.00091 -0.00847
Cu2 0.00033 0.00042 0.00478
Zn1 -0.00223 0.00096 -0.00009
Zn2 0.00516 -0.00300 0.00998
Pt1 0.00712 -0.00461 -0.01932

K6 moved by 0.00000 -0.00674 0.01340
F1 -0.00103 0.00215 0.00027
F2 -0.00251 -0.00351 0.00247
F3 0.00118 0.00054 0.00440
F4 0.00009 0.01154 -0.00015
F5 0.01486 -0.00050 0.00007
F6 -0.00214 -0.00271 -0.00486
F7 -0.00060 -0.00388 -0.00045
F8 0.00074 0.00191 -0.00169
F9 -0.00172 0.00127 0.00138
F10 0.00034 -0.00951 -0.00004
F11 -0.00469 0.00216 -0.00119
F12 0.00023 0.00045 -0.00206
F13 0.00000 0.00272 0.00145
F14 0.00223 -0.00127 0.00271
F15 -0.00062 0.00049 0.01275
F16 -0.00031 0.00766 0.00037
F17 -0.01383 -0.00116 0.00040
F18 0.00194 -0.00002 -0.00415
F19 0.00065 -0.00100 -0.00048
F20 0.00011 0.00088 -0.00067
F21 0.00128 -0.00064 0.00279
F22 -0.00057 -0.01148 0.00070
F23 0.00147 0.00126 -0.00057
F24 -0.00018 0.00097 -0.00353
K1 -0.00070 0.00591 0.00273
K2 -0.00069 0.00086 -0.00375
K3 0.00007 -0.00600 0.00474
K4 -0.00003 -0.00343 -0.00176
K5 0.00038 0.00829 0.00482
K6 0.00064 0.01197 -0.02473
K7 0.00035 -0.00790 0.00188
K8 0.00014 -0.00307 -0.00179
Mn1 0.00118 0.00410 0.00811
Co1 0.00278 -0.00583 0.00083
Co2 -0.00041 0.00539 0.00498
Cu1 0.00075 0.00403 -0.00698
Cu2 -0.00219 -0.00503 0.00574
Zn1 -0.00537 -0.00644 0.00138
Zn2 0.00677 -0.00466 0.00650
Pt1 -0.00057 0.00347 -0.01255

K6 moved by 0.00000 0.00674 -0.01340
F1 0.00328 0.00502 0.00022
F2 -0.00272 0.00043 -0.00078
F3 -0.00100 0.00032 -0.00195
F4 -0.00063 0.00664 0.00010
F5 0.01498 0.00054 -0.00022
F6 -0.00130 -0.00082 0.00121
F7 -0.00018 -0.00678 -0.00025
F8 0.00119 -0.00283 0.00131
F9 0.00097 0.00041 -0.00774
F10 -0.00280 -0.00389 -0.00065
F11 -0.00508 -0.00186 0.00095
F12 -0.00008 -0.00090 0.00587
F13 -0.00224 0.00637 -0.00087
F14 0.00218 0.00009 0.00209
F15 0.00059 0.00142 0.00371
F16 0.00051 0.00510 0.00097
F17 -0.01438 0.00070 -0.00330
F18 0.00114 0.00146 0.00088
F19 -0.00010 -0.00361 -0.00005
F20 0.00002 -0.00061 0.00024
F21 -0.00066 -0.00043 -0.00748
F22 0.00186 -0.00625 -0.00138
F23 0.00225 -0.00024 0.00015
F24 -0.00019 -0.00109 0.00531
K1 -0.00089 0.00573 -0.00065
K2 -0.00072 -0.00150 0.00163
K3 0.00006 -0.00580 -0.00545
K4 0.00011 0.00141 0.00166
K5 0.00063 0.00843 -0.00559
K6 0.00108 -0.00806 0.02712
K7 0.00036 -0.00829 -0.00155
K8 0.00006 0.00195 0.00165
Mn1 -0.00374 -0.00450 0.00974
Co1 -0.00955 0.00473 -0.00708
Co2 0.00433 -0.00319 0.00808
Cu1 -0.00369 -0.00397 -0.00441
Cu2 0.01002 0.00519 -0.00220
Zn1 0.00915 0.00596 -0.00786
Zn2 -0.00843 0.00743 -0.00323
Pt1 0.00362 -0.00471 -0.01014

K7 moved by 0.01500 0.00000 0.00000
F1 0.00129 0.00317 -0.00195
F2 -0.00562 -0.00161 0.00085
F3 0.00005 0.00021 0.00166
F4 0.00002 0.00891 0.00186
F5 0.01256 0.00026 0.00017
F6 -0.00151 0.00056 -0.00137
F7 -0.00034 -0.00735 -0.00051
F8 -0.00207 -0.00028 -0.00030
F9 -0.00046 0.00022 -0.00550
F10 -0.00131 -0.00876 -0.00023
F11 -0.00824 0.00001 -0.00010
F12 0.00123 -0.00123 0.00211
F13 -0.00077 0.00466 0.00220
F14 0.00629 -0.00057 0.00236
F15 -0.00002 0.00097 0.00847
F16 0.00137 0.00538 -0.00003
F17 -0.01117 0.00028 -0.00093
F18 0.00303 0.00017 -0.00253
F19 0.00027 -0.00038 -0.00005
F20 0.00430 0.00023 -0.00024
F21 0.00032 0.00040 -0.00074
F22 0.00069 -0.00719 -0.00014
F23 0.00630 0.00050 -0.00033
F24 0.00033 0.00188 0.00084
K1 -0.00112 0.00578 0.00098
K2 -0.00198 -0.00025 -0.00106
K3 0.00894 -0.00585 -0.00034
K4 0.00121 -0.00106 -0.00006
K5 0.00033 0.00823 -0.00037
K6 0.00188 0.00200 0.00120
K7 -0.03126 -0.01022 -0.00181
K8 -0.00130 -0.00060 -0.00014
Mn1 0.00071 -0.00615 0.01415
Co1 -0.00140 0.00597 0.00288
Co2 0.00329 0.00644 0.00199
Cu1 0.00030 -0.00544 -0.01113
Cu2 0.00590 0.00621 -0.00384
Zn1 0.00381 -0.00651 -0.00938
Zn2 0.00104 -0.00445 0.00682
Pt1 0.00317 0.00548 -0.00543

K7 moved by -0.01500 0.00000 0.00000
F1 0.00070 0.00404 0.00219
F2 0.00040 -0.00151 0.00078
F3 0.00009 0.00060 0.00082
F4 -0.00073 0.00931 -0.00178
F5 0.01728 -0.00022 -0.00032
F6 -0.00209 -0.00398 -0.00229
F7 -0.00044 -0.00333 -0.00020
F8 0.00400 -0.00043 -0.00029
F9 -0.00032 0.00150 -0.00089
F10 -0.00125 -0.00468 -0.00035
F11 -0.00151 0.00007 0.00011
F12 -0.00128 0.00060 0.00173
F13 -0.00117 0.00446 -0.00190
F14 -0.00188 -0.00060 0.00242
F15 0.00004 0.00088 0.00802
F16 -0.00098 0.00739 0.00154
F17 -0.01703 -0.00069 -0.00192
F18 0.00024 0.00144 -0.00075
F19 0.00027 -0.00425 -0.00050
F20 -0.00417 0.00004 -0.00022
F21 0.00035 -0.00142 -0.00398
F22 0.00074 -0.01057 -0.00039
F23 -0.00259 0.00051 -0.00007
F24 -0.00053 -0.00213 0.00094
K1 -0.00046 0.00590 0.00109
K2 0.00056 -0.00039 -0.00105
K3 -0.00881 -0.00597 -0.00041
K4 -0.00113 -0.00095 -0.00004
K5 0.00069 0.00849 -0.00035
K6 -0.00033 0.00194 0.00117
K7 0.03197 -0.00594 0.00210
K8 0.00151 -0.00053 -0.00001
Mn1 -0.00320 0.00581 0.00372
Co1 -0.00543 -0.00707 -0.00918
Co2 0.00055 -0.00419 0.01109
Cu1 -0.00325 0.00553 -0.00026
Cu2 0.00188 -0.00615 0.00740
Zn1 0.00004 0.00604 0.00286
Zn2 -0.00262 0.00711 -0.00350
Pt1 -0.00011 -0.00669 -0.01727

K7 moved by -0.00669 0.01343 0.00001
F1 0.00094 0.00765 0.00108
F2 -0.00121 -0.00179 0.00138
F3 -0.00002 0.00043 0.00282
F4 -0.00040 0.01400 -0.00086
F5 0.01587 -0.00022 -0.00070
F6 0.00008 -0.00257 -0.00273
F7 -0.00120 -0.00746 -0.00048
F8 0.00235 -0.00045 -0.00095
F9 -0.00087 0.00106 -0.00438
F10 -0.00197 -0.00951 -0.00013
F11 -0.00284 -0.00013 0.00071
F12 -0.00133 0.00144 0.00252
F13 -0.00103 0.00842 -0.00081
F14 0.00011 -0.00110 0.00528
F15 0.00011 0.00099 0.00993
F16 -0.00015 0.01049 0.00136
F17 -0.01553 -0.00024 -0.00319
F18 0.00015 0.00219 -0.00216
F19 0.00113 -0.00592 -0.00050
F20 -0.00185 0.00165 -0.00116
F21 0.00099 -0.00089 -0.00438
F22 0.00155 -0.01276 -0.00026
F23 -0.00043 0.00133 0.00160
F24 0.00154 -0.00068 0.00107
K1 -0.00065 0.01102 0.00097
K2 -0.00014 -0.00080 -0.00136
K3 -0.00391 -0.00823 -0.00043
K4 -0.00040 -0.00069 0.00042
K5 0.00053 0.01312 -0.00035
K6 0.00027 0.00228 0.00154
K7 0.01251 -0.03536 -0.00055
K8 0.00066 -0.00111 -0.00030
Mn1 -0.00711 0.00442 0.00106
Co1 0.00103 -0.00150 -0.00045
Co2 0.00561 0.00023 0.00368
Cu1 -0.00684 0.00385 0.00175
Cu2 0.00774 -0.00151 -0.00149
Zn1 -0.00411 0.00397 0.00506
Zn2 -0.00665 0.00579 -0.00613
Pt1 0.00546 -0.00144 -0.00843

K7 moved by 0.00669 -0.01343 -0.00001
F1 0.00117 -0.00042 -0.00075
F2 -0.00400 -0.00131 0.00025
F3 0.00016 0.00037 -0.00032
F4 -0.00018 0.00425 0.00086
F5 0.01398 0.00026 0.00055
F6 -0.00376 -0.00070 -0.00093
F7 0.00042 -0.00322 -0.00023
F8 -0.00044 -0.00028 0.00035
F9 0.00009 0.00066 -0.00201
F10 -0.00059 -0.00392 -0.00044
F11 -0.00694 0.00019 -0.00070
F12 0.00145 -0.00194 0.00131
F13 -0.00103 0.00067 0.00119
F14 0.00427 -0.00001 -0.00054
F15 -0.00009 0.00086 0.00656
F16 0.00039 0.00228 0.00003
F17 -0.01271 -0.00008 0.00040
F18 0.00298 -0.00069 -0.00111
F19 -0.00060 0.00129 -0.00003
F20 0.00200 -0.00158 0.00055
F21 -0.00033 -0.00013 -0.00033
F22 -0.00012 -0.00500 -0.00028
F23 0.00417 -0.00046 -0.00188
F24 -0.00166 0.00028 0.00071
K1 -0.00096 0.00057 0.00110
K2 -0.00129 0.00016 -0.00074
K3 0.00405 -0.00359 -0.00031
K4 0.00048 -0.00133 -0.00054
K5 0.00050 0.00367 -0.00038
K6 0.00128 0.00166 0.00084
K7 -0.01183 0.01932 0.00091
K8 -0.00045 -0.00001 0.00015
Mn1 0.00452 -0.00480 0.01673
Co1 -0.00788 0.00050 -0.00578
Co2 -0.00174 0.00194 0.00946
Cu1 0.00381 -0.00380 -0.01308
Cu2 0.00001 0.00167 0.00497
Zn1 0.00806 -0.00439 -0.01166
Zn2 0.00518 -0.00309 0.00953
Pt1 -0.00238 0.00013 -0.01434

K7 moved by 0.00000 -0.00674 0.01340
F1 -0.00071 0.00151 0.00070
F2 -0.00267 -0.00082 0.00040
F3 0.00026 0.00128 -0.00253
F4 0.00120 0.00616 0.00063
F5 0.01493 -0.00047 0.00009
F6 -0.00288 -0.00171 0.00309
F7 -0.00020 -0.00395 -0.00035
F8 0.00081 -0.00110 -0.00007
F9 -0.00078 0.00014 -0.00566
F10 -0.00086 -0.00507 -0.00053
F11 -0.00489 0.00075 -0.00024
F12 0.00053 -0.00077 0.00580
F13 0.00089 0.00259 0.00040
F14 0.00260 0.00266 -0.00010
F15 -0.00011 0.00167 0.00393
F16 -0.00065 0.00365 0.00185
F17 -0.01427 -0.00177 -0.00045
F18 0.00223 0.00046 0.00308
F19 0.00006 -0.00096 -0.00045
F20 0.00010 -0.00146 0.00183
F21 0.00077 -0.00151 -0.00556
F22 0.00030 -0.00669 -0.00049
F23 0.00154 0.00154 -0.00018
F24 -0.00098 -0.00045 0.00528
K1 -0.00079 0.00329 -0.00075
K2 -0.00071 -0.00045 0.00389
K3 0.00002 -0.00478 -0.00300
K4 -0.00003 -0.00084 0.00157
K5 0.00055 0.00603 -0.00194
K6 0.00069 0.00214 0.00289
K7 -0.00042 0.00460 -0.02614
K8 0.00018 -0.00050 0.00504
Mn1 0.00579 -0.00637 0.01352
Co1 -0.00105 0.00363 -0.00450
Co2 -0.00425 -0.00423 0.01079
Cu1 -0.00346 0.00382 -0.00680
Cu2 -0.00328 -0.00530 0.00611
Zn1 -0.00059 0.00438 -0.00416
Zn2 0.00659 -0.00448 0.00578
Pt1 0.00352 0.00335 -0.01270

K7 moved by 0.00000 0.00674 -0.01340
F1 0.00276 0.00573 -0.00048
F2 -0.00255 -0.00228 0.00122
F3 -0.00010 -0.00047 0.00502
F4 -0.00184 0.01202 -0.00053
F5 0.01490 0.00052 -0.00022
F6 -0.00061 -0.00178 -0.00676
F7 -0.00058 -0.00676 -0.00037
F8 0.00111 0.00037 -0.00055
F9 0.00000 0.00158 -0.00073
F10 -0.00169 -0.00834 -0.00004
F11 -0.00487 -0.00069 0.00027
F12 -0.00041 0.00027 -0.00195
F13 -0.00289 0.00657 -0.00012
F14 0.00181 -0.00373 0.00473
F15 0.00011 0.00019 0.01257
F16 0.00098 0.00910 -0.00034
F17 -0.01394 0.00137 -0.00236
F18 0.00090 0.00103 -0.00637
F19 0.00048 -0.00369 -0.00011
F20 0.00002 0.00169 -0.00233
F21 -0.00011 0.00049 0.00084
F22 0.00112 -0.01104 -0.00002
F23 0.00218 -0.00080 0.00008
F24 0.00064 0.00028 -0.00347
K1 -0.00080 0.00835 0.00281
K2 -0.00072 -0.00022 -0.00605
K3 0.00011 -0.00704 0.00226
K4 0.00012 -0.00117 -0.00169
K5 0.00046 0.01072 0.00123
K6 0.00086 0.00180 -0.00052
K7 0.00113 -0.02064 0.02630
K8 0.00002 -0.00059 -0.00512
Mn1 -0.00843 0.00604 0.00438
Co1 -0.00579 -0.00466 -0.00170
Co2 0.00823 0.00649 0.00233
Cu1 0.00051 -0.00379 -0.00468
Cu2 0.01090 0.00536 -0.00260
Zn1 0.00445 -0.00480 -0.00226
Zn2 -0.00801 0.00712 -0.00251
Pt1 -0.00047 -0.00462 -0.01009

K8 moved by 0.01500 0.00000 0.00000
F1 0.00116 0.00180 0.00005
F2 -0.00581 -0.00155 0.00080
F3 0.00041 -0.00150 0.00056
F4 0.00059 0.00839 -0.00136
F5 0.01224 0.00026 -0.00028
F6 -0.00170 -0.00174 -0.00159
F7 -0.00067 -0.00581 -0.00276
F8 0.00483 -0.00032 -0.00020
F9 0.00062 -0.00011 -0.00255
F10 -0.00130 -0.00878 -0.00051
F11 -0.00777 0.00000 0.00012
F12 0.00003 -0.00102 -0.00013
F13 -0.00101 0.00653 0.00035
F14 0.00671 -0.00054 0.00234
F15 -0.00032 0.00343 0.00855
F16 0.00079 0.00597 0.00190
F17 -0.01072 0.00014 -0.00171
F18 0.00161 0.00095 -0.00130
F19 0.00092 -0.00182 0.00145
F20 -0.00277 0.00021 -0.00012
F21 0.00023 0.00194 -0.00231
F22 0.00069 -0.00715 -0.00015
F23 0.00580 0.00058 -0.00001
F24 -0.00021 0.00079 0.00242
K1 0.00039 0.00590 0.00096
K2 -0.00086 -0.00048 -0.00104
K3 0.00121 -0.00600 -0.00033
K4 0.00890 -0.00093 -0.00012
K5 -0.00088 0.00846 -0.00044
K6 0.00050 0.00182 0.00116
K7 -0.00105 -0.00818 0.00023
K8 -0.02938 -0.00295 0.00109
Mn1 0.00085 0.00627 0.00347
Co1 -0.00191 0.00497 0.00228
Co2 0.00403 -0.00507 0.01182
Cu1 0.00043 -0.00564 -0.00082
Cu2 0.00560 0.00626 0.00798
Zn1 0.00361 -0.00630 -0.00909
Zn2 0.00084 -0.00424 -0.00392
Pt1 0.00335 0.00546 -0.01674

K8 moved by -0.01500 0.00000 0.00000
F1 0.00100 0.00541 0.00031
F2 0.00059 -0.00155 0.00082
F3 -0.00044 0.00218 0.00191
F4 -0.00133 0.00984 0.00115
F5 0.01760 -0.00022 0.00015
F6 -0.00175 -0.00180 -0.00206
F7 0.00003 -0.00487 0.00214
F8 -0.00291 -0.00038 -0.00039
F9 -0.00121 0.00199 -0.00382
F10 -0.00126 -0.00467 -0.00006
F11 -0.00199 0.00008 -0.00009
F12 0.00013 0.00057 0.00396
F13 -0.00109 0.00259 0.00006
F14 -0.00230 -0.00067 0.00246
F15 0.00047 -0.00167 0.00793
F16 -0.00044 0.00680 -0.00068
F17 -0.01748 -0.00056 -0.00115
F18 0.00148 0.00049 -0.00197
F19 -0.00058 -0.00280 -0.00184
F20 0.00289 0.00005 -0.00033
F21 0.00028 -0.00285 -0.00240
F22 0.00073 -0.01060 -0.00037
F23 -0.00209 0.00043 -0.00041
F24 -0.00017 -0.00091 -0.00064
K1 -0.00198 0.00574 0.00112
K2 -0.00056 -0.00013 -0.00108
K3 -0.00107 -0.00583 -0.00042
K4 -0.00882 -0.00108 0.00000
K5 0.00189 0.00828 -0.00031
K6 0.00105 0.00209 0.00121
K7 0.00176 -0.00802 0.00012
K8 0.02967 0.00181 -0.00117
Mn1 -0.00334 -0.00670 0.01449
Co1 -0.00500 -0.00599 -0.00850
Co2 -0.00019 0.00723 0.00134
Cu1 -0.00337 0.00573 -0.01066
Cu2 0.00217 -0.00619 -0.00451
Zn1 0.00032 0.00591 0.00266
Zn2 -0.00241 0.00691 0.00716
Pt1 -0.00029 -0.00666 -0.00605

K8 moved by -0.00669 0.01343 0.00001
F1 0.00023 0.00167 0.00027
F2 -0.00124 -0.00173 0.00145
F3 -0.00184 0.00158 0.00059
F4 -0.00084 0.01434 0.00053
F5 0.01602 -0.00023 0.00051
F6 -0.00176 -0.00176 -0.00052
F7 -0.00017 -0.00140 0.00099
F8 -0.00086 -0.00018 -0.00260
F9 -0.00176 0.00230 -0.00261
F10 -0.00197 -0.00948 -0.00032
F11 -0.00312 -0.00010 -0.00075
F12 -0.00051 0.00003 0.00100
F13 -0.00018 0.00079 0.00014
F14 0.00060 0.00040 0.00374
F15 0.00264 -0.00075 0.00786
F16 0.00031 0.01019 -0.00031
F17 -0.01599 0.00163 -0.00132
F18 0.00173 0.00062 0.00048
F19 -0.00003 0.00139 -0.00101
F20 0.00131 0.00005 -0.00096
F21 0.00238 -0.00146 -0.00205
F22 0.00157 -0.01280 -0.00028
F23 -0.00007 0.00065 -0.00244
F24 0.00055 -0.00043 -0.00147
K1 -0.00131 0.00619 0.00137
K2 -0.00081 0.00466 -0.00100
K3 -0.00039 -0.00559 -0.00005
K4 -0.00394 -0.00334 -0.00003
K5 0.00112 0.00783 -0.00070
K6 0.00087 0.00700 0.00117
K7 0.00095 -0.00863 -0.00008
K8 0.01114 -0.02731 0.00427
Mn1 0.00335 -0.00102 0.00564
Co1 0.00033 -0.00177 -0.00079
Co2 -0.00448 0.00586 -0.00160
Cu1 -0.00722 0.00393 -0.01310
Cu2 0.00786 -0.00142 0.00470
Zn1 -0.00361 0.00413 0.00472
Zn2 -0.00637 0.00570 0.00925
Pt1 0.00553 -0.00154 -0.01463

K8 moved by 0.00669 -0.01343 -0.00001
F1 0.00193 0.00554 0.00009
F2 -0.00401 -0.00138 0.00017
F3 0.00195 -0.00083 0.00189
F4 0.00026 0.00390 -0.00061
F5 0.01383 0.00028 -0.00064
F6 -0.00168 -0.00178 -0.00313
F7 -0.00056 -0.00931 -0.00167
F8 0.00276 -0.00042 0.00208
F9 0.00103 -0.00053 -0.00378
F10 -0.00058 -0.00394 -0.00025
F11 -0.00666 0.00016 0.00078
F12 0.00068 -0.00048 0.00282
F13 -0.00192 0.00834 0.00025
F14 0.00384 -0.00178 0.00121
F15 -0.00245 0.00240 0.00863
F16 -0.00007 0.00257 0.00162
F17 -0.01224 -0.00186 -0.00171
F18 0.00135 0.00082 -0.00376
F19 0.00051 -0.00599 0.00050
F20 -0.00116 0.00023 0.00051
F21 -0.00193 0.00068 -0.00265
F22 -0.00014 -0.00496 -0.00022
F23 0.00381 0.00024 0.00193
F24 -0.00094 0.00031 0.00325
K1 -0.00028 0.00545 0.00069
K2 -0.00064 -0.00534 -0.00112
K3 0.00053 -0.00623 -0.00069
K4 0.00403 0.00133 -0.00008
K5 -0.00011 0.00892 -0.00005
K6 0.00070 -0.00301 0.00120
K7 -0.00025 -0.00757 0.00044
K8 -0.01091 0.02619 -0.00438
Mn1 -0.00587 0.00069 0.01224
Co1 -0.00721 0.00067 -0.00549
Co2 0.00843 -0.00366 0.01484
Cu1 0.00419 -0.00388 0.00155
Cu2 -0.00011 0.00159 -0.00115
Zn1 0.00746 -0.00456 -0.01109
Zn2 0.00489 -0.00300 -0.00609
Pt1 -0.00245 0.00023 -0.00808

K8 moved by 0.00000 -0.00674 0.01340
F1 0.00132 0.00494 -0.00009
F2 -0.00254 -0.00082 0.00055
F3 0.00082 0.00009 0.00573
F4 -0.00144 0.00703 0.00098
F5 0.01498 0.00058 -0.00033
F6 -0.00164 -0.00079 -0.00627
F7 -0.00259 -0.00736 -0.00070
F8 0.00097 -0.00261 0.00075
F9 -0.00027 0.00002 0.00069
F10 -0.00119 -0.00455 -0.00043
F11 -0.00542 -0.00066 0.00018
F12 -0.00038 -0.00106 -0.00029
F13 -0.00140 0.00607 0.00006
F14 0.00168 -0.00011 0.00303
F15 -0.00119 0.00120 0.01270
F16 0.00108 0.00531 0.00157
F17 -0.01350 -0.00094 0.00013
F18 0.00127 0.00151 -0.00644
F19 0.00175 -0.00473 0.00060
F20 0.00000 -0.00063 -0.00013
F21 -0.00053 -0.00068 0.00231
F22 0.00051 -0.00784 -0.00043
F23 0.00252 -0.00158 0.00112
F24 0.00030 -0.00096 -0.00171
K1 -0.00085 0.00590 0.00286
K2 -0.00069 -0.00283 -0.00285
K3 0.00007 -0.00560 0.00137
K4 0.00009 0.00016 -0.00270
K5 0.00047 0.00827 0.00460
K6 0.00084 -0.00048 -0.00050
K7 0.00031 -0.00808 0.00522
K8 0.00224 0.01824 -0.03078
Mn1 -0.00919 -0.00679 0.01391
Co1 -0.00100 0.00358 -0.00382
Co2 0.00978 -0.00513 0.01119
Cu1 0.00539 -0.00545 -0.00179
Cu2 0.00619 0.00417 0.00056
Zn1 -0.00050 0.00416 -0.00429
Zn2 -0.00296 0.00499 0.00046
Pt1 -0.00528 -0.00653 -0.00694

K8 moved by 0.00000 0.00674 -0.01340
F1 0.00085 0.00229 0.00046
F2 -0.00268 -0.00228 0.00109
F3 -0.00071 0.00068 -0.00323
F4 0.00077 0.01122 -0.00118
F5 0.01485 -0.00053 0.00019
F6 -0.00179 -0.00275 0.00262
F7 0.00189 -0.00335 0.00010
F8 0.00096 0.00192 -0.00130
F9 -0.00047 0.00174 -0.00709
F10 -0.00137 -0.00892 -0.00015
F11 -0.00433 0.00072 -0.00016
F12 0.00055 0.00061 0.00411
F13 -0.00071 0.00307 0.00036
F14 0.00273 -0.00142 0.00210
F15 0.00124 0.00062 0.00382
F16 -0.00078 0.00748 -0.00036
F17 -0.01474 0.00089 -0.00335
F18 0.00181 -0.00006 0.00317
F19 -0.00134 0.00008 -0.00100
F20 0.00013 0.00091 -0.00031
F21 0.00116 -0.00030 -0.00704
F22 0.00092 -0.00994 -0.00010
F23 0.00119 0.00258 -0.00158
F24 -0.00069 0.00084 0.00349
K1 -0.00074 0.00575 -0.00079
K2 -0.00074 0.00219 0.00072
K3 0.00007 -0.00623 -0.00211
K4 0.00000 -0.00218 0.00259
K5 0.00054 0.00850 -0.00528
K6 0.00071 0.00442 0.00289
K7 0.00040 -0.00814 -0.00493
K8 -0.00194 -0.01936 0.03070
Mn1 0.00654 0.00633 0.00400
Co1 -0.00589 -0.00463 -0.00248
Co2 -0.00578 0.00728 0.00193
Cu1 -0.00847 0.00555 -0.00964
Cu2 0.00158 -0.00405 0.00301
Zn1 0.00442 -0.00460 -0.00224
Zn2 0.00140 -0.00227 0.00286
Pt1 0.00848 0.00534 -0.01581

Mn1 moved by 0.01500 0.00000 0.00000
F1 0.00828 0.00420 0.00006
F2 0.05923 -0.00225 0.00146
F3 0.00746 0.00041 0.00153
F4 0.00114 0.00933 -0.00005
F5 0.01504 0.00062 0.00065
F6 0.00581 -0.00175 -0.00083
F7 -0.00647 -0.00509 -0.00060
F8 0.00106 -0.00220 -0.00034
F9 -0.00055 0.00087 -0.00335
F10 -0.00117 -0.00682 -0.00028
F11 -0.00495 -0.00067 -0.00095
F12 0.00027 -0.00023 0.00199
F13 -0.00714 0.00462 -0.00007
F14 0.07178 -0.00146 -0.00103
F15 -0.00658 0.00114 0.00809
F16 -0.00122 0.00643 0.00067
F17 -0.01406 -0.00089 -0.00200
F18 -0.00454 0.00095 -0.00207
F19 0.00770 -0.00230 -0.00028
F20 0.00029 0.00200 -0.00021
F21 0.00035 -0.00043 -0.00233
F22 0.00055 -0.00903 -0.00026
F23 0.00186 0.00117 0.00090
F24 -0.00034 -0.00006 0.00091
K1 0.00104 0.00005 -0.00470
K2 0.00164 -0.00639 -0.00688
K3 0.00197 -0.00046 -0.00555
K4 0.00227 -0.00713 0.00564
K5 0.00239 0.01416 0.00539
K6 0.00327 0.00800 0.00696
K7 0.00228 -0.01365 0.00538
K8 0.00217 0.00567 -0.00577
Mn1 -0.19855 0.00005 0.01005
Co1 -0.00322 -0.00040 -0.00303
Co2 0.04535 0.00098 0.00737
Cu1 -0.00279 -0.00002 -0.00546
Cu2 0.00232 0.00002 0.00192
Zn1 0.00204 -0.00025 -0.00323
Zn2 0.00110 0.00140 0.00160
Pt1 0.00294 -0.00060 -0.01121

Mn1 moved by -0.01500 0.00000 0.00000
F1 -0.00611 0.00340 0.00029
F2 -0.07200 -0.00079 0.00009
F3 -0.00731 0.00039 0.00123
F4 -0.00167 0.00886 0.00001
F5 0.01476 -0.00058 -0.00078
F6 -0.00929 -0.00179 -0.00329
F7 0.00570 -0.00568 -0.00012
F8 0.00086 0.00148 -0.00027
F9 -0.00023 0.00083 -0.00306
F10 -0.00139 -0.00665 -0.00031
F11 -0.00484 0.00074 0.00098
F12 -0.00011 -0.00024 0.00184
F13 0.00504 0.00459 0.00048
F14 -0.05982 0.00020 0.00545
F15 0.00660 0.00073 0.00848
F16 0.00141 0.00635 0.00069
F17 -0.01411 0.00047 -0.00084
F18 0.00762 0.00048 -0.00129
F19 -0.00718 -0.00272 -0.00027
F20 -0.00016 -0.00173 -0.00023
F21 0.00031 -0.00055 -0.00242
F22 0.00087 -0.00867 -0.00024
F23 0.00189 -0.00014 -0.00130
F24 -0.00004 -0.00003 0.00089
K1 -0.00258 0.01164 0.00682
K2 -0.00311 0.00569 0.00470
K3 -0.00178 -0.01142 0.00485
K4 -0.00214 0.00517 -0.00581
K5 -0.00143 0.00264 -0.00606
K6 -0.00168 -0.00411 -0.00464
K7 -0.00163 -0.00261 -0.00499
K8 -0.00202 -0.00673 0.00559
Mn1 0.19610 -0.00043 0.00855
Co1 -0.00365 -0.00048 -0.00322
Co2 -0.04147 0.00123 0.00574
Cu1 -0.00018 0.00005 -0.00609
Cu2 0.00542 0.00011 0.00171
Zn1 0.00186 -0.00036 -0.00325
Zn2 -0.00264 0.00129 0.00161
Pt1 0.00015 -0.00064 -0.01147

Mn1 moved by -0.00669 0.01343 0.00001
F1 -0.00167 0.05032 -0.00076
F2 -0.03283 0.00452 0.00033
F3 -0.00322 0.00691 0.00124
F4 -0.00089 0.01018 0.00215
F5 0.01557 -0.00023 -0.00023
F6 -0.00508 0.00520 -0.00222
F7 0.00239 -0.00678 -0.00023
F8 -0.00782 -0.00561 -0.00053
F9 -0.00052 -0.00251 -0.00692
F10 -0.00132 -0.00655 -0.00157
F11 -0.00569 0.00023 0.00037
F12 0.00007 -0.00309 0.00553
F13 0.00163 0.00351 0.00031
F14 -0.02689 0.00594 0.00366
F15 0.00296 0.00190 0.00814
F16 0.00069 0.00551 0.00147
F17 -0.01485 -0.00003 -0.00105
F18 0.00427 0.00163 -0.00176
F19 -0.00262 0.05011 -0.00052
F20 0.00855 -0.00656 -0.00021
F21 0.00039 -0.00455 0.00172
F22 0.00078 -0.00896 -0.00173
F23 0.00268 0.00017 -0.00075
F24 -0.00012 -0.00378 -0.00286
K1 -0.00721 0.01043 0.00900
K2 -0.00740 0.00423 0.00665
K3 0.00452 -0.00634 -0.00329
K4 -0.00680 0.00371 -0.00817
K5 0.00522 0.00771 0.00255
K6 0.00545 0.00120 0.00387
K7 -0.00584 -0.00370 -0.00733
K8 0.00497 -0.00132 -0.00307
Mn1 0.08680 -0.15493 0.01032
Co1 -0.00351 0.01996 -0.00374
Co2 -0.01751 -0.00057 0.00662
Cu1 -0.00088 -0.00035 -0.00757
Cu2 0.00457 -0.00044 -0.00043
Zn1 0.00185 0.02111 -0.00275
Zn2 -0.00160 0.00191 0.00350
Pt1 0.00092 -0.00011 -0.00970

Mn1 moved by 0.00669 -0.01343 -0.00001
F1 0.00342 -0.04834 0.00132
F2 0.02647 -0.00805 0.00129
F3 0.00338 -0.00610 0.00150
F4 0.00036 0.00802 -0.00219
F5 0.01425 0.00027 0.00012
F6 0.00162 -0.00874 -0.00191
F7 -0.00314 -0.00385 -0.00048
F8 0.00975 0.00489 -0.00009
F9 -0.00024 0.00425 0.00058
F10 -0.00123 -0.00691 0.00098
F11 -0.00409 -0.00016 -0.00037
F12 0.00011 0.00265 -0.00175
F13 -0.00376 0.00555 0.00011
F14 0.03245 -0.00670 0.00108
F15 -0.00295 -0.00004 0.00833
F16 -0.00049 0.00727 -0.00013
F17 -0.01333 -0.00039 -0.00179
F18 -0.00118 -0.00019 -0.00148
F19 0.00353 -0.04948 -0.00002
F20 -0.00842 0.00684 -0.00025
F21 0.00026 0.00351 -0.00641
F22 0.00063 -0.00875 0.00122
F23 0.00105 0.00085 0.00032
F24 -0.00027 0.00364 0.00461
K1 0.00556 0.00122 -0.00682
K2 0.00604 -0.00487 -0.00888
K3 -0.00437 -0.00542 0.00254
K4 0.00681 -0.00572 0.00794
K5 -0.00421 0.00897 -0.00327
K6 -0.00390 0.00281 -0.00149
K7 0.00660 -0.01251 0.00777
K8 -0.00477 0.00014 0.00295
Mn1 -0.08926 0.15451 0.00766
Co1 -0.00340 -0.02114 -0.00251
Co2 0.02139 0.00279 0.00649
Cu1 -0.00209 0.00039 -0.00401
Cu2 0.00316 0.00056 0.00410
Zn1 0.00209 -0.02141 -0.00373
Zn2 0.00007 0.00078 -0.00019
Pt1 0.00215 -0.00114 -0.01307

Mn1 moved by 0.00000 -0.00674 0.01340
F1 0.00060 -0.02364 0.00730
F2 -0.00210 -0.00472 0.00710
F3 0.00048 -0.00278 0.03252
F4 -0.00022 0.02014 -0.00678
F5 0.01774 0.00016 -0.00354
F6 -0.00017 -0.00426 0.05952
F7 -0.00039 -0.00458 0.00099
F8 0.00524 0.00273 0.00109
F9 -0.00030 0.00239 -0.00173
F10 -0.00127 -0.01271 -0.00309
F11 -0.00761 -0.00012 -0.00346
F12 0.00007 0.00170 -0.00281
F13 -0.00097 0.00472 0.00170
F14 0.00030 -0.00373 0.00873
F15 -0.00007 0.00011 0.00822
F16 0.00009 0.00804 -0.00108
F17 -0.01677 -0.00001 -0.00494
F18 0.00132 0.00010 -0.00106
F19 0.00014 -0.02611 0.00704
F20 -0.00413 0.00312 0.00102
F21 0.00033 0.00191 -0.00348
F22 0.00077 -0.01600 -0.00326
F23 0.00463 0.00035 -0.00366
F24 -0.00020 0.00127 0.00278
K1 -0.00347 0.01043 0.00016
K2 -0.00318 0.00411 -0.00163
K3 -0.00718 -0.01237 0.00412
K4 0.00790 -0.00763 0.00463
K5 0.00331 0.01317 -0.00123
K6 0.00320 0.00641 0.00047
K7 0.00775 -0.01461 0.00460
K8 -0.00768 -0.00729 0.00479
Mn1 -0.00072 0.07906 -0.14149
Co1 -0.00335 -0.01129 -0.00410
Co2 0.00123 0.00229 0.00330
Cu1 -0.00181 -0.00186 0.01435
Cu2 0.00370 -0.00197 0.02461
Zn1 0.00200 -0.01084 -0.00594
Zn2 -0.00077 0.00330 0.00378
Pt1 0.00153 0.00099 -0.00945

Mn1 moved by 0.00000 0.00674 -0.01340
F1 0.00155 0.02962 -0.00725
F2 -0.00261 0.00161 -0.00546
F3 -0.00038 0.00342 -0.03427
F4 -0.00031 -0.00195 0.00675
F5 0.01211 -0.00014 0.00338
F6 -0.00312 0.00118 -0.05729
F7 -0.00039 -0.00604 -0.00170
F8 -0.00331 -0.00345 -0.00170
F9 -0.00048 -0.00068 -0.00469
F10 -0.00129 -0.00070 0.00254
F11 -0.00212 0.00020 0.00350
F12 0.00009 -0.00213 0.00666
F13 -0.00113 0.00434 -0.00128
F14 0.00360 0.00253 -0.00388
F15 0.00008 0.00176 0.00819
F16 0.00010 0.00474 0.00243
F17 -0.01144 -0.00043 0.00207
F18 0.00176 0.00133 -0.00213
F19 0.00039 0.02248 -0.00724
F20 0.00425 -0.00285 -0.00146
F21 0.00034 -0.00295 -0.00129
F22 0.00066 -0.00174 0.00273
F23 -0.00095 0.00069 0.00327
F24 -0.00018 -0.00137 -0.00095
K1 0.00189 0.00120 0.00185
K2 0.00176 -0.00473 -0.00042
K3 0.00721 0.00048 -0.00487
K4 -0.00793 0.00568 -0.00475
K5 -0.00231 0.00357 0.00044
K6 -0.00165 -0.00246 0.00197
K7 -0.00694 -0.00166 -0.00427
K8 0.00800 0.00624 -0.00491
Mn1 -0.00193 -0.07949 0.15774
Co1 -0.00352 0.01027 -0.00217
Co2 0.00265 -0.00008 0.00981
Cu1 -0.00117 0.00196 -0.02569
Cu2 0.00404 0.00203 -0.02124
Zn1 0.00189 0.01037 -0.00053
Zn2 -0.00077 -0.00061 -0.00050
Pt1 0.00155 -0.00224 -0.01330

Co1 moved by 0.01500 0.00000 0.00000
F1 0.01292 0.00148 0.00195
F2 -0.00237 -0.00007 0.00079
F3 0.00004 0.00042 0.00126
F4 -0.00020 0.00921 -0.00002
F5 0.01494 0.00062 0.00056
F6 -0.00193 -0.00182 -0.00175
F7 0.01108 -0.00769 0.00117
F8 0.05054 -0.00126 0.00120
F9 0.00995 -0.00055 -0.00142
F10 -0.00014 -0.00704 -0.00018
F11 -0.00488 0.00061 0.00103
F12 0.01079 -0.00140 0.00397
F13 -0.00778 0.00448 0.00022
F14 0.00239 -0.00223 0.00235
F15 -0.00020 0.00100 0.00829
F16 -0.00017 0.00652 0.00069
F17 -0.01393 -0.00073 -0.00208
F18 0.00143 0.00055 -0.00159
F19 -0.00681 -0.00238 -0.00027
F20 0.05878 -0.00016 0.00091
F21 -0.00642 -0.00047 -0.00210
F22 -0.00069 -0.00892 -0.00021
F23 0.00198 -0.00008 -0.00111
F24 -0.00760 -0.00002 0.00086
K1 0.00129 -0.00005 0.00656
K2 0.00102 0.00456 -0.00588
K3 0.00220 -0.01182 -0.00616
K4 0.00161 -0.00610 -0.00528
K5 0.00297 0.01448 -0.00613
K6 0.00231 -0.00263 0.00572
K7 0.00234 -0.00208 0.00586
K8 0.00167 0.00439 0.00515
Mn1 -0.00105 -0.00025 0.00907
Co1 -0.19023 0.00769 -0.01235
Co2 0.00248 0.00150 0.00666
Cu1 -0.00013 0.00000 -0.00585
Cu2 0.00292 -0.00005 0.00156
Zn1 0.04699 -0.00036 -0.00343
Zn2 0.00117 0.00133 0.00162
Pt1 0.00070 -0.00066 -0.01159

Co1 moved by -0.01500 0.00000 0.00000
F1 -0.01070 0.00542 -0.00153
F2 -0.00285 -0.00304 0.00084
F3 0.00010 0.00042 0.00123
F4 -0.00033 0.00906 0.00000
F5 0.01494 -0.00057 -0.00069
F6 -0.00151 -0.00168 -0.00188
F7 -0.01192 -0.00272 -0.00192
F8 -0.05593 0.00063 -0.00198
F9 -0.01065 0.00222 -0.00466
F10 -0.00242 -0.00638 -0.00038
F11 -0.00493 -0.00055 -0.00101
F12 -0.01068 0.00099 -0.00025
F13 0.00568 0.00453 0.00020
F14 0.00201 0.00103 0.00244
F15 0.00022 0.00082 0.00818
F16 0.00036 0.00619 0.00063
F17 -0.01431 0.00030 -0.00076
F18 0.00165 0.00086 -0.00167
F19 0.00734 -0.00214 -0.00026
F20 -0.05121 0.00050 -0.00136
F21 0.00708 -0.00054 -0.00251
F22 0.00211 -0.00884 -0.00032
F23 0.00178 0.00110 0.00070
F24 0.00722 -0.00010 0.00082
K1 -0.00292 0.01160 -0.00440
K2 -0.00250 -0.00513 0.00369
K3 -0.00201 0.00007 0.00548
K4 -0.00158 0.00402 0.00511
K5 -0.00189 0.00219 0.00548
K6 -0.00071 0.00664 -0.00342
K7 -0.00169 -0.01404 -0.00546
K8 -0.00142 -0.00557 -0.00534
Mn1 -0.00148 -0.00034 0.00883
Co1 0.18323 -0.00879 0.00594
Co2 0.00139 0.00092 0.00646
Cu1 -0.00285 0.00002 -0.00564
Cu2 0.00482 0.00014 0.00179
Zn1 -0.04309 -0.00006 -0.00306
Zn2 -0.00270 0.00140 0.00174
Pt1 0.00239 -0.00058 -0.01100

Co1 moved by -0.00669 0.01343 0.00001
F1 -0.00507 0.06916 -0.00145
F2 0.00581 -0.00802 0.00082
F3 0.00013 -0.00227 0.00418
F4 -0.00029 0.00938 -0.00136
F5 0.01563 -0.00038 -0.00043
F6 -0.00177 -0.00543 -0.00537
F7 -0.00666 0.04883 -0.00042
F8 -0.02524 0.01099 0.00036
F9 -0.00618 0.01100 -0.00088
F10 -0.00175 -0.00537 0.00146
F11 -0.00408 -0.00004 -0.00053
F12 -0.00586 0.01018 0.00398
F13 0.00197 0.00346 0.00024
F14 -0.00621 -0.00556 0.00257
F15 0.00035 -0.00211 0.00467
F16 0.00023 0.00631 -0.00064
F17 -0.01494 -0.00001 -0.00121
F18 0.00146 -0.00297 0.00264
F19 0.00333 -0.00321 -0.00032
F20 -0.02506 0.01148 0.00068
F21 0.00330 0.00038 -0.00223
F22 0.00130 -0.00975 0.00052
F23 0.00094 0.00089 0.00008
F24 0.00307 0.00094 0.00079
K1 -0.00736 0.00997 -0.00659
K2 0.00328 -0.00102 -0.00364
K3 -0.00659 -0.00164 0.00742
K4 -0.00561 0.00240 0.00696
K5 0.00532 0.00732 -0.00315
K6 -0.00466 0.00548 -0.00546
K7 0.00529 -0.00889 0.00277
K8 0.00432 -0.00152 0.00232
Mn1 -0.00131 0.02046 0.00843
Co1 0.08707 -0.19192 -0.00826
Co2 0.00143 0.02143 0.00743
Cu1 -0.00209 0.00061 -0.00421
Cu2 0.00417 -0.00014 0.00069
Zn1 -0.01788 -0.00156 -0.00289
Zn2 -0.00157 0.00172 0.00326
Pt1 0.00176 -0.00059 -0.01314

Co1 moved by 0.00669 -0.01343 -0.00001
F1 0.00763 -0.05529 0.00156
F2 -0.01104 0.00492 0.00081
F3 0.00001 0.00306 -0.00161
F4 -0.00025 0.00888 0.00133
F5 0.01425 0.00042 0.00027
F6 -0.00169 0.00188 0.00167
F7 0.00550 -0.06584 -0.00046
F8 0.02582 -0.01209 -0.00105
F9 0.00533 -0.00922 -0.00530
F10 -0.00080 -0.00806 -0.00203
F11 -0.00572 0.00011 0.00058
F12 0.00607 -0.01064 -0.00014
F13 -0.00405 0.00574 0.00017
F14 0.01062 0.00437 0.00223
F15 -0.00032 0.00398 0.01188
F16 -0.00002 0.00641 0.00198
F17 -0.01330 -0.00041 -0.00166
F18 0.00164 0.00443 -0.00600
F19 -0.00282 -0.00150 -0.00022
F20 0.02641 -0.01077 -0.00109
F21 -0.00264 -0.00140 -0.00251
F22 0.00012 -0.00800 -0.00104
F23 0.00280 0.00013 -0.00046
F24 -0.00345 -0.00106 0.00103
K1 0.00585 0.00168 0.00880
K2 -0.00471 0.00032 0.00150
K3 0.00664 -0.01018 -0.00803
K4 0.00576 -0.00440 -0.00719
K5 -0.00430 0.00950 0.00245
K6 0.00617 -0.00155 0.00773
K7 -0.00458 -0.00738 -0.00241
K8 -0.00412 0.00046 -0.00247
Mn1 -0.00119 -0.02065 0.00946
Co1 -0.09383 0.19039 0.00217
Co2 0.00242 -0.01938 0.00569
Cu1 -0.00089 -0.00057 -0.00719
Cu2 0.00359 0.00024 0.00260
Zn1 0.02178 0.00113 -0.00359
Zn2 0.00002 0.00100 -0.00002
Pt1 0.00131 -0.00065 -0.00938

Co1 moved by 0.00000 -0.00674 0.01340
F1 0.00307 -0.02674 0.01172
F2 -0.00631 0.00134 0.00173
F3 0.00008 0.00219 -0.00353
F4 -0.00027 0.00262 -0.00285
F5 0.01793 -0.00004 -0.00201
F6 -0.00161 -0.00020 0.00008
F7 0.00156 -0.03018 0.00987
F8 0.00585 -0.00470 0.01045
F9 0.00035 -0.00231 0.05576
F10 -0.00133 0.00337 -0.00572
F11 -0.00164 -0.00001 -0.00332
F12 0.00159 -0.00288 0.04290
F13 -0.00101 0.00485 0.00128
F14 0.00592 0.00238 0.00320
F15 -0.00013 0.00207 0.00959
F16 0.00010 0.00083 -0.00110
F17 -0.01715 -0.00028 -0.00336
F18 0.00145 0.00278 -0.00600
F19 0.00032 -0.00194 0.00095
F20 0.00108 -0.00406 0.01017
F21 0.00052 -0.00125 -0.00204
F22 0.00077 -0.00674 -0.00209
F23 -0.00123 0.00054 -0.00344
F24 -0.00010 -0.00087 0.00180
K1 0.00672 -0.00043 0.00533
K2 -0.00704 -0.00582 0.00314
K3 -0.00264 -0.00125 -0.00146
K4 -0.00243 0.00337 -0.00056
K5 -0.00731 0.00191 0.00409
K6 0.00691 -0.00331 0.00513
K7 0.00282 -0.00371 -0.00114
K8 0.00245 0.00356 -0.00070
Mn1 -0.00120 -0.01111 0.00794
Co1 -0.01526 0.08414 -0.17888
Co2 0.00205 -0.00909 0.00543
Cu1 -0.00147 0.00158 -0.00412
Cu2 0.00398 -0.00111 0.02494
Zn1 0.00181 0.00092 -0.00595
Zn2 -0.00089 0.00265 0.00340
Pt1 0.00175 -0.00302 0.00940

Co1 moved by 0.00000 0.00674 -0.01340
F1 -0.00095 0.03568 -0.01102
F2 0.00109 -0.00445 -0.00010
F3 0.00007 -0.00140 0.00598
F4 -0.00026 0.01556 0.00279
F5 0.01189 0.00009 0.00188
F6 -0.00183 -0.00332 -0.00368
F7 -0.00231 0.01822 -0.01101
F8 -0.00363 0.00395 -0.01095
F9 -0.00105 0.00348 -0.06897
F10 -0.00122 -0.01677 0.00513
F11 -0.00808 0.00007 0.00332
F12 -0.00139 0.00293 -0.03414
F13 -0.00109 0.00434 -0.00088
F14 -0.00152 -0.00358 0.00159
F15 0.00014 -0.00023 0.00685
F16 0.00009 0.01196 0.00246
F17 -0.01104 -0.00013 0.00051
F18 0.00163 -0.00133 0.00278
F19 0.00022 -0.00275 -0.00149
F20 -0.00126 0.00432 -0.01067
F21 0.00015 0.00024 -0.00277
F22 0.00065 -0.01101 0.00157
F23 0.00491 0.00047 0.00301
F24 -0.00029 0.00074 0.00008
K1 -0.00819 0.01200 -0.00327
K2 0.00572 0.00524 -0.00525
K3 0.00277 -0.01056 0.00064
K4 0.00252 -0.00540 0.00051
K5 0.00820 0.01477 -0.00484
K6 -0.00545 0.00731 -0.00275
K7 -0.00210 -0.01248 0.00141
K8 -0.00226 -0.00469 0.00063
Mn1 -0.00134 0.01068 0.00998
Co1 0.00837 -0.08549 0.17453
Co2 0.00184 0.01138 0.00768
Cu1 -0.00151 -0.00153 -0.00730
Cu2 0.00377 0.00127 -0.02125
Zn1 0.00209 -0.00135 -0.00051
Zn2 -0.00065 0.00006 -0.00014
Pt1 0.00134 0.00170 -0.03225

Co2 moved by 0.01500 0.00000 0.00000
F1 -0.00501 0.00383 0.00026
F2 0.07524 0.00007 0.00113
F3 -0.00559 0.00041 0.00126
F4 -0.00161 0.00908 -0.00009
F5 0.01510 -0.00057 -0.00081
F6 -0.00782 -0.00177 -0.00173
F7 0.01149 -0.00284 -0.00156
F8 0.00119 0.00127 -0.00019
F9 -0.00035 0.00087 -0.00319
F10 -0.00147 -0.00654 -0.00029
F11 -0.00460 0.00066 0.00078
F12 -0.00015 -0.00022 0.00184
F13 0.01094 0.00603 -0.00112
F14 0.07241 0.00043 0.00361
F15 0.01132 0.00262 0.00544
F16 0.00124 0.00629 0.00063
F17 -0.01410 0.00046 -0.00092
F18 0.01213 0.00254 -0.00586
F19 -0.00574 -0.00233 -0.00016
F20 0.00049 -0.00137 -0.00020
F21 0.00025 -0.00058 -0.00237
F22 0.00086 -0.00875 -0.00024
F23 0.00226 -0.00011 -0.00118
F24 -0.00009 0.00000 0.00081
K1 0.00069 0.01085 0.00606
K2 0.00096 0.00572 0.00475
K3 0.00163 -0.01111 0.00463
K4 0.00188 0.00475 -0.00531
K5 0.00218 0.00351 -0.00528
K6 0.00261 -0.00416 -0.00456
K7 0.00175 -0.00335 -0.00437
K8 0.00225 -0.00668 0.00551
Mn1 0.04215 -0.00031 0.00812
Co1 -0.00290 -0.00092 -0.00315
Co2 -0.22724 -0.00845 0.01532
Cu1 -0.00018 0.00000 -0.00563
Cu2 0.00536 0.00001 0.00187
Zn1 0.00215 -0.00031 -0.00340
Zn2 -0.00233 0.00148 0.00148
Pt1 0.00066 -0.00053 -0.01180

Co2 moved by -0.01500 0.00000 0.00000
F1 0.00717 0.00351 0.00010
F2 -0.07169 -0.00306 0.00062
F3 0.00573 0.00040 0.00134
F4 0.00108 0.00914 0.00005
F5 0.01478 0.00061 0.00066
F6 0.00438 -0.00178 -0.00203
F7 -0.01233 -0.00796 0.00088
F8 0.00074 -0.00199 -0.00042
F9 -0.00042 0.00088 -0.00321
F10 -0.00109 -0.00684 -0.00026
F11 -0.00510 -0.00059 -0.00076
F12 0.00032 -0.00020 0.00202
F13 -0.01300 0.00320 0.00148
F14 -0.07690 -0.00168 0.00090
F15 -0.01142 -0.00081 0.01140
F16 -0.00105 0.00648 0.00071
F17 -0.01414 -0.00088 -0.00194
F18 -0.00894 -0.00105 0.00223
F19 0.00627 -0.00242 -0.00039
F20 -0.00037 0.00164 -0.00024
F21 0.00041 -0.00048 -0.00237
F22 0.00056 -0.00906 -0.00031
F23 0.00139 0.00113 0.00077
F24 -0.00029 -0.00015 0.00100
K1 -0.00233 0.00086 -0.00393
K2 -0.00232 -0.00643 -0.00694
K3 -0.00156 -0.00078 -0.00532
K4 -0.00185 -0.00668 0.00511
K5 -0.00112 0.01330 0.00461
K6 -0.00112 0.00803 0.00687
K7 -0.00099 -0.01293 0.00477
K8 -0.00197 0.00564 -0.00571
Mn1 -0.04467 -0.00008 0.00979
Co1 -0.00398 -0.00035 -0.00311
Co2 0.23126 0.01060 -0.00193
Cu1 -0.00280 0.00007 -0.00573
Cu2 0.00239 0.00008 0.00156
Zn1 0.00175 0.00011 -0.00308
Zn2 0.00080 0.00125 0.00194
Pt1 0.00241 -0.00076 -0.01106

Co2 moved by -0.00669 0.01343 0.00001
F1 0.00386 0.00216 0.00018
F2 -0.03218 0.00823 0.00225
F3 0.00263 0.00127 0.00102
F4 0.00038 0.00812 0.00071
F5 0.01425 0.00022 0.00017
F6 0.00102 -0.00083 -0.00181
F7 -0.00442 0.03690 0.00309
F8 0.00975 -0.00692 0.00007
F9 -0.00043 -0.00267 0.00101
F10 -0.00120 -0.00653 -0.00154
F11 -0.00415 -0.00030 -0.00031
F12 0.00000 -0.00288 -0.00146
F13 -0.00606 0.04287 0.00065
F14 -0.02964 0.00880 0.00331
F15 -0.00374 0.01009 0.01211
F16 -0.00047 0.00744 0.00240
F17 -0.01344 -0.00072 -0.00176
F18 -0.00178 0.00896 0.00202
F19 0.00304 -0.00330 -0.00039
F20 -0.00902 -0.00498 0.00002
F21 0.00030 -0.00443 -0.00674
F22 0.00064 -0.00839 -0.00155
F23 0.00092 0.00083 0.00033
F24 -0.00028 -0.00359 0.00479
K1 0.00337 0.00488 0.00330
K2 0.00395 -0.00149 0.00146
K3 -0.00553 -0.00197 -0.00741
K4 0.00445 -0.00178 -0.00268
K5 -0.00510 0.01196 0.00638
K6 -0.00563 0.00650 0.00889
K7 0.00449 -0.00870 -0.00240
K8 -0.00638 0.00420 -0.00783
Mn1 -0.02072 -0.00188 0.00964
Co1 -0.00340 0.02022 -0.00304
Co2 0.09546 -0.14476 -0.00736
Cu1 -0.00215 0.00061 -0.00402
Cu2 0.00313 0.00044 0.00335
Zn1 0.00197 0.02122 -0.00349
Zn2 0.00005 0.00095 0.00008
Pt1 0.00202 -0.00079 -0.01336

Co2 moved by 0.00669 -0.01343 -0.00001
F1 -0.00172 0.00497 0.00019
F2 0.02836 -0.01089 -0.00063
F3 -0.00248 -0.00046 0.00142
F4 -0.00091 0.01010 -0.00075
F5 0.01561 -0.00018 -0.00030
F6 -0.00447 -0.00270 -0.00180
F7 0.00400 -0.04244 -0.00341
F8 -0.00782 0.00620 -0.00068
F9 -0.00036 0.00437 -0.00732
F10 -0.00136 -0.00687 0.00097
F11 -0.00557 0.00036 0.00030
F12 0.00016 0.00241 0.00523
F13 0.00366 -0.03900 -0.00006
F14 0.03260 -0.01048 0.00147
F15 0.00372 -0.00815 0.00485
F16 0.00066 0.00534 -0.00106
F17 -0.01478 0.00030 -0.00107
F18 0.00489 -0.00761 -0.00572
F19 -0.00248 -0.00126 -0.00016
F20 0.00913 0.00525 -0.00047
F21 0.00037 0.00343 0.00207
F22 0.00079 -0.00939 0.00102
F23 0.00275 0.00020 -0.00076
F24 -0.00009 0.00349 -0.00305
K1 -0.00494 0.00671 -0.00121
K2 -0.00539 0.00091 -0.00360
K3 0.00573 -0.00985 0.00677
K4 -0.00436 -0.00030 0.00255
K5 0.00606 0.00477 -0.00702
K6 0.00725 -0.00256 -0.00663
K7 -0.00380 -0.00745 0.00274
K8 0.00651 -0.00533 0.00758
Mn1 0.01819 0.00149 0.00826
Co1 -0.00344 -0.02111 -0.00320
Co2 -0.09158 0.14713 0.01995
Cu1 -0.00084 -0.00056 -0.00745
Cu2 0.00461 -0.00034 0.00021
Zn1 0.00190 -0.02183 -0.00298
Zn2 -0.00159 0.00177 0.00336
Pt1 0.00106 -0.00048 -0.00954

Co2 moved by 0.00000 -0.00674 0.01340
F1 0.00092 0.00376 0.00132
F2 -0.00469 -0.00507 0.01074
F3 0.00006 -0.00029 0.00118
F4 -0.00031 0.01236 -0.00173
F5 0.01185 -0.00008 -0.00206
F6 -0.00161 -0.00250 -0.00176
F7 -0.00221 -0.02109 0.00938
F8 -0.00307 0.00259 0.00052
F9 -0.00041 0.00294 -0.00733
F10 -0.00135 -0.01347 -0.00198
F11 -0.00009 0.00025 -0.00417
F12 0.00019 0.00085 0.00294
F13 -0.00233 -0.01626 0.01094
F14 0.00064 -0.00389 0.01220
F15 -0.00282 -0.00374 0.06939
F16 0.00010 0.01598 -0.00511
F17 -0.01109 -0.00022 -0.00345
F18 -0.00248 -0.00308 0.06659
F19 0.00014 -0.00167 0.00105
F20 0.00392 0.00298 0.00069
F21 0.00042 0.00115 0.00045
F22 0.00068 -0.01488 -0.00348
F23 -0.00299 0.00068 -0.00440
F24 -0.00015 0.00215 -0.00220
K1 0.00133 0.00976 0.00053
K2 0.00220 0.00486 -0.00187
K3 0.00675 -0.01177 0.00402
K4 -0.00704 -0.00753 0.00387
K5 -0.00163 0.01226 -0.00101
K6 -0.00192 0.00690 -0.00001
K7 -0.00615 -0.01381 0.00424
K8 0.00749 -0.00741 0.00424
Mn1 -0.00049 0.00111 0.00574
Co1 -0.00348 -0.00996 -0.00382
Co2 0.01406 0.06701 -0.19452
Cu1 -0.00143 0.00127 -0.00425
Cu2 0.00390 0.00105 0.00372
Zn1 0.00185 -0.01144 -0.00471
Zn2 -0.00067 0.00023 0.02456
Pt1 0.00191 -0.00199 0.00963

Co2 moved by 0.00000 0.00674 -0.01340
F1 0.00124 0.00340 -0.00094
F2 -0.00104 0.00195 -0.00907
F3 0.00008 0.00110 0.00124
F4 -0.00023 0.00584 0.00169
F5 0.01797 0.00012 0.00192
F6 -0.00183 -0.00104 -0.00182
F7 0.00145 0.01128 -0.00974
F8 0.00500 -0.00331 -0.00113
F9 -0.00036 -0.00124 0.00088
F10 -0.00121 0.00002 0.00140
F11 -0.00969 -0.00018 0.00421
F12 -0.00003 -0.00128 0.00093
F13 0.00020 0.02401 -0.01074
F14 0.00427 0.00271 -0.00746
F15 0.00300 0.00505 -0.05963
F16 0.00009 -0.00322 0.00647
F17 -0.01710 -0.00021 0.00059
F18 0.00533 0.00497 -0.06288
F19 0.00040 -0.00291 -0.00160
F20 -0.00380 -0.00270 -0.00113
F21 0.00025 -0.00219 -0.00522
F22 0.00075 -0.00285 0.00297
F23 0.00672 0.00036 0.00402
F24 -0.00023 -0.00226 0.00406
K1 -0.00291 0.00189 0.00147
K2 -0.00362 -0.00550 -0.00017
K3 -0.00651 -0.00012 -0.00477
K4 0.00723 0.00559 -0.00397
K5 0.00263 0.00450 0.00023
K6 0.00348 -0.00296 0.00244
K7 0.00676 -0.00246 -0.00391
K8 -0.00740 0.00636 -0.00434
Mn1 -0.00204 -0.00149 0.01215
Co1 -0.00339 0.00882 -0.00242
Co2 -0.01008 -0.06421 0.20703
Cu1 -0.00155 -0.00122 -0.00719
Cu2 0.00385 -0.00094 -0.00020
Zn1 0.00204 0.01108 -0.00178
Zn2 -0.00087 0.00243 -0.02146
Pt1 0.00117 0.00079 -0.03225

Cu1 moved by 0.01500 0.00000 0.00000
F1 0.00106 0.00369 0.00017
F2 -0.00246 -0.00222 0.00010
F3 0.00017 0.00037 0.00132
F4 0.01159 0.00891 0.00009
F5 0.12100 0.00030 0.00239
F6 0.00931 -0.00176 -0.00221
F7 -0.00162 -0.00534 -0.00037
F8 0.00126 -0.00100 -0.00108
F9 -0.00433 0.00084 -0.00321
F10 -0.00524 -0.00663 -0.00023
F11 -0.00437 -0.00149 0.00001
F12 0.00003 -0.00023 0.00188
F13 -0.00099 0.00468 0.00021
F14 0.00219 0.00014 0.00300
F15 -0.00009 0.00091 0.00830
F16 -0.00379 0.00632 0.00074
F17 0.10656 0.00021 0.00181
F18 -0.00228 0.00077 -0.00154
F19 0.00150 -0.00251 -0.00021
F20 0.00019 0.00081 0.00041
F21 0.01123 -0.00052 -0.00311
F22 0.01224 -0.00883 -0.00016
F23 0.00231 0.00202 -0.00016
F24 -0.00006 -0.00007 0.00084
K1 0.00078 0.00079 0.00571
K2 0.00104 -0.00588 -0.00632
K3 0.00171 -0.00078 0.00448
K4 0.00199 0.00419 -0.00495
K5 0.00217 0.01351 -0.00507
K6 0.00241 0.00755 0.00649
K7 0.00213 -0.01318 -0.00462
K8 0.00200 -0.00601 0.00499
Mn1 -0.00257 -0.00016 0.00863
Co1 -0.00208 -0.00052 -0.00309
Co2 0.00325 0.00103 0.00657
Cu1 -0.31835 -0.00038 -0.00957
Cu2 0.00396 0.00009 0.00171
Zn1 0.00068 -0.00017 -0.00348
Zn2 -0.00075 0.00127 0.00161
Pt1 0.04621 -0.00073 -0.01201

Cu1 moved by -0.01500 0.00000 0.00000
F1 0.00110 0.00351 0.00018
F2 -0.00277 -0.00088 0.00153
F3 -0.00003 0.00042 0.00119
F4 -0.01213 0.00960 -0.00014
F5 -0.10531 -0.00028 -0.00287
F6 -0.01278 -0.00179 -0.00095
F7 0.00085 -0.00534 -0.00034
F8 0.00068 0.00028 0.00047
F9 0.00356 0.00088 -0.00315
F10 0.00268 -0.00677 -0.00035
F11 -0.00539 0.00156 0.00002
F12 0.00013 -0.00023 0.00191
F13 -0.00111 0.00446 0.00021
F14 0.00223 -0.00134 0.00179
F15 0.00011 0.00096 0.00822
F16 0.00398 0.00643 0.00061
F17 -0.12059 -0.00057 -0.00426
F18 0.00536 0.00067 -0.00176
F19 -0.00096 -0.00213 -0.00033
F20 -0.00008 -0.00054 -0.00086
F21 -0.01054 -0.00050 -0.00200
F22 -0.01082 -0.00922 -0.00036
F23 0.00141 -0.00100 -0.00025
F24 -0.00032 -0.00004 0.00091
K1 -0.00235 0.01090 -0.00368
K2 -0.00245 0.00529 0.00424
K3 -0.00157 -0.01109 -0.00527
K4 -0.00190 -0.00626 0.00488
K5 -0.00117 0.00328 0.00431
K6 -0.00087 -0.00356 -0.00407
K7 -0.00143 -0.00306 0.00492
K8 -0.00180 0.00484 -0.00507
Mn1 0.00004 -0.00022 0.00931
Co1 -0.00479 -0.00053 -0.00315
Co2 0.00063 0.00118 0.00653
Cu1 0.31535 0.00039 -0.00202
Cu2 0.00378 0.00010 0.00181
Zn1 0.00321 -0.00026 -0.00304
Zn2 -0.00079 0.00135 0.00166
Pt1 -0.04313 -0.00053 -0.01072

Cu1 moved by -0.00669 0.01343 0.00001
F1 0.00109 0.00371 -0.00112
F2 -0.00356 -0.00137 0.00121
F3 -0.00002 -0.00298 0.00542
F4 -0.00570 0.04360 -0.00023
F5 -0.03641 0.01542 -0.00125
F6 -0.00662 0.00388 -0.00118
F7 0.00017 -0.00606 0.00033
F8 -0.00015 -0.00013 -0.00002
F9 0.00136 0.00164 -0.00350
F10 0.00052 -0.00458 -0.00036
F11 -0.01637 -0.00536 -0.00008
F12 0.00011 -0.00347 -0.00240
F13 -0.00108 0.00458 -0.00104
F14 0.00312 -0.00114 0.00217
F15 -0.00002 -0.00259 0.00481
F16 0.00181 0.00648 0.00065
F17 -0.06323 0.01582 -0.00274
F18 0.00325 0.00142 -0.00175
F19 -0.00029 -0.00124 0.00158
F20 0.00101 -0.00030 -0.00057
F21 -0.00451 0.00501 -0.00223
F22 -0.00445 0.03064 -0.00043
F23 0.01292 -0.00627 -0.00030
F24 -0.00029 -0.00329 0.00421
K1 -0.00641 0.00982 -0.00577
K2 -0.00690 0.00405 0.00634
K3 0.00427 -0.00672 0.00197
K4 0.00419 -0.00193 -0.00255
K5 0.00474 0.00780 -0.00299
K6 0.00533 0.00123 0.00376
K7 -0.00532 -0.00446 0.00673
K8 -0.00581 0.00325 -0.00706
Mn1 -0.00072 -0.00058 0.00714
Co1 -0.00405 0.00006 -0.00132
Co2 0.00133 0.00170 0.00811
Cu1 0.13919 -0.14804 -0.00379
Cu2 0.00390 0.02074 0.00223
Zn1 0.00252 -0.00072 -0.00440
Zn2 -0.00065 0.02248 0.00141
Pt1 -0.01827 -0.00212 -0.01092

Cu1 moved by 0.00669 -0.01343 -0.00001
F1 0.00108 0.00345 0.00147
F2 -0.00171 -0.00173 0.00039
F3 0.00017 0.00383 -0.00303
F4 0.00500 -0.02977 0.00018
F5 0.06388 -0.01604 0.00106
F6 0.00318 -0.00739 -0.00292
F7 -0.00094 -0.00463 -0.00104
F8 0.00214 -0.00060 -0.00055
F9 -0.00214 0.00008 -0.00283
F10 -0.00305 -0.00873 -0.00021
F11 0.00661 0.00542 0.00011
F12 0.00006 0.00306 0.00630
F13 -0.00103 0.00461 0.00148
F14 0.00134 -0.00005 0.00258
F15 0.00002 0.00441 0.01158
F16 -0.00164 0.00616 0.00070
F17 0.03737 -0.01559 -0.00005
F18 -0.00017 0.00002 -0.00157
F19 0.00083 -0.00341 -0.00212
F20 -0.00096 0.00057 0.00018
F21 0.00517 -0.00603 -0.00198
F22 0.00606 -0.04421 -0.00013
F23 -0.00922 0.00729 -0.00010
F24 -0.00010 0.00314 -0.00233
K1 0.00477 0.00180 0.00772
K2 0.00541 -0.00471 -0.00833
K3 -0.00415 -0.00504 -0.00276
K4 -0.00411 -0.00001 0.00248
K5 -0.00372 0.00888 0.00222
K6 -0.00377 0.00264 -0.00134
K7 0.00608 -0.01172 -0.00652
K8 0.00607 -0.00434 0.00707
Mn1 -0.00181 0.00021 0.01103
Co1 -0.00282 -0.00110 -0.00499
Co2 0.00256 0.00050 0.00507
Cu1 -0.14215 0.14825 -0.00768
Cu2 0.00382 -0.02089 0.00128
Zn1 0.00138 0.00027 -0.00237
Zn2 -0.00086 -0.01948 0.00185
Pt1 0.02135 0.00086 -0.01181

Cu1 moved by 0.00000 -0.00674 0.01340
F1 0.00105 -0.00119 -0.00240
F2 -0.00602 -0.00146 -0.00244
F3 0.00007 0.00244 -0.00206
F4 -0.00010 -0.00952 0.00557
F5 0.01694 -0.00794 0.01576
F6 -0.00270 -0.00511 0.03551
F7 -0.00038 -0.00375 -0.00187
F8 -0.00297 -0.00023 -0.00385
F9 -0.00037 0.00027 -0.00202
F10 -0.00134 -0.00798 0.00073
F11 0.00050 0.00310 0.00116
F12 0.00011 0.00100 0.00377
F13 -0.00113 -0.00113 -0.00285
F14 0.00554 -0.00052 -0.00096
F15 0.00006 0.00230 0.00988
F16 0.00004 0.00626 0.00167
F17 -0.01261 -0.00818 0.01424
F18 0.00178 0.00016 -0.00082
F19 0.00019 0.00612 -0.00698
F20 0.00401 0.00031 -0.00381
F21 -0.00041 -0.00241 0.03002
F22 0.00087 -0.02737 0.00630
F23 -0.00353 0.00357 0.00094
F24 -0.00019 0.00202 -0.00217
K1 0.00582 -0.00012 0.00495
K2 -0.00312 0.00417 -0.00234
K3 0.00236 -0.00171 -0.00114
K4 -0.00688 -0.00680 0.00354
K5 -0.00633 0.00229 0.00348
K6 0.00319 0.00637 0.00006
K7 -0.00203 -0.00381 -0.00061
K8 0.00711 -0.00641 0.00369
Mn1 -0.00097 -0.00167 0.02909
Co1 -0.00352 0.00062 -0.00174
Co2 0.00200 0.00256 0.00813
Cu1 -0.00461 0.07469 -0.14524
Cu2 0.00381 -0.01021 0.00021
Zn1 0.00222 -0.00155 0.01807
Zn2 -0.00080 -0.00947 0.00027
Pt1 0.00235 0.00028 -0.01369

Cu1 moved by 0.00000 0.00674 -0.01340
F1 0.00112 0.00843 0.00278
F2 0.00084 -0.00163 0.00409
F3 0.00007 -0.00162 0.00466
F4 -0.00042 0.02610 -0.00610
F5 0.01351 0.00797 -0.01585
F6 -0.00063 0.00116 -0.04365
F7 -0.00039 -0.00693 0.00116
F8 0.00484 -0.00050 0.00321
F9 -0.00040 0.00144 -0.00426
F10 -0.00122 -0.00537 -0.00131
F11 -0.01028 -0.00303 -0.00114
F12 0.00006 -0.00148 -0.00004
F13 -0.00098 0.01020 0.00323
F14 -0.00118 -0.00066 0.00578
F15 -0.00005 -0.00042 0.00671
F16 0.00015 0.00646 -0.00032
F17 -0.01621 0.00776 -0.01715
F18 0.00130 0.00128 -0.00255
F19 0.00035 -0.01073 0.00643
F20 -0.00383 -0.00005 0.00333
F21 0.00100 0.00185 -0.03099
F22 0.00055 0.01128 -0.00637
F23 0.00726 -0.00254 -0.00135
F24 -0.00019 -0.00215 0.00384
K1 -0.00750 0.01184 -0.00284
K2 0.00170 -0.00479 0.00013
K3 -0.00223 -0.01013 0.00047
K4 0.00686 0.00470 -0.00369
K5 0.00743 0.01454 -0.00417
K6 -0.00164 -0.00241 0.00223
K7 0.00274 -0.01241 0.00102
K8 -0.00680 0.00521 -0.00385
Mn1 -0.00157 0.00122 -0.01141
Co1 -0.00335 -0.00167 -0.00451
Co2 0.00188 -0.00034 0.00498
Cu1 0.00158 -0.07475 0.13460
Cu2 0.00394 0.01046 0.00329
Zn1 0.00168 0.00118 -0.02430
Zn2 -0.00073 0.01204 0.00303
Pt1 0.00074 -0.00154 -0.00905

Cu2 moved by 0.01500 0.00000 0.00000
F1 0.00220 0.00350 0.00020
F2 -0.00248 -0.00104 0.00149
F3 0.01877 0.00042 0.00015
F4 0.00604 0.00901 -0.00008
F5 0.01508 0.00121 -0.00003
F6 -0.00161 -0.00184 -0.00180
F7 -0.00035 -0.00527 -0.00034
F8 0.00125 -0.00089 -0.00104
F9 -0.00046 0.00094 -0.00323
F10 0.00454 -0.00684 -0.00032
F11 0.02115 0.00148 0.00034
F12 0.01791 -0.00007 0.00163
F13 -0.00230 0.00455 0.00019
F14 0.00250 -0.00107 0.00165
F15 -0.00633 0.00099 0.00838
F16 -0.00641 0.00629 0.00072
F17 -0.01391 -0.00139 -0.00144
F18 0.00137 0.00064 -0.00163
F19 0.00025 -0.00224 -0.00027
F20 0.00032 0.00061 0.00051
F21 0.00017 -0.00044 -0.00236
F22 -0.00558 -0.00877 -0.00021
F23 0.03026 -0.00082 0.00003
F24 -0.00645 -0.00005 0.00083
K1 0.00087 0.00069 -0.00400
K2 0.00100 -0.00521 0.00349
K3 0.00208 -0.01132 0.00498
K4 0.00187 -0.00622 -0.00522
K5 0.00218 0.01353 0.00456
K6 0.00246 0.00670 -0.00322
K7 0.00233 -0.00273 -0.00512
K8 0.00178 0.00479 0.00521
Mn1 -0.00281 -0.00018 0.00874
Co1 -0.00439 -0.00067 -0.00304
Co2 0.00342 0.00103 0.00660
Cu1 -0.00140 -0.00007 -0.00574
Cu2 -0.13285 0.00033 0.00275
Zn1 0.00337 -0.00023 -0.00321
Zn2 0.04182 0.00125 0.00132
Pt1 0.00236 -0.00060 -0.01138

Cu2 moved by -0.01500 0.00000 0.00000
F1 -0.00004 0.00371 0.00016
F2 -0.00280 -0.00206 0.00013
F3 -0.01861 0.00037 0.00168
F4 -0.00656 0.00980 0.00005
F5 0.01475 -0.00114 -0.00011
F6 -0.00183 -0.00165 -0.00194
F7 -0.00042 -0.00546 -0.00040
F8 0.00062 0.00017 0.00044
F9 -0.00032 0.00076 -0.00309
F10 -0.00709 -0.00736 -0.00024
F11 -0.03514 -0.00165 -0.00039
F12 -0.01777 -0.00040 0.00276
F13 0.00020 0.00458 0.00023
F14 0.00196 -0.00013 0.00313
F15 0.00634 0.00086 0.00793
F16 0.00660 0.00619 0.00063
F17 -0.01428 0.00100 -0.00142
F18 0.00172 0.00077 -0.00172
F19 0.00029 -0.00234 -0.00025
F20 -0.00014 -0.00033 -0.00094
F21 0.00050 -0.00053 -0.00224
F22 0.00700 -0.00879 -0.00031
F23 -0.02247 0.00165 -0.00043
F24 0.00607 -0.00007 0.00113
K1 -0.00252 0.01086 0.00602
K2 -0.00248 0.00448 -0.00556
K3 -0.00187 -0.00039 -0.00579
K4 -0.00172 0.00431 0.00516
K5 -0.00111 0.00311 -0.00534
K6 -0.00085 -0.00285 0.00564
K7 -0.00169 -0.01337 0.00540
K8 -0.00164 -0.00581 -0.00529
Mn1 0.00028 -0.00022 0.00910
Co1 -0.00248 -0.00037 -0.00313
Co2 0.00046 0.00121 0.00663
Cu1 -0.00158 -0.00025 -0.00569
Cu2 0.14073 0.00028 0.00092
Zn1 0.00052 -0.00022 -0.00339
Zn2 -0.04335 0.00146 0.00196
Pt1 0.00073 -0.00020 -0.01136

Cu2 moved by -0.00669 0.01343 0.00001
F1 0.00054 0.00486 0.00177
F2 -0.00182 -0.00176 0.00064
F3 -0.00822 0.01860 0.00046
F4 -0.00260 0.06631 0.00052
F5 0.02216 -0.00476 -0.00002
F6 -0.00191 -0.00529 0.00407
F7 -0.00038 -0.00502 -0.00147
F8 -0.00004 -0.00007 -0.00014
F9 -0.00032 -0.00114 0.00049
F10 -0.00453 0.04082 0.00000
F11 -0.01826 0.00433 -0.00023
F12 -0.00772 0.01704 0.00259
F13 -0.00051 0.00357 0.00080
F14 0.00121 -0.00028 0.00287
F15 0.00284 0.00179 0.00882
F16 0.00300 0.00484 0.00062
F17 -0.02145 -0.00391 -0.00147
F18 0.00150 -0.00129 -0.00533
F19 0.00028 -0.00198 -0.00154
F20 0.00084 0.00002 -0.00074
F21 0.00048 -0.00397 -0.00814
F22 0.00352 -0.00867 -0.00032
F23 -0.00870 0.00657 -0.00037
F24 0.00260 0.00083 -0.00006
K1 -0.00622 0.00980 0.00769
K2 -0.00594 0.00367 -0.00729
K3 -0.00642 -0.00236 -0.00765
K4 -0.00634 0.00251 0.00698
K5 0.00451 0.00786 0.00181
K6 0.00440 0.00167 -0.00105
K7 0.00500 -0.00935 -0.00224
K8 0.00492 -0.00169 0.00236
Mn1 -0.00061 -0.00072 0.00670
Co1 -0.00310 -0.00068 -0.00436
Co2 0.00125 0.00153 0.00772
Cu1 -0.00151 0.02093 -0.00559
Cu2 0.06454 -0.18471 0.00169
Zn1 0.00133 0.00028 -0.00085
Zn2 -0.01968 0.00008 0.00192
Pt1 0.00134 0.01974 -0.01163

Cu2 moved by 0.00669 -0.01343 -0.00001
F1 0.00163 0.00236 -0.00141
F2 -0.00344 -0.00135 0.00103
F3 0.00838 -0.01777 0.00166
F4 0.00269 -0.04244 -0.00048
F5 0.00767 0.00477 -0.00012
F6 -0.00154 0.00172 -0.00764
F7 -0.00038 -0.00570 0.00075
F8 0.00193 -0.00065 -0.00050
F9 -0.00045 0.00287 -0.00694
F10 0.00146 -0.05967 -0.00058
F11 0.00721 -0.00471 0.00022
F12 0.00789 -0.01749 0.00148
F13 -0.00159 0.00556 -0.00039
F14 0.00323 -0.00092 0.00195
F15 -0.00282 0.00007 0.00778
F16 -0.00279 0.00812 0.00073
F17 -0.00675 0.00346 -0.00139
F18 0.00159 0.00275 0.00212
F19 0.00025 -0.00263 0.00099
F20 -0.00068 0.00024 0.00026
F21 0.00017 0.00292 0.00336
F22 -0.00212 -0.00924 -0.00019
F23 0.01400 -0.00527 -0.00004
F24 -0.00298 -0.00094 0.00174
K1 0.00471 0.00187 -0.00571
K2 0.00459 -0.00429 0.00525
K3 0.00647 -0.00949 0.00680
K4 0.00634 -0.00455 -0.00699
K5 -0.00352 0.00896 -0.00255
K6 -0.00288 0.00234 0.00343
K7 -0.00427 -0.00694 0.00257
K8 -0.00470 0.00049 -0.00248
Mn1 -0.00191 0.00033 0.01105
Co1 -0.00378 -0.00036 -0.00172
Co2 0.00263 0.00069 0.00533
Cu1 -0.00143 -0.02062 -0.00584
Cu2 -0.05722 0.18487 0.00189
Zn1 0.00257 -0.00071 -0.00556
Zn2 0.01816 0.00262 0.00135
Pt1 0.00170 -0.02128 -0.01110

Cu2 moved by 0.00000 -0.00674 0.01340
F1 0.00106 0.01293 -0.00710
F2 0.00176 -0.00150 -0.00306
F3 -0.00087 -0.00949 0.10027
F4 -0.00038 -0.01780 0.01245
F5 0.01157 0.00211 0.00083
F6 -0.00174 0.00038 -0.00675
F7 -0.00017 -0.01171 -0.00363
F8 -0.00375 -0.00023 -0.00401
F9 -0.00034 0.00203 -0.00714
F10 -0.00110 -0.03130 0.00833
F11 -0.00484 -0.00262 0.00954
F12 -0.00065 -0.00938 0.08072
F13 -0.00106 0.00686 -0.00161
F14 -0.00233 -0.00051 -0.00141
F15 0.00013 0.00038 0.00895
F16 0.00006 0.00726 0.00171
F17 -0.01077 0.00186 -0.00048
F18 0.00164 0.00149 -0.00010
F19 0.00026 -0.00814 -0.00351
F20 0.00502 -0.00004 -0.00413
F21 0.00027 0.00075 0.00000
F22 0.00067 -0.00939 0.00108
F23 0.00197 -0.00223 0.00937
F24 -0.00020 -0.00085 0.00212
K1 -0.00356 0.01033 0.00003
K2 0.00596 -0.00638 0.00237
K3 0.00795 -0.01225 0.00353
K4 -0.00284 0.00408 -0.00070
K5 0.00317 0.01274 -0.00136
K6 -0.00578 -0.00411 0.00468
K7 -0.00740 -0.01439 0.00402
K8 0.00288 0.00450 -0.00083
Mn1 -0.00115 -0.00214 0.03193
Co1 -0.00350 -0.00144 0.02010
Co2 0.00209 0.00256 0.00874
Cu1 -0.00154 -0.00999 -0.00708
Cu2 0.00474 0.09319 -0.24352
Zn1 0.00185 0.00140 -0.00137
Zn2 -0.00055 0.00218 -0.00166
Pt1 0.00147 -0.01115 -0.01125

Cu2 moved by 0.00000 0.00674 -0.01340
F1 0.00111 -0.00572 0.00746
F2 -0.00699 -0.00162 0.00469
F3 0.00090 0.01062 -0.08750
F4 -0.00015 0.03724 -0.01220
F5 0.01826 -0.00207 -0.00097
F6 -0.00170 -0.00394 0.00306
F7 -0.00061 0.00103 0.00293
F8 0.00568 -0.00048 0.00340
F9 -0.00044 -0.00029 0.00077
F10 -0.00146 0.01668 -0.00923
F11 -0.00462 0.00269 -0.00951
F12 0.00087 0.00840 -0.08641
F13 -0.00104 0.00227 0.00202
F14 0.00674 -0.00069 0.00620
F15 -0.00012 0.00147 0.00760
F16 0.00013 0.00555 -0.00037
F17 -0.01742 -0.00228 -0.00238
F18 0.00144 -0.00006 -0.00320
F19 0.00028 0.00351 0.00296
F20 -0.00490 0.00032 0.00369
F21 0.00039 -0.00176 -0.00467
F22 0.00076 -0.00842 -0.00159
F23 0.00147 0.00326 -0.00978
F24 -0.00019 0.00074 -0.00039
K1 0.00198 0.00132 0.00207
K2 -0.00730 0.00570 -0.00448
K3 -0.00791 0.00047 -0.00429
K4 0.00293 -0.00610 0.00055
K5 -0.00216 0.00401 0.00066
K6 0.00725 0.00801 -0.00230
K7 0.00820 -0.00176 -0.00370
K8 -0.00268 -0.00562 0.00067
Mn1 -0.00138 0.00179 -0.01395
Co1 -0.00337 0.00036 -0.02638
Co2 0.00179 -0.00033 0.00437
Cu1 -0.00144 0.01001 -0.00434
Cu2 0.00303 -0.09296 0.24624
Zn1 0.00205 -0.00184 -0.00510
Zn2 -0.00098 0.00053 0.00494
Pt1 0.00162 0.00995 -0.01146

Zn1 moved by 0.01500 0.00000 0.00000
F1 -0.00566 0.00341 0.00038
F2 -0.00241 -0.00320 0.00077
F3 -0.00002 0.00037 0.00130
F4 -0.00036 0.00895 -0.00005
F5 0.01498 -0.00056 -0.00066
F6 -0.00158 -0.00168 -0.00182
F7 -0.00677 -0.00548 -0.00018
F8 0.03628 -0.00034 -0.00020
F9 -0.00660 0.00066 -0.00309
F10 -0.00249 -0.00672 -0.00026
F11 -0.00463 -0.00053 -0.00087
F12 -0.00537 -0.00040 0.00208
F13 0.00823 0.00444 0.00032
F14 0.00237 0.00105 0.00241
F15 0.00021 0.00088 0.00823
F16 0.00027 0.00638 0.00067
F17 -0.01386 0.00030 -0.00076
F18 0.00154 0.00082 -0.00160
F19 0.00959 -0.00235 -0.00027
F20 0.03123 0.00035 -0.00137
F21 0.00947 -0.00053 -0.00132
F22 0.00207 -0.00872 -0.00031
F23 0.00212 0.00112 0.00068
F24 0.00892 -0.00005 0.00079
K1 0.00087 0.01150 -0.00437
K2 0.00085 -0.00564 0.00413
K3 0.00201 -0.00013 0.00550
K4 0.00179 0.00435 0.00522
K5 0.00209 0.00278 0.00498
K6 0.00231 0.00745 -0.00422
K7 0.00226 -0.01393 -0.00557
K8 0.00172 -0.00595 -0.00554
Mn1 -0.00117 -0.00019 0.00897
Co1 0.04160 -0.00026 -0.00313
Co2 0.00214 0.00115 0.00651
Cu1 -0.00276 0.00004 -0.00534
Cu2 0.00529 0.00008 0.00169
Zn1 -0.13683 -0.00009 -0.00383
Zn2 -0.00254 0.00131 0.00167
Pt1 0.00283 -0.00063 -0.01144

Zn1 moved by -0.01500 0.00000 0.00000
F1 0.00782 0.00369 -0.00002
F2 -0.00281 0.00009 0.00086
F3 0.00017 0.00042 0.00116
F4 -0.00017 0.00921 -0.00001
F5 0.01481 0.00060 0.00051
F6 -0.00186 -0.00188 -0.00181
F7 0.00600 -0.00510 -0.00052
F8 -0.02856 -0.00043 -0.00028
F9 0.00583 0.00107 -0.00319
F10 -0.00006 -0.00671 -0.00031
F11 -0.00507 0.00060 0.00090
F12 0.00554 -0.00006 0.00165
F13 -0.01033 0.00438 0.00010
F14 0.00204 -0.00225 0.00238
F15 -0.00020 0.00101 0.00825
F16 -0.00008 0.00645 0.00070
F17 -0.01430 -0.00072 -0.00211
F18 0.00154 0.00065 -0.00164
F19 -0.00906 -0.00193 -0.00027
F20 -0.03703 -0.00015 0.00121
F21 -0.00879 -0.00049 -0.00299
F22 -0.00064 -0.00902 -0.00021
F23 0.00153 -0.00009 -0.00108
F24 -0.00931 -0.00006 0.00068
K1 -0.00240 0.00008 0.00649
K2 -0.00222 0.00506 -0.00631
K3 -0.00193 -0.01163 -0.00619
K4 -0.00165 -0.00642 -0.00539
K5 -0.00114 0.01391 -0.00564
K6 -0.00082 -0.00345 0.00654
K7 -0.00150 -0.00221 0.00597
K8 -0.00157 0.00478 0.00536
Mn1 -0.00136 -0.00001 0.00893
Co1 -0.04847 -0.00081 -0.00311
Co2 0.00174 0.00088 0.00660
Cu1 -0.00023 0.00003 -0.00596
Cu2 0.00245 0.00005 0.00190
Zn1 0.14084 -0.00026 -0.00319
Zn2 0.00101 0.00137 0.00146
Pt1 0.00026 -0.00065 -0.01136

Zn1 moved by -0.00669 0.01343 0.00001
F1 0.00405 0.00248 0.00008
F2 -0.01158 -0.00674 0.00107
F3 0.00009 -0.00253 -0.00212
F4 -0.00023 0.00910 -0.00137
F5 0.01416 0.00028 0.00028
F6 -0.00169 -0.00534 0.00192
F7 0.00239 -0.00664 -0.00051
F8 -0.01334 0.00857 -0.00047
F9 0.00238 0.00194 -0.00376
F10 -0.00074 -0.00761 0.00047
F11 -0.00577 0.00033 0.00061
F12 0.00251 0.00074 0.00150
F13 -0.00500 0.04894 -0.00020
F14 0.01101 -0.00737 0.00238
F15 -0.00018 -0.00241 0.01229
F16 0.00002 0.00665 -0.00042
F17 -0.01348 -0.00030 -0.00163
F18 0.00195 -0.00269 -0.00610
F19 -0.00436 0.04191 0.00052
F20 -0.01508 0.00858 0.00019
F21 -0.00374 0.00802 -0.00259
F22 0.00011 -0.00785 0.00182
F23 0.00252 0.00022 -0.00040
F24 -0.00426 0.00825 -0.00008
K1 0.00387 0.00497 -0.00187
K2 -0.00671 0.00368 -0.00884
K3 0.00474 -0.00719 0.00230
K4 0.00481 -0.00166 0.00263
K5 -0.00557 0.01256 -0.00798
K6 0.00550 0.00106 -0.00185
K7 -0.00614 -0.00411 0.00808
K8 -0.00607 0.00346 0.00752
Mn1 -0.00127 0.02106 0.00902
Co1 -0.02364 -0.00206 -0.00270
Co2 0.00169 0.02254 0.00607
Cu1 -0.00089 -0.00045 -0.00737
Cu2 0.00323 0.00055 0.00366
Zn1 0.06373 -0.15167 -0.00200
Zn2 0.00000 0.00088 -0.00085
Pt1 0.00103 -0.00017 -0.00926

Zn1 moved by 0.00669 -0.01343 -0.00001
F1 -0.00186 0.00479 0.00028
F2 0.00636 0.00363 0.00056
F3 0.00007 0.00335 0.00465
F4 -0.00029 0.00908 0.00132
F5 0.01565 -0.00024 -0.00044
F6 -0.00174 0.00182 -0.00560
F7 -0.00319 -0.00410 -0.00020
F8 0.01628 -0.00902 -0.00011
F9 -0.00316 -0.00022 -0.00265
F10 -0.00182 -0.00583 -0.00104
F11 -0.00395 -0.00026 -0.00057
F12 -0.00234 -0.00119 0.00235
F13 0.00327 -0.03443 0.00050
F14 -0.00660 0.00618 0.00242
F15 0.00018 0.00425 0.00425
F16 0.00016 0.00616 0.00179
F17 -0.01469 -0.00013 -0.00125
F18 0.00113 0.00411 0.00278
F19 0.00454 -0.05227 -0.00122
F20 0.01429 -0.00861 -0.00059
F21 0.00441 -0.00906 -0.00176
F22 0.00132 -0.00990 -0.00234
F23 0.00115 0.00081 0.00003
F24 0.00387 -0.00835 0.00153
K1 -0.00545 0.00674 0.00395
K2 0.00524 -0.00432 0.00661
K3 -0.00460 -0.00469 -0.00304
K4 -0.00472 -0.00030 -0.00276
K5 0.00663 0.00419 0.00736
K6 -0.00395 0.00282 0.00421
K7 0.00678 -0.01210 -0.00764
K8 0.00633 -0.00458 -0.00774
Mn1 -0.00130 -0.02159 0.00888
Co1 0.01678 0.00101 -0.00355
Co2 0.00223 -0.02020 0.00704
Cu1 -0.00210 0.00051 -0.00390
Cu2 0.00451 -0.00043 -0.00018
Zn1 -0.05995 0.15162 -0.00433
Zn2 -0.00152 0.00182 0.00395
Pt1 0.00206 -0.00110 -0.01344

Zn1 moved by 0.00000 -0.00674 0.01340
F1 0.00113 0.00385 0.00161
F2 0.00174 0.00140 0.00193
F3 0.00010 0.00139 0.00251
F4 -0.00023 0.00019 -0.00312
F5 0.01174 0.00008 -0.00369
F6 -0.00173 0.00040 -0.00266
F7 -0.00029 -0.00444 0.00101
F8 0.00157 -0.00492 0.00866
F9 -0.00047 0.00031 -0.00246
F10 -0.00129 -0.00389 -0.00200
F11 -0.01001 -0.00004 -0.00442
F12 0.00011 -0.00090 0.00165
F13 -0.00093 -0.01663 0.00900
F14 -0.00213 0.00243 0.00364
F15 0.00000 0.00312 0.00509
F16 0.00010 0.00047 -0.00263
F17 -0.01077 -0.00019 -0.00501
F18 0.00124 0.00213 0.00031
F19 0.00042 -0.02527 0.00766
F20 -0.00118 -0.00438 0.00870
F21 0.00126 -0.00501 0.04691
F22 0.00077 0.00229 -0.00774
F23 0.00684 0.00049 -0.00459
F24 0.00008 -0.00416 0.05142
K1 -0.00836 -0.00067 0.00548
K2 0.00678 -0.00680 0.00349
K3 0.00280 -0.00098 -0.00117
K4 0.00254 0.00344 -0.00103
K5 0.00800 0.00187 0.00404
K6 -0.00681 -0.00438 0.00571
K7 -0.00230 -0.00317 -0.00064
K8 -0.00240 0.00390 -0.00101
Mn1 -0.00128 -0.01036 0.00645
Co1 -0.00354 0.00045 -0.00592
Co2 0.00189 -0.01000 0.00520
Cu1 -0.00171 -0.00088 0.01566
Cu2 0.00396 0.00221 0.00388
Zn1 0.00170 0.07683 -0.16793
Zn2 -0.00078 -0.00092 0.02587
Pt1 0.00146 0.00076 -0.00974

Zn1 moved by 0.00000 0.00674 -0.01340
F1 0.00104 0.00341 -0.00125
F2 -0.00696 -0.00451 -0.00030
F3 0.00005 -0.00059 -0.00005
F4 -0.00030 0.01802 0.00309
F5 0.01811 -0.00002 0.00357
F6 -0.00171 -0.00392 -0.00093
F7 -0.00049 -0.00630 -0.00172
F8 0.00010 0.00421 -0.00928
F9 -0.00030 0.00143 -0.00401
F10 -0.00126 -0.00954 0.00143
F11 0.00023 0.00009 0.00442
F12 0.00006 0.00045 0.00225
F13 -0.00117 0.02701 -0.00822
F14 0.00654 -0.00363 0.00115
F15 0.00002 -0.00129 0.01135
F16 0.00009 0.01229 0.00396
F17 -0.01744 -0.00022 0.00217
F18 0.00184 -0.00067 -0.00354
F19 0.00013 0.01963 -0.00864
F20 0.00155 0.00467 -0.00918
F21 -0.00072 0.00354 -0.05802
F22 0.00066 -0.02002 0.00721
F23 -0.00310 0.00052 0.00417
F24 -0.00043 0.00435 -0.04371
K1 0.00667 0.01225 -0.00341
K2 -0.00831 0.00623 -0.00561
K3 -0.00266 -0.01084 0.00036
K4 -0.00245 -0.00545 0.00098
K5 -0.00688 0.01481 -0.00477
K6 0.00846 0.00839 -0.00334
K7 0.00300 -0.01303 0.00091
K8 0.00261 -0.00502 0.00095
Mn1 -0.00125 0.01001 0.01144
Co1 -0.00333 -0.00150 -0.00033
Co2 0.00199 0.01217 0.00794
Cu1 -0.00128 0.00088 -0.02720
Cu2 0.00379 -0.00208 -0.00038
Zn1 0.00228 -0.07738 0.16201
Zn2 -0.00076 0.00366 -0.02244
Pt1 0.00162 -0.00202 -0.01298

Zn2 moved by 0.01500 0.00000 0.00000
F1 -0.00036 0.00362 0.00021
F2 -0.00248 -0.00217 -0.00010
F3 -0.00675 0.00039 0.00114
F4 -0.00676 0.00909 -0.00006
F5 0.01505 -0.00137 -0.00011
F6 -0.00176 -0.00171 -0.00190
F7 -0.00060 -0.00543 -0.00037
F8 0.00118 0.00019 0.00065
F9 -0.00051 0.00082 -0.00314
F10 -0.00811 -0.00668 -0.00033
F11 0.06243 0.00123 -0.00057
F12 -0.00676 -0.00027 0.00193
F13 0.00039 0.00465 0.00020
F14 0.00245 0.00000 0.00341
F15 0.00849 0.00081 0.00882
F16 0.00717 0.00622 0.00067
F17 -0.01393 0.00117 -0.00141
F18 0.00162 0.00080 -0.00165
F19 0.00032 -0.00234 -0.00026
F20 0.00021 -0.00037 -0.00119
F21 0.00061 -0.00059 -0.00229
F22 0.00894 -0.00846 -0.00027
F23 0.06038 -0.00082 -0.00078
F24 0.00866 -0.00005 0.00085
K1 0.00142 0.01200 0.00728
K2 0.00106 0.00559 -0.00680
K3 0.00194 -0.00007 -0.00579
K4 0.00166 0.00450 0.00515
K5 0.00257 0.00193 -0.00663
K6 0.00248 -0.00386 0.00681
K7 0.00220 -0.01377 0.00544
K8 0.00175 -0.00601 -0.00523
Mn1 0.00061 -0.00018 0.00898
Co1 -0.00150 -0.00046 -0.00325
Co2 0.00038 0.00124 0.00668
Cu1 -0.00147 0.00023 -0.00569
Cu2 0.04645 0.00013 0.00204
Zn1 0.00017 -0.00024 -0.00321
Zn2 -0.19159 0.00103 0.00221
Pt1 0.00202 -0.00077 -0.01136

Zn2 moved by -0.01500 0.00000 0.00000
F1 0.00252 0.00359 0.00016
F2 -0.00270 -0.00093 0.00174
F3 0.00690 0.00042 0.00128
F4 0.00623 0.00911 0.00002
F5 0.01478 0.00140 -0.00003
F6 -0.00168 -0.00186 -0.00179
F7 -0.00018 -0.00522 -0.00031
F8 0.00079 -0.00091 -0.00126
F9 -0.00027 0.00092 -0.00322
F10 0.00556 -0.00670 -0.00025
F11 -0.06388 -0.00095 0.00052
F12 0.00692 -0.00018 0.00196
F13 -0.00249 0.00447 0.00022
F14 0.00192 -0.00119 0.00138
F15 -0.00850 0.00104 0.00734
F16 -0.00698 0.00623 0.00068
F17 -0.01427 -0.00160 -0.00145
F18 0.00147 0.00066 -0.00163
F19 0.00022 -0.00233 -0.00031
F20 -0.00013 0.00064 0.00074
F21 0.00006 -0.00045 -0.00240
F22 -0.00751 -0.00887 -0.00026
F23 -0.06494 0.00211 0.00046
F24 -0.00904 -0.00008 0.00122
K1 -0.00297 -0.00043 -0.00527
K2 -0.00244 -0.00629 0.00474
K3 -0.00184 -0.01169 0.00499
K4 -0.00161 -0.00646 -0.00522
K5 -0.00160 0.01475 0.00585
K6 -0.00098 0.00774 -0.00438
K7 -0.00145 -0.00237 -0.00516
K8 -0.00151 0.00495 0.00516
Mn1 -0.00314 -0.00019 0.00898
Co1 -0.00537 -0.00061 -0.00306
Co2 0.00351 0.00096 0.00632
Cu1 -0.00151 -0.00002 -0.00574
Cu2 -0.03871 -0.00001 0.00147
Zn1 0.00372 -0.00017 -0.00315
Zn2 0.19003 0.00115 0.00112
Pt1 0.00106 -0.00066 -0.01138

Zn2 moved by -0.00669 0.01343 0.00001
F1 0.00174 0.00271 0.00087
F2 -0.00360 -0.00125 0.00111
F3 0.00312 0.00126 0.00068
F4 0.00265 0.01026 0.00000
F5 0.00733 -0.00375 -0.00012
F6 -0.00156 -0.00556 -0.00785
F7 -0.00032 -0.00531 -0.00163
F8 0.00194 -0.00053 -0.00058
F9 -0.00036 -0.00123 -0.00731
F10 0.00173 -0.00918 -0.00026
F11 -0.03023 0.00794 0.00026
F12 0.00313 0.00066 0.00210
F13 -0.00165 0.00574 0.00219
F14 0.00302 -0.00069 0.00189
F15 -0.00386 0.00868 0.00933
F16 -0.00288 0.05302 0.00074
F17 -0.00668 -0.00518 -0.00139
F18 0.00163 -0.00145 0.00246
F19 0.00025 -0.00231 -0.00151
F20 -0.00108 0.00052 0.00036
F21 0.00015 -0.00373 0.00354
F22 -0.00290 0.04070 -0.00062
F23 -0.02919 0.00916 0.00012
F24 -0.00412 0.00786 -0.00005
K1 0.00435 0.00451 0.00359
K2 0.00431 -0.00144 -0.00385
K3 0.00445 -0.00668 -0.00291
K4 0.00435 -0.00161 0.00228
K5 -0.00662 0.01282 0.00776
K6 -0.00563 0.00609 -0.00654
K7 -0.00566 -0.00370 -0.00712
K8 -0.00564 0.00375 0.00687
Mn1 -0.00205 0.00040 0.01120
Co1 -0.00432 -0.00021 -0.00160
Co2 0.00274 0.00068 0.00513
Cu1 -0.00155 0.02087 -0.00596
Cu2 -0.01521 -0.00130 0.00179
Zn1 0.00271 -0.00068 -0.00568
Zn2 0.08430 -0.16283 0.00187
Pt1 0.00122 0.02096 -0.01110

Zn2 moved by 0.00669 -0.01343 -0.00001
F1 0.00042 0.00449 -0.00050
F2 -0.00160 -0.00186 0.00054
F3 -0.00298 -0.00046 0.00183
F4 -0.00315 0.00808 -0.00004
F5 0.02249 0.00380 -0.00002
F6 -0.00187 0.00205 0.00420
F7 -0.00046 -0.00535 0.00093
F8 0.00002 -0.00020 -0.00005
F9 -0.00042 0.00294 0.00091
F10 -0.00431 -0.00437 -0.00031
F11 0.02164 -0.00737 -0.00025
F12 -0.00297 -0.00111 0.00170
F13 -0.00046 0.00339 -0.00178
F14 0.00136 -0.00050 0.00293
F15 0.00388 -0.00683 0.00683
F16 0.00348 -0.03457 0.00064
F17 -0.02150 0.00478 -0.00147
F18 0.00145 0.00288 -0.00570
F19 0.00029 -0.00235 0.00095
F20 0.00117 -0.00025 -0.00083
F21 0.00052 0.00273 -0.00826
F22 0.00380 -0.06480 0.00020
F23 0.03133 -0.00858 -0.00051
F24 0.00375 -0.00799 0.00211
K1 -0.00593 0.00719 -0.00152
K2 -0.00573 0.00086 0.00173
K3 -0.00431 -0.00520 0.00215
K4 -0.00426 -0.00046 -0.00239
K5 0.00770 0.00392 -0.00860
K6 0.00723 -0.00215 0.00902
K7 0.00630 -0.01250 0.00735
K8 0.00578 -0.00486 -0.00690
Mn1 -0.00049 -0.00078 0.00668
Co1 -0.00254 -0.00085 -0.00463
Co2 0.00115 0.00153 0.00784
Cu1 -0.00147 -0.02094 -0.00547
Cu2 0.02294 0.00140 0.00172
Zn1 0.00118 0.00026 -0.00065
Zn2 -0.08536 0.16607 0.00132
Pt1 0.00190 -0.02207 -0.01164

Zn2 moved by 0.00000 -0.00674 0.01340
F1 0.00110 0.00563 -0.00165
F2 -0.00697 -0.00168 -0.00309
F3 0.00001 -0.00029 0.00266
F4 -0.00023 0.00844 0.00125
F5 0.01848 0.00226 0.00094
F6 -0.00185 -0.00042 0.00108
F7 -0.00057 -0.01084 -0.00330
F8 0.00549 -0.00028 -0.00425
F9 -0.00033 0.00141 -0.00163
F10 -0.00122 -0.00582 0.00087
F11 -0.00629 -0.00405 0.00875
F12 0.00005 -0.00077 0.00289
F13 -0.00099 0.01403 -0.00710
F14 0.00663 -0.00044 -0.00128
F15 0.00108 -0.00141 0.05096
F16 0.00010 -0.01447 0.00741
F17 -0.01763 0.00200 -0.00048
F18 0.00157 0.00217 -0.00551
F19 0.00026 -0.00815 -0.00392
F20 -0.00461 0.00014 -0.00422
F21 0.00031 0.00177 -0.00689
F22 0.00054 -0.03677 0.00759
F23 0.00254 -0.00359 0.00856
F24 -0.00021 -0.00460 0.03496
K1 0.00208 0.01102 0.00011
K2 -0.00871 -0.00705 0.00346
K3 -0.00723 -0.01240 0.00350
K4 0.00262 0.00344 -0.00096
K5 -0.00228 0.01361 -0.00137
K6 0.00862 -0.00476 0.00572
K7 0.00751 -0.01452 0.00399
K8 -0.00235 0.00369 -0.00098
Mn1 -0.00129 0.00135 0.01088
Co1 -0.00347 0.00091 -0.00128
Co2 0.00168 -0.00043 0.02940
Cu1 -0.00150 -0.01070 -0.00711
Cu2 0.00362 0.00085 -0.00155
Zn1 0.00206 -0.00235 0.02091
Zn2 -0.00025 0.08439 -0.13660
Pt1 0.00164 -0.01134 -0.01265

Zn2 moved by 0.00000 0.00674 -0.01340
F1 0.00106 0.00157 0.00201
F2 0.00171 -0.00144 0.00471
F3 0.00013 0.00109 -0.00010
F4 -0.00031 0.00990 -0.00130
F5 0.01135 -0.00222 -0.00108
F6 -0.00159 -0.00313 -0.00480
F7 -0.00020 0.00014 0.00258
F8 -0.00360 -0.00042 0.00367
F9 -0.00045 0.00032 -0.00470
F10 -0.00134 -0.00772 -0.00144
F11 -0.00385 0.00410 -0.00871
F12 0.00011 0.00033 0.00085
F13 -0.00111 -0.00490 0.00751
F14 -0.00219 -0.00076 0.00605
F15 -0.00096 0.00377 -0.02940
F16 0.00009 0.02839 -0.00566
F17 -0.01056 -0.00243 -0.00238
F18 0.00152 -0.00075 0.00218
F19 0.00027 0.00355 0.00340
F20 0.00477 0.00014 0.00380
F21 0.00036 -0.00277 0.00226
F22 0.00088 0.01760 -0.00856
F23 0.00155 0.00461 -0.00896
F24 -0.00017 0.00429 -0.03819
K1 -0.00367 0.00062 0.00204
K2 0.00717 0.00635 -0.00559
K3 0.00748 0.00064 -0.00423
K4 -0.00253 -0.00546 0.00078
K5 0.00330 0.00314 0.00072
K6 -0.00696 0.00864 -0.00335
K7 -0.00691 -0.00162 -0.00364
K8 0.00255 -0.00482 0.00079
Mn1 -0.00124 -0.00173 0.00702
Co1 -0.00340 -0.00196 -0.00496
Co2 0.00220 0.00269 -0.01614
Cu1 -0.00148 0.01080 -0.00435
Cu2 0.00412 -0.00076 0.00506
Zn1 0.00184 0.00187 -0.02758
Zn2 -0.00138 -0.08172 0.13983
Pt1 0.00145 0.01005 -0.01007

Pt1 moved by 0.01500 0.00000 0.00000
F1 0.00102 0.00358 0.00021
F2 -0.00205 -0.00091 0.00142
F3 -0.00011 0.00041 0.00115
F4 -0.00617 0.00918 -0.00012
F5 0.08792 -0.00031 -0.00157
F6 -0.00783 -0.00178 -0.00183
F7 0.00064 -0.00509 -0.00042
F8 0.00129 0.00022 0.00037
F9 0.00822 0.00094 -0.00212
F10 0.00607 -0.00698 -0.00028
F11 -0.00389 0.00138 0.00003
F12 0.00000 -0.00020 0.00197
F13 -0.00119 0.00433 0.00017
F14 0.00235 -0.00127 0.00190
F15 -0.00002 0.00095 0.00815
F16 0.00818 0.00694 0.00070
F17 0.05219 -0.00043 -0.00377
F18 0.01010 0.00057 0.00070
F19 -0.00094 -0.00230 -0.00026
F20 0.00033 -0.00050 -0.00077
F21 -0.00544 -0.00053 -0.00243
F22 -0.00500 -0.00889 -0.00035
F23 0.00271 -0.00080 -0.00026
F24 -0.00039 -0.00005 0.00097
K1 0.00083 0.01082 -0.00364
K2 0.00132 0.00495 0.00401
K3 0.00158 -0.01109 -0.00533
K4 0.00182 -0.00626 0.00499
K5 0.00233 0.00335 0.00421
K6 0.00265 -0.00326 -0.00378
K7 0.00200 -0.00294 0.00498
K8 0.00193 0.00477 -0.00503
Mn1 0.00013 -0.00019 0.00893
Co1 -0.00428 -0.00070 -0.00303
Co2 0.00106 0.00122 0.00706
Cu1 0.04318 0.00014 -0.00474
Cu2 0.00469 0.00017 0.00178
Zn1 0.00323 -0.00014 -0.00327
Zn2 -0.00029 0.00129 0.00167
Pt1 -0.21022 -0.00055 -0.01230

Pt1 moved by -0.01500 0.00000 0.00000
F1 0.00114 0.00366 0.00017
F2 -0.00314 -0.00220 0.00021
F3 0.00025 0.00042 0.00137
F4 0.00563 0.00906 0.00008
F5 -0.05056 0.00032 0.00133
F6 0.00439 -0.00175 -0.00177
F7 -0.00141 -0.00559 -0.00028
F8 0.00060 -0.00093 -0.00099
F9 -0.00904 0.00080 -0.00463
F10 -0.00863 -0.00672 -0.00029
F11 -0.00591 -0.00132 -0.00001
F12 0.00016 -0.00023 0.00182
F13 -0.00091 0.00476 0.00023
F14 0.00202 0.00008 0.00289
F15 0.00004 0.00088 0.00837
F16 -0.00798 0.00617 0.00065
F17 -0.08802 0.00003 0.00119
F18 -0.00696 0.00086 -0.00359
F19 0.00147 -0.00233 -0.00029
F20 -0.00017 0.00077 0.00032
F21 0.00610 -0.00050 -0.00233
F22 0.00643 -0.00893 -0.00017
F23 0.00104 0.00182 -0.00015
F24 0.00001 -0.00009 0.00078
K1 -0.00244 0.00090 0.00565
K2 -0.00275 -0.00551 -0.00606
K3 -0.00146 -0.00080 0.00452
K4 -0.00176 0.00417 -0.00503
K5 -0.00130 0.01347 -0.00500
K6 -0.00110 0.00727 0.00622
K7 -0.00128 -0.01333 -0.00471
K8 -0.00171 -0.00597 0.00497
Mn1 -0.00266 -0.00021 0.00893
Co1 -0.00259 -0.00036 -0.00331
Co2 0.00281 0.00101 0.00614
Cu1 -0.04616 -0.00009 -0.00668
Cu2 0.00305 -0.00024 0.00174
Zn1 0.00066 -0.00027 -0.00316
Zn2 -0.00125 0.00158 0.00160
Pt1 0.21330 -0.00069 -0.01063

Pt1 moved by -0.00669 0.01343 0.00001
F1 0.00111 0.00408 -0.00105
F2 -0.00194 -0.00195 0.00051
F3 0.00021 -0.00321 -0.00289
F4 0.00237 0.01221 0.00008
F5 -0.01537 0.00759 0.00055
F6 0.00102 -0.00076 -0.00225
F7 -0.00083 -0.00416 0.00150
F8 0.00158 -0.00079 -0.00051
F9 -0.00418 0.00839 -0.00440
F10 -0.00346 0.08277 -0.00114
F11 0.00733 -0.00661 0.00012
F12 0.00012 -0.00361 0.00615
F13 -0.00101 0.00493 -0.00109
F14 0.00117 -0.00056 0.00253
F15 0.00009 -0.00271 0.01172
F16 -0.00407 0.09267 0.00166
F17 -0.04612 0.00667 -0.00032
F18 -0.00238 0.00850 -0.00282
F19 0.00080 -0.00313 0.00043
F20 -0.00084 0.00019 0.00014
F21 0.00291 0.00044 -0.00226
F22 0.00325 -0.00877 -0.00026
F23 -0.01119 -0.00498 -0.00009
F24 -0.00008 -0.00365 -0.00250
K1 0.00361 0.00517 -0.00174
K2 0.00374 -0.00130 0.00150
K3 -0.00602 -0.00168 0.00668
K4 -0.00610 0.00315 -0.00729
K5 -0.00555 0.01219 -0.00730
K6 -0.00539 0.00566 0.00824
K7 0.00506 -0.00848 0.00295
K8 0.00470 -0.00112 -0.00284
Mn1 -0.00187 0.00032 0.01085
Co1 -0.00309 -0.00044 -0.00563
Co2 0.00243 0.00096 0.00500
Cu1 -0.02149 -0.00156 -0.00601
Cu2 0.00333 0.02044 0.00145
Zn1 0.00138 0.00023 -0.00160
Zn2 -0.00103 0.02284 0.00172
Pt1 0.09577 -0.23996 -0.00972

Pt1 moved by 0.00669 -0.01343 -0.00001
F1 0.00104 0.00316 0.00143
F2 -0.00325 -0.00116 0.00109
F3 -0.00007 0.00399 0.00537
F4 -0.00291 0.00592 -0.00012
F5 0.04667 -0.00703 -0.00070
F6 -0.00446 -0.00277 -0.00141
F7 0.00005 -0.00653 -0.00220
F8 0.00030 0.00007 -0.00008
F9 0.00338 -0.00665 -0.00204
F10 0.00167 -0.08862 0.00049
F11 -0.01711 0.00668 -0.00009
F12 0.00004 0.00314 -0.00232
F13 -0.00108 0.00416 0.00149
F14 0.00320 -0.00063 0.00224
F15 -0.00007 0.00458 0.00473
F16 0.00358 -0.08753 -0.00043
F17 0.01646 -0.00762 -0.00249
F18 0.00548 -0.00710 -0.00039
F19 -0.00027 -0.00149 -0.00098
F20 0.00101 0.00008 -0.00056
F21 -0.00224 -0.00147 -0.00244
F22 -0.00181 -0.00894 -0.00026
F23 0.01492 0.00601 -0.00031
F24 -0.00030 0.00355 0.00431
K1 -0.00518 0.00644 0.00376
K2 -0.00514 0.00062 -0.00358
K3 0.00622 -0.01016 -0.00753
K4 0.00626 -0.00518 0.00728
K5 0.00649 0.00457 0.00646
K6 0.00687 -0.00171 -0.00576
K7 -0.00437 -0.00769 -0.00265
K8 -0.00451 0.00003 0.00276
Mn1 -0.00066 -0.00072 0.00708
Co1 -0.00377 -0.00062 -0.00079
Co2 0.00144 0.00126 0.00829
Cu1 0.01851 0.00161 -0.00542
Cu2 0.00442 -0.02022 0.00206
Zn1 0.00251 -0.00065 -0.00491
Zn2 -0.00051 -0.02027 0.00156
Pt1 -0.09280 0.23885 -0.01288

Pt1 moved by 0.00000 -0.00674 0.01340
F1 0.00132 -0.00210 -0.00276
F2 0.00139 -0.00118 -0.00270
F3 -0.00001 0.00225 0.00336
F4 -0.00021 0.00744 0.00114
F5 0.01378 -0.00360 0.00728
F6 -0.00196 -0.00252 -0.00054
F7 -0.00029 0.00426 -0.00702
F8 0.00527 -0.00037 -0.00401
F9 0.00022 -0.00461 0.08767
F10 -0.00163 -0.04864 0.00703
F11 -0.01099 0.00308 0.00099
F12 0.00009 0.00140 -0.00159
F13 -0.00118 -0.00128 -0.00258
F14 -0.00194 -0.00046 -0.00143
F15 0.00002 0.00299 0.00515
F16 0.00022 -0.03910 0.00781
F17 -0.01507 -0.00376 0.00612
F18 0.00477 -0.00292 0.08353
F19 0.00026 -0.00046 -0.00204
F20 -0.00414 0.00035 -0.00382
F21 0.00023 -0.00130 -0.00158
F22 0.00078 -0.00916 0.00102
F23 0.00798 0.00355 0.00079
F24 -0.00021 0.00142 0.00228
K1 -0.00762 -0.00013 0.00493
K2 0.00179 0.00426 -0.00209
K3 -0.00234 -0.00156 -0.00131
K4 0.00750 -0.00760 0.00401
K5 0.00759 0.00228 0.00347
K6 -0.00179 0.00659 0.00022
K7 0.00290 -0.00350 -0.00080
K8 -0.00745 -0.00716 0.00406
Mn1 -0.00116 0.00128 0.01080
Co1 -0.00368 -0.00253 0.01794
Co2 0.00156 -0.00093 0.02711
Cu1 -0.00204 0.00095 -0.00803
Cu2 0.00395 -0.01052 0.00187
Zn1 0.00191 0.00162 -0.00139
Zn2 -0.00073 -0.00912 0.00043
Pt1 0.00091 0.12078 -0.24523

Pt1 moved by 0.00000 0.00674 -0.01340
F1 0.00084 0.00929 0.00311
F2 -0.00663 -0.00192 0.00435
F3 0.00015 -0.00143 -0.00080
F4 -0.00032 0.01072 -0.00118
F5 0.01594 0.00364 -0.00738
F6 -0.00148 -0.00101 -0.00316
F7 -0.00048 -0.01495 0.00631
F8 -0.00332 -0.00036 0.00338
F9 -0.00092 0.00684 -0.08652
F10 -0.00091 0.03728 -0.00688
F11 0.00120 -0.00302 -0.00097
F12 0.00008 -0.00186 0.00535
F13 -0.00093 0.01042 0.00301
F14 0.00636 -0.00072 0.00624
F15 -0.00001 -0.00112 0.01141
F16 -0.00002 0.05005 -0.00724
F17 -0.01302 0.00334 -0.00899
F18 -0.00196 0.00358 -0.09418
F19 0.00028 -0.00417 0.00149
F20 0.00425 -0.00008 0.00335
F21 0.00043 0.00028 -0.00308
F22 0.00065 -0.00858 -0.00154
F23 -0.00423 -0.00253 -0.00119
F24 -0.00017 -0.00155 -0.00056
K1 0.00612 0.01185 -0.00286
K2 -0.00319 -0.00487 -0.00007
K3 0.00249 -0.01028 0.00061
K4 -0.00732 0.00550 -0.00411
K5 -0.00667 0.01454 -0.00419
K6 0.00331 -0.00263 0.00211
K7 -0.00221 -0.01273 0.00118
K8 0.00755 0.00596 -0.00417
Mn1 -0.00137 -0.00167 0.00709
Co1 -0.00319 0.00151 -0.02406
Co2 0.00232 0.00311 -0.01413
Cu1 -0.00094 -0.00090 -0.00341
Cu2 0.00379 0.01053 0.00163
Zn1 0.00199 -0.00205 -0.00508
Zn2 -0.00080 0.01191 0.00283
Pt1 0.00236 -0.12194 0.22236
```

### The modes' shifts

Each relaxed mode's eigenvector was applied to the two cells' dynamical matrices, which gives its frequency in each to first order and keeps the modes paired. The bulk modulus from the two cells is 1.8224/0.02400 = 75.9 GPa. For the highest mode the slope is (557.41 − 543.63)/1.8224 = 7.56 cm⁻¹ per GPa, and its Grüneisen parameter, the modulus times the slope over the frequency, is 75.9 × 7.56/552.3 = 1.04. An error bar is half the difference between the slopes from squeezing and from stretching, so it holds both the noise and the curvature.

| cm⁻¹ | Symmetry | Squeezed | Stretched | Slope (cm⁻¹ per GPa) | Grüneisen parameter | Kinetic energy and motion |
| --- | --- | --- | --- | --- | --- | --- |
| 31.09 | A | 54.97 | 25.32 | 16.27 ± 9.94 | 39.74 | F 95% |
| 49.98 | A | 51.90 | 53.28 | -0.75 ± 2.87 | -1.15 | F 94% |
| 68.52 | A | 70.09 | 68.98 | 0.61 ± 1.12 | 0.68 | F 90% |
| 74.78 | A | 76.08 | 75.92 | 0.09 ± 1.35 | 0.09 | F 81% |
| 75.71 | A | 76.37 | 76.24 | 0.07 ± 0.66 | 0.07 | F 48%, Pt 27% |
| 78.43 | A | 79.29 | 79.12 | 0.09 ± 0.85 | 0.09 | F 78% |
| 79.95 | A | 81.92 | 80.01 | 1.05 ± 1.12 | 1.00 | F 62% |
| 80.20 | A | 83.34 | 79.89 | 1.89 ± 1.55 | 1.79 | F 85% |
| 81.03 | A | 82.36 | 81.57 | 0.44 ± 1.03 | 0.41 | F 63% |
| 85.46 | A | 89.01 | 85.66 | 1.84 ± 2.06 | 1.63 | F 81%, K 15% |
| 86.54 | A | 87.33 | 88.70 | -0.75 ± 1.63 | -0.66 | F 68% |
| 88.78 | A | 89.29 | 89.64 | -0.19 ± 0.76 | -0.17 | F 65%, K 24% |
| 91.05 | A | 92.90 | 90.66 | 1.23 ± 0.81 | 1.03 | F 68%, K 19% |
| 91.98 | A | 93.71 | 91.91 | 0.99 ± 0.92 | 0.82 | F 52%, K 33% |
| 94.76 | A | 96.70 | 93.64 | 1.68 ± 0.45 | 1.35 | K 36%, F 30% |
| 96.08 | A | 98.86 | 94.34 | 2.48 ± 0.57 | 1.96 | F 39%, K 24% |
| 97.93 | A | 101.28 | 95.20 | 3.34 ± 0.34 | 2.59 | K 82% |
| 98.23 | A | 103.50 | 94.00 | 5.21 ± 0.56 | 4.03 | K 78%, F 18% |
| 100.99 | A | 104.93 | 97.86 | 3.88 ± 0.44 | 2.92 | K 78% |
| 102.59 | A | 107.38 | 98.71 | 4.76 ± 0.50 | 3.52 | K 80%, F 16% |
| 103.79 | A | 106.87 | 101.50 | 2.95 ± 0.44 | 2.16 | K 59%, F 26% |
| 104.02 | A | 109.18 | 100.11 | 4.98 ± 0.68 | 3.63 | K 64%, F 26% |
| 106.53 | A | 110.44 | 103.93 | 3.57 ± 0.72 | 2.54 | K 77%, F 17% |
| 108.73 | A | 114.02 | 104.70 | 5.11 ± 0.69 | 3.57 | K 55%, F 29% |
| 109.69 | A | 113.70 | 106.94 | 3.71 ± 0.69 | 2.57 | K 75% |
| 110.71 | A | 113.78 | 108.88 | 2.69 ± 0.68 | 1.84 | K 72%, F 19% |
| 111.91 | A | 117.88 | 107.06 | 5.94 ± 0.60 | 4.03 | K 85% |
| 112.42 | A | 115.43 | 110.48 | 2.72 ± 0.59 | 1.84 | K 51%, F 34% |
| 115.46 | A | 117.76 | 114.21 | 1.95 ± 0.57 | 1.28 | K 56%, F 26% |
| 115.63 | A | 119.42 | 112.99 | 3.53 ± 0.63 | 2.32 | K 78% |
| 117.24 | A | 120.95 | 114.57 | 3.50 ± 0.58 | 2.27 | K 77% |
| 118.59 | A | 123.34 | 115.35 | 4.38 ± 0.84 | 2.81 | K 73%, F 16% |
| 119.55 | A | 124.34 | 116.10 | 4.52 ± 0.73 | 2.87 | K 62%, F 29% |
| 119.80 | A | 122.75 | 117.47 | 2.90 ± 0.34 | 1.84 | K 56%, F 21% |
| 121.88 | A | 127.75 | 117.11 | 5.84 ± 0.60 | 3.64 | K 71%, F 17% |
| 124.21 | A | 129.83 | 120.27 | 5.25 ± 0.92 | 3.21 | K 63%, F 29% |
| 125.18 | A | 131.48 | 120.02 | 6.29 ± 0.62 | 3.82 | K 72%, F 22% |
| 125.90 | A | 130.66 | 122.33 | 4.57 ± 0.65 | 2.76 | K 62%, F 27% |
| 127.32 | A | 131.16 | 125.84 | 2.92 ± 1.30 | 1.74 | F 44%, K 44% |
| 129.85 | A | 133.88 | 127.09 | 3.73 ± 0.70 | 2.18 | F 72%, K 22% |
| 131.33 | A | 139.59 | 125.00 | 8.00 ± 1.06 | 4.63 | K 56%, F 33% |
| 133.57 | A | 141.81 | 127.35 | 7.93 ± 1.10 | 4.51 | F 52%, K 35% |
| 138.33 | A | 146.70 | 132.15 | 7.98 ± 1.20 | 4.38 | K 45%, F 44% |
| 140.05 | A | 146.34 | 135.84 | 5.76 ± 1.14 | 3.12 | F 51%, K 36% |
| 142.96 | A | 151.15 | 137.20 | 7.65 ± 1.33 | 4.06 | F 61%, K 29% |
| 144.37 | A | 150.85 | 139.51 | 6.22 ± 0.89 | 3.27 | F 53%, K 35% |
| 146.62 | A | 149.90 | 144.43 | 3.00 ± 0.61 | 1.56 | F 47%, K 27%, Pt 15% |
| 148.70 | A | 154.45 | 145.07 | 5.15 ± 1.17 | 2.63 | F 70%, K 18% |
| 150.63 | A | 156.14 | 146.79 | 5.13 ± 0.91 | 2.59 | F 86% |
| 151.86 | A | 156.52 | 148.53 | 4.39 ± 0.72 | 2.19 | F 74%, K 15% |
| 155.47 | A | 161.24 | 151.17 | 5.52 ± 0.81 | 2.70 | F 63%, K 25% |
| 156.34 | A | 160.79 | 153.30 | 4.11 ± 0.77 | 2.00 | F 85% |
| 158.82 | A | 166.76 | 152.27 | 7.95 ± 0.76 | 3.80 | K 51%, F 44% |
| 159.62 | A | 163.09 | 157.08 | 3.29 ± 0.52 | 1.57 | F 80% |
| 160.53 | A | 163.53 | 158.40 | 2.81 ± 0.48 | 1.33 | F 94% |
| 160.86 | A | 165.02 | 157.53 | 4.11 ± 0.46 | 1.94 | F 82% |
| 166.04 | A | 170.83 | 162.69 | 4.47 ± 0.80 | 2.04 | F 78% |
| 169.81 | A | 174.79 | 166.43 | 4.59 ± 0.88 | 2.05 | F 80% |
| 174.36 | A | 178.06 | 171.80 | 3.44 ± 0.62 | 1.50 | F 77% |
| 177.53 | A | 180.29 | 175.63 | 2.56 ± 0.47 | 1.09 | F 72%, Zn 16% |
| 178.71 | A | 181.11 | 177.04 | 2.23 ± 0.41 | 0.95 | F 68% |
| 181.95 | A | 186.11 | 178.02 | 4.44 ± 0.13 | 1.85 | F 64% |
| 184.71 | A | 187.86 | 182.53 | 2.93 ± 0.53 | 1.20 | F 74% |
| 187.64 | A | 190.09 | 185.92 | 2.29 ± 0.40 | 0.93 | F 68% |
| 189.16 | A | 191.52 | 187.57 | 2.17 ± 0.43 | 0.87 | F 64%, Zn 21% |
| 192.58 | A | 195.96 | 190.30 | 3.10 ± 0.60 | 1.22 | F 82% |
| 193.45 | A | 197.68 | 190.60 | 3.89 ± 0.76 | 1.53 | F 81% |
| 195.67 | A | 198.89 | 193.67 | 2.86 ± 0.67 | 1.11 | F 71% |
| 199.60 | A | 202.76 | 197.15 | 3.08 ± 0.39 | 1.17 | F 64%, Zn 28% |
| 202.47 | A | 204.77 | 200.93 | 2.10 ± 0.42 | 0.79 | F 57%, Zn 21% |
| 204.81 | A | 207.83 | 202.52 | 2.91 ± 0.40 | 1.08 | F 66% |
| 205.35 | A | 209.25 | 202.45 | 3.73 ± 0.56 | 1.38 | F 82% |
| 208.43 | A | 212.32 | 205.44 | 3.77 ± 0.50 | 1.37 | F 81% |
| 211.17 | A | 213.30 | 209.91 | 1.86 ± 0.48 | 0.67 | F 49% |
| 216.52 | A | 218.98 | 214.36 | 2.53 ± 0.16 | 0.89 | F 80% |
| 219.17 | A | 222.13 | 217.12 | 2.75 ± 0.50 | 0.95 | F 76% |
| 219.87 | A | 222.45 | 217.85 | 2.52 ± 0.31 | 0.87 | F 78% |
| 221.70 | A | 224.83 | 219.11 | 3.14 ± 0.30 | 1.08 | F 79% |
| 221.89 | A | 223.94 | 220.42 | 1.93 ± 0.31 | 0.66 | F 63% |
| 225.26 | A | 227.29 | 223.50 | 2.08 ± 0.14 | 0.70 | F 69% |
| 228.31 | A | 230.67 | 226.40 | 2.34 ± 0.26 | 0.78 | F 58%, Co 15% |
| 236.25 | A | 238.26 | 234.59 | 2.01 ± 0.19 | 0.65 | F 49%, Zn 16% |
| 238.08 | A | 240.14 | 236.32 | 2.09 ± 0.17 | 0.67 | F 46%, Zn 17% |
| 242.04 | A | 247.10 | 237.43 | 5.30 ± 0.25 | 1.66 | F 77% |
| 251.26 | A | 253.88 | 248.49 | 2.96 ± 0.08 | 0.89 | F 28%, Cu 26%, Co 25% |
| 257.87 | A | 261.13 | 254.27 | 3.77 ± 0.19 | 1.11 | F 33%, Co 32% |
| 259.32 | A | 266.72 | 251.05 | 8.60 ± 0.49 | 2.52 | F 67%; stretches Cu–F |
| 264.64 | A | 268.14 | 261.23 | 3.79 ± 0.05 | 1.09 | F 35%, Cu 22%, Zn 22% |
| 268.39 | A | 272.07 | 264.27 | 4.28 ± 0.24 | 1.21 | F 43%, Cu 37% |
| 284.13 | A | 287.71 | 280.84 | 3.77 ± 0.16 | 1.01 | F 42%, Zn 23%, Co 19% |
| 288.02 | A | 290.40 | 286.01 | 2.41 ± 0.20 | 0.64 | F 46%, Cu 39% |
| 297.17 | A | 299.29 | 295.40 | 2.13 ± 0.20 | 0.54 | Co 34%, F 32%, Mn 16% |
| 302.38 | A | 306.24 | 298.52 | 4.24 ± 0.01 | 1.06 | F 44%, Co 20%, Zn 17% |
| 307.94 | A | 311.46 | 303.42 | 4.41 ± 0.56 | 1.09 | Co 36%, Mn 34%, F 24% |
| 311.49 | A | 320.19 | 301.38 | 10.32 ± 0.79 | 2.52 | F 75%; stretches Zn–F and Cu–F |
| 341.76 | A | 352.06 | 330.72 | 11.71 ± 0.42 | 2.60 | F 93%; stretches Zn–F |
| 359.21 | A | 368.22 | 349.17 | 10.45 ± 0.58 | 2.21 | F 91%; stretches Zn–F |
| 382.90 | A | 391.92 | 372.34 | 10.74 ± 0.87 | 2.13 | F 95% |
| 388.03 | A | 395.35 | 378.70 | 9.14 ± 1.11 | 1.79 | F 92% |
| 398.73 | A | 407.26 | 388.75 | 10.16 ± 0.81 | 1.93 | F 90% |
| 417.66 | A | 427.69 | 406.21 | 11.79 ± 0.80 | 2.14 | F 90%; stretches Zn–F and Cu–F |
| 418.35 | A | 429.16 | 406.24 | 12.58 ± 0.73 | 2.28 | F 89%; stretches Zn–F |
| 422.97 | A | 432.30 | 411.39 | 11.47 ± 1.25 | 2.06 | F 89%; stretches Zn–F and Cu–F |
| 425.21 | A | 435.80 | 414.31 | 11.79 ± 0.19 | 2.11 | F 87%; stretches Zn–F and Cu–F |
| 433.40 | A | 441.61 | 423.96 | 9.69 ± 0.69 | 1.70 | F 87% |
| 443.18 | A | 451.43 | 433.01 | 10.11 ± 1.07 | 1.73 | F 87% |
| 448.62 | A | 457.45 | 439.06 | 10.09 ± 0.41 | 1.71 | F 89%; stretches Cu–F |
| 467.11 | A | 475.76 | 456.06 | 10.81 ± 1.33 | 1.76 | F 86%; stretches Cu–F |
| 477.42 | A | 483.44 | 466.37 | 9.37 ± 2.77 | 1.49 | F 82% |
| 482.14 | A | 489.51 | 473.17 | 8.96 ± 0.89 | 1.41 | F 97% |
| 505.49 | A | 513.23 | 496.56 | 9.14 ± 0.67 | 1.37 | F 95%; stretches Zn–F |
| 513.21 | A | 516.96 | 502.86 | 7.74 ± 3.63 | 1.14 | F 79%, Cu 20%; stretches Cu–F |
| 518.26 | A | 525.29 | 509.12 | 8.87 ± 1.17 | 1.30 | F 94%; stretches Cu–F |
| 522.68 | A | 530.15 | 513.47 | 9.16 ± 0.97 | 1.33 | F 93% |
| 527.06 | A | 534.61 | 518.25 | 8.98 ± 0.71 | 1.29 | F 94% |
| 537.32 | A | 544.39 | 528.57 | 8.68 ± 0.94 | 1.23 | F 97% |
| 552.28 | A | 557.41 | 543.63 | 7.56 ± 1.94 | 1.04 | F 97% |

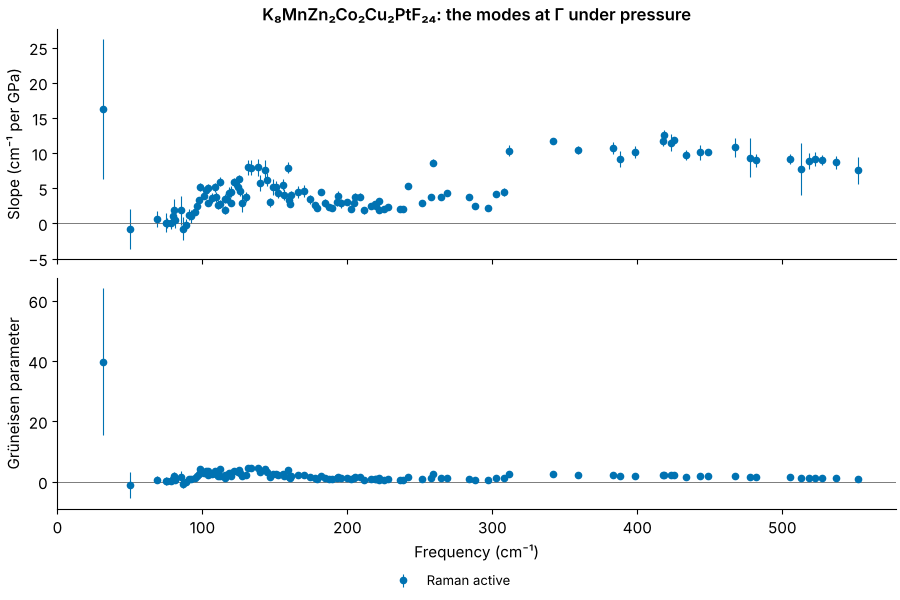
The slope with pressure (top) and the Grüneisen parameter (bottom) of each mode at Γ of polymorph S1179 of K8MnZn2Co2Cu2PtF24. An error bar is half the difference between the slopes from squeezing and from stretching.

The error bars are numerical, and rounded up. They leave out the functional's own error, which is usually the larger, and all effects of temperature.

```
Our DFT code, r²SCAN+rVV10+U with spin, the forces in the squeezed cell: 40 atoms (P1 at rest), 4×4×4 k-points, 500 eV, 11 s (median of 241 runs) on one NVIDIA H100 GPU
Our DFT code, r²SCAN+rVV10+U with spin, the forces in the stretched cell: 40 atoms (P1 at rest), 4×4×4 k-points, 500 eV, 11 s (median of 241 runs) on one NVIDIA H100 GPU
```

## The linear electro-optic effect: polymorph S1179 of K8MnZn2Co2Cu2PtF24

The state of this polymorph that was run is S1200.

The modes are from r²SCAN+rVV10 with a Hubbard U of 4.62 eV on Co, 3.99 eV on Cu, 6.9 eV on Mn and 3.58 eV on Pt, and the response to a field from HSE06, in our DFT code. The log of the vibrations tells of the spins and the U.

A field changes the inverse of ε∞ by r times the field, which is the linear electro-optic effect. In a field too fast for the crystal to change its shape, r has two parts. The electrons' is −4d/n⁴ along a principal axis, from the second-harmonic tensor d that was calculated for the second harmonics, in HSE06. In pm/V, with the light's pairs xx, yy, zz, yz, xz and xy as rows and the field along x, y and z as columns, it is:

```
 0.021  -0.087   0.100
-0.003  -0.351   0.012
 0.011  -0.055  -1.529
-0.002   0.011  -0.058
 0.101  -0.002   0.012
-0.091  -0.003  -0.002
```

The ions' part comes from modes that both carry a dipole p and have a Raman tensor R. A field E moves the mode by p·E/ω², which changes ε∞ by 4πR/V times that. The dipoles and tensors are those calculated for the infrared and Raman spectra. The tensors are from frozen modes in HSE06, in version 0.2.0. Each mode gives the following to r₃₃, the largest entry of the whole, and to its own largest entry, in pm/V:

| cm⁻¹ | Symmetry | Size of p (e/√amu) | Size of R (Å²/√amu) | To r₃₃ | Its largest |
| --- | --- | --- | --- | --- | --- |
| 31.1 | A | 0.0312 | 0.252 | 0.0218 | 0.7560 |
| 50.0 | A | 0.0151 | 0.154 | 0.0011 | 0.0727 |
| 68.5 | A | 0.0504 | 0.120 | 0.0163 | 0.0696 |
| 74.8 | A | 0.0757 | 0.058 | -0.0029 | 0.0467 |
| 75.7 | A | 0.0286 | 0.115 | 0.0006 | 0.0346 |
| 78.4 | A | 0.0277 | 0.102 | -0.0035 | 0.0269 |
| 79.9 | A | 0.0471 | 0.110 | -0.0090 | 0.0526 |
| 80.2 | A | 0.0412 | 0.124 | 0.0000 | 0.0664 |
| 81.0 | A | 0.0262 | 0.103 | -0.0003 | 0.0341 |
| 85.5 | A | 0.0393 | 0.089 | 0.0044 | 0.0302 |
| 86.5 | A | 0.0689 | 0.147 | 0.0004 | 0.1139 |
| 88.8 | A | 0.0759 | 0.045 | 0.0000 | 0.0341 |
| 91.0 | A | 0.0753 | 0.091 | 0.0046 | 0.0532 |
| 92.0 | A | 0.0679 | 0.251 | -0.0123 | 0.1632 |
| 94.8 | A | 0.1275 | 0.038 | -0.0303 | 0.0303 |
| 96.1 | A | 0.1178 | 0.051 | -0.0291 | 0.0291 |
| 97.9 | A | 0.0502 | 0.036 | -0.0051 | 0.0135 |
| 98.2 | A | 0.1093 | 0.040 | 0.0005 | 0.0347 |
| 101.0 | A | 0.0614 | 0.066 | -0.0184 | 0.0317 |
| 102.6 | A | 0.0455 | 0.045 | 0.0016 | 0.0158 |
| 103.8 | A | 0.0498 | 0.138 | 0.0023 | 0.0337 |
| 104.0 | A | 0.0516 | 0.114 | 0.0170 | 0.0336 |
| 106.5 | A | 0.1221 | 0.072 | -0.0106 | 0.0623 |
| 108.7 | A | 0.1540 | 0.105 | -0.0107 | 0.1216 |
| 109.7 | A | 0.1748 | 0.044 | -0.0298 | 0.0400 |
| 110.7 | A | 0.0911 | 0.053 | 0.0046 | 0.0207 |
| 111.9 | A | 0.1203 | 0.070 | 0.0094 | 0.0417 |
| 112.4 | A | 0.2882 | 0.079 | -0.1049 | 0.1283 |
| 115.5 | A | 0.1450 | 0.107 | -0.0447 | 0.0709 |
| 115.6 | A | 0.2973 | 0.080 | 0.0172 | 0.1327 |
| 117.2 | A | 0.1408 | 0.075 | -0.0414 | 0.0417 |
| 118.6 | A | 0.2604 | 0.100 | 0.0120 | 0.1173 |
| 119.6 | A | 0.2057 | 0.132 | 0.0422 | 0.1224 |
| 119.8 | A | 0.1389 | 0.170 | 0.0359 | 0.1085 |
| 121.9 | A | 0.1547 | 0.080 | 0.0523 | 0.0523 |
| 124.2 | A | 0.4125 | 0.068 | 0.1144 | 0.1144 |
| 125.2 | A | 0.3103 | 0.054 | 0.0029 | 0.0581 |
| 125.9 | A | 0.4354 | 0.116 | 0.1183 | 0.2280 |
| 127.3 | A | 0.0884 | 0.122 | -0.0092 | 0.0520 |
| 129.8 | A | 0.2312 | 0.126 | 0.0018 | 0.1233 |
| 131.3 | A | 0.4182 | 0.085 | 0.0687 | 0.1497 |
| 133.6 | A | 0.2329 | 0.070 | 0.0345 | 0.0345 |
| 138.3 | A | 0.1279 | 0.073 | 0.0247 | 0.0247 |
| 140.1 | A | 0.2027 | 0.104 | -0.0519 | 0.0552 |
| 143.0 | A | 0.1261 | 0.111 | -0.0219 | 0.0307 |
| 144.4 | A | 0.0591 | 0.195 | -0.0212 | 0.0392 |
| 146.6 | A | 0.2316 | 0.116 | 0.0056 | 0.0983 |
| 148.7 | A | 0.1558 | 0.110 | -0.0177 | 0.0267 |
| 150.6 | A | 0.1149 | 0.081 | 0.0004 | 0.0165 |
| 151.9 | A | 0.1639 | 0.051 | -0.0116 | 0.0219 |
| 155.5 | A | 0.0889 | 0.072 | -0.0002 | 0.0243 |
| 156.3 | A | 0.1003 | 0.075 | 0.0158 | 0.0158 |
| 158.8 | A | 0.0593 | 0.098 | -0.0025 | 0.0140 |
| 159.6 | A | 0.3137 | 0.038 | 0.0001 | 0.0448 |
| 160.5 | A | 0.1658 | 0.067 | 0.0041 | 0.0194 |
| 160.9 | A | 0.2795 | 0.064 | 0.0073 | 0.0542 |
| 166.0 | A | 0.0916 | 0.057 | 0.0008 | 0.0127 |
| 169.8 | A | 0.2406 | 0.054 | 0.0005 | 0.0309 |
| 174.4 | A | 0.1799 | 0.111 | -0.0247 | 0.0371 |
| 177.5 | A | 0.1264 | 0.126 | -0.0087 | 0.0350 |
| 178.7 | A | 0.1455 | 0.076 | 0.0045 | 0.0138 |
| 182.0 | A | 0.2171 | 0.090 | -0.0408 | 0.0408 |
| 184.7 | A | 0.2002 | 0.027 | 0.0069 | 0.0075 |
| 187.6 | A | 0.3213 | 0.124 | 0.0279 | 0.0721 |
| 189.2 | A | 0.3069 | 0.095 | -0.0158 | 0.0650 |
| 192.6 | A | 0.3582 | 0.115 | 0.0570 | 0.0574 |
| 193.4 | A | 0.3309 | 0.149 | 0.0317 | 0.1119 |
| 195.7 | A | 0.6242 | 0.153 | 0.1107 | 0.1956 |
| 199.6 | A | 0.6345 | 0.076 | 0.0099 | 0.1094 |
| 202.5 | A | 0.5590 | 0.094 | -0.0090 | 0.0968 |
| 204.8 | A | 0.1425 | 0.149 | 0.0402 | 0.0402 |
| 205.3 | A | 0.1636 | 0.128 | 0.0024 | 0.0219 |
| 208.4 | A | 0.3472 | 0.047 | -0.0026 | 0.0188 |
| 211.2 | A | 0.4968 | 0.054 | 0.0013 | 0.0380 |
| 216.5 | A | 0.1742 | 0.039 | -0.0058 | 0.0078 |
| 219.2 | A | 0.0514 | 0.196 | -0.0001 | 0.0171 |
| 219.9 | A | 0.1995 | 0.101 | -0.0055 | 0.0227 |
| 221.7 | A | 0.1110 | 0.104 | -0.0026 | 0.0112 |
| 221.9 | A | 0.1516 | 0.109 | -0.0051 | 0.0249 |
| 225.3 | A | 0.0783 | 0.139 | -0.0064 | 0.0142 |
| 228.3 | A | 0.1243 | 0.161 | -0.0363 | 0.0363 |
| 236.2 | A | 0.0666 | 0.164 | -0.0117 | 0.0147 |
| 238.1 | A | 0.1091 | 0.194 | 0.0010 | 0.0231 |
| 242.0 | A | 0.1043 | 0.170 | -0.0231 | 0.0231 |
| 251.3 | A | 0.1608 | 0.086 | -0.0181 | 0.0181 |
| 257.9 | A | 0.0619 | 0.317 | 0.0011 | 0.0231 |
| 259.3 | A | 0.1418 | 0.660 | -0.0278 | 0.1134 |
| 264.6 | A | 0.0641 | 0.115 | -0.0076 | 0.0076 |
| 268.4 | A | 0.1573 | 0.106 | -0.0027 | 0.0183 |
| 284.1 | A | 0.0546 | 0.043 | -0.0001 | 0.0024 |
| 288.0 | A | 0.1243 | 0.232 | -0.0006 | 0.0358 |
| 297.2 | A | 0.0305 | 0.078 | -0.0003 | 0.0022 |
| 302.4 | A | 0.0927 | 0.188 | 0.0112 | 0.0176 |
| 307.9 | A | 0.0648 | 0.125 | 0.0035 | 0.0086 |
| 311.5 | A | 0.0582 | 0.313 | 0.0019 | 0.0177 |
| 341.8 | A | 0.0476 | 0.377 | 0.0072 | 0.0134 |
| 359.2 | A | 0.0974 | 0.179 | -0.0037 | 0.0076 |
| 382.9 | A | 0.0943 | 0.543 | 0.0221 | 0.0221 |
| 388.0 | A | 0.0906 | 0.510 | 0.0196 | 0.0196 |
| 398.7 | A | 0.1948 | 0.957 | 0.0458 | 0.0826 |
| 417.7 | A | 0.3659 | 1.352 | -0.0002 | 0.2500 |
| 418.4 | A | 0.3430 | 1.245 | 0.0006 | 0.2399 |
| 423.0 | A | 0.4501 | 0.379 | -0.0558 | 0.0866 |
| 425.2 | A | 0.5666 | 0.184 | 0.0000 | 0.0570 |
| 433.4 | A | 0.6368 | 1.322 | 0.0044 | 0.4602 |
| 443.2 | A | 0.6957 | 1.330 | 0.0251 | 0.4668 |
| 448.6 | A | 0.7682 | 0.599 | -0.0035 | 0.2366 |
| 467.1 | A | 1.1039 | 1.153 | -0.6041 | 0.6041 |
| 477.4 | A | 0.6615 | 0.431 | -0.0128 | 0.1338 |
| 482.1 | A | 0.2320 | 3.919 | 0.4024 | 0.4024 |
| 505.5 | A | 0.0868 | 2.126 | 0.0664 | 0.0664 |
| 513.2 | A | 0.7838 | 0.688 | 0.0020 | 0.2109 |
| 518.3 | A | 0.1529 | 2.731 | 0.0215 | 0.1337 |
| 522.7 | A | 0.1782 | 1.018 | -0.0668 | 0.0668 |
| 527.1 | A | 0.1833 | 2.839 | -0.0382 | 0.1471 |
| 537.3 | A | 0.0750 | 3.033 | 0.0368 | 0.0527 |
| 552.3 | A | 0.0323 | 7.689 | -0.0058 | 0.0719 |

Together with the electrons' part, the tensor at zero strain is:

```
-0.655  -0.010   0.204
 0.260  -0.269   0.023
-0.135  -0.016  -1.455
 0.005   0.123  -0.024
 0.348   0.042  -0.001
-0.070   0.013  -0.023
```

So r₃₃ is -1.529 from the electrons plus 0.074 from the ions, or -1.455 pm/V. The estimate for d gives an error of 0.003, an error of 2.76 Å² in each atom's Raman slopes 3.256, the tests of the frequencies 0.000 and the error of ε∞ 0.015, which is 3.256 in quadrature. A slow field also strains the crystal, which adds a part that isn't included. The light's frequency is taken as zero.

The entries depend on the axes, which are the Cartesian ones of the relaxed cell. Over all directions the largest coefficient is 1.46, with the light polarised along (-0.02, 0.01, 1.00) and the field along (-0.10, -0.01, -0.99).

### A check with other Raman tensors

The tensors above were kept so that r agrees with the Raman spectrum. Averaged over the symmetry, they are these slopes of the cell's polarisability in Å², for a shift of one atom of each site along each axis, as xx, yy, zz, yz, xz and xy:

```
F1 x -0.025 0.034 0.033 -0.033 -0.002 0.028
F1 y -0.303 0.277 2.288 -0.193 0.035 0.055
F1 z -0.328 -0.002 -0.164 -0.071 0.011 -0.045
F2 x -0.591 0.375 2.623 0.073 -0.039 -0.033
F2 y -0.031 0.010 0.005 0.061 -0.031 0.003
F2 z -0.027 -0.092 0.138 -0.023 -0.013 -0.031
F3 x -0.037 -0.028 0.214 0.008 0.452 0.042
F3 y -0.486 0.124 -0.169 0.447 -0.002 -0.030
F3 z 0.039 0.249 12.341 -0.193 0.002 0.004
F4 x 0.013 -0.022 0.037 -0.021 -0.016 -0.078
F4 y -3.293 0.225 3.123 -0.025 -0.053 0.007
F4 z 0.009 -0.072 0.110 0.234 0.004 -0.005
F5 x -24.029 0.540 0.853 0.015 -0.159 -0.069
F5 y 0.100 -0.068 0.083 -0.065 -0.002 -0.205
F5 z 0.452 -0.104 -0.336 -0.002 -0.095 -0.019
F6 x 0.241 0.121 -0.341 0.008 0.197 0.041
F6 y 0.057 -0.048 0.029 0.166 0.004 0.072
F6 z -4.892 -2.020 -5.451 0.058 -0.172 -0.006
F7 x 0.010 -0.122 0.040 0.074 0.027 -0.049
F7 y -0.068 -0.173 -0.117 0.009 -0.103 -0.073
F7 z 0.008 -0.014 -0.177 0.018 -0.059 0.059
F8 x 0.907 0.005 0.834 -0.091 0.062 -0.032
F8 y -0.023 -0.001 -0.018 0.052 0.027 -0.027
F8 z 0.067 0.124 -0.171 -0.032 0.043 0.031
F9 x 0.106 0.040 -0.162 -0.024 0.249 0.011
F9 y 0.032 -0.023 0.122 0.322 -0.028 0.075
F9 z -4.110 0.874 7.719 0.024 0.059 0.025
F10 x -0.063 -0.006 0.011 -0.008 -0.013 0.342
F10 y -8.117 5.341 -3.323 0.140 -0.023 -0.024
F10 z 0.053 -0.027 0.132 0.201 0.012 0.016
F11 x 1.353 0.099 -1.854 0.090 0.062 -0.101
F11 y 0.138 -0.024 -0.164 -0.036 0.005 0.065
F11 z 0.136 0.012 0.126 0.028 -0.043 -0.011
F12 x 0.012 0.006 -0.042 0.040 -0.301 0.023
F12 y -0.425 0.187 -0.156 -0.388 0.030 -0.027
F12 z 0.084 0.211 -9.323 0.038 -0.053 -0.047
F13 x 0.016 -0.019 -0.037 -0.058 0.018 0.023
F13 y 0.885 0.547 1.101 0.116 0.065 0.044
F13 z 0.380 0.050 0.009 0.038 0.069 -0.032
F14 x 0.548 -0.381 -2.556 -0.061 0.085 0.044
F14 y 0.033 -0.024 0.003 -0.125 0.037 0.010
F14 z 0.151 -0.218 0.463 0.023 0.059 0.040
F15 x 0.042 0.060 -0.115 0.062 -0.095 0.010
F15 y 0.474 -0.005 0.106 -0.086 0.053 0.015
F15 z 0.261 -0.338 2.311 0.051 -0.052 -0.047
F16 x -0.069 0.027 -0.006 0.001 -0.008 -0.357
F16 y 6.255 -4.150 0.152 -0.043 0.011 0.019
F16 z 0.100 -0.002 0.050 -0.374 -0.009 -0.005
F17 x 24.176 -0.497 -0.793 -0.020 0.247 -0.020
F17 y -0.157 -0.011 0.115 0.079 -0.006 0.205
F17 z -1.463 0.099 0.061 0.023 0.052 -0.027
F18 x 0.072 -0.136 0.495 -0.011 -0.391 -0.037
F18 y -0.004 0.009 0.025 -0.300 -0.011 -0.047
F18 z 3.980 -0.975 -7.612 -0.063 0.035 0.061
F19 x 0.018 -0.007 0.021 -0.009 -0.002 -0.009
F19 y -0.520 -0.719 -3.195 0.017 -0.007 -0.003
F19 z 0.051 0.035 0.098 -0.030 0.011 0.002
F20 x -0.955 -0.008 -0.859 0.081 -0.125 0.032
F20 y 0.013 0.004 -0.049 0.030 -0.040 0.022
F20 z 0.000 0.213 -0.212 0.043 -0.025 -0.029
F21 x -0.078 -0.094 0.078 0.011 -0.012 0.041
F21 y 0.126 0.012 0.019 -0.073 0.006 -0.046
F21 z 4.251 1.335 0.690 -0.025 0.121 0.002
F22 x -0.039 0.034 0.002 0.016 -0.011 0.040
F22 y 4.784 -0.508 0.081 0.061 0.060 0.017
F22 z -0.046 -0.021 -0.089 -0.044 -0.022 -0.007
F23 x -1.340 -0.131 1.894 -0.095 0.001 -0.115
F23 y 0.135 -0.004 -0.131 0.007 0.003 -0.074
F23 z 0.019 0.030 0.244 0.029 0.006 -0.008
F24 x 0.012 0.009 -0.019 -0.003 0.012 -0.037
F24 y 0.452 -0.031 -0.084 0.065 0.007 0.005
F24 z 0.155 0.519 -1.234 0.047 -0.015 -0.003
K1 x 0.995 -0.066 -0.629 0.094 0.060 -0.047
K1 y -0.191 -0.312 0.415 0.008 0.060 -0.042
K1 z 0.128 -0.050 1.166 -0.046 -0.044 0.077
K2 x 0.975 -0.097 -0.194 -0.059 -0.041 -0.070
K2 y -0.412 -0.352 -0.069 -0.024 -0.046 -0.035
K2 z -0.186 0.060 -1.130 0.023 -0.041 -0.043
K3 x 1.037 -0.107 0.047 -0.094 0.057 0.039
K3 y 0.152 0.341 -0.424 0.071 -0.069 -0.023
K3 z 0.068 -0.034 1.190 0.020 0.010 -0.049
K4 x 1.219 -0.135 0.057 0.119 -0.025 0.049
K4 y 0.304 0.316 0.087 -0.026 0.105 -0.053
K4 z -0.152 0.048 -1.168 0.028 -0.045 0.072
K5 x -1.037 0.075 0.622 -0.091 0.013 -0.088
K5 y -0.317 -0.330 0.612 0.034 -0.070 0.036
K5 z 0.100 -0.043 1.100 -0.014 0.055 -0.063
K6 x -0.917 0.084 0.197 0.043 -0.044 -0.030
K6 y -0.164 -0.329 -0.206 -0.052 0.026 0.033
K6 z -0.084 0.017 -1.101 -0.032 0.020 0.030
K7 x -1.112 0.108 -0.026 0.095 0.021 0.067
K7 y 0.271 0.328 -0.572 0.040 0.077 0.026
K7 z 0.137 -0.088 1.182 -0.010 0.025 0.043
K8 x -1.163 0.147 -0.068 -0.106 -0.069 0.061
K8 y 0.228 0.326 0.137 -0.030 -0.081 0.046
K8 z -0.120 0.059 -1.224 0.044 0.008 -0.061
Mn1 x 0.119 0.010 -0.035 -0.008 0.125 0.004
Mn1 y 0.240 0.158 0.122 0.169 -0.010 -0.031
Mn1 z 1.691 0.413 -2.553 0.040 0.059 0.001
Co1 x -0.064 0.069 0.210 -0.006 0.220 0.026
Co1 y 0.196 -0.124 -0.508 0.287 0.029 0.004
Co1 z 1.296 -0.440 0.502 -0.019 -0.001 0.022
Co2 x 0.134 0.066 -0.428 -0.037 -0.237 -0.023
Co2 y -0.181 -0.008 -0.208 -0.347 -0.031 -0.015
Co2 z -1.205 0.585 1.430 0.013 -0.070 -0.001
Cu1 x -0.214 -0.097 -0.104 0.000 -0.084 0.117
Cu1 y -0.267 -0.104 -1.113 -0.013 0.004 -0.021
Cu1 z 0.466 0.140 1.166 0.018 0.021 0.034
Cu2 x -0.064 0.075 -0.009 0.005 -0.252 0.166
Cu2 y 3.117 -1.121 -0.116 -0.311 0.033 0.027
Cu2 z -0.059 -0.072 -0.169 -0.018 0.030 0.009
Zn1 x -0.039 0.000 0.002 0.006 0.040 -0.012
Zn1 y -0.201 0.026 0.618 -0.019 -0.017 0.009
Zn1 z -1.824 -0.570 0.245 -0.004 -0.056 -0.007
Zn2 x -0.050 -0.014 -0.037 0.001 -0.031 0.090
Zn2 y -3.431 0.553 0.279 -0.023 -0.038 -0.023
Zn2 z -0.082 0.004 -0.419 -0.036 0.033 0.023
Pt1 x -0.120 -0.017 0.038 -0.006 0.005 -0.087
Pt1 y 0.597 -0.314 1.102 -0.003 -0.006 0.005
Pt1 z 0.500 0.106 0.057 -0.004 0.069 -0.004
```

With them the tensor at zero strain, in pm/V, is:

```
-0.700  -0.023   0.195
 0.246  -0.267   0.022
-0.136  -0.026  -1.466
 0.007   0.119  -0.027
 0.334   0.043   0.001
-0.073   0.014  -0.022
```

So they differ from the spectrum's by 7.8% in root mean square, have an estimated error of 23.7% of their largest entry, and give r₃₃ = -1.47, which is 0.8% from the first value.

The error bars are numerical, and rounded up. They leave out the functional's own error, which is usually the larger, and all effects of temperature.

For polymorph S1179 of K8MnZn2Co2Cu2PtF24, the program warns that its third-order run isn't converged in its k-points, as a finer mesh didn't fit in the GPU's memory, and that the Raman and second-harmonic tensors of that run may each be off by about 24%.
